# Simulated properties of Rb3Cu2SeBr3, polymorph S1 (part 1 of 2)

The nominal charges in Rb3Cu2SeBr3 are Rb +1, Cu +1, Se -2 and Br -1. A structure search gave the polymorphs and their orderings their names. “The learned potential” is the interatomic potential of that search. PET-MAD and PET-OMat are open learned potentials, and are named wherever they're used. Our DFT code, like VASP, is a plane-wave DFT code. These logs supplement a report on the compound, whose other calculations supply the inputs that aren't derived here.

S1, an ordered state, as relaxed in r²SCAN+rVV10 with no U, in fractional coordinates:
P1; a 4.775, b 6.845, c 36.320, α 90.0, β 91.4, γ 90.0
Rb 0.554 0.983 0.529
Rb 0.508 0.983 0.259
Rb 0.064 0.481 0.730
Rb 0.528 0.984 0.394
Rb 0.498 0.981 0.125
Rb 0.917 0.475 0.054
Rb 0.053 0.483 0.596
Rb 0.007 0.483 0.326
Rb 0.588 0.982 0.664
Rb 0.033 0.484 0.461
Rb 0.645 0.975 0.800
Rb 0.973 0.482 0.191
Cu 0.514 0.504 0.862
Cu 0.540 0.017 0.961
Cu 0.484 0.344 0.924
Cu 0.052 0.004 0.993
Cu 0.027 0.517 0.894
Cu 0.573 0.717 0.917
Cu 0.083 0.844 0.930
Cu 0.993 0.216 0.938
Se 0.789 0.226 0.880
Se 0.777 0.726 0.975
Se 0.245 0.798 0.870
Se 0.321 0.298 0.984
Br 0.002 0.982 0.192
Br 0.017 0.983 0.327
Br 0.564 0.480 0.795
Br 0.560 0.482 0.663
Br 0.041 0.984 0.462
Br 0.999 0.980 0.060
Br 0.491 0.483 0.258
Br 0.520 0.484 0.393
Br 0.113 0.981 0.732
Br 0.070 0.983 0.597
Br 0.543 0.483 0.528
Br 0.449 0.481 0.123
Rb has 6 or 7 Se/Br at 3.32–3.98 Å; Cu has 2 or 3 Se/Br at 2.31–2.47 Å; Cu–Cu contacts of 2.47 Å.
By those neighbours, the Rb polyhedra share corners and edges with one another and form sheets; the Cu polyhedra share corners with one another and form sheets. All the bonds between cations and anions together form a three-dimensional network.

A calculation below may use another cell or other axes, or relax the structure again.

## Charges and bonding of Rb3Cu2SeBr3 in polymorph S1

It is one ordered structure, in space group P1.

Bader's analysis divides space at the surfaces across which the electron density has no gradient, so that each nucleus has a basin. The basins were found in the density of all electrons, rebuilt from the projector-augmented waves, with the weights of Yu and Trinkle in critic2. The smooth valence density was then added up in them, since a grid can't resolve the cusps at the nuclei.

The cell has 36 atoms, and these vectors in Å, which fix the axes x, y and z and all fractional coordinates: a₁ = (4.7746, 0.0000, 0.0000); a₂ = (-0.0002, 6.8455, 0.0000); a₃ = (-0.8941, -0.0007, 36.3088). The density is that of r²SCAN+rVV10 in VASP at 600 eV, on a 4×3×1 mesh of k-points, and is tabulated on a grid of 72×100×540 points.

```
       N       E                     dE             d eps       ncg     rms          rms(c)
DAV:   1    -0.537423506636E+03   -0.53742E+03   -0.12018E+01  3736   0.193E+01    0.295E+01
DAV:   2    -0.537055513820E+03    0.36799E+00   -0.42483E+00  4080   0.176E+01    0.187E+01
DAV:   3    -0.536839520679E+03    0.21599E+00   -0.95752E-01  3560   0.957E+00    0.633E+00
DAV:   4    -0.536772556847E+03    0.66964E-01   -0.35566E-01  4024   0.618E+00    0.487E+00
DAV:   5    -0.536725805606E+03    0.46751E-01   -0.18523E-01  3720   0.440E+00    0.306E+00
DAV:   6    -0.536696279491E+03    0.29526E-01   -0.13215E-01  4472   0.182E+00    0.250E+00
DAV:   7    -0.536660301731E+03    0.35978E-01   -0.30148E-02  3928   0.114E+00    0.987E-01
DAV:   8    -0.536637699538E+03    0.22602E-01   -0.43087E-02  3976   0.165E+00    0.102E+00
DAV:   9    -0.536639603347E+03   -0.19038E-02   -0.36144E-02  3632   0.593E-01    0.626E-01
DAV:  10    -0.536639309013E+03    0.29433E-03   -0.36523E-03  4672   0.246E-01    0.450E-01
DAV:  11    -0.536639019706E+03    0.28931E-03   -0.31080E-04  3608   0.953E-02    0.484E-01
DAV:  12    -0.536637672544E+03    0.13472E-02   -0.47827E-04  3280   0.238E-01    0.254E-01
DAV:  13    -0.536636344772E+03    0.13278E-02   -0.19809E-03  3512   0.382E-01    0.281E-01
DAV:  14    -0.536636551976E+03   -0.20720E-03   -0.27853E-03  3768   0.153E-01    0.426E-01
DAV:  15    -0.536636573738E+03   -0.21762E-04   -0.27769E-04  3464   0.472E-02    0.445E-01
DAV:  16    -0.536636577527E+03   -0.37891E-05   -0.10481E-05  1944   0.170E-02
   1 F= -.53663658E+03 E0= -.53663658E+03  d E =-.787742E-30
```

This is critic2's table, with the atoms in order of atomic number. Volumes are in bohr³, each of 0.14818 Å³. The last column has the valence electrons in each basin, and the columns cp, ncp and mult, which label the sites, aren't used. Nor are Pop and Lap, the sums of the whole density and its Laplacian, which the cusps spoil.

```
* Integrated atomic properties
# Integrable properties 1 to 4
# Id   cp   ncp   Name  Z   mult     Volume            Pop             Lap          electrons
  1    1    1      Cu   29  --   1.00109707E+02  2.73521132E+01  5.18817919E-02  1.06457647E+01
  2    2    2      Cu   29  --   9.73747259E+01  3.07994786E+01  3.51512692E-01  1.07396680E+01
  3    3    3      Cu   29  --   9.24983229E+01  2.86113259E+01  2.51491337E-01  1.07617065E+01
  4    4    4      Cu   29  --   1.00146417E+02  2.77672236E+01 -1.91307882E-01  1.06458327E+01
  5    5    5      Cu   29  --   9.73036408E+01  2.80032183E+01  6.06542513E-02  1.07394013E+01
  6    6    6      Cu   29  --   9.19476672E+01  2.82990154E+01 -2.64824732E-02  1.07720917E+01
  7    7    7      Cu   29  --   9.24853902E+01  2.75403628E+01 -4.36815691E-02  1.07621437E+01
  8    8    8      Cu   29  --   9.18729534E+01  2.72727865E+01 -9.82289613E-02  1.07725559E+01
  9    9    9      Se   34  --   1.98132913E+02  3.38717175E+01  2.57480475E-02  6.57068525E+00
  10   10   10     Se   34  --   1.97987609E+02  3.31134721E+01 -1.54584663E-01  6.57056348E+00
  11   11   11     Se   34  --   2.12893077E+02  3.38890033E+01  4.31549442E-02  6.61837156E+00
  12   12   12     Se   34  --   2.13002136E+02  3.33997808E+01 -4.61606251E-03  6.61810465E+00
  13   13   13     Br   35  --   3.36905249E+02  3.65448111E+01 -1.24772951E+00  7.83648622E+00
  14   14   14     Br   35  --   3.37889684E+02  3.43269627E+01 -1.11463440E-01  7.83488136E+00
  15   15   15     Br   35  --   3.05616293E+02  3.50232627E+01 -2.63012933E-01  7.72987122E+00
  16   16   16     Br   35  --   3.36565076E+02  3.51545521E+01 -4.48371435E-01  7.83484447E+00
  17   17   17     Br   35  --   3.38323246E+02  3.49821979E+01 -1.16454348E-01  7.83567561E+00
  18   18   18     Br   35  --   3.05917233E+02  3.61184431E+01 -2.53149633E-01  7.72906377E+00
  19   19   19     Br   35  --   3.39033640E+02  3.42856991E+01 -2.69815277E-01  7.83625476E+00
  20   20   20     Br   35  --   3.38333662E+02  3.42353895E+01 -1.18275564E-01  7.83556399E+00
  21   21   21     Br   35  --   3.40143187E+02  3.48830694E+01 -5.13266185E-01  7.83814099E+00
  22   22   22     Br   35  --   3.38811129E+02  3.60119045E+01 -3.62358356E-01  7.83491317E+00
  23   23   23     Br   35  --   3.37773323E+02  3.51101936E+01 -2.14288980E-01  7.83469127E+00
  24   24   24     Br   35  --   3.40575929E+02  3.56250127E+01 -6.27602522E-01  7.83866605E+00
  25   25   25     Rb   37  --   2.02131981E+02  3.49819036E+01  1.41032993E-01  8.16380528E+00
  26   26   26     Rb   37  --   2.01547298E+02  3.47725190E+01  1.96641611E-01  8.16439457E+00
  27   27   27     Rb   37  --   2.00088437E+02  3.58386034E+01  5.40896364E-01  8.16623209E+00
  28   28   28     Rb   37  --   2.01797700E+02  3.55098220E+01  2.04701839E-01  8.16407337E+00
  29   29   29     Rb   37  --   2.00293245E+02  3.49683945E+01  5.64491815E-01  8.16588763E+00
  30   30   30     Rb   37  --   2.04991625E+02  3.45938730E+01  2.54277342E-01  8.15979394E+00
  31   31   31     Rb   37  --   2.01426170E+02  3.47274317E+01  3.32624465E-01  8.16420555E+00
  32   32   32     Rb   37  --   2.02173518E+02  3.46832070E+01  1.28690638E-01  8.16364015E+00
  33   33   33     Rb   37  --   2.02856061E+02  3.48315127E+01  3.94898748E-01  8.16337839E+00
  34   34   34     Rb   37  --   2.01776920E+02  3.47774209E+01  1.37927095E-01  8.16418420E+00
  35   35   35     Rb   37  --   2.04769055E+02  3.45845639E+01  1.93118459E-01  8.16057325E+00
  36   36   36     Rb   37  --   2.03004489E+02  3.93502563E+01  1.19094536E+00  8.16389646E+00
------------------------------------------------------------------------------------------------
  Sum                            8.00849871E+03  1.20584050E+03 -2.36217712E-11  3.04000007E+02
```

critic2 took 16.6 s, reading the grids included, with 16 threads (AMD EPYC).

The basins hold 304.000 of the cell's 304 valence electrons, and fill 1186.74 of its 1186.74 Å³. An atom's charge is the valence count that the calculation gives it, less the electrons N in its basin. Its radius is that of a sphere of the basin's volume.

| Site | Atoms | Fractional position | Valence | N | Charge (e) | Volume (Å³) | Radius (Å) |
| --- | --- | --- | --- | --- | --- | --- | --- |
| Rb1 | 1 | 0.554 0.983 0.529 | 9 | 8.164 | +0.836 | 29.95 | 1.93 |
| Rb2 | 1 | 0.508 0.983 0.259 | 9 | 8.164 | +0.836 | 29.87 | 1.92 |
| Rb3 | 1 | 0.064 0.481 0.730 | 9 | 8.166 | +0.834 | 29.65 | 1.92 |
| Rb4 | 1 | 0.528 0.984 0.394 | 9 | 8.164 | +0.836 | 29.90 | 1.93 |
| Rb5 | 1 | 0.498 0.981 0.125 | 9 | 8.166 | +0.834 | 29.68 | 1.92 |
| Rb6 | 1 | 0.917 0.475 0.054 | 9 | 8.160 | +0.840 | 30.38 | 1.94 |
| Rb7 | 1 | 0.053 0.483 0.596 | 9 | 8.164 | +0.836 | 29.85 | 1.92 |
| Rb8 | 1 | 0.007 0.483 0.326 | 9 | 8.164 | +0.836 | 29.96 | 1.93 |
| Rb9 | 1 | 0.588 0.982 0.664 | 9 | 8.163 | +0.837 | 30.06 | 1.93 |
| Rb10 | 1 | 0.033 0.484 0.461 | 9 | 8.164 | +0.836 | 29.90 | 1.93 |
| Rb11 | 1 | 0.645 0.976 0.800 | 9 | 8.161 | +0.839 | 30.34 | 1.93 |
| Rb12 | 1 | 0.973 0.482 0.191 | 9 | 8.164 | +0.836 | 30.08 | 1.93 |
| Cu1 | 1 | 0.514 0.504 0.862 | 11 | 10.646 | +0.354 | 14.83 | 1.52 |
| Cu2 | 1 | 0.540 0.017 0.961 | 11 | 10.740 | +0.260 | 14.43 | 1.51 |
| Cu3 | 1 | 0.484 0.344 0.924 | 11 | 10.762 | +0.238 | 13.71 | 1.48 |
| Cu4 | 1 | 0.052 0.004 0.993 | 11 | 10.646 | +0.354 | 14.84 | 1.52 |
| Cu5 | 1 | 0.027 0.517 0.894 | 11 | 10.739 | +0.261 | 14.42 | 1.51 |
| Cu6 | 1 | 0.573 0.717 0.917 | 11 | 10.772 | +0.228 | 13.63 | 1.48 |
| Cu7 | 1 | 0.083 0.844 0.930 | 11 | 10.762 | +0.238 | 13.70 | 1.48 |
| Cu8 | 1 | 0.993 0.216 0.938 | 11 | 10.773 | +0.227 | 13.61 | 1.48 |
| Se1 | 1 | 0.789 0.226 0.880 | 6 | 6.571 | -0.571 | 29.36 | 1.91 |
| Se2 | 1 | 0.777 0.726 0.975 | 6 | 6.571 | -0.571 | 29.34 | 1.91 |
| Se3 | 1 | 0.245 0.798 0.870 | 6 | 6.618 | -0.618 | 31.55 | 1.96 |
| Se4 | 1 | 0.321 0.298 0.984 | 6 | 6.618 | -0.618 | 31.56 | 1.96 |
| Br1 | 1 | 0.002 0.982 0.192 | 7 | 7.837 | -0.837 | 49.92 | 2.28 |
| Br2 | 1 | 0.017 0.983 0.327 | 7 | 7.835 | -0.835 | 50.07 | 2.29 |
| Br3 | 1 | 0.564 0.480 0.795 | 7 | 7.730 | -0.730 | 45.29 | 2.21 |
| Br4 | 1 | 0.560 0.482 0.663 | 7 | 7.835 | -0.835 | 49.87 | 2.28 |
| Br5 | 1 | 0.041 0.984 0.462 | 7 | 7.836 | -0.836 | 50.13 | 2.29 |
| Br6 | 1 | 0.999 0.980 0.060 | 7 | 7.729 | -0.729 | 45.33 | 2.21 |
| Br7 | 1 | 0.491 0.483 0.258 | 7 | 7.836 | -0.836 | 50.24 | 2.29 |
| Br8 | 1 | 0.520 0.484 0.393 | 7 | 7.836 | -0.836 | 50.14 | 2.29 |
| Br9 | 1 | 0.113 0.981 0.732 | 7 | 7.838 | -0.838 | 50.40 | 2.29 |
| Br10 | 1 | 0.070 0.983 0.597 | 7 | 7.835 | -0.835 | 50.21 | 2.29 |
| Br11 | 1 | 0.543 0.483 0.528 | 7 | 7.835 | -0.835 | 50.05 | 2.29 |
| Br12 | 1 | 0.449 0.481 0.123 | 7 | 7.839 | -0.839 | 50.47 | 2.29 |

For an error bar the charges were found again in r²SCAN with lighter settings: 500 eV, a 3×2×1 mesh, a grid of 60×90×432 points and no rVV10.

```
* Integrated atomic properties
# Integrable properties 1 to 4
# Id   cp   ncp   Name  Z   mult     Volume            Pop             Lap          electrons
  1    1    1      Cu   29  --   9.91118311E+01  2.72164091E+01 -1.23944003E-01  1.06398420E+01
  2    2    2      Cu   29  --   9.81678803E+01  2.72797211E+01  9.38105506E-03  1.07451661E+01
  3    3    3      Cu   29  --   9.22756551E+01  3.14276722E+01  1.10980165E+00  1.07548422E+01
  4    4    4      Cu   29  --   9.91561234E+01  2.80733523E+01  5.23740800E-01  1.06401404E+01
  5    5    5      Cu   29  --   9.81071213E+01  2.73068714E+01  8.77385932E-03  1.07449403E+01
  6    6    6      Cu   29  --   9.17599123E+01  2.73697153E+01 -2.15076702E+00  1.07659143E+01
  7    7    7      Cu   29  --   9.22665058E+01  5.90242536E+01  9.04329979E+00  1.07553455E+01
  8    8    8      Cu   29  --   9.16809320E+01  2.72710785E+01 -3.79298886E+00  1.07661355E+01
  9    9    9      Se   34  --   1.98968414E+02  3.32785221E+01 -1.95052351E-01  6.57895962E+00
  10   10   10     Se   34  --   1.98817515E+02  3.30470277E+01 -8.66645739E-01  6.57899744E+00
  11   11   11     Se   34  --   2.12914523E+02  3.44373108E+01 -3.01345418E+00  6.62532274E+00
  12   12   12     Se   34  --   2.13036657E+02  3.42945951E+01 -1.78412535E-01  6.62543222E+00
  13   13   13     Br   35  --   3.36783355E+02  3.51734099E+01  1.98280056E-01  7.83764694E+00
  14   14   14     Br   35  --   3.37830133E+02  3.46082053E+01  1.40784946E-02  7.83799762E+00
  15   15   15     Br   35  --   3.05182676E+02  3.45913700E+01 -2.87154589E-01  7.73019101E+00
  16   16   16     Br   35  --   3.36448041E+02  3.42063904E+01 -1.23283306E-01  7.83749374E+00
  17   17   17     Br   35  --   3.38334473E+02  3.41653856E+01  1.63278988E-03  7.83837438E+00
  18   18   18     Br   35  --   3.05510577E+02  4.19869691E+01 -1.18721381E+00  7.73046272E+00
  19   19   19     Br   35  --   3.38871037E+02  3.41615443E+01 -1.63515208E-01  7.83867176E+00
  20   20   20     Br   35  --   3.38337656E+02  3.45302940E+01  6.56860025E-02  7.83831215E+00
  21   21   21     Br   35  --   3.40283415E+02  3.43557403E+01 -2.23404737E-02  7.83929702E+00
  22   22   22     Br   35  --   3.38661010E+02  3.43105677E+01  8.95035007E-02  7.83852483E+00
  23   23   23     Br   35  --   3.37692579E+02  3.42252108E+01  3.51593327E-02  7.83790452E+00
  24   24   24     Br   35  --   3.40679479E+02  3.72137797E+01  8.32388769E-02  7.83950745E+00
  25   25   25     Rb   37  --   2.02190175E+02  3.44506588E+01 -1.14548301E-01  8.16156157E+00
  26   26   26     Rb   37  --   2.01594096E+02  3.45494365E+01 -1.44677972E-02  8.16218099E+00
  27   27   27     Rb   37  --   2.00149288E+02  3.50643614E+01  5.79625190E-03  8.16343455E+00
  28   28   28     Rb   37  --   2.01881413E+02  3.45213200E+01 -8.67341788E-02  8.16187599E+00
  29   29   29     Rb   37  --   2.00350568E+02  3.68475400E+01 -4.93708987E-02  8.16323536E+00
  30   30   30     Rb   37  --   2.05061224E+02  3.45944634E+01  6.44643658E-01  8.15721512E+00
  31   31   31     Rb   37  --   2.01490084E+02  3.45904450E+01 -4.48440668E-03  8.16231440E+00
  32   32   32     Rb   37  --   2.02231706E+02  3.45086603E+01 -2.36467598E-02  8.16152441E+00
  33   33   33     Rb   37  --   2.02933490E+02  3.47452934E+01  1.93914904E-02  8.16098162E+00
  34   34   34     Rb   37  --   2.01864091E+02  3.49951131E+01  7.42519247E-02  8.16191656E+00
  35   35   35     Rb   37  --   2.04818145E+02  3.47751306E+01  4.73693844E-01  8.15751411E+00
  36   36   36     Rb   37  --   2.03056928E+02  3.44651771E+01 -2.32896875E-03  8.16083320E+00
------------------------------------------------------------------------------------------------
  Sum                            8.00849871E+03  1.23166300E+03 -5.64701324E-12  3.04000010E+02
```

critic2 took 9.4 s, reading the grids included, with 16 threads (Intel(R) Xeon(R) Processor).

Then they were found with those settings in the hybrid HSE06.

```
       N       E                     dE             d eps       ncg     rms          rms(c)
DAV:   1    -0.160528959655E+03   -0.16053E+03   -0.44396E+00  1900   0.178E+01    0.192E+01
DAV:   2    -0.160641180944E+03   -0.11222E+00   -0.21598E+00  1592   0.900E+00    0.150E+01
DAV:   3    -0.160648543805E+03   -0.73629E-02   -0.32578E-01  1896   0.222E+00    0.114E+01
DAV:   4    -0.160645793795E+03    0.27500E-02   -0.58190E-02  1760   0.970E-01    0.781E+00
DAV:   5    -0.160643473229E+03    0.23206E-02   -0.13095E-02  1400   0.521E-01    0.549E+00
DAV:   6    -0.160641739444E+03    0.17338E-02   -0.21044E-03   948   0.252E-01    0.406E+00
DAV:   7    -0.160640838199E+03    0.90125E-03   -0.12915E-03   780   0.196E-01    0.301E+00
DAV:   8    -0.160640390577E+03    0.44762E-03   -0.87914E-04   740   0.166E-01    0.224E+00
DAV:   9    -0.160640187099E+03    0.20348E-03   -0.77501E-04   740   0.151E-01    0.166E+00
DAV:  10    -0.160640108809E+03    0.78290E-04   -0.62193E-04   728   0.140E-01    0.123E+00
DAV:  11    -0.160640089754E+03    0.19054E-04   -0.49914E-04   728   0.122E-01    0.906E-01
DAV:  12    -0.160640095654E+03   -0.58995E-05   -0.37682E-04   728   0.110E-01    0.664E-01
DAV:  13    -0.160640110510E+03   -0.14856E-04   -0.28820E-04   716   0.936E-02    0.478E-01
DAV:  14    -0.160640126791E+03   -0.16281E-04   -0.21570E-04   704   0.831E-02
   1 F= -.16064013E+03 E0= -.16064013E+03  d E =-.216828E-11
```

```
* Integrated atomic properties
# Integrable properties 1 to 4
# Id   cp   ncp   Name  Z   mult     Volume            Pop             Lap          electrons
  1    1    1      Cu   29  --   9.80900780E+01  2.72276726E+01 -7.95700584E-02  1.06512610E+01
  2    2    2      Cu   29  --   9.75550775E+01  2.72818893E+01  1.50341818E-02  1.07479490E+01
  3    3    3      Cu   29  --   9.16140822E+01  3.14254570E+01  1.05898062E+00  1.07531017E+01
  4    4    4      Cu   29  --   9.81301228E+01  2.80845524E+01  7.05056028E-01  1.06514898E+01
  5    5    5      Cu   29  --   9.74937685E+01  2.73093112E+01  1.10564515E-02  1.07476242E+01
  6    6    6      Cu   29  --   9.10372673E+01  2.73666368E+01 -1.96455930E+00  1.07631599E+01
  7    7    7      Cu   29  --   9.16009733E+01  5.90210774E+01  8.93778949E+00  1.07534529E+01
  8    8    8      Cu   29  --   9.09628353E+01  2.72677174E+01 -3.79808404E+00  1.07634693E+01
  9    9    9      Se   34  --   2.00288324E+02  3.32742080E+01 -1.99818457E-01  6.57522291E+00
  10   10   10     Se   34  --   2.00149499E+02  3.30432058E+01 -9.51526752E-01  6.57535583E+00
  11   11   11     Se   34  --   2.13838714E+02  3.44294339E+01 -2.96377992E+00  6.61799466E+00
  12   12   12     Se   34  --   2.13962381E+02  3.42870384E+01 -1.85614765E-01  6.61804966E+00
  13   13   13     Br   35  --   3.36472771E+02  3.51720678E+01  2.24595124E-01  7.83603787E+00
  14   14   14     Br   35  --   3.37544793E+02  3.46068696E+01  4.51728943E-03  7.83664326E+00
  15   15   15     Br   35  --   3.05789675E+02  3.45929037E+01 -3.18482783E-01  7.73146460E+00
  16   16   16     Br   35  --   3.36142493E+02  3.42050267E+01 -1.26824211E-01  7.83592682E+00
  17   17   17     Br   35  --   3.38040952E+02  3.41640261E+01 -8.18114883E-03  7.83702771E+00
  18   18   18     Br   35  --   3.06121960E+02  4.19886474E+01 -1.36879360E+00  7.73177012E+00
  19   19   19     Br   35  --   3.38601844E+02  3.41602407E+01 -1.74016820E-01  7.83733756E+00
  20   20   20     Br   35  --   3.38052065E+02  3.45289520E+01  7.34333255E-02  7.83702442E+00
  21   21   21     Br   35  --   3.39888711E+02  3.43542923E+01 -4.78672691E-02  7.83762701E+00
  22   22   22     Br   35  --   3.38399192E+02  3.43092861E+01  1.07827016E-01  7.83724553E+00
  23   23   23     Br   35  --   3.37412369E+02  3.42238804E+01  3.76376824E-02  7.83657953E+00
  24   24   24     Br   35  --   3.40290156E+02  3.72123958E+01  8.63346213E-02  7.83779169E+00
  25   25   25     Rb   37  --   2.02470791E+02  3.44520786E+01 -1.06994108E-01  8.16275303E+00
  26   26   26     Rb   37  --   2.01863187E+02  3.45508424E+01 -8.80998170E-03  8.16335569E+00
  27   27   27     Rb   37  --   2.00329298E+02  3.50658947E+01  1.20655491E-02  8.16469376E+00
  28   28   28     Rb   37  --   2.02154069E+02  3.45227240E+01 -8.31348705E-02  8.16310167E+00
  29   29   29     Rb   37  --   2.00528237E+02  3.68490344E+01 -4.62870560E-02  8.16445258E+00
  30   30   30     Rb   37  --   2.05457671E+02  3.45958890E+01  6.15798460E-01  8.15861462E+00
  31   31   31     Rb   37  --   2.01757392E+02  3.45918031E+01 -3.78960185E-03  8.16348380E+00
  32   32   32     Rb   37  --   2.02511650E+02  3.45100640E+01 -2.30320737E-02  8.16271371E+00
  33   33   33     Rb   37  --   2.03235902E+02  3.47465744E+01  2.03498715E-02  8.16216120E+00
  34   34   34     Rb   37  --   2.02133836E+02  3.49963910E+01  6.95905569E-02  8.16311994E+00
  35   35   35     Rb   37  --   2.05219034E+02  3.47765367E+01  4.82230028E-01  8.15896411E+00
  36   36   36     Rb   37  --   2.03357539E+02  3.44665476E+01 -3.12948532E-03  8.16198919E+00
------------------------------------------------------------------------------------------------
  Sum                            8.00849871E+03  1.23166117E+03 -3.81663538E-12  3.04000010E+02
```

The error bar is the root of the sum of the squares of the two changes in each element's mean. It covers the settings and the choice between these two functionals, and not the choice of how to divide space.

| Element | First run (e) | Lighter settings (e) | HSE06 (e) | ± |
| --- | --- | --- | --- | --- |
| Rb | +0.836 | +0.839 | +0.838 | 0.003 |
| Cu | +0.270 | +0.273 | +0.271 | 0.004 |
| Se | -0.594 | -0.602 | -0.597 | 0.009 |
| Br | -0.818 | -0.820 | -0.819 | 0.002 |

Hirshfeld's rule divides space otherwise. It shares the density at each point among the atoms in proportion to their free, neutral densities, and usually gives smaller charges. Here it was applied to the smooth valence density of the first run.

```
* Integrated atomic properties
# Integrable properties 1 to 4
# Id   cp   ncp   Name  Z   mult     Volume            Pop             Lap          electrons
  1    1    1      Cu   29  --   1.17498339E+02  2.75898574E+01 -2.66106331E-01  1.08751857E+01
  2    2    2      Cu   29  --   1.06215887E+02  3.09813818E+01 -3.36079047E-01  1.09129305E+01
  3    3    3      Cu   29  --   1.00302731E+02  2.87781708E+01 -3.04292633E-01  1.09197314E+01
  4    4    4      Cu   29  --   1.17531202E+02  2.80049911E+01 -2.67539485E-01  1.08752685E+01
  5    5    5      Cu   29  --   1.06163211E+02  2.81853957E+01 -3.01875079E-01  1.09129515E+01
  6    6    6      Cu   29  --   9.92312286E+01  2.84558388E+01 -3.48789035E-01  1.09194701E+01
  7    7    7      Cu   29  --   1.00284049E+02  2.77069358E+01 -2.90569388E-01  1.09198619E+01
  8    8    8      Cu   29  --   9.91527532E+01  2.74293586E+01 -3.34267992E-01  1.09196741E+01
  9    9    9      Se   34  --   1.68574596E+02  3.34671314E+01  4.34004851E-01  6.18735820E+00
  10   10   10     Se   34  --   1.68502214E+02  3.27089400E+01  4.44052910E-01  6.18744615E+00
  11   11   11     Se   34  --   1.75551803E+02  3.34426939E+01  3.14406480E-01  6.19323254E+00
  12   12   12     Se   34  --   1.75611669E+02  3.29532274E+01  3.22834034E-01  6.19291987E+00
  13   13   13     Br   35  --   2.25585930E+02  3.59722266E+01 -1.22557865E+00  7.27554952E+00
  14   14   14     Br   35  --   2.25849885E+02  3.37537367E+01 -1.22612090E+00  7.27459724E+00
  15   15   15     Br   35  --   2.17514234E+02  3.45135688E+01 -9.23762480E-01  7.23005961E+00
  16   16   16     Br   35  --   2.25447491E+02  3.45818021E+01 -1.22479066E+00  7.27490948E+00
  17   17   17     Br   35  --   2.26037813E+02  3.44087283E+01 -1.22687955E+00  7.27493446E+00
  18   18   18     Br   35  --   2.17657275E+02  3.56087640E+01 -9.24549910E-01  7.22987062E+00
  19   19   19     Br   35  --   2.26394418E+02  3.37123462E+01 -1.22611463E+00  7.27521516E+00
  20   20   20     Br   35  --   2.26043575E+02  3.36619677E+01 -1.22619251E+00  7.27489964E+00
  21   21   21     Br   35  --   2.27979240E+02  3.43153334E+01 -1.21168365E+00  7.28162001E+00
  22   22   22     Br   35  --   2.26309036E+02  3.54384456E+01 -1.22749478E+00  7.27471671E+00
  23   23   23     Br   35  --   2.25799045E+02  3.45368539E+01 -1.22679858E+00  7.27451317E+00
  24   24   24     Br   35  --   2.28161049E+02  3.50573246E+01 -1.21204516E+00  7.28191349E+00
  25   25   25     Rb   37  --   3.14364215E+02  3.55550562E+01  1.22629948E+00  8.72421772E+00
  26   26   26     Rb   37  --   3.13786975E+02  3.53464904E+01  1.22811503E+00  8.72595138E+00
  27   27   27     Rb   37  --   3.15771773E+02  3.64237853E+01  1.26981633E+00  8.73851949E+00
  28   28   28     Rb   37  --   3.14037364E+02  3.60833957E+01  1.22675268E+00  8.72504864E+00
  29   29   29     Rb   37  --   3.16185253E+02  3.55533588E+01  1.27044054E+00  8.73812944E+00
  30   30   30     Rb   37  --   3.14451837E+02  3.51932519E+01  1.33132160E+00  8.74264100E+00
  31   31   31     Rb   37  --   3.13553789E+02  3.53016642E+01  1.22873925E+00  8.72560575E+00
  32   32   32     Rb   37  --   3.14470377E+02  3.52562849E+01  1.22550691E+00  8.72414127E+00
  33   33   33     Rb   37  --   3.15069536E+02  3.54044045E+01  1.22604748E+00  8.72380267E+00
  34   34   34     Rb   37  --   3.13995800E+02  3.53510337E+01  1.22697121E+00  8.72515512E+00
  35   35   35     Rb   37  --   3.14034644E+02  3.51839103E+01  1.33056380E+00  8.74347900E+00
  36   36   36     Rb   37  --   3.15378469E+02  3.99228481E+01  1.22565788E+00  8.72448628E+00
------------------------------------------------------------------------------------------------
  Sum                            8.00849871E+03  1.20584050E+03 -3.57898822E-10  3.04000007E+02
```

critic2 took 28.0 s, reading the grids included, with 16 threads (AMD EPYC).

| Element | Valence | Mean N | Hirshfeld charge (e) | Bader charge (e) |
| --- | --- | --- | --- | --- |
| Rb | 9 | 8.730 | +0.270 | +0.836 |
| Cu | 11 | 10.907 | +0.093 | +0.270 |
| Se | 6 | 6.190 | -0.190 | -0.594 |
| Br | 7 | 7.269 | -0.269 | -0.818 |

The nominal charges are oxidation states that were assumed with the composition, and not calculated, so they need not be this structure's. Against them the mean Bader charges are Rb +0.84 for +1 (84%), Cu +0.27 for +1 (27%), Se -0.59 for -2 (30%) and Br -0.82 for -1 (82%).

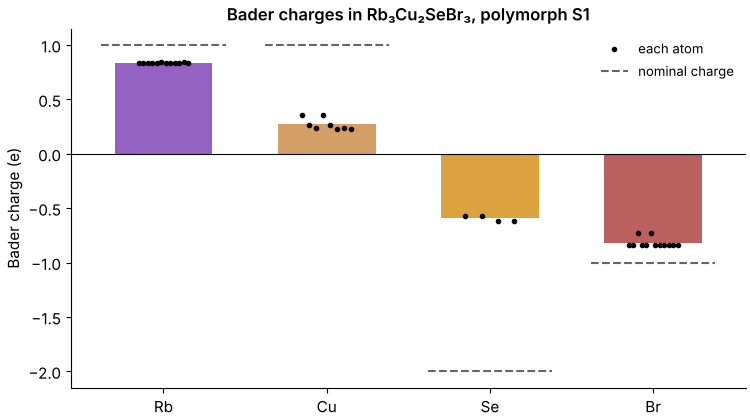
The Bader charge of each atom (dots) and each element's mean (bars), with the assumed nominal charges (dashed).

Neighbours are pairs with no third atom in the sphere that they span, and within 1.2 times either atom's nearest distance, with each distance scaled by the two covalent radii. A contact with under a fifth of the density of the densest one between the same elements is left out, as is one whose line dips twice. Along each pair's straight line the density of all electrons was interpolated, and its least value found. That lies close to the bond critical point of an unbent bond. It is low where closed shells touch, and higher where electrons are shared. Its place divides the distance into two radii.

| Pair | Distance (Å) | In the cell | Least density (e/Å³) | First radius (Å) | Second radius (Å) |
| --- | --- | --- | --- | --- | --- |
| Cu8–Se1 | 2.309 | 1 | 0.537 | 1.06 | 1.25 |
| Cu6–Se2 | 2.310 | 1 | 0.537 | 1.06 | 1.25 |
| Cu6–Se3 | 2.338 | 1 | 0.508 | 1.08 | 1.26 |
| Cu8–Se4 | 2.338 | 1 | 0.507 | 1.08 | 1.26 |
| Cu2–Se2 | 2.342 | 1 | 0.506 | 1.08 | 1.26 |
| Cu5–Se1 | 2.344 | 1 | 0.505 | 1.08 | 1.27 |
| Cu3–Se1 | 2.349 | 1 | 0.498 | 1.08 | 1.27 |
| Cu7–Se2 | 2.349 | 1 | 0.498 | 1.08 | 1.27 |
| Cu2–Se4 | 2.351 | 1 | 0.496 | 1.08 | 1.27 |
| Cu5–Se3 | 2.352 | 1 | 0.496 | 1.08 | 1.27 |
| Cu7–Se3 | 2.354 | 1 | 0.495 | 1.08 | 1.27 |
| Cu3–Se4 | 2.355 | 1 | 0.494 | 1.08 | 1.27 |
| Cu1–Se1 | 2.391 | 1 | 0.461 | 1.10 | 1.29 |
| Cu4–Se2 | 2.391 | 1 | 0.461 | 1.10 | 1.29 |
| Cu4–Se4 | 2.406 | 1 | 0.451 | 1.08 | 1.32 |
| Cu1–Se3 | 2.407 | 1 | 0.450 | 1.08 | 1.32 |
| Cu1–Br3 | 2.465 | 1 | 0.375 | 1.08 | 1.38 |
| Cu4–Br6 | 2.466 | 1 | 0.374 | 1.09 | 1.38 |
| Cu1–Cu6 | 2.473 | 1 | 0.306 | 1.24 | 1.24 |
| Cu4–Cu8 | 2.474 | 1 | 0.305 | 1.24 | 1.24 |
| Cu1–Cu3 | 2.520 | 1 | 0.288 | 1.29 | 1.23 |
| Cu4–Cu7 | 2.520 | 1 | 0.289 | 1.29 | 1.23 |
| Cu6–Cu7 | 2.558 | 1 | 0.261 | 1.28 | 1.28 |
| Cu3–Cu8 | 2.559 | 1 | 0.260 | 1.28 | 1.28 |
| Cu7–Cu8 | 2.601 | 1 | 0.232 | 1.30 | 1.30 |
| Cu3–Cu6 | 2.604 | 1 | 0.231 | 1.30 | 1.30 |
| Cu2–Cu3 | 2.614 | 1 | 0.241 | 1.31 | 1.31 |
| Cu5–Cu7 | 2.614 | 1 | 0.241 | 1.31 | 1.31 |
| Cu5–Cu8 | 2.617 | 1 | 0.246 | 1.31 | 1.31 |
| Cu3–Cu8 | 2.619 | 1 | 0.240 | 1.31 | 1.31 |
| Cu2–Cu6 | 2.621 | 1 | 0.245 | 1.31 | 1.31 |
| Cu6–Cu7 | 2.621 | 1 | 0.239 | 1.31 | 1.31 |
| Cu1–Cu5 | 2.624 | 1 | 0.235 | 1.31 | 1.31 |
| Cu2–Cu4 | 2.624 | 1 | 0.235 | 1.31 | 1.31 |
| Cu2–Cu4 | 2.676 | 1 | 0.219 | 1.34 | 1.34 |
| Cu1–Cu5 | 2.681 | 1 | 0.218 | 1.34 | 1.34 |
| Cu3–Cu5 | 2.698 | 1 | 0.204 | 1.35 | 1.35 |
| Cu2–Cu7 | 2.700 | 1 | 0.203 | 1.35 | 1.35 |
| Cu2–Cu8 | 2.707 | 1 | 0.198 | 1.35 | 1.35 |
| Cu5–Cu6 | 2.709 | 1 | 0.197 | 1.35 | 1.35 |
| Rb5–Br6 | 3.315 | 1 | 0.090 | 1.59 | 1.72 |
| Rb3–Br3 | 3.316 | 1 | 0.090 | 1.59 | 1.72 |
| Rb11–Br9 | 3.370 | 1 | 0.083 | 1.58 | 1.79 |
| Rb6–Br12 | 3.375 | 1 | 0.082 | 1.59 | 1.79 |
| Rb5–Br1 | 3.382 | 1 | 0.081 | 1.62 | 1.76 |
| Rb3–Br4 | 3.384 | 1 | 0.081 | 1.62 | 1.76 |
| Rb2–Br1 | 3.393 | 1 | 0.079 | 1.63 | 1.76 |
| Rb7–Br4 | 3.393 | 1 | 0.079 | 1.63 | 1.76 |
| Rb9–Br9 | 3.393 | 1 | 0.079 | 1.63 | 1.76 |
| Rb12–Br12 | 3.396 | 1 | 0.078 | 1.63 | 1.77 |
| Rb3–Br3 | 3.401 | 1 | 0.075 | 1.63 | 1.77 |
| Rb2–Br2 | 3.407 | 1 | 0.077 | 1.60 | 1.81 |
| Rb5–Br6 | 3.407 | 1 | 0.075 | 1.64 | 1.77 |
| Rb7–Br11 | 3.407 | 1 | 0.077 | 1.60 | 1.81 |
| Rb9–Br10 | 3.408 | 1 | 0.077 | 1.60 | 1.81 |
| Rb12–Br7 | 3.410 | 1 | 0.076 | 1.60 | 1.81 |
| Rb10–Br11 | 3.411 | 1 | 0.076 | 1.60 | 1.81 |
| Rb4–Br2 | 3.412 | 1 | 0.076 | 1.60 | 1.81 |
| Rb1–Br10 | 3.413 | 1 | 0.076 | 1.60 | 1.81 |
| Rb8–Br7 | 3.415 | 1 | 0.076 | 1.61 | 1.81 |
| Rb1–Br5 | 3.418 | 1 | 0.075 | 1.61 | 1.81 |
| Rb6–Br6 | 3.418 | 1 | 0.074 | 1.61 | 1.81 |
| Rb8–Br8 | 3.419 | 1 | 0.075 | 1.61 | 1.81 |
| Rb4–Br5 | 3.420 | 2 | 0.075 | 1.61 | 1.81 |
| Rb10–Br8 | 3.420 | 1 | 0.075 | 1.61 | 1.81 |
| Rb11–Br3 | 3.420 | 1 | 0.074 | 1.61 | 1.81 |
| Rb10–Br8 | 3.421 | 1 | 0.075 | 1.61 | 1.81 |
| Rb1–Br11 | 3.423 | 1 | 0.074 | 1.61 | 1.81 |
| Rb4–Br8 | 3.423 | 2 | 0.074 | 1.61 | 1.81 |
| Rb8–Br2 | 3.423 | 1 | 0.074 | 1.61 | 1.81 |
| Rb10–Br5 | 3.423 | 2 | 0.074 | 1.61 | 1.81 |
| Rb1–Br5 | 3.424 | 1 | 0.074 | 1.61 | 1.81 |
| Rb1–Br11 | 3.424 | 1 | 0.074 | 1.61 | 1.81 |
| Rb2–Br7 | 3.424 | 2 | 0.074 | 1.61 | 1.81 |
| Rb4–Br2 | 3.424 | 1 | 0.074 | 1.61 | 1.81 |
| Rb7–Br10 | 3.424 | 2 | 0.074 | 1.61 | 1.81 |
| Rb8–Br8 | 3.424 | 1 | 0.074 | 1.61 | 1.81 |
| Rb8–Br2 | 3.424 | 1 | 0.074 | 1.61 | 1.81 |
| Rb10–Br11 | 3.424 | 1 | 0.074 | 1.61 | 1.81 |
| Rb7–Br11 | 3.425 | 1 | 0.074 | 1.61 | 1.82 |
| Rb9–Br4 | 3.426 | 2 | 0.074 | 1.61 | 1.82 |
| Rb12–Br1 | 3.426 | 2 | 0.074 | 1.61 | 1.82 |
| Rb2–Br2 | 3.427 | 1 | 0.074 | 1.61 | 1.82 |
| Rb3–Br9 | 3.432 | 2 | 0.073 | 1.61 | 1.82 |
| Rb5–Br12 | 3.432 | 2 | 0.073 | 1.61 | 1.82 |
| Rb7–Br4 | 3.432 | 1 | 0.073 | 1.61 | 1.82 |
| Rb1–Br10 | 3.435 | 1 | 0.073 | 1.61 | 1.82 |
| Rb2–Br1 | 3.435 | 1 | 0.073 | 1.61 | 1.82 |
| Rb8–Br7 | 3.435 | 1 | 0.073 | 1.61 | 1.82 |
| Rb3–Br4 | 3.438 | 1 | 0.072 | 1.62 | 1.82 |
| Rb5–Br1 | 3.442 | 1 | 0.072 | 1.62 | 1.82 |
| Rb12–Br7 | 3.443 | 1 | 0.071 | 1.62 | 1.82 |
| Rb9–Br10 | 3.444 | 1 | 0.071 | 1.62 | 1.83 |
| Rb12–Br12 | 3.473 | 1 | 0.068 | 1.63 | 1.84 |
| Rb9–Br9 | 3.474 | 1 | 0.068 | 1.63 | 1.84 |
| Rb11–Br3 | 3.480 | 1 | 0.066 | 1.64 | 1.84 |
| Rb6–Br6 | 3.482 | 1 | 0.066 | 1.64 | 1.85 |
| Rb11–Br9 | 3.498 | 1 | 0.064 | 1.64 | 1.85 |
| Rb6–Br12 | 3.500 | 1 | 0.064 | 1.65 | 1.85 |
| Rb11–Se1 | 3.409 | 1 | 0.074 | 1.64 | 1.77 |
| Rb6–Se2 | 3.410 | 1 | 0.074 | 1.64 | 1.77 |
| Rb11–Se3 | 3.446 | 1 | 0.070 | 1.65 | 1.79 |
| Rb6–Se4 | 3.455 | 1 | 0.069 | 1.66 | 1.80 |
| Rb6–Se4 | 3.968 | 1 | 0.026 | 1.86 | 2.10 |
| Rb11–Se3 | 3.978 | 1 | 0.026 | 1.87 | 2.11 |
| Rb11–Cu1 | 3.988 | 1 | 0.033 | 1.87 | 2.11 |
| Rb6–Cu4 | 3.990 | 1 | 0.033 | 1.88 | 2.11 |

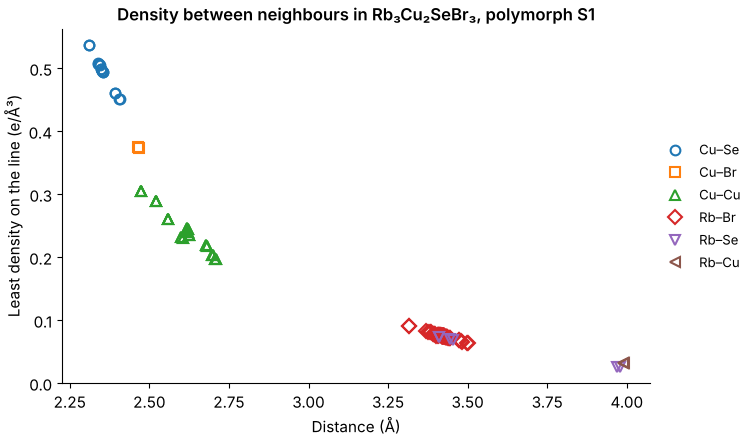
The least electron density on the straight line between each pair of neighbours, against their distance.

This is the density in e/Å³ along the densest contact of each pair of elements, against the share of the way from the first atom to the second.

| Share | Cu–Se, 2.31 Å | Cu–Br, 2.46 Å | Cu–Cu, 2.47 Å | Rb–Br, 3.32 Å | Rb–Se, 3.41 Å | Rb–Cu, 3.99 Å |
| --- | --- | --- | --- | --- | --- | --- |
| 0.15 | 27.4 | 23.4 | 23.1 | 4.97 | 4.49 | 2.9 |
| 0.20 | 10.8 | 8.44 | 8.39 | 2.3 | 2.15 | 1.42 |
| 0.25 | 4.08 | 3.01 | 3.07 | 1.26 | 1.15 | 0.621 |
| 0.30 | 1.71 | 1.22 | 1.29 | 0.63 | 0.555 | 0.249 |
| 0.35 | 0.891 | 0.616 | 0.672 | 0.301 | 0.258 | 0.101 |
| 0.40 | 0.612 | 0.415 | 0.429 | 0.152 | 0.127 | 0.0483 |
| 0.45 | 0.539 | 0.376 | 0.332 | 0.0966 | 0.0793 | 0.0337 |
| 0.50 | 0.564 | 0.426 | 0.306 | 0.0947 | 0.0771 | 0.0343 |
| 0.55 | 0.653 | 0.54 | 0.325 | 0.133 | 0.108 | 0.0436 |
| 0.60 | 0.797 | 0.729 | 0.415 | 0.218 | 0.177 | 0.0605 |
| 0.65 | 1.02 | 1 | 0.65 | 0.374 | 0.302 | 0.0915 |
| 0.70 | 1.45 | 1.4 | 1.27 | 0.642 | 0.515 | 0.154 |
| 0.75 | 2.79 | 2.21 | 3.05 | 1.07 | 0.862 | 0.314 |
| 0.80 | 8.29 | 5.49 | 8.43 | 1.82 | 1.56 | 0.878 |
| 0.85 | 30.6 | 22.3 | 23.3 | 5.29 | 5.03 | 3.6 |

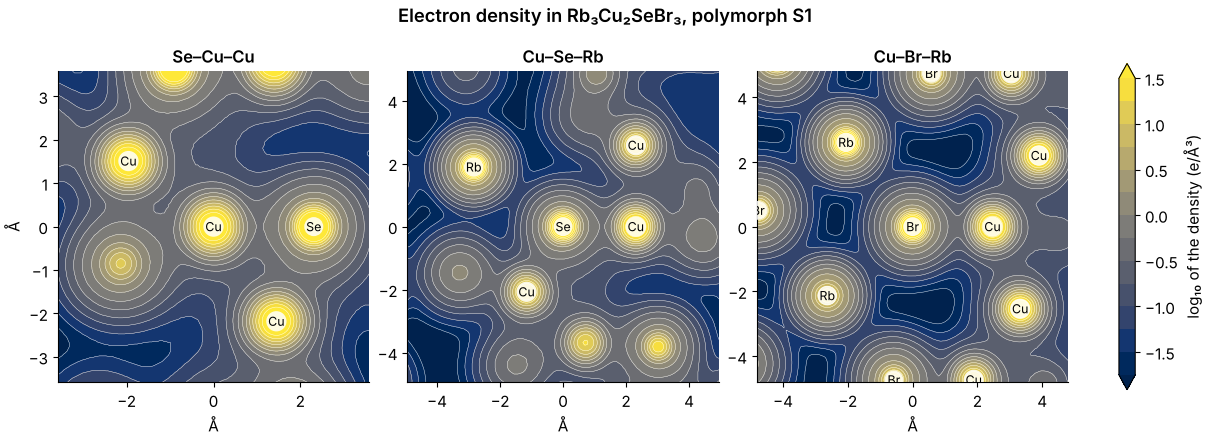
The density of all electrons in planes through Se–Cu–Cu, Cu–Se–Rb and Cu–Br–Rb, with contours a quarter of a decade apart. Atoms within 0.35 Å of a plane are labelled.

The electron localisation function, ELF, is near 1 where electrons pair, 0.5 in a uniform gas, and near 0 between closed shells. It was found from the smooth valence orbitals on a grid of 30×42×224 points, so it is only qualitative near a nucleus, and means nothing inside the cores. These are its values along the same lines.

| Share | Cu–Se | Cu–Br | Cu–Cu | Rb–Br | Rb–Se | Rb–Cu |
| --- | --- | --- | --- | --- | --- | --- |
| 0.25 | 0.11 | 0.13 | 0.18 | 0.89 | 0.88 | 0.84 |
| 0.30 | 0.17 | 0.15 | 0.23 | 0.83 | 0.81 | 0.65 |
| 0.35 | 0.18 | 0.12 | 0.21 | 0.60 | 0.58 | 0.22 |
| 0.40 | 0.21 | 0.12 | 0.20 | 0.19 | 0.17 | 0.03 |
| 0.45 | 0.35 | 0.24 | 0.23 | 0.05 | 0.04 | 0.02 |
| 0.50 | 0.57 | 0.48 | 0.24 | 0.07 | 0.06 | 0.03 |
| 0.55 | 0.73 | 0.71 | 0.21 | 0.33 | 0.31 | 0.06 |
| 0.60 | 0.80 | 0.82 | 0.18 | 0.69 | 0.70 | 0.09 |
| 0.65 | 0.82 | 0.86 | 0.19 | 0.83 | 0.86 | 0.12 |
| 0.70 | 0.80 | 0.86 | 0.21 | 0.88 | 0.90 | 0.14 |
| 0.75 | 0.75 | 0.83 | 0.17 | 0.89 | 0.91 | 0.15 |

| Pair | Mean ELF where the density is least |
| --- | --- |
| Cu–Se | 0.37 |
| Cu–Br | 0.21 |
| Cu–Cu | 0.21 |
| Rb–Br | 0.04 |
| Rb–Se | 0.03 |
| Rb–Cu | 0.02 |

Its maxima above 0.6 that lie over 0.45 Å from every nucleus mark bonding pairs, lone pairs, or the closed outer shell of an anion or a cation. One this close to a heavy atom can lie inside its core. In a void with almost no density the function is unreliable. Those over 0.5 Å beyond the nearest atom's covalent radius aren't listed. This is the highest beside each site.

| Nearest site | ELF | Fractional position | Distance (Å) | Next nearest | Its distance (Å) |
| --- | --- | --- | --- | --- | --- |
| Se1 | 0.92 | 0.800 0.143 0.862 | 0.87 | Rb11 | 2.60 |
| Se2 | 0.92 | 0.767 0.643 0.991 | 0.82 | Rb6 | 2.66 |
| Se3 | 0.92 | 0.233 0.881 0.853 | 0.86 | Rb11 | 2.85 |
| Se4 | 0.91 | 0.367 0.357 0.004 | 0.86 | Cu4 | 2.87 |
| Rb11 | 0.90 | 0.633 0.929 0.781 | 0.76 | Br9 | 2.96 |
| Rb6 | 0.90 | 0.933 0.405 0.071 | 0.78 | Br6 | 2.96 |
| Br3 | 0.90 | 0.400 0.500 0.786 | 0.85 | Rb3 | 2.56 |
| Rb9 | 0.90 | 0.600 0.048 0.647 | 0.77 | Br10 | 2.97 |
| Rb2 | 0.90 | 0.500 0.929 0.241 | 0.76 | Br1 | 2.96 |
| Rb12 | 0.90 | 0.133 0.476 0.192 | 0.77 | Br7 | 2.92 |
| Rb5 | 0.90 | 0.500 0.929 0.107 | 0.74 | Br6 | 2.93 |
| Rb10 | 0.90 | 0.033 0.548 0.478 | 0.75 | Br11 | 3.04 |
| Rb3 | 0.90 | 0.067 0.452 0.750 | 0.76 | Br3 | 2.85 |
| Rb8 | 0.90 | 0.000 0.429 0.344 | 0.75 | Br8 | 2.97 |
| Rb4 | 0.90 | 0.400 0.048 0.393 | 0.75 | Br2 | 3.01 |
| Rb7 | 0.90 | 0.200 0.524 0.594 | 0.76 | Br11 | 2.94 |
| Rb1 | 0.90 | 0.667 0.905 0.531 | 0.76 | Br11 | 2.95 |
| Br6 | 0.90 | 0.867 0.905 0.062 | 0.82 | Cu4 | 2.79 |
| Br12 | 0.88 | 0.300 0.476 0.134 | 0.83 | Rb12 | 2.61 |
| Br9 | 0.88 | 0.267 0.952 0.723 | 0.83 | Rb9 | 2.67 |
| Br1 | 0.88 | 0.167 0.976 0.201 | 0.84 | Rb2 | 2.65 |
| Br4 | 0.88 | 0.400 0.476 0.652 | 0.85 | Rb7 | 2.60 |
| Br7 | 0.88 | 0.333 0.476 0.268 | 0.84 | Rb8 | 2.65 |
| Br10 | 0.88 | 0.233 0.000 0.589 | 0.84 | Rb1 | 2.70 |
| Br2 | 0.88 | 0.167 0.976 0.339 | 0.84 | Rb4 | 2.60 |
| Br11 | 0.88 | 0.367 0.476 0.527 | 0.85 | Rb10 | 2.85 |
| Br5 | 0.88 | 0.167 0.000 0.478 | 0.84 | Rb1 | 2.60 |
| Br8 | 0.88 | 0.367 0.452 0.384 | 0.83 | Rb8 | 2.69 |

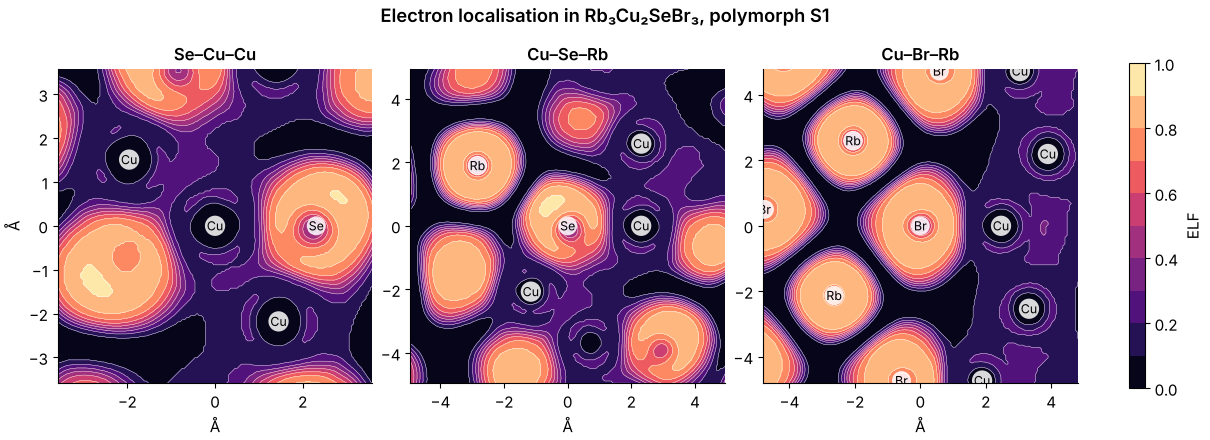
The electron localisation function of the valence electrons in planes through Se–Cu–Cu, Cu–Se–Rb and Cu–Br–Rb. Atoms within 0.35 Å of a plane are labelled, and values inside their cores mean nothing. Any specks or ragged edges where the density is low are numerical noise.

VASP averages an electron's electrostatic energy in the smooth density over a small sphere round each nucleus. Between atoms of one element, a lower energy tends to bind the core electrons more tightly. It isn't a core level, which also feels exchange and correlation, and the true shape of the atom's own shells inside its sphere. So calculated core levels can split by more or less. These are VASP's values in eV, with the atoms in order of atomic number.

```
 average (electrostatic) potential at core
       1 -63.1652       2 -63.1626       3 -63.2188       4 -63.1689       5 -63.1603
       6 -63.3230       7 -63.2194       8 -63.3251       9 -61.2991      10 -61.2994
      11 -61.2885      12 -61.2906      13 -68.6563      14 -68.6549      15 -68.8508
      16 -68.6539      17 -68.6500      18 -68.8504      19 -68.6467      20 -68.6511
      21 -68.6349      22 -68.6460      23 -68.6531      24 -68.6335      25 -59.8666
      26 -59.8484      27 -59.8088      28 -59.8584      29 -59.8100      30 -59.9806
      31 -59.8520      32 -59.8667      33 -59.8791      34 -59.8585      35 -59.9759
      36 -59.8735
```

| Site | Energy at the core (eV) | Below the element's mean (eV) | Madelung potential of the Bader charges (V) | Of the nominal charges (V) |
| --- | --- | --- | --- | --- |
| Rb1 | -59.867 | -0.01 | -6.15 | -8.64 |
| Rb2 | -59.848 | -0.02 | -6.23 | -8.65 |
| Rb3 | -59.809 | -0.06 | -6.26 | -8.69 |
| Rb4 | -59.858 | -0.01 | -6.18 | -8.64 |
| Rb5 | -59.810 | -0.06 | -6.30 | -8.65 |
| Rb6 | -59.981 | +0.11 | -6.11 | -8.55 |
| Rb7 | -59.852 | -0.02 | -6.18 | -8.66 |
| Rb8 | -59.867 | -0.01 | -6.19 | -8.63 |
| Rb9 | -59.879 | +0.01 | -6.18 | -8.63 |
| Rb10 | -59.858 | -0.01 | -6.16 | -8.65 |
| Rb11 | -59.976 | +0.10 | -6.10 | -8.58 |
| Rb12 | -59.873 | 0.00 | -6.22 | -8.60 |
| Cu1 | -63.165 | -0.05 | -3.24 | -4.10 |
| Cu2 | -63.163 | -0.06 | -1.30 | +0.36 |
| Cu3 | -63.219 | 0.00 | -0.95 | +1.42 |
| Cu4 | -63.169 | -0.05 | -3.24 | -4.07 |
| Cu5 | -63.160 | -0.06 | -1.30 | +0.36 |
| Cu6 | -63.323 | +0.11 | -0.88 | +1.26 |
| Cu7 | -63.219 | 0.00 | -0.95 | +1.42 |
| Cu8 | -63.325 | +0.11 | -0.87 | +1.28 |
| Se1 | -61.299 | 0.00 | +5.26 | +22.38 |
| Se2 | -61.299 | +0.01 | +5.26 | +22.40 |
| Se3 | -61.288 | -0.01 | +5.50 | +21.37 |
| Se4 | -61.291 | 0.00 | +5.50 | +21.39 |
| Br1 | -68.656 | -0.03 | +6.06 | +6.09 |
| Br2 | -68.655 | -0.03 | +6.10 | +6.08 |
| Br3 | -68.851 | +0.17 | +5.09 | +7.10 |
| Br4 | -68.654 | -0.03 | +6.11 | +6.07 |
| Br5 | -68.650 | -0.03 | +6.13 | +6.06 |
| Br6 | -68.850 | +0.17 | +5.07 | +7.13 |
| Br7 | -68.647 | -0.04 | +6.06 | +6.06 |
| Br8 | -68.651 | -0.03 | +6.12 | +6.07 |
| Br9 | -68.635 | -0.05 | +6.06 | +6.01 |
| Br10 | -68.646 | -0.04 | +6.11 | +6.05 |
| Br11 | -68.653 | -0.03 | +6.13 | +6.07 |
| Br12 | -68.633 | -0.05 | +6.02 | +6.04 |

The Madelung potentials are Ewald sums over point charges at the other nuclei. A higher one binds electrons more tightly, but it leaves out the atom's own charge and the shapes of its neighbours, so it need not follow small shifts. Their energy, E = ½ Σ qV, is -1.90 eV per atom with the Bader charges and -4.94 with the nominal ones.

## Elastic constants of Rb3Cu2SeBr3, polymorph S1

The elastic tensor says how hard the crystal is to deform in each way, and so whether it is mechanically stable, how stiff a polycrystal or a film of it would be, and how fast sound travels in it. It is found here by straining the cell a little, relaxing the atoms and reading the stress.

### The set-up

The calculations are in VASP, with the projector augmented-wave method, plane waves up to 600 eV and r²SCAN+rVV10. The cell has 36 atoms, and its k-mesh is 4×3×1, centred on Γ. There is no spin polarisation or spin–orbit coupling. Every distorted cell keeps that mesh and the same Fourier grids, of which the finer is 72×100×540, so that the errors of the grids cancel between cells. VASP calculates one fixed geometry at a time, which is called a point, and a quasi-Newton optimiser outside it moves the atoms between points, with a first guess at the curvatures that it corrects as it goes. The first point of a run starts from rough orbitals in PBE.

These settings move the minimum a little, so the cell was relaxed again, from where an earlier relaxation had ended, and then the atoms alone. The points' volumes were 1186.74, 1163.16, 1182.75, 1181.32, 1181.32, 1205.10, 1185.10, 1210.85, 1191.58, 1189.04, 1175.44, 1184.65, 1184.65, 1184.65, 1184.65, 1184.65, 1184.65, 1184.65 and 1184.65 Å³. The second is a deliberate change, which tests the stress against the energy. A soft crystal's stress depends strongly on where its atoms sit, so the limit on forces is 3 meV/Å, or 6 after eight points. A relaxation that never meets its limits ends by calculating its best geometry again. VASP's input for the last of these points was:

```
ENCUT = 600
PREC = Normal
LASPH = True
GGA_COMPAT = False
LMAXMIX = 6
LREAL = False
ISIF = 2
ALGO = Normal
EDIFF = 1.8e-06
NELM = 100
NELMIN = 14
NBANDS = 185
ISMEAR = 0
SIGMA = 0.03
NGXF = 72
NGYF = 100
NGZF = 540
NGX = 30
NGY = 48
NGZ = 240
AMIX = 0.4
AMIX_MAG = 0.6
BMIX_MAG = 0.3
AMIN = 0.1
METAGGA = R2SCAN
LUSE_VDW = True
IVDW_NL = 2
BPARAM = 11.95
CPARAM = 0.0093
```

The run was last resumed at point 5, which starts the electrons afresh. There they settled in these cycles, whose columns are the step, the energy in eV, its change, the change of the band energy, the number of evaluations, and the residuals of the orbitals and of the density:

```
DAV:   1    -0.537238464551E+03   -0.53724E+03   -0.12189E+01  3632   0.162E+01    0.621E+01
DAV:   2    -0.536876769704E+03    0.36169E+00   -0.40409E+00  3808   0.117E+01    0.960E+00
DAV:   3    -0.536786741139E+03    0.90029E-01   -0.83422E-01  3664   0.807E+00    0.115E+01
DAV:   4    -0.536751009999E+03    0.35731E-01   -0.18159E-01  3872   0.431E+00    0.990E+00
DAV:   5    -0.536731393046E+03    0.19617E-01   -0.72122E-02  4056   0.181E+00    0.772E+00
DAV:   6    -0.536670581040E+03    0.60812E-01   -0.66992E-02  3848   0.182E+00    0.181E+00
DAV:   7    -0.536644249208E+03    0.26332E-01   -0.79926E-02  4056   0.142E+00    0.361E+00
DAV:   8    -0.536645844457E+03   -0.15952E-02   -0.32027E-02  3488   0.722E-01    0.155E+00
DAV:   9    -0.536642091401E+03    0.37531E-02   -0.55264E-03  4016   0.587E-01    0.155E+00
DAV:  10    -0.536640778700E+03    0.13127E-02   -0.29030E-03  4072   0.305E-01    0.130E+00
DAV:  11    -0.536640305667E+03    0.47303E-03   -0.13901E-03  4560   0.171E-01    0.775E-01
DAV:  12    -0.536639068365E+03    0.12373E-02   -0.35150E-04  3872   0.251E-01    0.438E-01
DAV:  13    -0.536637945176E+03    0.11232E-02   -0.18150E-03  4000   0.474E-01    0.531E-01
DAV:  14    -0.536638124523E+03   -0.17935E-03   -0.23054E-03  3528   0.121E-01    0.140E-01
DAV:  15    -0.536638121529E+03    0.29936E-05   -0.18409E-04  4360   0.597E-02    0.104E-01
DAV:  16    -0.536638129984E+03   -0.84542E-05   -0.75627E-05  4144   0.437E-02    0.360E-01
DAV:  17    -0.536638135303E+03   -0.53194E-05   -0.16041E-05  3520   0.250E-02    0.440E-01
DAV:  18    -0.536638138874E+03   -0.35709E-05   -0.22284E-05  3008   0.326E-02    0.225E-01
DAV:  19    -0.536638141489E+03   -0.26155E-05   -0.14736E-05  3416   0.133E-02    0.136E-01
DAV:  20    -0.536638140023E+03    0.14660E-05   -0.64187E-06  2184   0.139E-02
```

For each point the next listing has VASP's last cycle, its energy in eV and its stress, and then the largest force. The stress is in kbar, in the order xx, yy, zz, xy, yz, zx, and is positive in compression. Below, stresses are multiplied by −0.1, to be in GPa and positive in tension, and are put in the order xx, yy, zz, yz, xz, xy.

```
point 1
DAV:  20    -0.536637037832E+03    0.23508E-06   -0.12117E-05  2936   0.176E-02
   1 F= -.53663704E+03 E0= -.53663704E+03  d E =-.561181E-11
  in kB      -2.09908    -2.44868    -1.34130    -0.00090    -0.00640    -0.01590
  largest force 28.1 meV/Å
point 2
DAV:  28    -0.536613630341E+03    0.15210E-05   -0.61746E-06  2504   0.911E-03
   1 F= -.53661363E+03 E0= -.53661363E+03  d E =-.147169E-14
  in kB       2.30346     1.91630     3.04126     0.00033    -0.00754    -0.03943
  largest force 42.1 meV/Å
point 3
DAV:  25    -0.536638544792E+03    0.12952E-05   -0.16883E-06  1648   0.819E-03
   1 F= -.53663854E+03 E0= -.53663854E+03  d E =-.697263E-22
  in kB      -1.29921    -1.15515    -1.23589    -0.00343     0.00225     0.02969
  largest force 15.2 meV/Å
point 4
DAV:   5    -0.536638139235E+03    0.63411E-06   -0.31274E-06  1752   0.289E-02
   1 F= -.53663814E+03 E0= -.53663814E+03  d E =-.468501E-14
  in kB      -0.95807    -0.85002    -1.10638    -0.00797    -0.00141    -0.01820
  largest force 11.6 meV/Å
point 5
DAV:  20    -0.536638140023E+03    0.14660E-05   -0.64187E-06  2184   0.139E-02
   1 F= -.53663814E+03 E0= -.53663814E+03  d E =-.206576E-29
  in kB      -1.00441    -0.89381    -1.14620    -0.00650    -0.00166    -0.01806
  largest force 11.5 meV/Å
point 6
DAV:  29    -0.536620546092E+03    0.15200E-06   -0.15425E-06  1456   0.506E-03
   1 F= -.53662055E+03 E0= -.53662055E+03  d E =-.221013E-11
  in kB      -4.41523    -4.37197    -4.60902    -0.00973     0.00215     0.04581
  largest force 18.9 meV/Å
point 7
DAV:  30    -0.536639176705E+03   -0.15157E-05   -0.44766E-06  2376   0.812E-03
   1 F= -.53663918E+03 E0= -.53663918E+03  d E =-.391115E-20
  in kB      -0.07187    -0.07266    -0.11779     0.00501     0.00995     0.03036
  largest force 25.1 meV/Å
point 8
DAV:  26    -0.536588912570E+03   -0.12571E-05   -0.22526E-06  1720   0.831E-03
   1 F= -.53658891E+03 E0= -.53658891E+03  d E =-.143210E-17
  in kB      -5.26082    -5.94213    -4.73402     0.07447     0.02794     0.34222
  largest force 95.4 meV/Å
point 9
DAV:  20    -0.536636423432E+03   -0.12725E-06   -0.18146E-06  1608   0.501E-03
   1 F= -.53663642E+03 E0= -.53663642E+03  d E =-.756605E-16
  in kB      -2.53663    -2.70588    -2.28006     0.00315     0.00426     0.02037
  largest force 25.4 meV/Å
point 10
DAV:  15    -0.536638273954E+03   -0.15848E-05   -0.51239E-06  2048   0.984E-03
   1 F= -.53663827E+03 E0= -.53663827E+03  d E =-.490634E-17
  in kB      -2.55398    -2.64862    -2.46010     0.00628     0.00445     0.02079
  largest force 12.1 meV/Å
point 11
DAV:  26    -0.536632524682E+03   -0.91934E-06   -0.14443E-05  2896   0.121E-02
   1 F= -.53663252E+03 E0= -.53663252E+03  d E =-.324859E-21
  in kB       0.35904     0.59566    -0.03383    -0.01100    -0.01716     0.07210
  largest force 56.6 meV/Å
point 12
DAV:  26    -0.536639285417E+03   -0.16421E-05   -0.65094E-06  2272   0.940E-03
   1 F= -.53663929E+03 E0= -.53663929E+03  d E =-.847421E-20
  in kB      -1.58058    -1.55437    -1.56624     0.00161     0.00286    -0.00918
  largest force 6.5 meV/Å
point 13
DAV:   5    -0.536639283635E+03   -0.70122E-07   -0.12053E-06  1424   0.596E-03
   1 F= -.53663928E+03 E0= -.53663928E+03  d E =-.884761E-20
  in kB      -1.34748    -1.32693    -1.34976     0.00084     0.00174    -0.00654
  largest force 4.3 meV/Å
point 14
DAV:   6    -0.536639315994E+03    0.76876E-06   -0.55109E-06  2168   0.778E-03
   1 F= -.53663932E+03 E0= -.53663932E+03  d E =-.102884E-18
  in kB      -1.44098    -1.46066    -1.45528     0.00268     0.00855    -0.00489
  largest force 17.2 meV/Å
point 15
DAV:   6    -0.536639271242E+03   -0.43292E-08   -0.31856E-06  1800   0.962E-03
   1 F= -.53663927E+03 E0= -.53663927E+03  d E =-.103097E-18
  in kB      -1.34656    -1.36950    -1.35467     0.00188     0.00813     0.01382
  largest force 9.8 meV/Å
point 16
DAV:   7    -0.536639292104E+03   -0.68496E-06   -0.81906E-06  2688   0.117E-02
   1 F= -.53663929E+03 E0= -.53663929E+03  d E =-.504769E-20
  in kB      -1.32869    -1.35506    -1.33999    -0.00010     0.00147    -0.03008
  largest force 5.0 meV/Å
point 17
DAV:  14    -0.536639311616E+03   -0.43725E-07   -0.27312E-07  1352   0.256E-03
   1 F= -.53663931E+03 E0= -.53663931E+03  d E =-.440370E-19
  in kB      -1.35962    -1.38483    -1.39169     0.00031     0.00323    -0.00859
  largest force 3.8 meV/Å
point 18
DAV:  14    -0.536639328690E+03   -0.69849E-08   -0.15312E-07  1376   0.182E-03
   1 F= -.53663933E+03 E0= -.53663933E+03  d E =-.256974E-19
  in kB      -1.38381    -1.38455    -1.41758    -0.00022     0.00508    -0.01581
  largest force 1.9 meV/Å
point 19
DAV:  14    -0.536639328804E+03   -0.16444E-08   -0.17835E-08  1316   0.543E-04
   1 F= -.53663933E+03 E0= -.53663933E+03  d E =-.258071E-19
  in kB      -1.38207    -1.38263    -1.41578    -0.00022     0.00506    -0.01576
  largest force 1.9 meV/Å
```

The last point's cell, and its atoms' positions in Å and forces in eV/Å, follow. The atoms are in the order 8 Cu, 4 Se, 12 Br and 12 Rb.

```
  volume of cell :     1184.65
      direct lattice vectors                 reciprocal lattice vectors
     4.765200039  0.000104313  0.001864180     0.209852798  0.000002949  0.005063268
    -0.000086094  6.831433779 -0.000410863    -0.000003209  0.146382156  0.000011459
    -0.878028192 -0.002868008 36.390858705    -0.000010750  0.000001653  0.027479169

 POSITION                                       TOTAL-FORCE (eV/Angst)
 -----------------------------------------------------------------------------------
      1.69389      3.44559     31.37515         0.001609     -0.000356     -0.000223
      1.72041      0.11211     34.98743        -0.000315     -0.001043      0.001004
      1.47418      2.32885     33.62825         0.000058     -0.001017     -0.001021
     -0.63648      0.02887     36.12684        -0.000235     -0.001081      0.000642
     -0.66115      3.52666     32.50657         0.000362     -0.001016      0.000321
      1.93388      4.88442     33.37530        -0.000334      0.000459     -0.000737
     -0.41844      5.74366     33.87297         0.001243      0.000286     -0.000134
      3.88699      1.46877     34.12689        -0.001157      0.000044      0.001233
      2.97587      1.53654     32.00490        -0.000027      0.000261      0.000204
      2.84481      4.95224     35.49752         0.000694     -0.000025     -0.000500
      0.41292      5.45039     31.69019        -0.000630      0.001245      0.000718
      0.64355      2.03295     35.81048        -0.000091      0.001600     -0.000920
     -0.16321      6.71092      6.99173        -0.000005      0.000008     -0.000010
     -0.20325      6.71460     11.88439        -0.000132     -0.000263      0.000150
      1.99529      3.28573     28.92677        -0.000392      0.000783     -0.000664
      2.09579      3.29610     24.11713        -0.000176     -0.000062     -0.000165
     -0.20980      6.71672     16.78996        -0.000239     -0.000148      0.000089
      4.70477      6.70193      2.18493        -0.000008      0.000489      0.000637
      2.12306      3.29731      9.39948         0.000315     -0.000164     -0.000138
      2.14076      3.30013     14.31528         0.000171     -0.000181     -0.000087
     -0.11607      6.70745     26.64111        -0.000526      0.000025     -0.000277
     -0.19195      6.71493     21.70666        -0.000306     -0.000170     -0.000063
      2.13362      3.30061     19.22157         0.000003     -0.000232      0.000033
      2.04779      3.29147      4.46585         0.000500      0.000065      0.000449
      2.17656      6.71644     19.24735         0.000644      0.000427     -0.000515
      2.19171      6.71330      9.43627         0.000231      0.000332      0.000393
     -0.32569      3.29196     26.55727        -0.000793     -0.000312      0.000089
      2.17216      6.71609     14.33641         0.000410      0.000360     -0.000041
      2.25975      6.70742      4.55165         0.000441     -0.000321      0.000170
      4.34613      3.25704      1.99781        -0.001196     -0.000239     -0.000556
     -0.26012      3.29927     21.67110        -0.000338      0.000331     -0.000838
     -0.24563      3.29907     11.85814        -0.000585      0.000465      0.000699
      2.21339      6.71218     24.17031         0.000586     -0.000150     -0.000815
     -0.24163      3.30108     16.76921        -0.000343      0.000347     -0.000150
      2.35036      6.67270     29.11173         0.001259     -0.000607      0.000223
      4.48322      3.29562      6.93840        -0.000698     -0.000139      0.000798
 -----------------------------------------------------------------------------------
    total drift:                                0.001500     -0.016090     -0.000380
```

This is the unstrained structure of polymorph S1. Reduced by its symmetry, with the conventional cell in Å and degrees and one atom of each site, it is:

```
P21; a 4.765, b 6.831, c 36.401, α 90.0, β 91.4, γ 90.0
Rb 2a 0.273 0.983 0.101
Rb 2a 0.226 0.983 0.832
Rb 2a 0.784 0.482 0.302
Rb 2a 0.247 0.983 0.967
Rb 2a 0.641 0.477 0.627
Rb 2a 0.305 0.983 0.237
Cu 2a 0.233 0.505 0.435
Cu 2a 0.257 0.017 0.534
Cu 2a 0.198 0.341 0.497
Cu 2a 0.293 0.715 0.490
Se 2a 0.505 0.225 0.452
Se 2a 0.965 0.798 0.443
Br 2a 0.720 0.982 0.765
Br 2a 0.736 0.983 0.899
Br 2a 0.284 0.481 0.367
Br 2a 0.759 0.983 0.034
Br 2a 0.211 0.483 0.831
Br 2a 0.829 0.982 0.305
Rb has 6 or 7 Se/Br at 3.32–4.02 Å; Cu has 2 or 3 Se/Br at 2.31–2.47 Å; Cu–Cu contacts of 2.48 Å.
```

Tensors and directions refer to the frame that has x along a and y along b. In it the conventional cell's vectors, in Å, are:

```
a = 4.7652 0.0001 0.0019
b = -0.0001 6.8314 -0.0004
c = -0.8780 -0.0029 36.3909
```

### The strained cells

Hooke's law in Voigt's notation is σ = C ε, where the indices 1 to 6 stand for xx, yy, zz, yz, xz and xy, and a shear is the engineering strain, twice the tensor's entry. The symmetry of this cell leaves 21 independent constants. Each strain gives six stresses, and 6 strains fix them all. Each is taken with both signs, and half the difference of the two stresses is used, which cancels the stress at rest and the term of second order. In each run the first point has the atoms carried along by the strain, and the later ones relax them at a fixed cell. The last geometry is calculated again, from its own orbitals, since the stress settles later than the energy. The forces' change between such repeats is their noise, and can take them a little over the limit.

Strain 1 is ε₁ = 1%.

```
point 1
DAV:   5    -0.536627006001E+03    0.34519E-06   -0.24298E-06  1832   0.151E-02
   1 F= -.53662701E+03 E0= -.53662701E+03  d E =-.778509E-19
  in kB      -4.79645    -2.59663    -3.77685    -0.00300     0.00547     0.00552
  largest force 120.9 meV/Å
point 2
DAV:   5    -0.536627005718E+03   -0.24849E-06   -0.24211E-06  1824   0.728E-03
   1 F= -.53662701E+03 E0= -.53662701E+03  d E =-.100726E-14
  in kB      -4.87568    -2.67766    -3.85994    -0.00138     0.00576     0.00539
  largest force 120.6 meV/Å
point 3
DAV:   5    -0.536627006379E+03   -0.17446E-06   -0.19273E-06  1792   0.500E-03
   1 F= -.53662701E+03 E0= -.53662701E+03  d E =-.937111E-22
  in kB      -4.88151    -2.68356    -3.86780    -0.00102     0.00562     0.00513
  largest force 120.8 meV/Å
point 4
DAV:  10    -0.536630518962E+03   -0.84390E-07   -0.65040E-06  2712   0.151E-02
   1 F= -.53663052E+03 E0= -.53663052E+03  d E =-.309060E-14
  in kB      -3.74261    -1.93882    -2.87478     0.00488     0.00019     0.13789
  largest force 12.6 meV/Å
point 5
DAV:  13    -0.536630091048E+03   -0.29620E-06   -0.54483E-06  2144   0.116E-02
   1 F= -.53663009E+03 E0= -.53663009E+03  d E =-.680150E-13
  in kB      -3.81385    -2.02520    -3.06178    -0.00369     0.00645     0.19368
  largest force 27.8 meV/Å
point 6
DAV:  10    -0.536630600731E+03   -0.17210E-05   -0.16881E-05  3024   0.176E-02
   1 F= -.53663060E+03 E0= -.53663060E+03  d E =-.644866E-14
  in kB      -3.89204    -2.06169    -3.05225     0.00471     0.00438     0.15872
  largest force 7.3 meV/Å
point 7
DAV:  14    -0.536630518040E+03    0.11243E-05   -0.48039E-07  1408   0.459E-03
   1 F= -.53663052E+03 E0= -.53663052E+03  d E =-.728650E-16
  in kB      -4.11138    -2.29257    -3.26738    -0.00044     0.00888     0.11561
  largest force 24.5 meV/Å
point 8
DAV:  14    -0.536630642111E+03   -0.22745E-07   -0.35380E-07  1408   0.272E-03
   1 F= -.53663064E+03 E0= -.53663064E+03  d E =-.276756E-14
  in kB      -3.97931    -2.18525    -3.14722     0.00032     0.00657     0.14434
  largest force 2.6 meV/Å
point 9
DAV:  14    -0.536630684344E+03    0.23338E-07   -0.50299E-07  1388   0.439E-03
   1 F= -.53663068E+03 E0= -.53663068E+03  d E =-.308438E-14
  in kB      -3.97586    -2.17513    -3.12088     0.00147     0.00695     0.16300
  largest force 4.6 meV/Å
point 10
DAV:  14    -0.536630685686E+03   -0.13031E-07   -0.12971E-07  1352   0.147E-03
   1 F= -.53663069E+03 E0= -.53663069E+03  d E =-.396648E-14
  in kB      -3.96449    -2.16853    -3.11991    -0.00044     0.00548     0.16914
  largest force 1.5 meV/Å
point 11
DAV:  14    -0.536630685808E+03   -0.27831E-08   -0.17971E-08  1340   0.557E-04
   1 F= -.53663069E+03 E0= -.53663069E+03  d E =-.400280E-14
  in kB      -3.97143    -2.17543    -3.12713    -0.00048     0.00546     0.16921
  largest force 1.4 meV/Å
```

The last point's cell, positions and forces are:

```
  volume of cell :     1196.49
      direct lattice vectors                 reciprocal lattice vectors
     4.812852000  0.000104300  0.001864200     0.207775049  0.000002951  0.005063268
    -0.000087000  6.831433800 -0.000410900    -0.000003177  0.146382155  0.000011459
    -0.886808500 -0.002868000 36.390858700    -0.000010644  0.000001653  0.027479169

 POSITION                                       TOTAL-FORCE (eV/Angst)
 -----------------------------------------------------------------------------------
      1.71352      3.44898     31.37988         0.000304      0.000574     -0.000012
      1.73536      0.10852     35.01262        -0.000504     -0.000087      0.000629
      1.47684      2.31362     33.62161        -0.001077     -0.000534     -0.000018
     -0.64786      0.03227     36.12421        -0.000328      0.000246     -0.000041
     -0.66461      3.52289     32.48827        -0.000142      0.000542      0.000116
      1.96317      4.88746     33.38178         0.000653     -0.000821      0.000650
     -0.41267      5.72838     33.88157        -0.000584      0.000710     -0.000732
      3.91643      1.47021     34.12124        -0.001063     -0.000011      0.000494
      2.99657      1.54188     32.00439         0.000614     -0.000886     -0.000949
      2.88129      4.95622     35.49981         0.000131     -0.000847      0.000873
      0.43018      5.44740     31.70452        -0.000169      0.000466     -0.000527
      0.63549      2.02973     35.79833         0.000587      0.000056      0.000318
     -0.16322      6.71074      6.99342        -0.000092     -0.000077      0.000571
     -0.20538      6.71214     11.88450        -0.000141      0.000178     -0.000058
      2.00709      3.29564     28.92189         0.000543     -0.000483      0.000011
      2.11409      3.29567     24.11362         0.000100     -0.000050     -0.000131
     -0.21474      6.71440     16.78728         0.000062      0.000270      0.000011
      4.75687      6.71190      2.19125        -0.000324     -0.000210     -0.000189
      2.15470      3.29539      9.40305        -0.000342     -0.000007      0.000229
      2.16660      3.29772     14.31532        -0.000180      0.000289     -0.000110
     -0.13417      6.71068     26.63288         0.000516     -0.000072     -0.000288
     -0.20225      6.71293     21.70101         0.000398     -0.000010     -0.000035
      2.15546      3.29815     19.21896         0.000050      0.000190     -0.000071
      2.08700      3.29490      4.47364        -0.000441     -0.000023      0.000428
      2.19390      6.71437     19.24310        -0.000616     -0.000298      0.000068
      2.21429      6.71152      9.43756         0.000698      0.000184     -0.000567
     -0.33393      3.29475     26.55489        -0.000535      0.000366      0.000203
      2.19279      6.71416     14.33523         0.000162     -0.000613     -0.000491
      2.28538      6.71041      4.55362         0.000627      0.000376      0.000014
      4.41043      3.26616      2.00965         0.000804      0.000349     -0.000045
     -0.26357      3.29744     21.66758        -0.000554      0.000094      0.000378
     -0.24201      3.29699     11.86019         0.000868     -0.000226     -0.000708
      2.22346      6.71169     24.16278        -0.000892      0.000233      0.000490
     -0.24204      3.29921     16.76781         0.000097     -0.000616     -0.000180
      2.35492      6.68127     29.10115        -0.000386      0.000463     -0.000019
      4.54155      3.29531      6.94437         0.001159      0.000286     -0.000314
 -----------------------------------------------------------------------------------
    total drift:                                0.000529     -0.009220      0.008245
```

Strain 1 reversed is ε₁ = −1%.

```
point 1
DAV:   5    -0.536624442189E+03    0.11527E-06   -0.10608E-06  1728   0.242E-02
   1 F= -.53662444E+03 E0= -.53662444E+03  d E =-.470628E-22
  in kB       2.43584     0.05163     1.31080     0.00181     0.00434    -0.03613
  largest force 124.3 meV/Å
point 2
DAV:  10    -0.536628143469E+03    0.70188E-06   -0.65970E-06  2560   0.114E-02
   1 F= -.53662814E+03 E0= -.53662814E+03  d E =-.107334E-22
  in kB       1.25323    -0.66353     0.32037     0.00183     0.00675    -0.16245
  largest force 18.1 meV/Å
point 3
DAV:  14    -0.536627866112E+03    0.57190E-06   -0.36601E-06  1576   0.106E-02
   1 F= -.53662787E+03 E0= -.53662787E+03  d E =-.809864E-22
  in kB       1.40572    -0.61233     0.49725     0.00012     0.00762    -0.16953
  largest force 18.5 meV/Å
point 4
DAV:  12    -0.536628234299E+03    0.10930E-05   -0.55920E-06  2296   0.928E-03
   1 F= -.53662823E+03 E0= -.53662823E+03  d E =-.342581E-22
  in kB       1.44675    -0.50965     0.50356    -0.00366     0.00831    -0.18176
  largest force 6.9 meV/Å
point 5
DAV:  14    -0.536628239137E+03   -0.79038E-06   -0.25707E-06  1680   0.135E-02
   1 F= -.53662824E+03 E0= -.53662824E+03  d E =-.118389E-21
  in kB       1.40845    -0.52142     0.48005    -0.00880     0.00728    -0.17548
  largest force 7.3 meV/Å
point 6
DAV:  14    -0.536628316079E+03    0.81703E-06   -0.25182E-06  1768   0.622E-03
   1 F= -.53662832E+03 E0= -.53662832E+03  d E =-.599276E-22
  in kB       1.34237    -0.57880     0.41740    -0.00963     0.00818    -0.19030
  largest force 2.7 meV/Å
point 7
DAV:  14    -0.536628322937E+03    0.14476E-07   -0.61718E-07  1424   0.423E-03
   1 F= -.53662832E+03 E0= -.53662832E+03  d E =-.415940E-23
  in kB       1.31526    -0.62931     0.38994    -0.00432     0.00737    -0.24958
  largest force 5.2 meV/Å
point 8
DAV:  14    -0.536628361575E+03   -0.16349E-07   -0.26767E-07  1400   0.220E-03
   1 F= -.53662836E+03 E0= -.53662836E+03  d E =-.321396E-23
  in kB       1.33959    -0.61412     0.41310    -0.00487     0.00848    -0.25897
  largest force 2.6 meV/Å
point 9
DAV:  14    -0.536628365552E+03   -0.28795E-07   -0.21876E-07  1400   0.205E-03
   1 F= -.53662837E+03 E0= -.53662837E+03  d E =-.341219E-23
  in kB       1.34827    -0.60216     0.42870    -0.00857     0.01088    -0.27152
  largest force 3.3 meV/Å
point 10
DAV:  14    -0.536628365738E+03   -0.55770E-08   -0.25136E-08  1352   0.712E-04
   1 F= -.53662837E+03 E0= -.53662837E+03  d E =-.371839E-23
  in kB       1.35122    -0.59929     0.43185    -0.00852     0.01088    -0.27162
  largest force 3.1 meV/Å
```

The last point's cell, positions and forces are:

```
  volume of cell :     1172.80
      direct lattice vectors                 reciprocal lattice vectors
     4.717548000  0.000104300  0.001864200     0.211972525  0.000002948  0.005063268
    -0.000085200  6.831433800 -0.000410900    -0.000003241  0.146382155  0.000011459
    -0.869247900 -0.002868000 36.390858700    -0.000010859  0.000001653  0.027479169

 POSITION                                       TOTAL-FORCE (eV/Angst)
 -----------------------------------------------------------------------------------
      1.66846      3.44547     31.37433         0.000110     -0.000555      0.000318
      1.70294      0.12152     34.97529         0.000447      0.000431     -0.003049
      1.46912      2.35210     33.64094        -0.000254      0.000871      0.000976
     -0.62725      0.03006     36.13327         0.000096     -0.000641      0.000733
     -0.66196      3.53850     32.53764        -0.000017      0.000518     -0.000996
      1.90213      4.89200     33.36910         0.000309      0.000635     -0.000325
     -0.42709      5.76942     33.86442         0.000220      0.000178      0.001050
      3.85696      1.47556     34.13936        -0.000993      0.000994      0.000358
      2.95299      1.53846     32.01269         0.001012     -0.001386     -0.001517
      2.80793      4.95347     35.49483        -0.001048     -0.001357      0.001060
      0.39203      5.45780     31.67624        -0.000520      0.000701     -0.000381
      0.65005      2.04276     35.82946         0.000498      0.000685      0.000489
     -0.16179      6.70580      6.98921        -0.000426     -0.000366     -0.000218
     -0.19815      6.71512     11.88092        -0.000092      0.000214     -0.000631
      1.97974      3.27378     28.93519         0.000072      0.000147     -0.000293
      2.07761      3.28964     24.11625         0.000752     -0.000364     -0.000293
     -0.20018      6.71829     16.78674         0.000299      0.000343     -0.000637
      4.65266      6.69076      2.18134         0.000161      0.000303      0.000229
      2.08878      3.29538      9.39383        -0.000643     -0.000094     -0.000502
      2.11538      3.30196     14.30998        -0.000065      0.000382     -0.000692
     -0.09042      6.69808     26.64690         0.001262     -0.000471      0.000197
     -0.17520      6.71168     21.70597         0.000844     -0.000188     -0.000523
      2.11320      3.30042     19.21752         0.000320      0.000099     -0.000662
      2.00269      3.28365      4.45955        -0.001268     -0.000537      0.000224
      2.16625      6.71670     19.24457        -0.001343     -0.000689      0.001102
      2.17081      6.71158      9.43310         0.000285     -0.000145      0.000486
     -0.31856      3.28205     26.55860        -0.000516      0.000651     -0.000028
      2.15581      6.71851     14.33246        -0.000511     -0.001081      0.001405
      2.23438      6.69894      4.55073         0.000364      0.000739     -0.000198
      4.27049      3.24601      1.98682         0.000683      0.000628     -0.001354
     -0.25477      3.29630     21.66791        -0.000809     -0.000071      0.000652
     -0.25129      3.30008     11.85265         0.000863     -0.000738      0.001092
      2.21201      6.70541     24.17223        -0.001580      0.000421      0.000521
     -0.24013      3.30322     16.76399        -0.000124     -0.001019      0.001449
      2.35935      6.66043     29.12651        -0.000027      0.000387     -0.000168
      4.41899      3.29024      6.93248         0.001637      0.000377      0.000126
 -----------------------------------------------------------------------------------
    total drift:                               -0.010196     -0.011567      0.015090
```

Strain 2 is ε₂ = 1%.

```
point 1
DAV:   5    -0.536618773490E+03    0.46741E-07   -0.95761E-07  1824   0.519E-03
   1 F= -.53661877E+03 E0= -.53661877E+03  d E =-.706355E-21
  in kB      -2.68389    -6.89234    -2.66652    -0.00244     0.00586     0.00276
  largest force 155.2 meV/Å
point 2
DAV:   5    -0.536618772011E+03    0.85493E-07   -0.25341E-06  1840   0.907E-03
   1 F= -.53661877E+03 E0= -.53661877E+03  d E =-.121893E-20
  in kB      -2.77185    -6.97976    -2.75072    -0.00260     0.00588     0.00285
  largest force 155.0 meV/Å
point 3
DAV:  14    -0.536624864641E+03   -0.79217E-06   -0.35631E-06  2008   0.100E-02
   1 F= -.53662486E+03 E0= -.53662486E+03  d E =-.702927E-23
  in kB      -1.92674    -5.01814    -1.84434     0.00266     0.00263     0.13283
  largest force 14.2 meV/Å
point 4
DAV:  13    -0.536624920747E+03   -0.60384E-06   -0.69891E-06  2448   0.118E-02
   1 F= -.53662492E+03 E0= -.53662492E+03  d E =-.862017E-15
  in kB      -2.08960    -5.22534    -1.94630    -0.01403    -0.00217     0.11961
  largest force 9.7 meV/Å
point 5
DAV:   8    -0.536625036889E+03   -0.16198E-05   -0.13266E-05  3072   0.279E-02
   1 F= -.53662504E+03 E0= -.53662504E+03  d E =-.108174E-13
  in kB      -2.13421    -5.30123    -1.97183    -0.01088     0.00748     0.16129
  largest force 5.3 meV/Å
point 6
DAV:   5    -0.536625036182E+03    0.25393E-06   -0.24159E-06  1624   0.158E-02
   1 F= -.53662504E+03 E0= -.53662504E+03  d E =-.340385E-20
  in kB      -2.11742    -5.28390    -1.95090    -0.01021     0.00473     0.16242
  largest force 4.8 meV/Å
point 7
DAV:   5    -0.536625036061E+03    0.60183E-06   -0.26836E-06  1544   0.137E-02
   1 F= -.53662504E+03 E0= -.53662504E+03  d E =-.856738E-21
  in kB      -2.02998    -5.19565    -1.86570    -0.01085     0.00474     0.16299
  largest force 5.0 meV/Å
point 8
DAV:  14    -0.536625055455E+03   -0.20931E-06   -0.63134E-07  1416   0.353E-03
   1 F= -.53662506E+03 E0= -.53662506E+03  d E =-.530119E-15
  in kB      -2.15185    -5.27886    -2.01580    -0.01801    -0.00392     0.18095
  largest force 5.1 meV/Å
point 9
DAV:  14    -0.536625043640E+03   -0.24862E-07   -0.19597E-07  1400   0.198E-03
   1 F= -.53662504E+03 E0= -.53662504E+03  d E =-.607470E-13
  in kB      -2.16275    -5.29325    -2.05502    -0.01343    -0.00211     0.19856
  largest force 3.0 meV/Å
point 10
DAV:  14    -0.536625076745E+03   -0.16353E-07   -0.23264E-07  1400   0.220E-03
   1 F= -.53662508E+03 E0= -.53662508E+03  d E =-.516365E-13
  in kB      -2.15697    -5.30941    -2.03093    -0.01146     0.00221     0.18729
  largest force 2.1 meV/Å
point 11
DAV:  14    -0.536625076864E+03   -0.11642E-08   -0.24546E-08  1376   0.660E-04
   1 F= -.53662508E+03 E0= -.53662508E+03  d E =-.589663E-13
  in kB      -2.15742    -5.30965    -2.03160    -0.01152     0.00228     0.18740
  largest force 1.5 meV/Å
```

The last point's cell, positions and forces are:

```
  volume of cell :     1196.49
      direct lattice vectors                 reciprocal lattice vectors
     4.765200000  0.000105300  0.001864200     0.209852800  0.000002920  0.005063268
    -0.000086100  6.899748100 -0.000410900    -0.000003207  0.144932828  0.000011459
    -0.878028200 -0.002896700 36.390858700    -0.000010750  0.000001636  0.027479169

 POSITION                                       TOTAL-FORCE (eV/Angst)
 -----------------------------------------------------------------------------------
      1.69836      3.48128     31.38565         0.000380      0.000901     -0.000207
      1.71978      0.10622     34.97810         0.000025      0.001071     -0.001018
      1.48843      2.34352     33.62841         0.000514     -0.000126      0.000395
     -0.63996      0.03095     36.12118         0.000171      0.000840      0.000219
     -0.65849      3.55705     32.53242         0.000267     -0.000935     -0.000018
      1.92298      4.91506     33.39269         0.000020     -0.000306     -0.000015
     -0.42819      5.79540     33.87785         0.000128     -0.000569      0.000689
      3.89893      1.46535     34.11506        -0.000010     -0.000523     -0.000458
      2.98615      1.56603     31.99617        -0.000303     -0.000132     -0.000589
      2.83944      5.01366     35.50979        -0.000487      0.000628      0.000189
      0.40952      5.48393     31.70288        -0.000217     -0.000211      0.000088
      0.64907      2.03305     35.80253         0.000058     -0.000180      0.000142
     -0.16350      6.78109      6.98457        -0.000059      0.000016     -0.000519
     -0.20437      6.78183     11.87860        -0.000081      0.000009     -0.000170
      1.99501      3.33242     28.93603         0.000184     -0.000138      0.000302
      2.09352      3.33040     24.12089        -0.000157      0.000050      0.000451
     -0.21398      6.78271     16.78613        -0.000106     -0.000028      0.000202
      4.70175      6.78432      2.17890        -0.000162     -0.000382     -0.000479
      2.13403      3.33147      9.39525        -0.000027      0.000033     -0.000428
      2.14448      3.33231     14.31198        -0.000076     -0.000017      0.000168
     -0.13949      6.77921     26.64467        -0.000149      0.000028      0.000459
     -0.20285      6.78171     21.70548        -0.000093     -0.000003      0.000295
      2.13294      3.33259     19.22081        -0.000070     -0.000010      0.000222
      2.07071      3.33118      4.46138        -0.000068      0.000060     -0.000472
      2.17001      6.78289     19.24472        -0.000025     -0.000045      0.000015
      2.19174      6.78191      9.42987         0.000033      0.000010     -0.000042
     -0.32809      3.32924     26.56470        -0.000068      0.000012      0.000076
      2.17011      6.78273     14.33151         0.000048     -0.000049      0.000319
      2.25929      6.78075      4.54402         0.000085      0.000029     -0.000064
      4.37708      3.29842      1.99449         0.000273     -0.000038      0.000527
     -0.26231      3.33222     21.67225        -0.000087     -0.000045      0.000017
     -0.23930      3.33245     11.85444        -0.000036     -0.000046      0.000163
      2.19740      6.78079     24.17099         0.000007     -0.000068     -0.000291
     -0.24073      3.33321     16.76698        -0.000085     -0.000076      0.000187
      2.31937      6.74728     29.11729         0.000134      0.000237     -0.000491
      4.49859      3.33178      6.93432         0.000039      0.000004      0.000133
 -----------------------------------------------------------------------------------
    total drift:                                0.006715     -0.004109      0.011179
```

Strain 2 reversed is ε₂ = −1%.

```
point 1
DAV:   5    -0.536616104169E+03   -0.58153E-07   -0.45034E-06  1864   0.194E-02
   1 F= -.53661610E+03 E0= -.53661610E+03  d E =-.783149E-21
  in kB       0.14352     4.89138     0.02322     0.00207     0.00322    -0.03455
  largest force 165.4 meV/Å
point 2
DAV:  12    -0.536623271105E+03    0.41783E-06   -0.15181E-05  3088   0.396E-02
   1 F= -.53662327E+03 E0= -.53662327E+03  d E =-.102514E-22
  in kB      -0.43358     2.93823    -0.65555     0.00143     0.00284    -0.20459
  largest force 11.4 meV/Å
point 3
DAV:   7    -0.536623377149E+03    0.75315E-06   -0.78030E-07  1592   0.497E-03
   1 F= -.53662338E+03 E0= -.53662338E+03  d E =-.186009E-21
  in kB      -0.73565     2.67593    -0.99568     0.01318     0.00072    -0.17843
  largest force 18.6 meV/Å
point 4
DAV:  10    -0.536622896545E+03    0.94377E-06   -0.53982E-06  2080   0.103E-02
   1 F= -.53662290E+03 E0= -.53662290E+03  d E =-.109197E-20
  in kB      -0.50262     2.96845    -0.78196     0.01368    -0.00248    -0.11021
  largest force 21.1 meV/Å
point 5
DAV:  14    -0.536623399362E+03    0.22219E-06   -0.15513E-06  1432   0.865E-03
   1 F= -.53662340E+03 E0= -.53662340E+03  d E =-.110141E-21
  in kB      -0.52343     2.86409    -0.78705     0.00727     0.00182    -0.18508
  largest force 6.7 meV/Å
point 6
DAV:  14    -0.536623463005E+03   -0.17950E-07   -0.13437E-07  1388   0.169E-03
   1 F= -.53662346E+03 E0= -.53662346E+03  d E =-.670419E-22
  in kB      -0.52143     2.85840    -0.80499     0.00685     0.00461    -0.19071
  largest force 1.8 meV/Å
point 7
DAV:  14    -0.536623489071E+03   -0.21530E-07   -0.20237E-07  1400   0.203E-03
   1 F= -.53662349E+03 E0= -.53662349E+03  d E =-.146681E-22
  in kB      -0.51756     2.83728    -0.80645     0.00823     0.00452    -0.21578
  largest force 2.5 meV/Å
point 8
DAV:  14    -0.536623489239E+03   -0.44529E-08   -0.31717E-08  1376   0.752E-04
   1 F= -.53662349E+03 E0= -.53662349E+03  d E =-.146006E-22
  in kB      -0.52555     2.82936    -0.81400     0.00823     0.00451    -0.21585
  largest force 2.0 meV/Å
```

The last point's cell, positions and forces are:

```
  volume of cell :     1172.80
      direct lattice vectors                 reciprocal lattice vectors
     4.765200000  0.000103300  0.001864200     0.209852800  0.000002979  0.005063268
    -0.000086100  6.763119500 -0.000410900    -0.000003210  0.147860762  0.000011459
    -0.878028200 -0.002839300 36.390858700    -0.000010750  0.000001669  0.027479169

 POSITION                                       TOTAL-FORCE (eV/Angst)
 -----------------------------------------------------------------------------------
      1.69104      3.41251     31.36710        -0.000025      0.000775      0.000040
      1.72585      0.12135     35.01127        -0.000006      0.000468     -0.000230
      1.45946      2.31371     33.62980         0.001124      0.000471     -0.000938
     -0.62788      0.02902     36.13630         0.000280      0.000835      0.000272
     -0.66157      3.50308     32.48930         0.000290      0.001193      0.000221
      1.95079      4.85985     33.36045         0.000192     -0.001262      0.000851
     -0.40165      5.69710     33.87185        -0.000040     -0.000297      0.001138
      3.87419      1.47964     34.14554         0.000505     -0.001780     -0.000668
      2.97041      1.51345     32.01730        -0.000296     -0.000046      0.000214
      2.85648      4.89357     35.48727        -0.000021      0.000225     -0.000379
      0.42097      5.42110     31.68093        -0.000048      0.000744      0.000022
      0.64083      2.03754     35.82239         0.000011      0.000739      0.000003
     -0.15529      6.64033      7.00011        -0.000630     -0.000582      0.000201
     -0.19862      6.64496     11.88840        -0.000239     -0.000076      0.000020
      1.98105      3.23741     28.91769         0.000387      0.001073      0.000066
      2.08504      3.25970     24.10723         0.000405     -0.000553     -0.000058
     -0.20605      6.64677     16.78897         0.000255      0.000171     -0.000018
     -0.04832      6.61907      2.19280        -0.000747      0.001042     -0.000105
      2.11175      3.26210      9.40270        -0.001035     -0.000435     -0.000189
      2.13441      3.26417     14.31348        -0.000460      0.000186     -0.000080
     -0.09280      6.63283     26.63358         0.001419     -0.000028     -0.000099
     -0.18373      6.64575     21.70164         0.000879     -0.000434     -0.000039
      2.12674      3.26560     19.21526         0.000076     -0.000090     -0.000148
      2.02173      3.25088      4.47267        -0.001457      0.000004      0.000237
      2.18176      6.64732     19.24407         0.000007     -0.000050     -0.000294
      2.19725      6.64386      9.44260         0.000056     -0.000101      0.000319
     -0.33724      3.25170     26.54649         0.000053     -0.000661     -0.000883
      2.17593      6.64620     14.33776        -0.000005     -0.000266      0.000058
      2.26871      6.63283      4.56198        -0.000094     -0.000626      0.000824
      4.30794      3.21301      2.00170        -0.001430      0.000353      0.000447
     -0.26807      3.26423     21.66269        -0.000071     -0.000086     -0.000608
     -0.25326      3.26371     11.85904        -0.000381     -0.000156      0.000431
      2.22746      6.64141     24.16359         0.000792     -0.000574     -0.000549
     -0.24766      3.26550     16.76500        -0.000189     -0.000209     -0.000133
      2.38811      6.59550     29.10849         0.001625      0.000511     -0.000389
      4.46652      3.25894      6.94368        -0.001184     -0.000480      0.000445
 -----------------------------------------------------------------------------------
    total drift:                                0.002788     -0.016999      0.007567
```

Strain 3 is ε₃ = 1%.

```
point 1
DAV:   5    -0.536619793354E+03   -0.91371E-07   -0.14617E-06  1832   0.651E-03
   1 F= -.53661979E+03 E0= -.53661979E+03  d E =-.118302E-27
  in kB      -3.86176    -2.66436    -6.70691    -0.00065     0.00475    -0.04571
  largest force 167.0 meV/Å
point 2
DAV:  16    -0.536619803159E+03   -0.58913E-06   -0.11456E-05  2930   0.934E-03
   1 F= -.53661980E+03 E0= -.53661980E+03  d E =-.494590E-17
  in kB      -3.75980    -2.55715    -6.57760     0.00070     0.00551    -0.04809
  largest force 168.5 meV/Å
point 3
DAV:  10    -0.536627347413E+03    0.11165E-05   -0.17057E-05  3690   0.212E-02
   1 F= -.53662735E+03 E0= -.53662735E+03  d E =-.300225E-26
  in kB      -2.70189    -1.83973    -4.18128     0.00636     0.00903     0.19187
  largest force 15.9 meV/Å
point 4
DAV:  12    -0.536627600436E+03    0.47175E-06   -0.85221E-06  2900   0.120E-02
   1 F= -.53662760E+03 E0= -.53662760E+03  d E =-.138416E-25
  in kB      -2.85634    -1.76523    -3.96775     0.00080    -0.00608     0.06184
  largest force 34.0 meV/Å
point 5
DAV:  10    -0.536628465981E+03    0.14955E-05   -0.35799E-06  2090   0.107E-02
   1 F= -.53662847E+03 E0= -.53662847E+03  d E =-.853066E-23
  in kB      -3.17620    -2.08923    -4.52592     0.00838     0.00690     0.12964
  largest force 4.9 meV/Å
point 6
DAV:  14    -0.536628504651E+03   -0.95530E-07   -0.61404E-07  1480   0.432E-03
   1 F= -.53662850E+03 E0= -.53662850E+03  d E =-.966361E-22
  in kB      -3.06601    -2.01660    -4.42714     0.00660    -0.00282     0.14182
  largest force 4.3 meV/Å
point 7
DAV:  14    -0.536628525629E+03    0.96356E-06   -0.27386E-06  1780   0.818E-03
   1 F= -.53662853E+03 E0= -.53662853E+03  d E =-.191622E-21
  in kB      -3.03085    -1.98465    -4.39575     0.00515     0.00221     0.13891
  largest force 5.1 meV/Å
point 8
DAV:  15    -0.536618785130E+03   -0.27664E-06   -0.15091E-05  3400   0.347E-02
   1 F= -.53661879E+03 E0= -.53661879E+03  d E =-.644324E-18
  in kB      -2.96948    -2.13119    -4.62913    -0.01294     0.08888     0.16392
  largest force 33.3 meV/Å
point 9
DAV:  16    -0.536628375774E+03   -0.10871E-05   -0.76669E-06  2620   0.872E-03
   1 F= -.53662838E+03 E0= -.53662838E+03  d E =-.137417E-20
  in kB      -3.00830    -1.97590    -4.42383     0.00477     0.01420     0.16266
  largest force 9.6 meV/Å
point 10
DAV:  15    -0.536628542893E+03    0.14985E-06   -0.16321E-06  1490   0.554E-03
   1 F= -.53662854E+03 E0= -.53662854E+03  d E =-.983440E-21
  in kB      -3.10860    -2.07079    -4.50148     0.01035     0.00565     0.13113
  largest force 7.3 meV/Å
point 11
DAV:  14    -0.536628470094E+03   -0.49279E-06   -0.35652E-06  2050   0.923E-03
   1 F= -.53662847E+03 E0= -.53662847E+03  d E =-.537443E-20
  in kB      -3.03707    -2.00071    -4.41317     0.00591     0.00765     0.15832
  largest force 5.7 meV/Å
point 12
DAV:  14    -0.536628470416E+03   -0.16298E-08   -0.19667E-08  1355   0.559E-04
   1 F= -.53662847E+03 E0= -.53662847E+03  d E =-.592703E-20
  in kB      -3.03797    -2.00168    -4.41304     0.00598     0.00786     0.15853
  largest force 5.9 meV/Å
```

The last point's cell, positions and forces are:

```
  volume of cell :     1196.49
      direct lattice vectors                 reciprocal lattice vectors
     4.765200000  0.000104300  0.001882800     0.209852800  0.000002949  0.005013137
    -0.000086100  6.831433800 -0.000415000    -0.000003208  0.146382155  0.000011346
    -0.878028200 -0.002868000 36.754767300    -0.000010750  0.000001653  0.027207098

 POSITION                                       TOTAL-FORCE (eV/Angst)
 -----------------------------------------------------------------------------------
      1.69719      3.44808     31.70096        -0.000073      0.001389     -0.004422
      1.71954      0.10968     35.33180        -0.001201     -0.001678      0.000295
      1.46467      2.31847     33.95210        -0.000086     -0.000731     -0.000720
     -0.63973      0.03132     36.46464        -0.000987      0.000259      0.001212
     -0.66000      3.52547     32.83011         0.000020     -0.001220      0.000488
      1.93744      4.87681     33.71657        -0.001060     -0.001362     -0.000747
     -0.41683      5.73820     34.21068        -0.000062     -0.001389      0.001650
      3.87675      1.46772     34.45835        -0.001931     -0.002409     -0.001587
      2.97395      1.53653     32.33019         0.000459      0.000416     -0.001102
      2.84732      4.95118     35.84114         0.002120      0.001087      0.000808
      0.42051      5.45185     32.02864         0.000881      0.001911     -0.001678
      0.63659      2.03408     36.13852         0.001062      0.001884      0.002692
     -0.15887      6.71048      7.04977        -0.000994     -0.000170      0.002960
     -0.20318      6.71424     12.00207        -0.000611      0.000361      0.001519
      1.98102      3.28996     29.24132         0.000237      0.000224     -0.000659
      2.08992      3.29529     24.37214         0.000839     -0.000031     -0.002702
     -0.21212      6.71635     16.96148         0.000100      0.000350     -0.000846
     -0.04544      6.70963      2.17222        -0.000069      0.000754      0.001429
      2.12847      3.29664      9.49440         0.000080     -0.000303      0.002332
      2.14126      3.30040     14.46453        -0.000266      0.000555     -0.000336
     -0.12160      6.70835     26.91717         0.001070      0.000634     -0.001900
     -0.19633      6.71329     21.92985         0.000602     -0.000584     -0.002091
      2.13165      3.29896     19.42268        -0.000140     -0.000073     -0.001483
      2.05885      3.29354      4.50332         0.002609      0.000919      0.002216
      2.17379      6.71487     19.44403        -0.000550      0.000616      0.002402
      2.19276      6.71247      9.52651         0.001515      0.000806     -0.003648
     -0.33315      3.29331     26.83908        -0.001914     -0.001055      0.005473
      2.17072      6.71704     14.48212         0.000815     -0.001148     -0.001127
      2.26689      6.70961      4.57912         0.002201     -0.000082     -0.004668
      4.36134      3.26633      2.00561        -0.003170     -0.000902     -0.003277
     -0.26341      3.29734     21.89744        -0.000397      0.001094      0.004226
     -0.24399      3.29913     11.98113         0.001313     -0.000190     -0.001598
      2.20877      6.71129     24.41860        -0.001208      0.000345      0.004190
     -0.24312      3.30124     16.94361         0.001013     -0.000689      0.001619
      2.34896      6.67694     29.41570        -0.002152     -0.000518      0.002361
      4.49166      3.29494      7.00643        -0.000064      0.000932     -0.003285
 -----------------------------------------------------------------------------------
    total drift:                                0.001483     -0.013900     -0.028455
```

Strain 3 reversed is ε₃ = −1%.

```
point 1
DAV:  19    -0.536617842540E+03    0.87903E-06   -0.11041E-05  3000   0.162E-02
   1 F= -.53661784E+03 E0= -.53661784E+03  d E =-.197344E-13
  in kB       1.52070     0.14269     4.46887     0.00082     0.00465     0.01794
  largest force 177.8 meV/Å
point 2
DAV:  11    -0.536626704098E+03    0.16845E-05   -0.16069E-05  3632   0.320E-02
   1 F= -.53662670E+03 E0= -.53662670E+03  d E =-.833952E-15
  in kB       0.44812    -0.81447     1.77071    -0.00072     0.00674    -0.22304
  largest force 19.3 meV/Å
point 3
DAV:  11    -0.536625677226E+03    0.12193E-06   -0.12935E-06  1672   0.103E-02
   1 F= -.53662568E+03 E0= -.53662568E+03  d E =-.203126E-11
  in kB       0.35740    -1.05955     1.32724     0.01080    -0.00800    -0.14543
  largest force 47.0 meV/Å
point 4
DAV:   9    -0.536626824473E+03   -0.10916E-06   -0.31232E-06  1856   0.997E-03
   1 F= -.53662682E+03 E0= -.53662682E+03  d E =-.586563E-11
  in kB       0.35141    -1.05614     1.43464     0.00109     0.00498    -0.25174
  largest force 14.4 meV/Å
point 5
DAV:  14    -0.536626776275E+03    0.49115E-06   -0.57368E-06  2112   0.804E-03
   1 F= -.53662678E+03 E0= -.53662678E+03  d E =-.501866E-29
  in kB       0.63551    -0.77103     1.74547     0.00987    -0.00745    -0.25425
  largest force 19.9 meV/Å
point 6
DAV:  14    -0.536626990601E+03    0.11409E-06   -0.50654E-06  1848   0.165E-02
   1 F= -.53662699E+03 E0= -.53662699E+03  d E =-.520018E-29
  in kB       0.51513    -0.81937     1.77454     0.00600     0.00079    -0.26176
  largest force 7.8 meV/Å
point 7
DAV:  15    -0.536627116395E+03   -0.14955E-05   -0.23730E-06  1504   0.722E-03
   1 F= -.53662712E+03 E0= -.53662712E+03  d E =-.143341E-28
  in kB       0.33475    -0.98306     1.59697    -0.00266    -0.00615    -0.28877
  largest force 8.5 meV/Å
point 8
DAV:  14    -0.536620788164E+03    0.59674E-06   -0.12352E-06  1536   0.661E-03
   1 F= -.53662079E+03 E0= -.53662079E+03  d E =-.629465E-13
  in kB       0.41231    -0.83713     1.81680    -0.01175     0.00702    -0.47487
  largest force 35.6 meV/Å
point 9
DAV:  15    -0.536626768816E+03   -0.52622E-06   -0.38795E-06  2040   0.115E-02
   1 F= -.53662677E+03 E0= -.53662677E+03  d E =-.302607E-29
  in kB       0.53334    -0.75245     1.81652    -0.00415     0.00318    -0.33058
  largest force 14.1 meV/Å
point 10
DAV:  14    -0.536627070646E+03    0.45562E-06   -0.27155E-06  1632   0.680E-03
   1 F= -.53662707E+03 E0= -.53662707E+03  d E =-.114400E-28
  in kB       0.41253    -0.90487     1.65804     0.00059     0.00058    -0.30903
  largest force 5.5 meV/Å
point 11
DAV:  14    -0.536627030723E+03   -0.40883E-06   -0.25082E-06  1632   0.792E-03
   1 F= -.53662703E+03 E0= -.53662703E+03  d E =-.337565E-28
  in kB       0.42200    -0.92082     1.66841    -0.00279     0.00326    -0.30123
  largest force 4.7 meV/Å
point 12
DAV:  14    -0.536627028602E+03   -0.33142E-08   -0.40304E-08  1352   0.889E-04
   1 F= -.53662703E+03 E0= -.53662703E+03  d E =-.365192E-28
  in kB       0.45145    -0.89079     1.69725    -0.00253     0.00214    -0.30275
  largest force 3.6 meV/Å
```

The last point's cell, positions and forces are:

```
  volume of cell :     1172.80
      direct lattice vectors                 reciprocal lattice vectors
     4.765200000  0.000104300  0.001845600     0.209852800  0.000002949  0.005114413
    -0.000086100  6.831433800 -0.000406800    -0.000003208  0.146382155  0.000011575
    -0.878028200 -0.002868000 36.026950100    -0.000010750  0.000001653  0.027756737

 POSITION                                       TOTAL-FORCE (eV/Angst)
 -----------------------------------------------------------------------------------
      1.68513      3.44240     31.04116         0.000559      0.001631      0.000221
      1.72203      0.11760     34.64194        -0.000546      0.000626      0.000648
      1.47456      2.34332     33.30002        -0.000831     -0.002071     -0.002801
     -0.63055      0.02443     35.77981        -0.000311      0.001441     -0.000962
     -0.66593      3.53302     32.18097         0.000099      0.000282     -0.000807
      1.92174      4.89545     33.02766         0.000334     -0.000862      0.002567
     -0.42695      5.76179     33.52056        -0.000236     -0.001485      0.001973
      3.88828      1.48334     33.80113         0.000577     -0.000332      0.000137
      2.97438      1.54010     31.68179         0.000876      0.000291      0.000190
      2.84283      4.95419     35.14376         0.001556     -0.000026     -0.000322
      0.40150      5.45097     31.34048         0.001213     -0.000373      0.000301
      0.64985      2.03407     35.48197         0.000287     -0.001024     -0.000760
     -0.16598      6.70809      6.94000         0.000438     -0.000628     -0.000095
     -0.20083      6.71739     11.77425         0.000345     -0.000409      0.000005
      2.00616      3.27233     28.60743         0.002253      0.001000     -0.001278
      2.10088      3.29459     23.85850        -0.000392     -0.000608     -0.000905
     -0.20440      6.71864     16.62200         0.000277     -0.000354     -0.000581
      4.69324      6.68936      2.19073        -0.000659      0.001032     -0.000768
      2.11652      3.29856      9.31466        -0.000124     -0.000547     -0.000031
      2.14062      3.30261     14.17260         0.000283     -0.000417     -0.000270
     -0.09875      6.70047     26.36325         0.000850     -0.000278      0.000094
     -0.18240      6.71647     21.48254         0.000366     -0.000449     -0.000503
      2.13622      3.30263     19.02118         0.000101     -0.000301     -0.000692
      2.03027      3.28336      4.43620        -0.000365     -0.000194      0.000150
      2.18413      6.71837     19.05031        -0.000791      0.000330      0.002484
      2.19262      6.71462      9.35508        -0.001662     -0.000396      0.000599
     -0.31910      3.28471     26.26945         0.001922      0.000363     -0.000501
      2.17685      6.71836     14.19654        -0.001224      0.000472      0.002589
      2.25300      6.69874      4.52881        -0.001229      0.001110     -0.000868
      4.32257      3.24448      1.99234         0.001238      0.000486     -0.003180
     -0.25658      3.30095     21.44119         0.000069     -0.000510      0.001334
     -0.24764      3.30193     11.74440        -0.002029     -0.000279      0.000916
      2.22667      6.71056     23.91829         0.000286     -0.000478      0.001596
     -0.23966      3.30271     16.59727        -0.001292      0.000848      0.002019
      2.37401      6.65824     28.80959        -0.000587      0.001571     -0.001082
      4.47215      3.29227      6.88218        -0.001647      0.000540     -0.001417
 -----------------------------------------------------------------------------------
    total drift:                                0.002495     -0.014610     -0.014925
```

Strain 4 is ε₄ = 1.5%.

```
point 1
DAV:  18    -0.536631412577E+03   -0.12332E-06   -0.10512E-05  3128   0.212E-02
   1 F= -.53663141E+03 E0= -.53663141E+03  d E =-.114074E-11
  in kB      -1.38341    -1.37220    -1.41089     0.04075    -1.42684    -0.01652
  largest force 62.9 meV/Å
point 2
DAV:  13    -0.536634786825E+03    0.87926E-07   -0.69748E-06  2224   0.192E-02
   1 F= -.53663479E+03 E0= -.53663479E+03  d E =-.385157E-22
  in kB      -1.33939    -1.45738    -1.42091     0.00895    -0.78225    -0.00023
  largest force 12.3 meV/Å
point 3
DAV:  12    -0.536634756599E+03    0.88214E-06   -0.14294E-06  1576   0.569E-03
   1 F= -.53663476E+03 E0= -.53663476E+03  d E =-.277369E-20
  in kB      -1.34506    -1.41418    -1.40876     0.01286    -0.80902    -0.00058
  largest force 7.0 meV/Å
point 4
DAV:   6    -0.536634758608E+03   -0.17817E-05   -0.63175E-06  2184   0.107E-02
   1 F= -.53663476E+03 E0= -.53663476E+03  d E =-.104670E-21
  in kB      -1.45313    -1.52455    -1.52785     0.01657    -0.83162     0.02531
  largest force 24.0 meV/Å
point 5
DAV:  18    -0.536614952441E+03   -0.43649E-06   -0.78236E-06  2496   0.157E-02
   1 F= -.53661495E+03 E0= -.53661495E+03  d E =-.999692E-15
  in kB      -1.59602    -1.63788    -1.69343     0.05881    -1.08827     0.23103
  largest force 98.9 meV/Å
point 6
DAV:  17    -0.536634684347E+03   -0.56911E-06   -0.45081E-06  1856   0.800E-03
   1 F= -.53663468E+03 E0= -.53663468E+03  d E =-.113993E-18
  in kB      -1.32501    -1.42330    -1.37616     0.00469    -0.83734     0.02663
  largest force 17.1 meV/Å
point 7
DAV:  15    -0.536634902141E+03   -0.11231E-05   -0.15803E-05  3512   0.116E-02
   1 F= -.53663490E+03 E0= -.53663490E+03  d E =-.961133E-19
  in kB      -1.37525    -1.46109    -1.45315     0.00426    -0.81655     0.00520
  largest force 5.0 meV/Å
point 8
DAV:  14    -0.536634388238E+03    0.14058E-05   -0.16699E-06  1600   0.585E-03
   1 F= -.53663439E+03 E0= -.53663439E+03  d E =-.204527E-19
  in kB      -1.43687    -1.59121    -1.57154    -0.00437    -0.72932    -0.05423
  largest force 12.5 meV/Å
point 9
DAV:  14    -0.536634918233E+03   -0.62869E-06   -0.11924E-06  1592   0.551E-03
   1 F= -.53663492E+03 E0= -.53663492E+03  d E =-.551251E-19
  in kB      -1.38243    -1.50751    -1.47138     0.00201    -0.76003    -0.02120
  largest force 9.0 meV/Å
point 10
DAV:  14    -0.536634941406E+03   -0.56240E-07   -0.39324E-07  1388   0.323E-03
   1 F= -.53663494E+03 E0= -.53663494E+03  d E =-.306497E-19
  in kB      -1.38612    -1.51297    -1.47072     0.00307    -0.76039    -0.02683
  largest force 4.2 meV/Å
point 11
DAV:  14    -0.536634941462E+03   -0.54206E-08   -0.21161E-08  1340   0.735E-04
   1 F= -.53663494E+03 E0= -.53663494E+03  d E =-.312204E-19
  in kB      -1.38797    -1.51474    -1.47249     0.00296    -0.76035    -0.02680
  largest force 3.0 meV/Å
```

The last point's cell, positions and forces are:

```
  volume of cell :     1184.58
      direct lattice vectors                 reciprocal lattice vectors
     4.765200000  0.000118300  0.001865000     0.209852800 -0.000035027  0.005063531
    -0.000086100  6.831430700  0.050824900    -0.000003209  0.146390304 -0.001086468
    -0.878028200  0.270063400 36.390837200    -0.000010750 -0.000204453  0.027480703

 POSITION                                       TOTAL-FORCE (eV/Angst)
 -----------------------------------------------------------------------------------
      1.68612      3.71287     31.39952         0.000487     -0.001614     -0.000129
      1.71360      0.36512     34.98905         0.000727     -0.001070     -0.000517
      1.46971      2.58752     33.64427        -0.000564     -0.000178      0.001022
     -0.64290      0.27596     36.12668         0.000609      0.001674     -0.000088
     -0.66900      3.79238     32.53134         0.000147      0.001828     -0.000534
      1.93171      5.14579     33.40854         0.000249     -0.000026      0.000518
     -0.41984      6.00284     33.91366        -0.000949     -0.001446      0.000856
      3.88284      1.72704     34.13826         0.000174     -0.000759      0.000030
      2.97160      1.80213     32.01786        -0.000083      0.000222     -0.003029
      2.84130      5.20336     35.53294        -0.000741      0.000892     -0.001357
      0.40936      5.71863     31.72701        -0.000126     -0.001401      0.001977
      0.63914      2.28211     35.82426        -0.000288      0.000517      0.001965
     -0.16469      6.74704      7.04460        -0.000047     -0.000967     -0.000514
     -0.20209      6.79905     11.93604        -0.000024     -0.000819      0.000481
      1.97802      3.53665     28.95087         0.001409      0.000349      0.000232
      2.08905      3.48604     24.13757         0.000400      0.000073      0.000861
     -0.20716      6.84083     16.83965        -0.000300     -0.000216     -0.000028
      4.69570      6.68220      2.23666         0.001262      0.002421     -0.000834
      2.12765      3.35924      9.42754        -0.000271     -0.000900     -0.000156
      2.14204      3.40467     14.34048        -0.000064     -0.000520      0.000290
     -0.09999      6.92556     26.68919        -0.000715      0.000596      0.001016
     -0.18600      6.88093     21.75399        -0.000299      0.000004      0.000206
      2.13201      3.44502     19.24392        -0.000009     -0.000120      0.000010
      2.05843      3.29891      4.49599        -0.000677     -0.000534     -0.001601
      2.18045      6.86098     19.29621        -0.000135      0.000051     -0.000286
      2.19198      6.77529      9.48937         0.000284     -0.000722     -0.000196
     -0.33611      3.50802     26.57875         0.000187      0.002474      0.000575
      2.17407      6.82075     14.38758         0.000228     -0.000257      0.000220
      2.25538      6.71473      4.60481         0.000111     -0.000044     -0.000840
      4.36090      3.24393      2.02826         0.000140     -0.001200     -0.000412
     -0.26377      3.46533     21.69228         0.000354      0.000263      0.000830
     -0.24341      3.38364     11.88539         0.000272     -0.000599      0.000180
      2.22348      6.90189     24.21758        -0.000851      0.000719      0.001059
     -0.24193      3.42531     16.79355         0.000234     -0.000095     -0.000367
      2.38017      6.91540     29.16765        -0.001283      0.002182     -0.000998
      4.48965      3.33115      6.96818         0.000154     -0.000780     -0.000442
 -----------------------------------------------------------------------------------
    total drift:                               -0.000226     -0.002235     -0.004552
```

Strain 4 reversed is ε₄ = −1.5%.

```
point 1
DAV:  38    -0.536631531375E+03    0.16516E-05   -0.12788E-05  1928   0.198E-02
   1 F= -.53663153E+03 E0= -.53663153E+03  d E =-.522920E-21
  in kB       0.69915     0.68092     0.64553    -0.04270     1.43546    -0.00458
  largest force 66.3 meV/Å
point 2
DAV:  13    -0.536625506321E+03    0.39246E-06   -0.59499E-06  2288   0.672E-03
   1 F= -.53662551E+03 E0= -.53662551E+03  d E =-.392215E-26
  in kB      -1.13695    -0.80466    -0.45544    -0.00150     0.76727    -0.15797
  largest force 24.8 meV/Å
point 3
DAV:  14    -0.536633150135E+03   -0.89788E-06   -0.17391E-05  2696   0.271E-02
   1 F= -.53663315E+03 E0= -.53663315E+03  d E =-.728637E-21
  in kB      -1.57636    -1.49831    -1.40285    -0.01649     1.05216    -0.04281
  largest force 19.0 meV/Å
point 4
DAV:  10    -0.536633836175E+03    0.14389E-05   -0.12731E-05  3176   0.168E-02
   1 F= -.53663384E+03 E0= -.53663384E+03  d E =-.179646E-19
  in kB      -1.46589    -1.43001    -1.36244     0.01078     0.58866    -0.07519
  largest force 31.6 meV/Å
point 5
DAV:  14    -0.536634506069E+03   -0.54610E-06   -0.13878E-06  1504   0.592E-03
   1 F= -.53663451E+03 E0= -.53663451E+03  d E =-.526830E-21
  in kB      -1.37841    -1.37479    -1.31524    -0.00658     0.79331    -0.04991
  largest force 7.3 meV/Å
point 6
DAV:  14    -0.536634723468E+03   -0.58532E-06   -0.13410E-06  1544   0.625E-03
   1 F= -.53663472E+03 E0= -.53663472E+03  d E =-.134705E-19
  in kB      -1.38011    -1.42506    -1.38565    -0.00863     0.81985    -0.03670
  largest force 6.6 meV/Å
point 7
DAV:  14    -0.536634837466E+03    0.70730E-06   -0.84992E-07  1440   0.580E-03
   1 F= -.53663484E+03 E0= -.53663484E+03  d E =-.312043E-19
  in kB      -1.38741    -1.46820    -1.48093    -0.00337     0.82146    -0.02949
  largest force 6.9 meV/Å
point 8
DAV:  14    -0.536634936133E+03    0.17484E-07   -0.37375E-06  2040   0.117E-02
   1 F= -.53663494E+03 E0= -.53663494E+03  d E =-.133449E-19
  in kB      -1.35881    -1.44601    -1.44502    -0.00733     0.79769    -0.03508
  largest force 2.9 meV/Å
point 9
DAV:  14    -0.536634931364E+03    0.15438E-06   -0.52784E-07  1432   0.331E-03
   1 F= -.53663493E+03 E0= -.53663493E+03  d E =-.153654E-19
  in kB      -1.37541    -1.47661    -1.46174    -0.00284     0.75804    -0.03683
  largest force 10.0 meV/Å
point 10
DAV:  14    -0.536634953809E+03    0.48484E-06   -0.16436E-06  1712   0.637E-03
   1 F= -.53663495E+03 E0= -.53663495E+03  d E =-.198507E-19
  in kB      -1.37099    -1.46486    -1.44935    -0.00149     0.76611    -0.03289
  largest force 2.1 meV/Å
point 11
DAV:  14    -0.536634954307E+03   -0.15280E-08   -0.20033E-08  1352   0.625E-04
   1 F= -.53663495E+03 E0= -.53663495E+03  d E =-.197522E-19
  in kB      -1.37369    -1.46763    -1.45234    -0.00161     0.76586    -0.03278
  largest force 2.1 meV/Å
```

The last point's cell, positions and forces are:

```
  volume of cell :     1184.58
      direct lattice vectors                 reciprocal lattice vectors
     4.765200000  0.000090300  0.001863400     0.209852800  0.000040926  0.005063575
    -0.000086100  6.831436900 -0.051646700    -0.000003208  0.146390475  0.001109388
    -0.878028200 -0.275799400 36.390880200    -0.000010750  0.000207758  0.027480727

 POSITION                                       TOTAL-FORCE (eV/Angst)
 -----------------------------------------------------------------------------------
      1.69824      3.18798     31.34888        -0.000189      0.000957     -0.000001
      1.72554     -0.12899     34.98761        -0.000407      0.001955      0.000404
      1.47148      2.07868     33.60989         0.000733      0.000359      0.000220
     -0.63178     -0.20816     36.12696        -0.000305     -0.000810      0.000250
     -0.65675      3.27547     32.48100        -0.000561     -0.001647     -0.000016
      1.93204      4.63409     33.34041         0.000587      0.000259     -0.000223
     -0.41935      5.49955     33.82911         0.000701      0.000088     -0.000496
      3.88430      1.22581     34.11926         0.000460      0.000243     -0.000109
      2.97871      1.28332     31.99352        -0.000367     -0.000175      0.000691
      2.84758      4.71194     35.45915        -0.000334      0.000420      0.001696
      0.41528      5.19452     31.65016         0.000007      0.001184     -0.001730
      0.64527      1.79548     35.79693        -0.000037     -0.000925     -0.000433
     -0.16105      6.67687      6.94418        -0.000152     -0.000131     -0.000711
     -0.20286      6.62703     11.83614         0.000066     -0.000103     -0.000418
      2.00464      3.03252     28.90101        -0.000494      0.000253     -0.000796
      2.09936      3.08993     24.09062        -0.000167      0.000237      0.000596
     -0.20985      6.58189     16.73952         0.000087     -0.000112      0.000227
     -0.05164      6.72969      2.13248        -0.000315     -0.000534     -0.000014
      2.11937      3.23540      9.37735         0.000149     -0.000079     -0.000716
      2.13963      3.18856     14.29144         0.000088     -0.000109     -0.000063
     -0.11994      6.47572     26.58828        -0.000701      0.000272      0.000383
     -0.19241      6.53310     21.65439        -0.000120      0.000021      0.000670
      2.13446      3.14255     19.19593        -0.000023     -0.000060      0.000452
      2.03746      3.28903      4.44248        -0.000430     -0.000346     -0.000288
      2.17669      6.55876     19.19552         0.000225     -0.000901     -0.000070
      2.19270      6.65113      9.38824         0.000250      0.000596      0.000111
     -0.32017      3.06041     26.53098         0.000048     -0.000576      0.000302
      2.17244      6.60479     14.28663         0.000282     -0.000372      0.000413
      2.26390      6.70267      4.50302         0.000770      0.001215      0.000105
      4.32668      3.27789      1.96921        -0.000270      0.000767      0.000338
     -0.25843      3.11779     21.64445         0.000211     -0.000943     -0.000057
     -0.24794      3.21168     11.83493         0.000232      0.000034      0.000317
      2.21227      6.50567     24.11718        -0.000318     -0.001042     -0.000127
     -0.24199      3.16667     16.74405         0.000316     -0.000699      0.000004
      2.34121      6.42342     29.05782         0.000365     -0.000259     -0.000360
      4.47719      3.26098      6.91590        -0.000388      0.000964     -0.000553
 -----------------------------------------------------------------------------------
    total drift:                               -0.001437     -0.000530     -0.000270
```

Strain 5 is ε₅ = 1.5%.

```
point 1
DAV:  38    -0.536620518552E+03   -0.76549E-06   -0.39205E-06  1648   0.714E-03
   1 F= -.53662052E+03 E0= -.53662052E+03  d E =-.727531E-16
  in kB      -2.85072    -2.96275    -2.97265     0.00069     0.00547    -3.40676
  largest force 88.3 meV/Å
point 2
DAV:  17    -0.536627960692E+03    0.45385E-06   -0.49935E-06  2104   0.123E-02
   1 F= -.53662796E+03 E0= -.53662796E+03  d E =-.357252E-25
  in kB      -1.12719    -1.21114    -1.04418     0.00326     0.00521    -1.91590
  largest force 18.6 meV/Å
point 3
DAV:  37    -0.536627959215E+03   -0.22660E-05   -0.28799E-05  2480   0.169E-02
   1 F= -.53662796E+03 E0= -.53662796E+03  d E =-.403236E-25
  in kB      -1.46899    -1.54264    -1.37077     0.00341     0.00492    -1.91524
  largest force 22.2 meV/Å
point 4
DAV:  11    -0.536629198251E+03   -0.34123E-06   -0.16725E-06  1664   0.836E-03
   1 F= -.53662920E+03 E0= -.53662920E+03  d E =-.483093E-28
  in kB      -1.48172    -1.45120    -1.41466    -0.00021    -0.00146    -1.94721
  largest force 24.4 meV/Å
point 5
DAV:  12    -0.536630130674E+03    0.62089E-06   -0.67489E-06  2392   0.115E-02
   1 F= -.53663013E+03 E0= -.53663013E+03  d E =-.451381E-22
  in kB      -0.94606    -0.99916    -0.95492    -0.00160     0.02130    -1.72018
  largest force 10.1 meV/Å
point 6
DAV:  14    -0.536630771574E+03    0.46222E-06   -0.14456E-06  1432   0.729E-03
   1 F= -.53663077E+03 E0= -.53663077E+03  d E =-.118667E-20
  in kB      -1.00776    -1.10442    -1.11808    -0.00610     0.00800    -1.56731
  largest force 8.8 meV/Å
point 7
DAV:  14    -0.536631200148E+03    0.16782E-05   -0.25998E-06  1768   0.789E-03
   1 F= -.53663120E+03 E0= -.53663120E+03  d E =-.295403E-21
  in kB      -0.95532    -1.00839    -1.03637     0.00386     0.01667    -1.51846
  largest force 4.5 meV/Å
point 8
DAV:  14    -0.536631405694E+03   -0.45222E-06   -0.16948E-06  1472   0.940E-03
   1 F= -.53663141E+03 E0= -.53663141E+03  d E =-.121840E-20
  in kB      -0.98087    -1.05046    -1.07659     0.00197    -0.00248    -1.46054
  largest force 10.2 meV/Å
point 9
DAV:  14    -0.536631197008E+03   -0.51640E-06   -0.88169E-07  1544   0.412E-03
   1 F= -.53663120E+03 E0= -.53663120E+03  d E =-.132297E-21
  in kB      -0.95689    -1.03188    -1.04637    -0.00034     0.00262    -1.52602
  largest force 8.3 meV/Å
point 10
DAV:  36    -0.536631606890E+03   -0.18809E-05   -0.40468E-06  1784   0.813E-03
   1 F= -.53663161E+03 E0= -.53663161E+03  d E =-.537041E-20
  in kB       1.48032     1.49991     1.53584     0.00518    -0.00283    -1.45801
  largest force 19.7 meV/Å
point 11
DAV:  14    -0.536627751542E+03   -0.95461E-07   -0.43858E-07  1400   0.335E-03
   1 F= -.53662775E+03 E0= -.53662775E+03  d E =-.171917E-25
  in kB      -0.90237    -0.73939    -0.53610     0.00415     0.00211    -1.47706
  largest force 21.3 meV/Å
point 12
DAV:  50    -0.536631207444E+03    0.41454E-05   -0.80635E-05  3064   0.470E-02
   1 F= -.53663121E+03 E0= -.53663121E+03  d E =-.215506E-21
  in kB      -0.85379    -0.83143    -0.80182     0.00470    -0.00141    -1.45220
  largest force 14.8 meV/Å
point 13
DAV:  14    -0.536631407044E+03   -0.47952E-07   -0.68467E-07  1424   0.421E-03
   1 F= -.53663141E+03 E0= -.53663141E+03  d E =-.140117E-20
  in kB      -0.97131    -1.01341    -0.99605     0.00300    -0.00247    -1.45513
  largest force 10.3 meV/Å
point 14
DAV:  14    -0.536631433986E+03   -0.10903E-07   -0.10018E-07  1400   0.129E-03
   1 F= -.53663143E+03 E0= -.53663143E+03  d E =-.134200E-20
  in kB      -0.94505    -1.00249    -1.00924     0.00276    -0.00192    -1.45249
  largest force 3.3 meV/Å
point 15
DAV:  14    -0.536631455550E+03   -0.77198E-08   -0.94396E-08  1404   0.126E-03
   1 F= -.53663146E+03 E0= -.53663146E+03  d E =-.147135E-20
  in kB      -0.93702    -0.99402    -1.00576     0.00337    -0.00152    -1.44813
  largest force 2.6 meV/Å
point 16
DAV:  14    -0.536631454935E+03   -0.64756E-08   -0.73252E-08  1340   0.106E-03
   1 F= -.53663145E+03 E0= -.53663145E+03  d E =-.179258E-20
  in kB      -0.93772    -0.99688    -1.00803     0.00336    -0.00154    -1.44752
  largest force 2.8 meV/Å
point 17
DAV:  14    -0.536631459963E+03   -0.25320E-08   -0.39841E-08  1376   0.819E-04
   1 F= -.53663146E+03 E0= -.53663146E+03  d E =-.160013E-20
  in kB      -0.93656    -0.99641    -1.01179     0.00324    -0.00144    -1.44698
  largest force 2.8 meV/Å
point 18
DAV:  14    -0.536631458968E+03   -0.68612E-08   -0.62730E-08  1340   0.986E-04
   1 F= -.53663146E+03 E0= -.53663146E+03  d E =-.198506E-20
  in kB      -0.93636    -0.99775    -1.01109     0.00343    -0.00148    -1.44669
  largest force 2.9 meV/Å
point 19
DAV:  14    -0.536631461936E+03   -0.31032E-08   -0.25348E-08  1376   0.652E-04
   1 F= -.53663146E+03 E0= -.53663146E+03  d E =-.168182E-20
  in kB      -0.93485    -0.99545    -1.01368     0.00326    -0.00143    -1.44634
  largest force 2.9 meV/Å
point 20
DAV:  14    -0.536631461142E+03   -0.47512E-08   -0.53682E-08  1328   0.895E-04
   1 F= -.53663146E+03 E0= -.53663146E+03  d E =-.216900E-20
  in kB      -0.93597    -0.99868    -1.01363     0.00331    -0.00149    -1.44612
  largest force 2.8 meV/Å
point 21
DAV:  14    -0.536631405985E+03   -0.85474E-06   -0.13494E-06  1608   0.718E-03
   1 F= -.53663141E+03 E0= -.53663141E+03  d E =-.114335E-20
  in kB      -0.90169    -0.96980    -0.99743     0.00272    -0.00397    -1.45941
  largest force 5.7 meV/Å
point 22
DAV:  14    -0.536631404843E+03   -0.29395E-08   -0.26028E-08  1328   0.722E-04
   1 F= -.53663140E+03 E0= -.53663140E+03  d E =-.115756E-20
  in kB      -0.93420    -1.00329    -1.03256     0.00255    -0.00378    -1.45982
  largest force 4.1 meV/Å
```

The last point's cell, positions and forces are:

```
  volume of cell :     1184.58
      direct lattice vectors                 reciprocal lattice vectors
     4.765214000  0.000104300  0.037603200     0.209826627  0.000002950  0.003489569
    -0.000089200  6.831433800 -0.000411500    -0.000003295  0.146382155  0.000011484
    -0.605096800 -0.002868000 36.384273500    -0.000216856  0.000001653  0.027480796

 POSITION                                       TOTAL-FORCE (eV/Angst)
 -----------------------------------------------------------------------------------
      1.96680      3.44813     31.38720         0.000096     -0.001056     -0.001352
      1.97424      0.09608     35.00478        -0.000276      0.001273     -0.000583
      1.73431      2.28451     33.59921         0.000227     -0.000686      0.001042
     -0.39750      0.03321     36.12404         0.000656     -0.001116      0.001172
     -0.40532      3.51070     32.49741        -0.000421      0.000529      0.000454
      2.20158      4.84312     33.42831         0.000437      0.000650     -0.000779
     -0.16394      5.69966     33.90989        -0.000581     -0.000804     -0.000348
      4.13473      1.42727     34.11813         0.000308      0.000351      0.000495
      3.25167      1.52626     31.97746         0.001036     -0.000467      0.000436
      3.08233      4.94403     35.56878         0.000414     -0.001180     -0.000318
      0.68872      5.44387     31.74270         0.000904     -0.000824      0.000724
      0.88084      2.02841     35.76691         0.000340     -0.001934     -0.000711
     -0.06994      6.71693      7.00129         0.001052      0.000438     -0.001624
     -0.09743      6.71194     11.88740         0.000390     -0.000109     -0.000999
      2.14864      3.31719     28.92458        -0.001642      0.001120      0.002928
      2.23326      3.30294     24.12129        -0.000972      0.000323      0.001545
     -0.09394      6.71353     16.78448        -0.000517     -0.000286      0.000353
      0.01756      6.73438      2.20045         0.001610      0.000438     -0.002748
      2.23342      3.29747      9.42945         0.000735      0.000063     -0.001573
      2.25568      3.29674     14.33519         0.000184     -0.000250     -0.000353
     -0.01066      6.72566     26.61588        -0.002829      0.000494      0.001702
     -0.07348      6.71518     21.69162        -0.001525      0.000223      0.001375
      2.25899      3.29859     19.23261        -0.000517     -0.000158      0.000919
      2.17129      3.30953      4.50593         0.001565      0.000561     -0.002029
      2.29567      6.71459     19.25514        -0.001815     -0.000173     -0.000603
      2.29164      6.71352      9.46002         0.000800      0.000347      0.000776
     -0.18067      3.30952     26.54222        -0.000856      0.000806     -0.001652
      2.28373      6.71296     14.35313        -0.000338     -0.000453      0.000062
      2.34491      6.72485      4.58126         0.000932      0.000646      0.001386
      4.49014      3.29923      2.06357         0.003442      0.000085      0.002239
     -0.12967      3.29986     21.66092        -0.001149      0.000106     -0.000933
     -0.13481      3.29672     11.86477         0.001158     -0.000165      0.000577
      2.32967      6.71904     24.16802        -0.002717      0.000399     -0.001377
     -0.12228      3.29814     16.76629        -0.000243     -0.000429     -0.000024
      2.43384      6.71550     29.09465        -0.002314      0.000636     -0.001503
      4.59542      3.30175      6.99052         0.002426      0.000600      0.001324
 -----------------------------------------------------------------------------------
    total drift:                                0.010773      0.001378      0.006717
```

Strain 5 reversed is ε₅ = −1.5%.

```
point 1
DAV:   5    -0.536620556415E+03    0.12340E-07   -0.43134E-06  1792   0.187E-02
   1 F= -.53662056E+03 E0= -.53662056E+03  d E =-.753636E-11
  in kB      -1.30931    -1.42481    -1.23230    -0.00147     0.00433     3.37306
  largest force 91.2 meV/Å
point 2
DAV:   5    -0.536620556417E+03    0.11103E-07   -0.43361E-06  1792   0.187E-02
   1 F= -.53662056E+03 E0= -.53662056E+03  d E =-.747823E-11
  in kB      -1.30923    -1.42471    -1.23218    -0.00147     0.00433     3.37306
  largest force 91.2 meV/Å
point 3
DAV:   5    -0.536620556418E+03    0.11059E-07   -0.43607E-06  1808   0.187E-02
   1 F= -.53662056E+03 E0= -.53662056E+03  d E =-.735871E-11
  in kB      -1.30917    -1.42464    -1.23209    -0.00146     0.00433     3.37306
  largest force 91.2 meV/Å
point 4
DAV:  16    -0.536628308081E+03    0.52817E-06   -0.40882E-06  1976   0.120E-02
   1 F= -.53662831E+03 E0= -.53662831E+03  d E =-.575930E-11
  in kB      -1.54751    -1.72646    -1.68779    -0.00098     0.00600     1.95470
  largest force 12.1 meV/Å
point 5
DAV:  11    -0.536629037879E+03    0.96922E-06   -0.94175E-06  2504   0.180E-02
   1 F= -.53662904E+03 E0= -.53662904E+03  d E =-.381939E-29
  in kB      -1.45076    -1.56341    -1.54553     0.00382     0.00402     1.94642
  largest force 13.2 meV/Å
point 6
DAV:   5    -0.536628881823E+03    0.73784E-06   -0.42892E-06  1672   0.303E-02
   1 F= -.53662888E+03 E0= -.53662888E+03  d E =-.223077E-11
  in kB      -1.59336    -1.67370    -1.62191    -0.00588     0.00304     1.80628
  largest force 14.4 meV/Å
point 7
DAV:  14    -0.536629386601E+03    0.10554E-05   -0.70443E-06  2224   0.104E-02
   1 F= -.53662939E+03 E0= -.53662939E+03  d E =-.890451E-11
  in kB      -1.52067    -1.65421    -1.61285    -0.00184     0.00583     1.94284
  largest force 8.4 meV/Å
point 8
DAV:  14    -0.536629221629E+03    0.60530E-06   -0.29329E-06  1560   0.899E-03
   1 F= -.53662922E+03 E0= -.53662922E+03  d E =-.585053E-11
  in kB      -1.56251    -1.69896    -1.65568    -0.00358     0.00281     1.97835
  largest force 5.1 meV/Å
point 9
DAV:  14    -0.536629371927E+03    0.34305E-06   -0.31508E-07  1400   0.268E-03
   1 F= -.53662937E+03 E0= -.53662937E+03  d E =-.866670E-11
  in kB      -1.54397    -1.68431    -1.64474    -0.00167     0.00467     1.93819
  largest force 3.1 meV/Å
point 10
DAV:  14    -0.536629377374E+03   -0.30446E-07   -0.30928E-07  1400   0.250E-03
   1 F= -.53662938E+03 E0= -.53662938E+03  d E =-.353851E-11
  in kB      -1.55296    -1.69512    -1.64872    -0.00229     0.00376     1.92868
  largest force 3.5 meV/Å
point 11
DAV:  14    -0.536629399301E+03   -0.20766E-07   -0.17094E-07  1388   0.179E-03
   1 F= -.53662940E+03 E0= -.53662940E+03  d E =-.258203E-11
  in kB      -1.54610    -1.70104    -1.65464    -0.00174     0.00450     1.90109
  largest force 3.4 meV/Å
point 12
DAV:  14    -0.536629399406E+03   -0.30232E-08   -0.23572E-08  1352   0.643E-04
   1 F= -.53662940E+03 E0= -.53662940E+03  d E =-.258255E-11
  in kB      -1.54801    -1.70294    -1.65633    -0.00175     0.00441     1.90077
  largest force 4.2 meV/Å
```

The last point's cell, positions and forces are:

```
  volume of cell :     1184.58
      direct lattice vectors                 reciprocal lattice vectors
     4.765186000  0.000104300 -0.033874800     0.209902582  0.000002949  0.006637538
    -0.000083000  6.831433800 -0.000410300    -0.000003123  0.146382155  0.000011436
    -1.150959600 -0.002868000 36.397443900     0.000195355  0.000001653  0.027480634

 POSITION                                       TOTAL-FORCE (eV/Angst)
 -----------------------------------------------------------------------------------
      1.43132      3.44737     31.36015        -0.000994     -0.001471     -0.000535
      1.46201      0.11813     34.97662         0.000016     -0.000055     -0.000094
      1.20712      2.34672     33.63534        -0.000485      0.000636      0.001607
     -0.88442      0.02872     36.13210         0.001103     -0.001780     -0.000635
     -0.91435      3.53506     32.50873        -0.000460     -0.000393      0.000057
      1.66951      4.90508     33.34061         0.000465      0.000236     -0.000510
     -0.67343      5.76918     33.84948         0.000142      0.000314     -0.000611
      3.62900      1.49426     34.12244        -0.000163     -0.000117      0.000658
      2.70380      1.54199     32.01220         0.001445      0.000940     -0.001908
      2.60630      4.95583     35.44537        -0.001207      0.000379      0.001279
      0.14674      5.45382     31.65621         0.000577      0.000909      0.000048
      0.39784      2.03481     35.83319        -0.000073      0.000835     -0.000427
      4.52490      6.70808      6.95364        -0.000242     -0.000024      0.000051
     -0.29990      6.71250     11.88488        -0.000084      0.000354     -0.000188
      1.83042      3.27882     28.92346        -0.000901      0.000399      0.000530
      1.94473      3.29312     24.10701        -0.000482     -0.000067     -0.000067
     -0.32857      6.71368     16.79534         0.000089      0.000314     -0.000067
      4.63844      6.69148      2.13738         0.000007      0.001973      0.000000
      2.03044      3.29542      9.37592        -0.000091      0.000277      0.000193
      2.03152      3.29755     14.29731        -0.000298      0.000294     -0.000126
     -0.25929      6.70196     26.65660        -0.001171     -0.000369     -0.000288
     -0.32786      6.71134     21.71697        -0.000033      0.000510     -0.000270
      2.00332      3.29712     19.20816        -0.000349      0.000487     -0.000146
      1.96183      3.28538      4.43746         0.000094     -0.000146      0.000320
      2.04737      6.71350     19.23714         0.002089     -0.000194      0.000217
      2.10592      6.71174      9.41629        -0.001618     -0.000305      0.000403
     -0.48683      3.28634     26.56769         0.001704     -0.000795     -0.000104
      2.06477      6.71387     14.32124        -0.000178     -0.000047      0.000289
      2.19048      6.70152      4.52715        -0.001923     -0.001633     -0.000722
      4.25626      3.23725      1.94635        -0.001878      0.000915     -0.000114
     -0.40240      3.29636     21.67722         0.001943     -0.000449      0.000215
     -0.34483      3.29732     11.85555        -0.001608     -0.000002      0.000288
      2.07142      6.70922     24.16506         0.002600     -0.000795     -0.000199
     -0.36179      3.29845     16.77148         0.000542     -0.000050      0.000372
      2.20679      6.65528     29.11261         0.004162     -0.000087      0.000153
      4.39687      3.29294      6.89463        -0.002741     -0.000992      0.000332
 -----------------------------------------------------------------------------------
    total drift:                               -0.003919     -0.017515     -0.004128
```

Strain 6 is ε₆ = 1.5%.

```
point 1
DAV:  63    -0.536630685327E+03    0.31653E-05   -0.36919E-05  2600   0.338E-02
   1 F= -.53663069E+03 E0= -.53663069E+03  d E =-.228001E-18
  in kB      -1.41409    -1.35722    -1.44851    -1.55167     0.04515    -0.01168
  largest force 94.0 meV/Å
point 2
DAV:  13    -0.536632797734E+03    0.15615E-05   -0.35069E-06  1848   0.153E-02
   1 F= -.53663280E+03 E0= -.53663280E+03  d E =-.339262E-21
  in kB      -1.49528    -1.34204    -1.29422    -1.03396     0.01149    -0.04576
  largest force 10.3 meV/Å
point 3
DAV:  46    -0.536632918521E+03    0.10000E-04   -0.46488E-06  1848   0.359E-02
   1 F= -.53663292E+03 E0= -.53663292E+03  d E =-.116403E-18
  in kB      -1.46436    -1.28334    -1.21223    -1.04076     0.01282    -0.04489
  largest force 12.2 meV/Å
point 4
DAV:  12    -0.536632319573E+03    0.80129E-06   -0.69671E-06  2672   0.124E-02
   1 F= -.53663232E+03 E0= -.53663232E+03  d E =-.176760E-21
  in kB      -1.47950    -1.36668    -1.28448    -1.06512     0.00540    -0.09212
  largest force 12.8 meV/Å
point 5
DAV:   9    -0.536632895374E+03   -0.11741E-05   -0.13712E-05  2832   0.131E-02
   1 F= -.53663290E+03 E0= -.53663290E+03  d E =-.681502E-21
  in kB      -1.28982    -1.16707    -1.13568    -1.04704     0.01649    -0.06599
  largest force 10.8 meV/Å
point 6
DAV:  14    -0.536632954186E+03    0.12034E-07   -0.25784E-07  1416   0.248E-03
   1 F= -.53663295E+03 E0= -.53663295E+03  d E =-.325911E-20
  in kB      -1.41523    -1.34796    -1.34194    -1.05999     0.01888    -0.08257
  largest force 14.2 meV/Å
point 7
DAV:  14    -0.536633209644E+03   -0.14210E-07   -0.13066E-06  1424   0.549E-03
   1 F= -.53663321E+03 E0= -.53663321E+03  d E =-.803585E-21
  in kB      -1.39891    -1.36202    -1.35402    -1.05078     0.01327    -0.08849
  largest force 6.6 meV/Å
point 8
DAV:  40    -0.536633322233E+03   -0.79626E-05   -0.98640E-05  3256   0.319E-02
   1 F= -.53663332E+03 E0= -.53663332E+03  d E =-.417941E-21
  in kB      -1.83832    -1.85216    -1.82326    -1.03595     0.00263    -0.02455
  largest force 15.9 meV/Å
point 9
DAV:  14    -0.536633137001E+03   -0.27376E-07   -0.35857E-07  1480   0.265E-03
   1 F= -.53663314E+03 E0= -.53663314E+03  d E =-.347350E-20
  in kB      -1.40361    -1.36885    -1.30435    -1.03604     0.00488    -0.03101
  largest force 5.3 meV/Å
point 10
DAV:  45    -0.536633255929E+03    0.29018E-05   -0.48127E-05  2296   0.250E-02
   1 F= -.53663326E+03 E0= -.53663326E+03  d E =-.170023E-20
  in kB      -0.65848    -0.64009    -0.62168    -1.03795     0.00183    -0.02677
  largest force 7.6 meV/Å
point 11
DAV:  45    -0.536633255912E+03    0.28991E-05   -0.47878E-05  2288   0.250E-02
   1 F= -.53663326E+03 E0= -.53663326E+03  d E =-.169779E-20
  in kB      -0.66101    -0.64263    -0.62437    -1.03794     0.00183    -0.02677
  largest force 7.6 meV/Å
point 12
DAV:  14    -0.536633296789E+03   -0.25230E-06   -0.56115E-07  1448   0.321E-03
   1 F= -.53663330E+03 E0= -.53663330E+03  d E =-.849288E-20
  in kB      -1.47062    -1.43843    -1.38678    -1.05055     0.00906    -0.05098
  largest force 6.3 meV/Å
point 13
DAV:  15    -0.536633398680E+03   -0.33681E-06   -0.75860E-07  1424   0.497E-03
   1 F= -.53663340E+03 E0= -.53663340E+03  d E =-.251671E-19
  in kB      -1.42969    -1.42493    -1.38186    -1.04660     0.01492    -0.05522
  largest force 7.7 meV/Å
point 14
DAV:  17    -0.536622223390E+03   -0.24068E-06   -0.15141E-05  3088   0.182E-02
   1 F= -.53662222E+03 E0= -.53662222E+03  d E =-.202604E-14
  in kB      -1.36458    -1.73510    -1.81315    -1.01428     0.07894    -0.23048
  largest force 40.8 meV/Å
point 15
DAV:  16    -0.536633374949E+03    0.64277E-06   -0.11533E-05  2888   0.152E-02
   1 F= -.53663337E+03 E0= -.53663337E+03  d E =-.994885E-20
  in kB      -1.36828    -1.42067    -1.41877    -1.03484     0.01543    -0.09549
  largest force 6.2 meV/Å
point 16
DAV:  14    -0.536633499638E+03   -0.70871E-07   -0.46231E-07  1424   0.424E-03
   1 F= -.53663350E+03 E0= -.53663350E+03  d E =-.152119E-19
  in kB      -1.38867    -1.42600    -1.42774    -1.03569     0.00843    -0.06920
  largest force 3.4 meV/Å
point 17
DAV:  35    -0.536633509480E+03    0.54564E-05   -0.10091E-05  1896   0.199E-02
   1 F= -.53663351E+03 E0= -.53663351E+03  d E =-.356985E-20
  in kB      -0.72932    -0.75774    -0.80560    -1.03548     0.00837    -0.06377
  largest force 13.2 meV/Å
point 18
DAV:  16    -0.536630882314E+03   -0.57983E-06   -0.40948E-06  2136   0.857E-03
   1 F= -.53663088E+03 E0= -.53663088E+03  d E =-.762534E-23
  in kB      -1.45275    -1.21112    -1.06772    -1.03792     0.00343    -0.15439
  largest force 17.6 meV/Å
point 19
DAV:  15    -0.536633241725E+03   -0.12851E-05   -0.25070E-06  1960   0.846E-03
   1 F= -.53663324E+03 E0= -.53663324E+03  d E =-.174587E-20
  in kB      -1.35900    -1.29632    -1.22356    -1.03968     0.00929    -0.08061
  largest force 8.9 meV/Å
point 20
DAV:  15    -0.536633480758E+03    0.11189E-05   -0.15264E-05  3112   0.169E-02
   1 F= -.53663348E+03 E0= -.53663348E+03  d E =-.127363E-19
  in kB      -1.45353    -1.45199    -1.40646    -1.03830     0.00824    -0.07017
  largest force 2.4 meV/Å
point 21
DAV:  14    -0.536633479629E+03    0.26193E-09   -0.35631E-08  1400   0.818E-04
   1 F= -.53663348E+03 E0= -.53663348E+03  d E =-.118963E-19
  in kB      -1.39785    -1.39790    -1.35524    -1.03793     0.00837    -0.06943
  largest force 3.2 meV/Å
```

The last point's cell, positions and forces are:

```
  volume of cell :     1184.58
      direct lattice vectors                 reciprocal lattice vectors
     4.765200800  0.035843300  0.001864200     0.209864582 -0.001571036  0.005063268
     0.051149700  6.831433200 -0.000410900    -0.001101137  0.146390413  0.000011459
    -0.878049700 -0.009453200 36.390858700    -0.000010763  0.000001733  0.027479169

 POSITION                                       TOTAL-FORCE (eV/Angst)
 -----------------------------------------------------------------------------------
      1.72742      3.45933     31.37444        -0.000290     -0.000334     -0.001123
      1.72761      0.12589     34.98340         0.000255      0.000229      0.001082
      1.49534      2.34299     33.62933         0.001374     -0.000034      0.000664
     -0.62726      0.02540     36.12508         0.000348     -0.000516      0.001472
     -0.62791      3.52545     32.50091        -0.000364     -0.000585     -0.001574
      1.98446      4.89995     33.37307         0.000358      0.001085     -0.000791
     -0.37023      5.74447     33.87139        -0.000236     -0.001689      0.000632
      3.90975      1.50468     34.12911         0.000799      0.000394     -0.000117
      3.00956      1.56309     32.00543        -0.001075     -0.000196     -0.001166
      2.90489      4.97338     35.49325        -0.000214      0.000589      0.001306
      0.45213      5.45507     31.68904        -0.000833     -0.000366     -0.001690
      0.65713      2.04112     35.81205        -0.000013      0.000164      0.002012
     -0.11745      6.70729      6.98598         0.000710      0.000419      0.002909
     -0.15821      6.71448     11.88109         0.000297     -0.000067      0.001962
      2.02448      3.29916     28.92426         0.000249      0.000120     -0.002718
      2.12059      3.30788     24.11965        -0.000693      0.000294     -0.002817
     -0.16245      6.71635     16.79135        -0.000140     -0.000167     -0.000861
      4.75661      6.73557      2.17841        -0.000201     -0.000024      0.002997
      2.13628      3.31300      9.39682         0.000433      0.000270      0.003176
      2.15862      3.31873     14.31428         0.000349     -0.000342      0.001100
     -0.06605      6.70132     26.64891         0.000018      0.000009     -0.002498
     -0.14239      6.70992     21.71213        -0.000400      0.000443     -0.003167
      2.15539      3.31576     19.22377        -0.000250      0.000232     -0.002064
      2.05551      3.30614      4.46584         0.000089      0.000158      0.002296
      2.22533      6.73186     19.25113        -0.000281     -0.000019      0.000024
      2.23646      6.72924      9.43287         0.000119      0.000063     -0.000299
     -0.29952      3.28556     26.55868         0.000157      0.000211     -0.000250
      2.21844      6.73470     14.33616        -0.000175     -0.000106     -0.000156
      2.30788      6.72192      4.54697        -0.000174      0.000127     -0.000060
      4.35049      3.28974      1.99991         0.000301     -0.000289      0.000244
     -0.23692      3.29463     21.67406        -0.000192      0.000162      0.000024
     -0.22967      3.29909     11.85745         0.000112     -0.000062     -0.000311
      2.26385      6.72397     24.17676        -0.000561      0.000204      0.000695
     -0.22173      3.30085     16.77052        -0.000020     -0.000098     -0.000058
      2.40151      6.68538     29.12114        -0.000433     -0.000450      0.000015
      4.49401      3.32787      6.93831         0.000580      0.000173     -0.000889
 -----------------------------------------------------------------------------------
    total drift:                                0.004070     -0.017317      0.001754
```

Strain 6 reversed is ε₆ = −1.5%.

```
point 1
DAV:  20    -0.536630701682E+03   -0.15269E-05   -0.44259E-06  2232   0.183E-02
   1 F= -.53663070E+03 E0= -.53663070E+03  d E =-.115520E-24
  in kB      -0.93958    -0.88311    -0.96160     1.55302    -0.03607    -0.01603
  largest force 93.3 meV/Å
point 2
DAV:  13    -0.536633432379E+03   -0.45327E-06   -0.50023E-06  2040   0.109E-02
   1 F= -.53663343E+03 E0= -.53663343E+03  d E =-.154195E-22
  in kB      -1.39639    -1.37883    -1.39713     1.03849    -0.00433    -0.01482
  largest force 8.0 meV/Å
point 3
DAV:  10    -0.536633417631E+03   -0.24010E-06   -0.55936E-06  2144   0.152E-02
   1 F= -.53663342E+03 E0= -.53663342E+03  d E =-.200175E-21
  in kB      -1.40949    -1.37749    -1.43072     1.02223     0.00136    -0.01439
  largest force 15.0 meV/Å
point 4
DAV:   8    -0.536633521955E+03   -0.17526E-05   -0.11939E-05  3072   0.259E-02
   1 F= -.53663352E+03 E0= -.53663352E+03  d E =-.636913E-20
  in kB      -1.35304    -1.32622    -1.39512     1.04124    -0.00882    -0.01281
  largest force 3.6 meV/Å
point 5
DAV:  14    -0.536633498476E+03   -0.20038E-07   -0.20164E-07  1408   0.202E-03
   1 F= -.53663350E+03 E0= -.53663350E+03  d E =-.954645E-21
  in kB      -1.40057    -1.36263    -1.42198     1.04552    -0.00311    -0.00948
  largest force 4.2 meV/Å
point 6
DAV:  14    -0.536633529224E+03   -0.31716E-07   -0.24454E-07  1388   0.213E-03
   1 F= -.53663353E+03 E0= -.53663353E+03  d E =-.158690E-19
  in kB      -1.39650    -1.36022    -1.41756     1.04387    -0.00167    -0.01108
  largest force 1.5 meV/Å
point 7
DAV:  14    -0.536633529304E+03   -0.19718E-08   -0.24156E-08  1376   0.641E-04
   1 F= -.53663353E+03 E0= -.53663353E+03  d E =-.573174E-19
  in kB      -1.39694    -1.36049    -1.41796     1.04400    -0.00163    -0.01118
  largest force 2.5 meV/Å
```

The last point's cell, positions and forces are:

```
  volume of cell :     1184.58
      direct lattice vectors                 reciprocal lattice vectors
     4.765199200 -0.035634700  0.001864200     0.209864627  0.001576936  0.005063268
    -0.051321900  6.831434400 -0.000410900     0.001094719  0.146390367  0.000011459
    -0.878006700  0.003717200 36.390858700    -0.000010738  0.000001572  0.027479169

 POSITION                                       TOTAL-FORCE (eV/Angst)
 -----------------------------------------------------------------------------------
      1.66713      3.43256     31.37826         0.000131      0.000208     -0.000105
      1.71897      0.10050     34.99413        -0.000220     -0.000219      0.000095
      1.46382      2.31862     33.63114        -0.000476     -0.001123     -0.000454
     -0.63854      0.03427     36.12990         0.000226     -0.000245      0.000583
     -0.68685      3.53032     32.51716         0.000107      0.000287      0.000024
      1.89253      4.87402     33.37587        -0.001198     -0.001083      0.001009
     -0.45752      5.74635     33.87552        -0.000969      0.001710     -0.001523
      3.87429      1.43552     34.12721        -0.001402      0.000806      0.000332
      2.95103      1.51223     32.00744         0.000304      0.000146     -0.000470
      2.79258      4.93342     35.50003         0.000330     -0.000346     -0.000213
      0.38018      5.44778     31.69201         0.000500     -0.000292     -0.000443
      0.63787      2.02808     35.81249         0.000518     -0.000013     -0.000118
     -0.21329      6.71143      6.99339         0.000053     -0.000087      0.000041
     -0.25288      6.71697     11.88454         0.000107     -0.000057     -0.000146
      1.96340      3.26963     28.93169        -0.000008      0.000032      0.000379
      2.06741      3.28043     24.11717         0.000033     -0.000089     -0.000339
     -0.25970      6.71940     16.78799         0.000190     -0.000044     -0.000082
      4.65192      6.66572      2.19014        -0.000222     -0.000013     -0.000033
      2.10019      3.28117      9.39762         0.000142     -0.000076     -0.000105
      2.11628      3.28483     14.31366         0.000093     -0.000015     -0.000103
     -0.16194      6.70934     26.63587         0.000295      0.000036     -0.000292
     -0.24119      6.71743     21.70288         0.000186     -0.000071     -0.000279
      2.10744      3.28550     19.21982         0.000084     -0.000007     -0.000048
      2.02677      3.27289      4.46210         0.000309     -0.000166      0.000053
      2.12710      6.70145     19.24341        -0.000112      0.000066      0.000717
      2.14221      6.69731      9.43640         0.000023      0.000051      0.000049
     -0.35558      3.29379     26.55845         0.000366      0.000040     -0.000059
      2.12259      6.70092     14.33468        -0.000001      0.000113      0.000300
      2.20875      6.68851      4.55394         0.000339      0.000076     -0.000267
      4.32510      3.21902      1.99087         0.000709     -0.000142     -0.000132
     -0.28717      3.30190     21.66891         0.000048     -0.000000      0.000306
     -0.26960      3.30160     11.85604         0.000089      0.000045      0.000050
      2.16547      6.69645     24.16473        -0.000330      0.000055      0.000301
     -0.26706      3.30385     16.76654         0.000084      0.000184      0.000581
      2.30847      6.65751     29.10580         0.000003      0.000139      0.000216
      4.46080      3.26029      6.93519        -0.000328      0.000096      0.000176
 -----------------------------------------------------------------------------------
    total drift:                                0.000183     -0.014552      0.002882
```

### From the stresses to their changes

With a finite basis, VASP's normal stresses carry an offset, which its energies don't, and which falls as one over the volume. It can be read from any strain that changes the volume, provided that both its cells settled and stayed in the same state. Between the two signs, Simpson's rule gives the work per volume as (σ₊ + 4σ₀ + σ₋)·ε/3, and the excess of that over the rise in energy per volume, divided by the change in relative volume, is the offset.

| strain | work (MPa) | rise in energy (MPa) | change in relative volume | offset (GPa) |
| --- | --- | --- | --- | --- |
| 1 | 2.72 | -0.31 | 0.020 | 0.151 |
| 2 | 2.67 | -0.21 | 0.020 | 0.144 |
| 3 | 2.79 | -0.19 | 0.020 | 0.149 |

Their median, 0.149 GPa, times the unstrained volume over the cell's own, is taken off every normal stress from here on. The values span 0.007 GPa. That leaves the unstrained cell with a stress of -0.011 -0.011 -0.008 -0.001 0.002 0.000 GPa.

Strain 1. Less the offset, the relaxed stress is 0.249 0.070 0.165 -0.001 -0.017 0.000 GPa, and the opposite strain's -0.286 -0.091 -0.194 -0.001 0.027 0.001. Half their difference is 0.268 0.080 0.179 0.000 -0.022 0.000 GPa. From the first points, with the atoms clamped, it is 0.363 0.134 0.256 0.000 -0.002 0.000 GPa. The atoms relaxed away from where the strain put them. Taking half the difference between the two signs, the root mean square and the largest shift of each element are, in mÅ: Cu 18.4 and 26.4; Se 16.5 and 21.7; Br 12.4 and 23.5; Rb 15.1 and 30.6.

Strain 2. Less the offset, the relaxed stress is 0.068 0.383 0.055 0.000 -0.019 0.001 GPa, and the opposite strain's -0.098 -0.434 -0.070 0.000 0.022 -0.001. Half their difference is 0.083 0.408 0.062 0.000 -0.020 0.001 GPa. From the first points, with the atoms clamped, it is 0.143 0.591 0.136 0.000 -0.002 0.000 GPa. The atoms relaxed away from where the strain put them. Taking half the difference between the two signs, the root mean square and the largest shift of each element are, in mÅ: Cu 20.6 and 30.1; Se 21.9 and 26.2; Br 14.4 and 26.2; Rb 17.4 and 36.2.

Strain 3. Less the offset, the relaxed stress is 0.156 0.052 0.293 -0.001 -0.016 -0.001 GPa, and the opposite strain's -0.196 -0.062 -0.321 0.000 0.030 0.000. Half their difference is 0.176 0.057 0.307 0.000 -0.023 0.000 GPa. From the first points, with the atoms clamped, it is 0.271 0.142 0.560 0.000 0.003 0.000 GPa. The atoms relaxed away from where the strain put them. Taking half the difference between the two signs, the root mean square and the largest shift of each element are, in mÅ: Cu 14.9 and 19.7; Se 21.4 and 30.6; Br 17.3 and 34.5; Rb 14.8 and 25.9.

Strain 4. Less the offset, the relaxed stress is -0.011 0.002 -0.002 0.076 0.003 0.000 GPa, and the opposite strain's -0.012 -0.003 -0.004 -0.077 0.003 0.000. Half their difference is 0.001 0.002 0.001 0.076 0.000 0.000 GPa. From the first points, with the atoms clamped, it is 0.104 0.103 0.103 0.143 0.001 -0.004 GPa. The atoms relaxed away from where the strain put them. Taking half the difference between the two signs, the root mean square and the largest shift of each element are, in mÅ: Cu 16.8 and 29.4; Se 22.8 and 25.5; Br 21.8 and 41.2; Rb 20.2 and 36.6.

Strain 5. Less the offset, the relaxed stress is -0.056 -0.049 -0.046 0.000 0.146 0.000 GPa, and the opposite strain's 0.005 0.021 0.016 0.000 -0.190 0.000. Half their difference is -0.031 -0.035 -0.031 0.000 0.168 0.000 GPa. From the first points, with the atoms clamped, it is 0.077 0.077 0.087 0.000 0.339 0.000 GPa. The atoms relaxed away from where the strain put them. Taking half the difference between the two signs, the root mean square and the largest shift of each element are, in mÅ: Cu 36.5 and 48.2; Se 50.4 and 52.8; Br 45.8 and 78.9; Rb 55.2 and 112.2.

Strain 6. Less the offset, the relaxed stress is -0.010 -0.010 -0.014 -0.001 0.007 0.104 GPa, and the opposite strain's -0.010 -0.013 -0.008 0.000 0.001 -0.104. Half their difference is 0.000 0.002 -0.003 -0.001 0.003 0.104 GPa. From the first points, with the atoms clamped, it is 0.024 0.024 0.024 -0.004 0.000 0.155 GPa. The atoms relaxed away from where the strain put them. Taking half the difference between the two signs, the root mean square and the largest shift of each element are, in mÅ: Cu 6.7 and 9.6; Se 13.8 and 19.4; Br 5.7 and 10.6; Rb 6.3 and 12.9.

### Checks

The energies give a second estimate of each strain's stiffness, ε·Cε/|ε|², which owes nothing to the stresses. It can be much noisier, since the number of plane waves changes in steps with the cell, and so is only a check against gross errors. The sag is the work done on a cell, by the trapezoid rule, less its rise in energy, as a mean over the two signs. It is near zero if the response is linear, and large if the atoms or electrons fell into another state.

| strain | stiffness from the stresses (GPa) | from the energies (GPa) | mean sag (meV/atom) | largest shift of an atom (mÅ) | largest stress that the fit misses (GPa) |
| --- | --- | --- | --- | --- | --- |
| 1 | 26.8 | 26.5 | 0.003 | 37.7 | 0.002 |
| 2 | 40.8 | 40.7 | 0.002 | 40.1 | 0.003 |
| 3 | 30.7 | 31.3 | -0.006 | 36.8 | 0.003 |
| 4 | 5.1 | 5.3 | -0.004 | 45.1 | 0.001 |
| 5 | 11.2 | 10.7 | 0.011 | 145.7 | 0.002 |
| 6 | 6.9 | 7.0 | -0.001 | 23.3 | 0.002 |

To test the k-mesh, strain 1's relaxed cells were calculated again on a 6×4×1 mesh, without relaxing further. Less the offset, the stress came out, in GPa, as:

```
strain 1          0.2726 0.0770 0.1650 -0.0006 -0.0176 0.0001
strain 1 reversed -0.2631 -0.0840 -0.1943 -0.0011 0.0262 0.0009
```

Divided by the strain's smallest component, 1%, the change in half their difference moves a constant by at most 0.03 GPa.

To test the strain's size, strain 6 was repeated at half of it.

For ε₆ = 0.75%, the points were:

```
point 1
DAV:   5    -0.536636937434E+03    0.55812E-06   -0.14282E-06  1640   0.116E-02
   1 F= -.53663694E+03 E0= -.53663694E+03  d E =-.259913E-19
  in kB      -1.46346    -1.45337    -1.49570    -0.77561     0.02528    -0.01392
  largest force 47.0 meV/Å
point 2
DAV:   6    -0.536637624459E+03   -0.14862E-05   -0.54231E-06  2400   0.116E-02
   1 F= -.53663762E+03 E0= -.53663762E+03  d E =-.599370E-19
  in kB      -1.41382    -1.43866    -1.44605    -0.55045     0.01709    -0.01734
  largest force 19.5 meV/Å
point 3
DAV:  10    -0.536635253679E+03    0.17810E-06   -0.16185E-05  3040   0.157E-02
   1 F= -.53663525E+03 E0= -.53663525E+03  d E =-.262650E-18
  in kB      -1.52153    -1.56705    -1.50904    -0.26550     0.02246     0.01775
  largest force 56.4 meV/Å
point 4
DAV:  11    -0.536637488090E+03    0.31533E-06   -0.16613E-06  1576   0.133E-02
   1 F= -.53663749E+03 E0= -.53663749E+03  d E =-.320742E-19
  in kB      -1.32735    -1.36473    -1.34361    -0.51453     0.02206    -0.01249
  largest force 6.7 meV/Å
point 5
DAV:  15    -0.536637599765E+03   -0.34194E-06   -0.55871E-06  2256   0.890E-03
   1 F= -.53663760E+03 E0= -.53663760E+03  d E =-.761580E-19
  in kB      -1.32878    -1.36453    -1.36387    -0.54241     0.01026    -0.01306
  largest force 9.5 meV/Å
point 6
DAV:  14    -0.536637600508E+03   -0.62155E-06   -0.36273E-06  2052   0.127E-02
   1 F= -.53663760E+03 E0= -.53663760E+03  d E =-.301228E-19
  in kB      -1.33634    -1.36925    -1.35763    -0.51734     0.01256    -0.01124
  largest force 6.5 meV/Å
point 7
DAV:  14    -0.536637627751E+03   -0.10950E-08   -0.27922E-07  1400   0.227E-03
   1 F= -.53663763E+03 E0= -.53663763E+03  d E =-.749233E-19
  in kB      -1.35971    -1.40359    -1.39454    -0.52642     0.01380    -0.01052
  largest force 2.9 meV/Å
point 8
DAV:  14    -0.536637627932E+03   -0.43619E-08   -0.43025E-08  1352   0.915E-04
   1 F= -.53663763E+03 E0= -.53663763E+03  d E =-.753080E-19
  in kB      -1.36089    -1.40486    -1.39522    -0.52657     0.01379    -0.01041
  largest force 2.2 meV/Å
```

For ε₆ = −0.75%, the points were:

```
point 1
DAV:  44    -0.536636921279E+03   -0.96081E-06   -0.95030E-06  2080   0.151E-02
   1 F= -.53663692E+03 E0= -.53663692E+03  d E =-.412545E-19
  in kB      -1.46413    -1.44377    -1.49144     0.77487    -0.01533    -0.01494
  largest force 46.1 meV/Å
point 2
DAV:  13    -0.536637269412E+03    0.27764E-06   -0.28784E-06  1744   0.110E-02
   1 F= -.53663727E+03 E0= -.53663727E+03  d E =-.323572E-21
  in kB      -1.43059    -1.39653    -1.36201     0.51865     0.00156    -0.05434
  largest force 4.6 meV/Å
point 3
DAV:   7    -0.536637527885E+03   -0.17101E-05   -0.97700E-07  1536   0.561E-03
   1 F= -.53663753E+03 E0= -.53663753E+03  d E =-.480420E-20
  in kB      -1.41577    -1.39887    -1.38097     0.49495     0.01054    -0.04291
  largest force 16.0 meV/Å
point 4
DAV:   8    -0.536636948441E+03   -0.16439E-05   -0.14278E-05  2752   0.179E-02
   1 F= -.53663695E+03 E0= -.53663695E+03  d E =-.167709E-19
  in kB      -1.36537    -1.32223    -1.31784     0.50577    -0.00261    -0.01175
  largest force 28.6 meV/Å
point 5
DAV:  14    -0.536637392227E+03   -0.39072E-07   -0.57081E-07  1400   0.348E-03
   1 F= -.53663739E+03 E0= -.53663739E+03  d E =-.115492E-20
  in kB      -1.37149    -1.33722    -1.31221     0.53560    -0.00605    -0.03996
  largest force 7.5 meV/Å
point 6
DAV:  14    -0.536637529052E+03   -0.86948E-09   -0.45706E-07  1568   0.333E-03
   1 F= -.53663753E+03 E0= -.53663753E+03  d E =-.297744E-21
  in kB      -1.37028    -1.36543    -1.35134     0.49282     0.00788    -0.03393
  largest force 7.1 meV/Å
point 7
DAV:  14    -0.536637529220E+03   -0.69176E-07   -0.52515E-07  1560   0.357E-03
   1 F= -.53663753E+03 E0= -.53663753E+03  d E =-.504995E-20
  in kB      -1.39706    -1.39139    -1.37791     0.49305     0.00790    -0.03382
  largest force 7.1 meV/Å
point 8
DAV:  14    -0.536637614430E+03   -0.32138E-07   -0.66383E-07  1424   0.356E-03
   1 F= -.53663761E+03 E0= -.53663761E+03  d E =-.368469E-20
  in kB      -1.38999    -1.39476    -1.41830     0.51780     0.00002    -0.03353
  largest force 2.6 meV/Å
point 9
DAV:  18    -0.536637599879E+03    0.11379E-06   -0.70909E-06  2480   0.146E-02
   1 F= -.53663760E+03 E0= -.53663760E+03  d E =-.525507E-19
  in kB      -1.44393    -1.45982    -1.50296     0.53654     0.00100    -0.01809
  largest force 4.2 meV/Å
point 10
DAV:  14    -0.536637208514E+03    0.11193E-05   -0.85976E-07  1616   0.623E-03
   1 F= -.53663721E+03 E0= -.53663721E+03  d E =-.395689E-17
  in kB      -1.38926    -1.44346    -1.52430     0.54769    -0.00059     0.02798
  largest force 8.6 meV/Å
point 11
DAV:  14    -0.536637582145E+03    0.76547E-06   -0.16411E-06  1568   0.568E-03
   1 F= -.53663758E+03 E0= -.53663758E+03  d E =-.175929E-18
  in kB      -1.38196    -1.40600    -1.45030     0.52200     0.00216    -0.00936
  largest force 2.4 meV/Å
point 12
DAV:  14    -0.536637583304E+03   -0.69373E-07   -0.11335E-07  1376   0.152E-03
   1 F= -.53663758E+03 E0= -.53663758E+03  d E =-.160538E-18
  in kB      -1.45340    -1.47978    -1.51649     0.52066     0.00191    -0.00918
  largest force 4.7 meV/Å
```

Less the offset, the relaxed stress is -0.013 -0.009 -0.010 -0.001 0.001 0.053 GPa, and the opposite strain's -0.004 -0.001 0.002 0.000 0.001 -0.052. Half their difference is -0.005 -0.004 -0.006 -0.001 0.000 0.052 GPa. Doubled, that is -0.009 -0.007 -0.012 -0.001 0.000 0.105 GPa, against the whole strain's 0.000 0.002 -0.003 -0.001 0.003 0.104. The difference has a part of 0.0092 GPa that is common to the three normal stresses, and at most 0.0028 GPa besides. The first is read as noise in the pressure, which any strain would have, and over a normal strain of 1% it is 0.92 GPa in a constant. The second holds noise as well as any curvature, and over the whole strain's smallest component, 1.5%, it is 0.19 GPa.

### The tensor

A least-squares fit of a tensor with the crystal's symmetry to all these stresses has 15 to spare. It leaves at most 0.27 GPa unexplained in a constant, and a standard deviation of 0.16 GPa. With the atoms relaxed it is, in GPa:

```
    26.8      8.2     17.8      0.0     -2.1      0.0
     8.2     40.8      6.0      0.1     -2.2      0.1
    17.8      6.0     30.7      0.0     -2.1     -0.2
     0.0      0.1      0.0      5.1      0.0      0.0
    -2.1     -2.2     -2.1      0.0     11.2      0.1
     0.0      0.1     -0.2      0.0      0.1      6.9
```

With the atoms clamped it is:

```
    36.3     13.8     26.3      4.8      3.5      1.1
    13.8     59.1     13.9      4.7      3.5      1.1
    26.3     13.9     56.0      4.7      4.1      1.1
     4.8      4.7      4.7      9.5      0.0     -0.3
     3.5      3.5      4.1      0.0     22.6      0.0
     1.1      1.1      1.1     -0.3      0.0     10.3
```

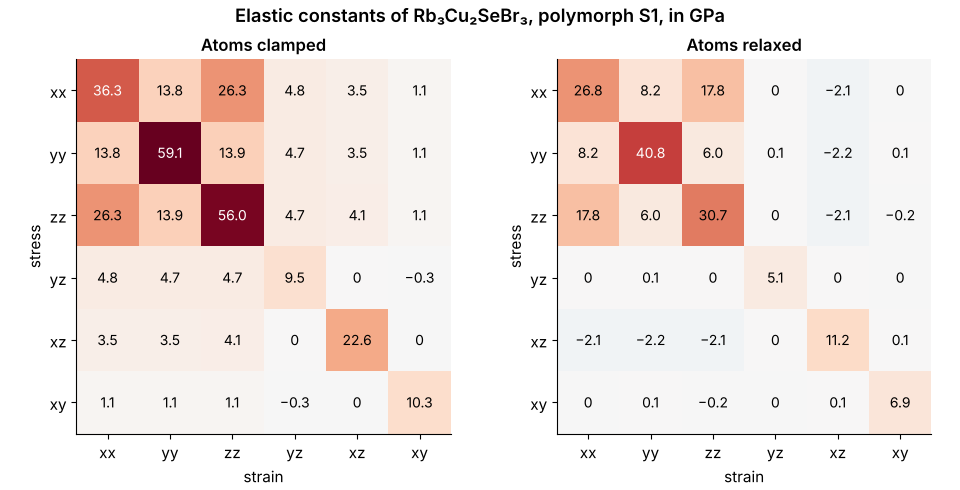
The elastic constants of polymorph S1 in GPa, with the atoms carried along by the strain (left) and after they relax (right). The atoms' own relaxation lowers the six diagonal constants by 26 to 50%.

The error bar of a constant is taken as the root of the summed squares of the fit's scatter, the change with the mesh and the change with the size of the strain, which is √(0.16² + 0.03² + 0.19²) = 0.25 GPa. A constant with an index of 1, 2 or 3 also has the noise in the pressure, which makes √(0.25² + 0.92²) = 0.95 GPa. It covers those alone, as far as the runs here test them. It leaves out the cutoff, the Fourier grids, the limit on forces, the stress left in the unstrained cell, the functional's error and the effect of temperature.

A crystal is mechanically stable if every strain costs energy, which needs all six eigenvalues to be positive in Kelvin's form, where each shear's row and column is multiplied by √2. They are 10.2, 10.7, 13.9, 21.5, 33.5 and 54.9 GPa. It is mechanically stable, since the tensor's least eigenvalue is 10.2 GPa, for a strain in the proportions ε₄ = 1. This tests uniform strains only. The atoms relax within each strained cell's own size and symmetry, so an unstable vibration need not show.

### A polycrystal's moduli

The compliance is the tensor's inverse. In 1/TPa it is:

```
   62.97    -7.31   -34.78    -0.10     3.65    -0.62
   -7.31    26.24    -0.61    -0.52     3.76    -0.52
  -34.78    -0.61    53.08    -0.09     3.55     1.12
   -0.10    -0.52    -0.09   196.58    -0.21     0.70
    3.65     3.76     3.55    -0.21    91.39    -1.16
   -0.62    -0.52     1.12     0.70    -1.16   144.15
```

Voigt's bound gives every grain the same strain. With A = C₁₁ + C₂₂ + C₃₃ = 98.3, B = C₁₂ + C₁₃ + C₂₃ = 31.9 and D = C₄₄ + C₅₅ + C₆₆ = 23.2 GPa, the bulk modulus is (A + 2B)/9 = 18.0 GPa and the shear modulus (A − B + 3D)/15 = 9.1 GPa. Reuss's bound gives every grain the same stress. The same sums of the compliance are A′ = 142.29, B′ = -42.70 and D′ = 432.12 per TPa, so the bulk modulus is 1/(A′ + 2B′) = 17.6 GPa and the shear modulus 15/(4A′ − 4B′ + 3D′) = 7.4 GPa.

Hill's means of the two bounds are K = 17.8 GPa and G = 8.2 GPa. Young's modulus is then 9KG/(3K + G) = 21.4 GPa, and Poisson's ratio (3K − 2G)/(6K + 2G) = 0.300. The universal index of anisotropy comes from the ratios of the bounds, as 5 × 9.072/7.366 + 18.014/17.576 − 6 = 1.18, where an isotropic solid has 0.

Pugh's ratio K/G is 2.17. The larger it is, the more easily the crystal shears for its resistance to compression.

### How it depends on direction

Written with four indices, C_ijkl is the entry of Voigt's matrix, and S_ijkl is that of the compliance above, halved for each of its two pairs of indices that is a shear. Along a unit vector n, Young's modulus is 1/(S_ijkl n_i n_j n_k n_l), and the linear compressibility, by which a pressure shortens that direction, is S_ijkk n_i n_j. The shear modulus and Poisson's ratio also depend on a second direction at right angles, so the table has their ranges. The squares of the three sound speeds are the eigenvalues of C_ijkl n_j n_l over the density. The directions are those of the conventional cell.

| direction | Young's modulus (GPa) | linear compressibility (1/TPa) | shear modulus (GPa) | Poisson's ratio | sound speeds (km/s) |
| --- | --- | --- | --- | --- | --- |
| [1 0 0] | 15.9 | 20.89 | 6.9 to 10.9 | 0.12 to 0.55 | 1.33, 1.67, 2.62 |
| [0 1 0] | 38.1 | 18.32 | 5.1 to 6.9 | 0.00 to 0.30 | 1.14, 1.33, 3.22 |
| [0 0 1] | 18.9 | 17.42 | 5.1 to 10.9 | 0.01 to 0.66 | 1.14, 1.66, 2.82 |
| [1 1 0] | 21.4 | 19.15 | 6.2 to 9.2 | 0.23 to 0.35 | 1.34, 1.65, 2.88 |
| [1 −1 0] | 21.0 | 19.17 | 6.2 to 9.2 | 0.25 to 0.35 | 1.33, 1.66, 2.87 |
| [1 0 1] | 18.9 | 18.88 | 5.1 to 10.5 | 0.01 to 0.64 | 1.14, 1.66, 2.76 |
| [1 0 −1] | 20.0 | 16.10 | 5.1 to 10.0 | 0.03 to 0.65 | 1.14, 1.61, 2.89 |
| [0 1 1] | 17.9 | 17.33 | 5.5 to 10.8 | 0.08 to 0.61 | 1.25, 1.66, 2.78 |
| [0 1 −1] | 17.9 | 17.58 | 5.5 to 10.7 | 0.08 to 0.61 | 1.24, 1.65, 2.78 |
| [1 1 1] | 17.9 | 18.73 | 5.5 to 10.3 | 0.07 to 0.59 | 1.25, 1.66, 2.73 |
| [1 1 −1] | 18.8 | 16.30 | 5.5 to 9.8 | 0.09 to 0.60 | 1.25, 1.60, 2.86 |
| [1 −1 1] | 17.9 | 18.99 | 5.5 to 10.2 | 0.07 to 0.59 | 1.24, 1.65, 2.73 |
| [1 −1 −1] | 18.9 | 16.05 | 5.6 to 9.9 | 0.10 to 0.60 | 1.25, 1.60, 2.86 |

Over all directions, given as Cartesian unit vectors, Young's modulus runs from 14.2 GPa along (0.04, -0.62, 0.78) to 38.1 GPa along (0.01, 1.00, 0.00), and the linear compressibility runs from 13.56 per TPa along (-0.60, 0.06, 0.80) to 25.00 per TPa along (0.80, -0.03, 0.60). The shear modulus runs from 5.1 to 14.9 GPa, and Poisson's ratio from 0.00 to 0.66.

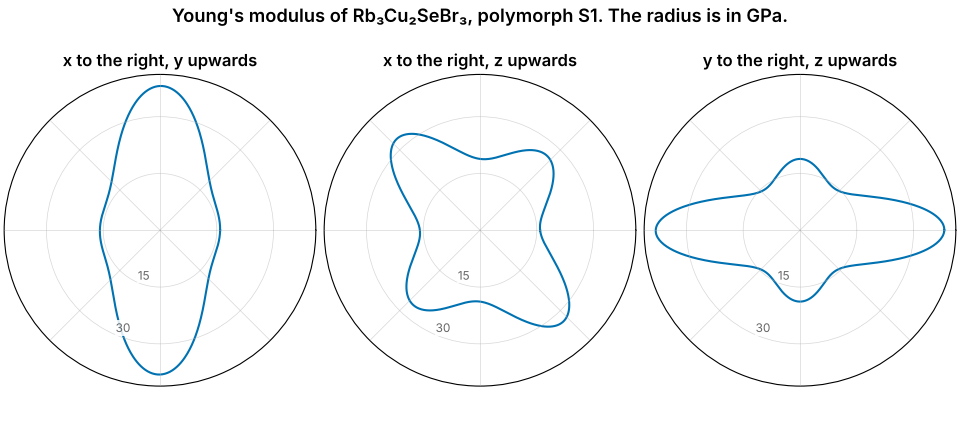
Young's modulus of polymorph S1 along each direction in the three Cartesian planes. An isotropic solid would give three equal circles. Over all directions, in these planes or not, it runs from 14.2 to 38.1 GPa.

### Sound and the Debye temperature

With the standard atomic masses, the cell's 2808.71 u in 1184.65 Å³ make a density ρ of 3.937 g/cm³. In a polycrystal the longitudinal speed is √((K + 4G/3)/ρ) = 2.703 km/s and the transverse √(G/ρ) = 1.445 km/s. With these as v_l and v_t, Debye's mean speed is v = [(2/v_t³ + 1/v_l³)/3]^(−1/3) = 1.614 km/s. Averaging the single crystal's own 1/v³ over directions gives 1.577 km/s instead. With 36 atoms in the cell, Debye's wave number is k_D = (6π² N/V)^(1/3) = 1.2163 per Å, and the Debye temperature is ħ k_D v/k_B = 150 K. It governs the lattice's heat capacity at low temperatures, and ignores the optical branches.

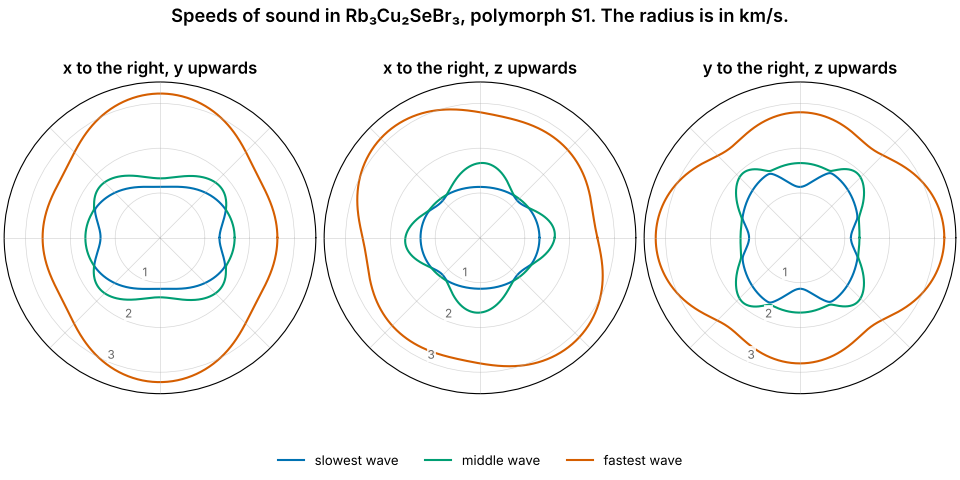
The phase speeds of the three sound waves of polymorph S1 along each direction in the three Cartesian planes. In these planes the slowest falls to 1.14 km/s, and the fastest reaches 3.22 km/s.

For error bars, the working above was repeated on 1,000 tensors. In each, every independent constant was shifted by a Gaussian draw with a standard deviation of 0.25 GPa. The noise in the pressure, 0.92 GPa, was drawn once for all the constants whose indices are both at most 3, and separately for each that has one such index. Half the range that holds the middle 68% of the results gives K = 17.8 ± 1.0 GPa, G = 8.2 ± 0.1 GPa, a Young's modulus of 21.4 ± 0.3 GPa, a Poisson's ratio of 0.300 ± 0.010, a longitudinal speed of 2.70 ± 0.05 km/s, a transverse speed of 1.44 ± 0.01 km/s and a Debye temperature of 150 ± 1 K. These leave out the uncertainty of Hill's mean itself, which the bounds put within ±0.2 GPa for K and ±0.9 GPa for G.

### Films

A film that is held to a substrate has an equal strain e in its plane and no stress on its faces. Its energy per volume is M e², where M is the plane's biaxial modulus, and its strain along the normal is proportional to e. The tensor gives these for the low-index planes:

| plane | biaxial modulus (GPa) | normal strain over e | energy at a misfit of 2% (meV/atom) |
| --- | --- | --- | --- |
| (1 0 0) | 29.0 | -0.95 | 2.4 |
| (0 1 0) | 44.1 | -0.35 | 3.6 |
| (0 0 1) | 32.5 | -0.76 | 2.7 |
| (1 1 0) | 26.5 | -1.03 | 2.2 |
| (1 0 1) | 30.1 | -0.94 | 2.5 |
| (1 0 −1) | 28.7 | -0.94 | 2.4 |
| (1 −1 0) | 26.2 | -1.04 | 2.1 |
| (0 1 1) | 39.6 | -0.50 | 3.2 |
| (0 1 −1) | 39.7 | -0.51 | 3.3 |
| (1 1 1) | 27.4 | -1.03 | 2.2 |
| (1 1 −1) | 26.1 | -1.02 | 2.1 |
| (1 −1 1) | 26.9 | -1.05 | 2.2 |
| (1 −1 −1) | 25.8 | -1.03 | 2.1 |

### How far to trust it

These are the constants of a perfect crystal at 0 K without vibrations. Warming usually softens a crystal, and pores soften a polycrystal much more. No error bar here covers the functional's own error. The cell has no centre of inversion, so a strain may polarise it. These constants are at zero electric field, and the sound speeds leave out the stiffening that such a polarisation would bring.

## Compression and biaxial strain of Rb3Cu2SeBr3, polymorph S1

The elastic constants hold for small strains. These calculations go further, to see how the crystal stiffens under pressure, which of its bonds give way, and what it would cost to hold it to a substrate. They also follow its gap.

### The set-up

The settings and the unstrained structure are those of the elastic constants: VASP with plane waves up to 600 eV and r²SCAN+rVV10, in a cell of 36 atoms with a 4×3×1 k-mesh. There is no spin polarisation or spin–orbit coupling. Normal stresses first have the finite basis's offset taken off, which the strained cells put at 0.149 GPa, with tension positive, times the unstrained volume over the cell's own. The unstrained cell keeps a stress of -0.011 -0.011 -0.008 -0.001 0.002 0.000 GPa, with tension positive and in the order xx, yy, zz, yz, xz, xy. All pressures, stresses and energies here are counted from the unstrained cell's. A gap is the least over the k-mesh and the two k-points at which an earlier k-mesh had its band edges, so an edge that moved elsewhere, or to another k-point that was equivalent before the strain, would be missed. The k-points are in the calculated cell's reciprocal vectors. A relaxation starts from a guess in the open learned potential PET-OMat, as far as that stays near the start, and DFT takes it to forces under 10 meV/Å, or 20 after eight points. One that doesn't get there may end by repeating its best geometry. For each point the listings have VASP's last cycle, its energy in eV and its stress, and then the largest force. The stress is in kbar, in the order xx, yy, zz, xy, yz, zx, and is positive in compression, so a tenth of the mean of the first three is a pressure in GPa. The unstrained cell's last point was:

```
DAV:  14    -0.536639328804E+03   -0.16444E-08   -0.17835E-08  1316   0.543E-04
   1 F= -.53663933E+03 E0= -.53663933E+03  d E =-.258071E-19
  in kB      -1.38207    -1.38263    -1.41578    -0.00022     0.00506    -0.01576
```

The levels, in eV, are:

```
on the mesh  k = 0.0000 0.3333 0.0000  highest filled 1.1700  lowest empty 2.7139
on the mesh  k = 0.0000 0.0000 0.0000  highest filled 1.0505  lowest empty 2.2606
at an edge   k = 0.0000 0.5000 0.0000  highest filled 1.2346  lowest empty 3.0672
at an edge   k = 0.0000 0.0000 0.0000  highest filled 1.0501  lowest empty 2.2602
```

The gap is 2.2602 − 1.2346 = 1.0256 eV.

### Under pressure

At each pressure the cell and the atoms relax to the least enthalpy, E + PV. The cell keeps its atoms and whatever symmetry it has, so a transition that needs a larger or less symmetric one would not show. Space groups are those found within 0.01 Å.

At a target of 0.50 GPa the points were:

```
point 1
DAV:  20    -0.536575765589E+03   -0.69602E-06   -0.14936E-05  2976   0.130E-02
   1 F= -.53657577E+03 E0= -.53657577E+03  d E =-.353505E-28
  in kB       3.12368     3.06038     3.14061    -0.00452    -0.01574    -0.04156
  largest force 55.0 meV/Å
point 2
DAV:  22    -0.536586820428E+03   -0.36607E-06   -0.33394E-06  1656   0.142E-02
   1 F= -.53658682E+03 E0= -.53658682E+03  d E =-.225187E-16
  in kB       3.78518     3.75241     3.50737     0.02570    -0.00551     0.18677
  largest force 65.2 meV/Å
point 3
DAV:  11    -0.536590109856E+03   -0.19869E-06   -0.32439E-06  1800   0.621E-03
   1 F= -.53659011E+03 E0= -.53659011E+03  d E =-.784438E-18
  in kB       3.37707     3.41046     3.40728    -0.01739     0.00899    -0.00239
  largest force 31.8 meV/Å
point 4
DAV:  17    -0.536591446028E+03    0.11208E-05   -0.83700E-07  1544   0.500E-03
   1 F= -.53659145E+03 E0= -.53659145E+03  d E =-.116400E-16
  in kB       3.57744     3.53535     3.55957    -0.00157     0.00857    -0.02325
  largest force 18.8 meV/Å
point 5
DAV:  20    -0.536579692623E+03    0.11741E-05   -0.13548E-06  1488   0.102E-02
   1 F= -.53657969E+03 E0= -.53657969E+03  d E =-.542891E-29
  in kB       4.30183     3.96960     4.05647     0.04394     0.01802     0.10903
  largest force 53.2 meV/Å
point 6
DAV:  16    -0.536593170581E+03   -0.87609E-06   -0.86034E-07  1528   0.565E-03
   1 F= -.53659317E+03 E0= -.53659317E+03  d E =-.136586E-12
  in kB       3.74297     3.68342     3.64032     0.00160     0.00778    -0.00625
  largest force 14.5 meV/Å
point 7
DAV:  14    -0.536593866295E+03    0.16373E-05   -0.41721E-06  1816   0.834E-03
   1 F= -.53659387E+03 E0= -.53659387E+03  d E =-.155078E-13
  in kB       3.42304     3.42299     3.38551    -0.00037     0.00843    -0.00959
  largest force 8.8 meV/Å
point 8
DAV:  12    -0.536589198896E+03   -0.32250E-06   -0.16645E-05  3280   0.210E-02
   1 F= -.53658920E+03 E0= -.53658920E+03  d E =-.440444E-15
  in kB       3.68299     3.68837     3.64428     0.00070     0.00245    -0.02884
  largest force 8.4 meV/Å
```

The last point's cell, positions and forces are:

```
  volume of cell :     1152.78
      direct lattice vectors                 reciprocal lattice vectors
     4.718537841  0.000181558 -0.008887818     0.211940581 -0.000000664  0.005586294
     0.000026677  6.769500516 -0.000207828    -0.000005670  0.147721386  0.000007211
    -0.951288768 -0.001798315 36.091315126     0.000052192  0.000000850  0.027708873

 POSITION                                       TOTAL-FORCE (eV/Angst)
 -----------------------------------------------------------------------------------
      1.57732      3.43171     31.07850         0.001454     -0.001302     -0.003004
      1.62654      0.15449     34.68978         0.000792     -0.001650      0.000451
      1.37449      2.37605     33.36470         0.001382     -0.007111     -0.004236
     -0.69687      0.04595     35.84705        -0.003028     -0.000917      0.002540
     -0.74649      3.54188     32.23684        -0.001742     -0.004641     -0.001348
      1.82313      4.89826     33.05253         0.000510      0.001539     -0.000576
     -0.50245      5.76567     33.55758         0.000052     -0.004866      0.001512
      3.76804      1.51997     33.87238        -0.000208      0.002714     -0.005614
      2.86079      1.53775     31.74957         0.000637      0.002818     -0.000242
      2.73932      4.92103     35.17125        -0.000764      0.002532      0.002060
      0.30841      5.44992     31.36188         0.000407      0.004016     -0.002697
      0.57345      2.06378     35.56497         0.000772      0.002720      0.003298
      4.53158      6.63035      6.94229         0.000108      0.000301     -0.000117
     -0.22347      6.63441     11.80087         0.000064      0.000332      0.000251
      1.93833      3.23244     28.65681         0.002349     -0.000627      0.004623
      2.03836      3.24472     23.89835        -0.000032      0.000410      0.000612
     -0.22129      6.63607     16.66325        -0.000149     -0.000084      0.000366
      4.62893      6.61852      2.17310        -0.001850     -0.000105     -0.002288
      2.04057      3.24800      9.31974         0.000148      0.000388      0.000050
      2.07534      3.25112     14.19371        -0.000009      0.000010      0.000336
     -0.09027      6.62550     26.42181         0.000932      0.000298      0.001222
     -0.18736      6.63270     21.53424         0.000226      0.000304      0.000659
      2.07599      3.25035     19.05419        -0.000077      0.000095      0.000393
      1.93894      3.24231      4.42582        -0.001598      0.000351     -0.000639
      2.14845      6.63512     19.09306        -0.000035      0.000002     -0.001326
      2.14513      6.63280      9.36842         0.000323      0.000115      0.001900
     -0.35993      3.24032     26.31711        -0.000385      0.000667     -0.002905
      2.13217      6.63587     14.22582         0.000256      0.000091      0.000985
      2.20959      6.62687      4.52822         0.000184      0.000175      0.002579
      4.19660      3.20785      1.96412         0.000151      0.000046      0.000443
     -0.29329      3.24799     21.48432         0.000092      0.000078     -0.001244
     -0.29421      3.24970     11.76327        -0.000049      0.000174      0.001838
      2.20447      6.62938     23.96975        -0.000379      0.000279     -0.002555
     -0.27811      3.25130     16.63107        -0.000336      0.000074     -0.000290
      2.36809      6.58909     28.87059        -0.000221      0.000567      0.000212
      4.36520      3.24554      6.87281         0.000021      0.000207      0.002750
 -----------------------------------------------------------------------------------
    total drift:                               -0.005662     -0.011516     -0.029920
```

The levels, in eV, are:

```
on the mesh  k = 0.0000 0.3333 0.0000  highest filled 1.3100  lowest empty 2.8322
on the mesh  k = 0.0000 0.0000 0.0000  highest filled 1.1829  lowest empty 2.3700
at an edge   k = 0.0000 0.5000 0.0000  highest filled 1.3739  lowest empty 3.1823
at an edge   k = 0.0000 0.0000 0.0000  highest filled 1.1819  lowest empty 2.3693
```

The gap is 2.3693 − 1.3739 = 0.9954 eV.

At a target of 1.00 GPa the points were:

```
point 1
DAV:  33    -0.536376097335E+03   -0.17473E-05   -0.37580E-06  2000   0.159E-02
   1 F= -.53637610E+03 E0= -.53637610E+03  d E =-.105021E-20
  in kB       7.08357     6.75464     6.97939    -0.06595    -0.15510    -0.11744
  largest force 160.2 meV/Å
point 2
DAV:  14    -0.536405756680E+03    0.96382E-06   -0.30765E-06  1800   0.149E-02
   1 F= -.53640576E+03 E0= -.53640576E+03  d E =-.383648E-11
  in kB       8.48213     8.54469     8.41090     0.03091    -0.01650     0.06639
  largest force 72.4 meV/Å
point 3
DAV:  22    -0.536437483441E+03    0.12669E-05   -0.28110E-06  1720   0.988E-03
   1 F= -.53643748E+03 E0= -.53643748E+03  d E =-.212439E-28
  in kB       8.99211     8.98138     8.67047     0.14243    -0.04026     0.13586
  largest force 83.8 meV/Å
point 4
DAV:  20    -0.536471245790E+03    0.86120E-06   -0.23282E-06  1464   0.762E-03
   1 F= -.53647125E+03 E0= -.53647125E+03  d E =-.569361E-23
  in kB       8.07543     7.99661     7.81482     0.05709    -0.05639     0.06028
  largest force 76.5 meV/Å
point 5
DAV:   5    -0.536467475209E+03   -0.17389E-05   -0.19766E-06  1496   0.209E-02
   1 F= -.53646748E+03 E0= -.53646748E+03  d E =-.123618E-14
  in kB       8.67680     8.52880     8.76593    -0.10567     0.04262    -0.05269
  largest force 60.8 meV/Å
point 6
DAV:  16    -0.536461932267E+03   -0.10383E-05   -0.24061E-06  1592   0.962E-03
   1 F= -.53646193E+03 E0= -.53646193E+03  d E =-.348893E-28
  in kB       8.55252     8.58937     8.54097     0.01415     0.03040    -0.00193
  largest force 15.6 meV/Å
point 7
DAV:  10    -0.536462468187E+03   -0.86339E-06   -0.21920E-06  1664   0.682E-03
   1 F= -.53646247E+03 E0= -.53646247E+03  d E =-.299725E-24
  in kB       8.62753     8.64480     8.54597     0.00014    -0.01311     0.00956
  largest force 14.7 meV/Å
point 8
DAV:  32    -0.536462883300E+03   -0.14239E-05   -0.36902E-05  2408   0.224E-02
   1 F= -.53646288E+03 E0= -.53646288E+03  d E =-.244450E-17
  in kB       8.85409     8.97562     8.97354     0.00430    -0.00750     0.02886
  largest force 33.7 meV/Å
point 9
DAV:  16    -0.536474385485E+03    0.57785E-06   -0.38829E-06  2024   0.135E-02
   1 F= -.53647439E+03 E0= -.53647439E+03  d E =-.311071E-30
  in kB       8.36598     8.30728     8.27775    -0.00123     0.00502    -0.03430
  largest force 35.5 meV/Å
point 10
DAV:  12    -0.536475085663E+03   -0.12043E-05   -0.58548E-06  2408   0.244E-02
   1 F= -.53647509E+03 E0= -.53647509E+03  d E =-.256425E-21
  in kB       8.38878     8.34996     8.28375     0.00313     0.00488    -0.01539
  largest force 23.1 meV/Å
point 11
DAV:  30    -0.536415426317E+03   -0.12333E-05   -0.13387E-06  1528   0.874E-03
   1 F= -.53641543E+03 E0= -.53641543E+03  d E =-.160499E-23
  in kB       9.29420     8.90852     8.88643    -0.01338    -0.00089    -0.00737
  largest force 66.2 meV/Å
point 12
DAV:  22    -0.536467057841E+03    0.12049E-06   -0.11687E-06  1624   0.781E-03
   1 F= -.53646706E+03 E0= -.53646706E+03  d E =-.116221E-20
  in kB       8.33790     8.35052     8.23585     0.00350     0.00517    -0.00925
  largest force 6.0 meV/Å
```

The last point's cell, positions and forces are:

```
  volume of cell :     1126.85
      direct lattice vectors                 reciprocal lattice vectors
     4.684165876  0.000248147 -0.015996039     0.213505528 -0.000003182  0.005958093
     0.000114455  6.716727510 -0.000514665    -0.000007838  0.148882027  0.000014469
    -0.999578205 -0.003533768 35.819421537     0.000095346  0.000002138  0.027920476

 POSITION                                       TOTAL-FORCE (eV/Angst)
 -----------------------------------------------------------------------------------
      1.51154      3.40889     30.82795         0.001574      0.002344     -0.000100
      1.58686      0.18505     34.43370        -0.001367      0.001166      0.003049
      1.33320      2.41272     33.14360        -0.001237     -0.000463     -0.001018
     -0.71279      0.05089     35.60886        -0.001196      0.001984      0.005510
     -0.78844      3.54217     32.00313         0.001003      0.000645     -0.003676
      1.77545      4.91061     32.76958         0.000835     -0.001534     -0.000127
     -0.53148      5.76939     33.29468         0.001863     -0.001872      0.000112
      3.71043      1.55010     33.64757        -0.000738     -0.001036     -0.002230
      2.79672      1.52859     31.52683        -0.000339      0.000015     -0.001326
      2.68551      4.88741     34.89153        -0.000620      0.000476      0.001294
      0.25315      5.43709     31.08432        -0.000258     -0.000247     -0.001133
      0.54352      2.07971     35.35199         0.001283     -0.001159      0.002215
      4.46793      6.56337      6.90479         0.000948      0.000071     -0.004137
     -0.24961      6.56851     11.71958         0.000612     -0.000179     -0.001162
      1.90416      3.18928     28.41997        -0.000890      0.000364      0.005552
      1.99274      3.20064     23.68542        -0.000679      0.000077      0.002608
     -0.23825      6.56905     16.52915         0.000392     -0.000191     -0.000082
      4.55999      6.55276      2.17695        -0.000274      0.000687     -0.004985
      1.96333      3.20757      9.24921        -0.000128     -0.000003     -0.002433
      2.01011      3.21136     14.07193        -0.000356     -0.000132     -0.001003
     -0.07669      6.55665     26.20693        -0.000596      0.000196      0.002654
     -0.19004      6.56300     21.35364         0.000153     -0.000348      0.002264
      2.02168      3.20847     18.88239        -0.000546     -0.000191      0.002134
      1.85589      3.20327      4.40048         0.000704      0.000197     -0.004020
      2.12048      6.56668     18.92993         0.000218     -0.000236      0.002466
      2.09911      6.56587      9.31012         0.000715     -0.000111     -0.003756
     -0.38291      3.19836     26.09168        -0.001265      0.000091      0.003588
      2.09191      6.56960     14.11428         0.001229     -0.000406     -0.000968
      2.16125      6.56162      4.51730         0.001642      0.000013     -0.003427
      4.10085      3.17224      1.95387         0.001050      0.000232     -0.004470
     -0.32504      3.20452     21.29353        -0.000751     -0.000231      0.003900
      4.33605      3.21025     11.65574        -0.000131     -0.000383     -0.002774
      2.19254      6.55891     23.76544        -0.000711      0.000075      0.005158
     -0.32012      3.21056     16.48680        -0.000983     -0.000361      0.000965
      2.36769      6.52696     28.64114        -0.001618      0.000532      0.004729
      4.26755      3.20492      6.82322         0.000462     -0.000079     -0.005371
 -----------------------------------------------------------------------------------
    total drift:                                0.006975      0.025615      0.019506
```

The levels, in eV, are:

```
on the mesh  k = 0.0000 0.3333 0.0000  highest filled 1.4414  lowest empty 2.9485
on the mesh  k = 0.0000 0.0000 0.0000  highest filled 1.3070  lowest empty 2.4793
at an edge   k = 0.0000 0.5000 0.0000  highest filled 1.5058  lowest empty 3.2969
at an edge   k = 0.0000 0.0000 0.0000  highest filled 1.3078  lowest empty 2.4801
```

The gap is 2.4793 − 1.5058 = 0.9735 eV.

At a target of 2.00 GPa the points were:

```
point 1
DAV:  22    -0.535995196122E+03    0.69426E-06   -0.38636E-06  1848   0.120E-02
   1 F= -.53599520E+03 E0= -.53599520E+03  d E =-.421812E-23
  in kB      16.78121    16.33487    16.91889    -0.00558    -0.13201     0.31090
  largest force 173.3 meV/Å
point 2
DAV:  21    -0.536010437129E+03    0.34740E-06   -0.41461E-06  1920   0.780E-03
   1 F= -.53601044E+03 E0= -.53601044E+03  d E =-.758053E-16
  in kB      16.38376    16.60068    16.33839    -0.02143     0.04239     0.17676
  largest force 88.4 meV/Å
point 3
DAV:  20    -0.535912807228E+03    0.52310E-06   -0.12474E-05  2648   0.111E-02
   1 F= -.53591281E+03 E0= -.53591281E+03  d E =-.251749E-14
  in kB      20.50655    20.43847    20.12894     0.11268     0.02677     0.01326
  largest force 109.8 meV/Å
point 4
DAV:  15    -0.535988226808E+03   -0.13827E-06   -0.52988E-06  2080   0.147E-02
   1 F= -.53598823E+03 E0= -.53598823E+03  d E =-.479616E-15
  in kB      20.07945    20.05077    19.87895     0.11996    -0.01878     0.01700
  largest force 58.9 meV/Å
point 5
DAV:  27    -0.536134057384E+03   -0.40574E-07   -0.83592E-07  1424   0.534E-03
   1 F= -.53613406E+03 E0= -.53613406E+03  d E =-.596106E-13
  in kB      16.29743    16.11460    16.38570    -0.01085    -0.01829     0.04431
  largest force 49.5 meV/Å
point 6
DAV:  24    -0.536038853934E+03   -0.98620E-06   -0.80454E-06  2360   0.116E-02
   1 F= -.53603885E+03 E0= -.53603885E+03  d E =-.375034E-13
  in kB      18.72594    18.64254    18.60855    -0.01839     0.01894    -0.04575
  largest force 21.5 meV/Å
point 7
DAV:  13    -0.536056468137E+03   -0.40087E-06   -0.63581E-06  2128   0.126E-02
   1 F= -.53605647E+03 E0= -.53605647E+03  d E =-.543830E-13
  in kB      18.58306    18.57337    18.50870     0.00767    -0.00035     0.00770
  largest force 17.4 meV/Å
point 8
DAV:  15    -0.536078838832E+03   -0.19314E-06   -0.56602E-06  1912   0.131E-02
   1 F= -.53607884E+03 E0= -.53607884E+03  d E =-.383582E-12
  in kB      17.59574    17.58960    17.53214     0.00588    -0.01120     0.02273
  largest force 24.0 meV/Å
point 9
DAV:  13    -0.536064169637E+03   -0.85227E-07   -0.69604E-06  2312   0.116E-02
   1 F= -.53606417E+03 E0= -.53606417E+03  d E =-.615792E-12
  in kB      18.03402    18.03580    18.02419    -0.01368     0.00437    -0.01972
  largest force 9.5 meV/Å
point 10
DAV:  17    -0.536038973850E+03    0.57860E-06   -0.79007E-07  1424   0.565E-03
   1 F= -.53603897E+03 E0= -.53603897E+03  d E =-.135261E-12
  in kB      18.96308    18.99492    18.92636    -0.00420     0.00137    -0.04674
  largest force 9.2 meV/Å
point 11
DAV:  13    -0.536054729259E+03    0.20443E-06   -0.68683E-06  2296   0.903E-03
   1 F= -.53605473E+03 E0= -.53605473E+03  d E =-.142278E-12
  in kB      18.75788    18.77375    18.75134    -0.00253     0.00268    -0.01270
  largest force 4.8 meV/Å
```

The last point's cell, positions and forces are:

```
  volume of cell :     1082.56
      direct lattice vectors                 reciprocal lattice vectors
     4.624438173  0.000206911 -0.021434095     0.216271674 -0.000000551  0.006297715
     0.000045564  6.620850142 -0.000985776    -0.000006641  0.151038009  0.000025240
    -1.029729176 -0.005954641 35.362231623     0.000131088  0.000004210  0.028282576

 POSITION                                       TOTAL-FORCE (eV/Angst)
 -----------------------------------------------------------------------------------
      1.43641      3.34767     30.39207        -0.000143     -0.001684     -0.002158
      1.53558      0.19854     33.99905         0.000489      0.002676     -0.003964
      1.27715      2.42604     32.73303         0.001432      0.001990      0.002099
     -0.72884      0.04024     35.18384         0.002020     -0.002665      0.001754
     -0.82453      3.50527     31.58283        -0.002276      0.000576      0.001117
      1.72125      4.88681     32.29829        -0.003766      0.001616     -0.001202
     -0.55752      5.72806     32.84890        -0.003532      0.002580     -0.001944
      3.62258      1.57039     33.24902         0.002275      0.000959      0.001740
      2.71775      1.48266     31.12564         0.000195     -0.000682      0.000843
      2.61434      4.79481     34.42751        -0.002098     -0.002848      0.000451
      0.19301      5.38510     30.62030        -0.002418      0.001254     -0.003756
      0.51359      2.07811     34.95699        -0.000541      0.000119      0.003717
      4.42185      6.45885      6.83400         0.001995     -0.000767      0.001419
     -0.22640      6.47300     11.58841         0.000519      0.000395      0.000474
      1.85780      3.11046     28.01323         0.002360     -0.001612     -0.000634
      1.91710      3.14091     23.35922         0.000724     -0.000477     -0.001750
     -0.21127      6.47652     16.33315         0.000251      0.000234      0.000123
      4.48723      6.43117      2.17602         0.002699      0.000226      0.003609
      1.86978      3.15547      9.12524        -0.000902      0.000153     -0.000544
      1.92017      3.16640     13.88295         0.000744      0.000246     -0.000482
     -0.04441      6.44389     25.86741        -0.000977     -0.001368     -0.000001
     -0.15731      6.46165     21.08987         0.000366      0.000123      0.000487
      1.93715      3.16150     18.62799         0.001026      0.000165     -0.000704
      1.76589      3.14217      4.34601        -0.002404     -0.000102      0.000184
      2.11876      6.47170     18.69792         0.000383      0.000144      0.000266
      2.08740      6.46594      9.20816         0.001672      0.000211      0.001343
     -0.41649      3.13433     25.72855         0.001389     -0.001462     -0.002725
      2.08548      6.47678     13.94767         0.000557      0.000314      0.000246
      2.13432      6.45339      4.48414         0.003105     -0.000082      0.003251
      3.99392      3.11087      1.93584        -0.003070      0.001268      0.001544
     -0.37538      3.15141     21.00772         0.001221     -0.000002     -0.001663
      4.21585      3.16259     11.49666        -0.000133      0.000543     -0.000824
      2.19588      6.45134     23.46319         0.000032     -0.000306      0.000404
     -0.37615      3.16604     16.26888         0.001187      0.000166     -0.001006
      2.35747      6.41246     28.25610        -0.002204     -0.001107     -0.001423
      4.14500      3.14833      6.72982        -0.002178     -0.000794     -0.000290
 -----------------------------------------------------------------------------------
    total drift:                                0.011308      0.013387     -0.000428
```

The levels, in eV, are:

```
on the mesh  k = 0.0000 0.3333 0.0000  highest filled 1.6895  lowest empty 3.1651
on the mesh  k = 0.0000 0.0000 0.0000  highest filled 1.5355  lowest empty 2.6854
at an edge   k = 0.0000 0.5000 0.0000  highest filled 1.7553  lowest empty 3.5122
at an edge   k = 0.0000 0.0000 0.0000  highest filled 1.5372  lowest empty 2.6870
```

The gap is 2.6854 − 1.7553 = 0.9301 eV.

Together, the points are:

| pressure (GPa) | volume (Å³/atom) | energy (meV/atom) | a, b, c (Å) | space group | gap (eV) | Cu–Br (Å) | Cu–Se (Å) | Rb–Br (Å) | Rb–Se (Å) |
| --- | --- | --- | --- | --- | --- | --- | --- | --- | --- |
| 0.000 | 32.907 | 0.00 | 4.7652, 6.8314, 36.4014 | P21 | 1.026 | 2.4717 | 2.3537 | 3.4182 | 3.6253 |
| 0.511 | 32.022 | 1.39 | 4.7185, 6.7695, 36.1038 | P1 | 0.995 | 2.4577 | 2.3540 | 3.3878 | 3.5457 |
| 0.978 | 31.301 | 4.79 | 4.6842, 6.7167, 35.8334 | P1 | 0.974 | 2.4492 | 2.3543 | 3.3617 | 3.4958 |
| 2.030 | 30.071 | 16.24 | 4.6245, 6.6209, 35.3772 | P1 | 0.930 | 2.4279 | 2.3526 | 3.3169 | 3.4209 |

By 2.03 GPa the crystal's lengths have changed by -2.96% on average, and its mean bond lengths by -1.77% for Cu–Br, -0.05% for Cu–Se, -2.96% for Rb–Br and -5.64% for Rb–Se. The columns of bonds follow the same pairs of atoms at every pressure, those that at rest are within 1.2 times an atom's nearest distance and under 1 Å longer than the sum of the covalent radii, or else under 1.1 times that sum, counting only a cation's distances to anions.

The Birch–Murnaghan equation of third order is P = (3K/2)(x⁷ − x⁵)[1 + (3/4)(K′ − 4)(x² − 1)], with x = (V₀/V)^(1/3). With V₀ held at 32.907 Å³/atom, a fit to 4 points gives K = 16.7 ± 0.5 GPa and K′ = 6.66 ± 0.75, where the error bars are the standard errors of the fit. It returns the pressures 0.000 0.499 0.987 2.028 GPa, and misses none by more than 0.011. A single crystal under pressure has the same stress everywhere, so K should equal Reuss's bound from the elastic tensor, which is 17.6 GPa.

The parabola through the three points nearest to zero pressure gives the gap a slope of -65.5 ± 5.5 meV/GPa. Against the logarithm of the volume the slope, which is the gap's deformation potential, is +1.19 ± 0.13 eV. The error bar is the largest change as further points join the fit.

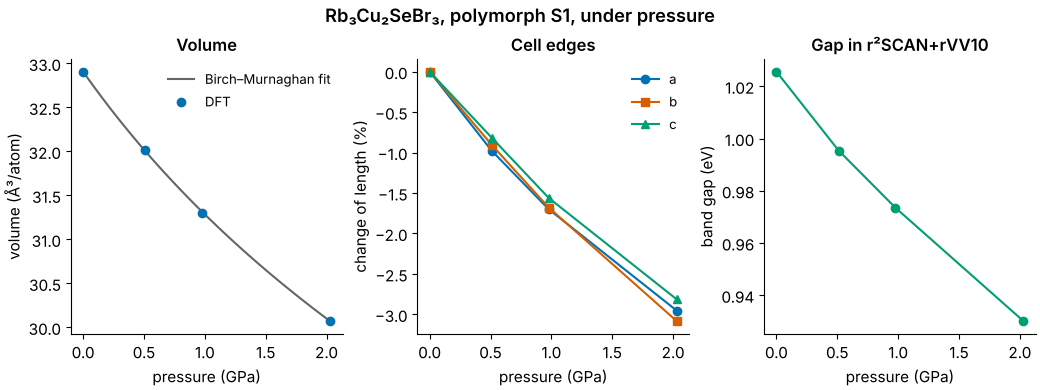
The volume of polymorph S1 against pressure (left), and the change in its cell's edges (middle) and its gap in DFT (right). That is the conventional P21 cell of these runs, whose a, b and c at rest are 4.77, 6.83 and 36.40 Å. At 2.03 GPa the volume is 8.6% smaller than at rest.

### As a strained film

The (0 0 1) planes are the lattice's most widely spaced, with the normal (0.00, 0.00, 1.00), and are the one orientation tried for a film. That plane is stretched or squeezed equally in all directions, as a substrate would hold it, with a positive misfit for a stretch, while the atoms, the thickness and the tilt of the cell's third axis relax. The cell is bulk crystal, with no surface or interface.

At a misfit of -2.0% the points were:

```
point 1
DAV:  22    -0.536528939884E+03   -0.15973E-05   -0.98575E-06  2824   0.233E-02
   1 F= -.53652894E+03 E0= -.53652894E+03  d E =-.169598E-25
  in kB       2.15004     7.03475    -2.31557    -0.00193    -0.04518    -0.10166
  largest force 59.4 meV/Å
point 2
DAV:  14    -0.536535396253E+03    0.62467E-06   -0.12162E-06  1544   0.152E-02
   1 F= -.53653540E+03 E0= -.53653540E+03  d E =-.413298E-18
  in kB       3.52071     8.39463    -0.90215     0.06261     0.01152     0.11535
  largest force 45.9 meV/Å
point 3
DAV:  15    -0.536535555382E+03    0.40981E-06   -0.11440E-05  2816   0.116E-02
   1 F= -.53653556E+03 E0= -.53653556E+03  d E =-.670735E-12
  in kB       3.33352     8.24805    -1.42370    -0.00145    -0.00530     0.05020
  largest force 27.1 meV/Å
point 4
DAV:  13    -0.536537124643E+03   -0.42955E-06   -0.34014E-06  1712   0.809E-03
   1 F= -.53653712E+03 E0= -.53653712E+03  d E =-.169037E-12
  in kB       2.88573     7.97268    -1.79397    -0.05969     0.01413    -0.09546
  largest force 36.7 meV/Å
point 5
DAV:  12    -0.536538257047E+03   -0.12966E-05   -0.11066E-05  2776   0.119E-02
   1 F= -.53653826E+03 E0= -.53653826E+03  d E =-.288103E-14
  in kB       2.89951     7.89127    -1.63435    -0.02621     0.00043    -0.03571
  largest force 9.1 meV/Å
point 6
DAV:  12    -0.536538128190E+03   -0.13129E-05   -0.67817E-06  2288   0.103E-02
   1 F= -.53653813E+03 E0= -.53653813E+03  d E =-.149382E-15
  in kB       2.76255     7.76769    -1.65673     0.00085     0.00163    -0.00173
  largest force 6.7 meV/Å
point 7
DAV:  15    -0.536538079463E+03    0.46427E-06   -0.82275E-06  2720   0.986E-03
   1 F= -.53653808E+03 E0= -.53653808E+03  d E =-.478949E-16
  in kB       3.01375     7.94838    -1.27648    -0.00811     0.00393     0.00337
  largest force 4.7 meV/Å
point 8
DAV:  10    -0.536538099938E+03   -0.79676E-06   -0.14613E-05  2936   0.184E-02
   1 F= -.53653810E+03 E0= -.53653810E+03  d E =-.571257E-16
  in kB       3.71346     8.65172    -0.62413    -0.01546     0.00384    -0.00898
  largest force 5.4 meV/Å
point 9
DAV:  21    -0.536509956496E+03    0.53678E-06   -0.11906E-06  1608   0.677E-03
   1 F= -.53650996E+03 E0= -.53650996E+03  d E =-.348826E-22
  in kB       1.42263     6.80289    -4.84302    -0.18330    -0.00309    -0.31592
  largest force 98.5 meV/Å
point 10
DAV:  20    -0.536537996788E+03   -0.46586E-06   -0.18358E-06  1520   0.758E-03
   1 F= -.53653800E+03 E0= -.53653800E+03  d E =-.523727E-14
  in kB       2.28656     7.35620    -2.31999    -0.01403     0.00319    -0.04114
  largest force 18.1 meV/Å
point 11
DAV:  12    -0.536538218853E+03    0.17189E-05   -0.44666E-06  2376   0.822E-03
   1 F= -.53653822E+03 E0= -.53653822E+03  d E =-.546930E-15
  in kB       2.08728     7.12986    -2.47705    -0.01292     0.01038    -0.05897
  largest force 5.6 meV/Å
point 12
DAV:   9    -0.536538078410E+03   -0.47737E-06   -0.73026E-06  2456   0.235E-02
   1 F= -.53653808E+03 E0= -.53653808E+03  d E =-.864278E-16
  in kB       3.03748     7.99360    -1.34237    -0.01466     0.00257    -0.00399
  largest force 3.1 meV/Å
```

The last point's cell, positions and forces are:

```
  volume of cell :     1154.82
      direct lattice vectors                 reciprocal lattice vectors
     4.669888543  0.000102896 -0.008034072     0.214147223  0.000002222  0.005434532
    -0.000083460  6.694805018  0.000551501    -0.000003308  0.149369549 -0.000009813
    -0.937431525  0.002406047 36.939400609     0.000046576 -0.000002230  0.027072547

 POSITION                                       TOTAL-FORCE (eV/Angst)
 -----------------------------------------------------------------------------------
      1.56547      3.42089     31.84683        -0.000976     -0.001491     -0.002541
      1.62045      0.19454     35.50537         0.000590     -0.001040     -0.001710
      1.36457      2.39545     34.16232        -0.000470      0.000397      0.002828
     -0.67917      0.07563     36.67509         0.000781     -0.002124     -0.001039
     -0.73313      3.54043     33.01615        -0.000878      0.000912      0.000645
      1.83744      4.89281     33.82993        -0.001504     -0.001271      0.000501
     -0.46625      5.73649     34.36421        -0.000084      0.000622     -0.001455
      3.72913      1.54089     34.67959         0.000826      0.001151      0.001401
      2.83692      1.53357     32.54022         0.000332     -0.000274     -0.001094
      2.72145      4.88238     35.97231         0.000097      0.000396      0.001078
      0.32056      5.44777     32.14258        -0.000087      0.000909     -0.000935
      0.56922      2.10177     36.37951        -0.000581      0.001258      0.000953
     -0.15220      6.54246      7.08051         0.000444     -0.000026     -0.000952
     -0.19811      6.54072     12.05528         0.000528      0.000261      0.000223
      1.85448      3.19164     29.40378        -0.000685      0.000929     -0.000964
      1.97751      3.19268     24.48743         0.000401      0.000025      0.001206
     -0.19893      6.53956     17.04351         0.000341      0.000173      0.000958
     -0.03482      6.53995      2.17639        -0.000130      0.000573      0.000154
      1.98770      3.19383      9.51804         0.000567      0.000166     -0.000400
      2.02963      3.19296     14.51593         0.000418      0.000341      0.000401
     -0.04149      6.54290     27.07027         0.000830      0.000146      0.001668
     -0.15949      6.53889     22.04453         0.000455      0.000025      0.001304
      2.02826      3.19152     19.50549         0.000383      0.000026      0.000780
      1.87101      3.19724      4.50113         0.000891     -0.000365     -0.001421
      2.14700      6.53891     19.53824        -0.000019      0.000050     -0.001754
      2.14881      6.54125      9.56128        -0.000092     -0.000131      0.000850
     -0.40374      3.19546     26.97729         0.000177     -0.000589     -0.000731
      2.12952      6.54042     14.54391        -0.000115     -0.000473     -0.000360
      2.22720      6.54443      4.59586         0.000092      0.000012      0.001592
      4.09042      3.17289      1.96887        -0.001573      0.000308      0.001779
     -0.32047      3.19151     22.00289         0.000200      0.000056     -0.001073
      4.35292      3.19342     12.01528        -0.000111     -0.000263      0.000249
      2.21520      6.54021     24.54894         0.000006     -0.000079     -0.001831
     -0.29865      3.19215     17.01652         0.000220     -0.000219     -0.000765
      2.41203      6.51933     29.60078        -0.000737     -0.000420     -0.001247
      4.28398      3.19511      7.01020        -0.000535      0.000029      0.001703
 -----------------------------------------------------------------------------------
    total drift:                               -0.011666      0.021327      0.011426
```

The levels, in eV, are:

```
on the mesh  k = 0.0000 0.3333 0.0000  highest filled 1.3465  lowest empty 2.8484
on the mesh  k = 0.0000 0.0000 0.0000  highest filled 1.2132  lowest empty 2.3768
at an edge   k = 0.0000 0.5000 0.0000  highest filled 1.4156  lowest empty 3.2042
at an edge   k = 0.0000 0.0000 0.0000  highest filled 1.2138  lowest empty 2.3774
```

The gap is 2.3768 − 1.4156 = 0.9612 eV.

At a misfit of +2.0% the points were:

```
point 1
DAV:  85    -0.536470446588E+03    0.55528E-06   -0.11591E-05  2912   0.120E-02
   1 F= -.53647045E+03 E0= -.53647045E+03  d E =-.372569E-13
  in kB     -10.93817   -14.40075    -8.85702    -0.00622     0.00837     0.05035
  largest force 493.2 meV/Å
point 2
DAV:  23    -0.536547676181E+03    0.26426E-06   -0.25296E-06  2032   0.746E-03
   1 F= -.53654768E+03 E0= -.53654768E+03  d E =-.267418E-12
  in kB      -5.72867    -9.25497    -2.00995     0.00078     0.00422    -0.00020
  largest force 35.9 meV/Å
point 3
DAV:  15    -0.536550722131E+03   -0.11002E-05   -0.16317E-06  1456   0.935E-03
   1 F= -.53655072E+03 E0= -.53655072E+03  d E =-.549272E-11
  in kB      -5.41764    -9.41538    -1.45154    -0.01332     0.00803     0.01328
  largest force 11.8 meV/Å
point 4
DAV:  12    -0.536551082099E+03   -0.10397E-05   -0.85424E-06  2496   0.129E-02
   1 F= -.53655108E+03 E0= -.53655108E+03  d E =-.642193E-29
  in kB      -5.30060    -9.33639    -1.30965    -0.01523     0.00794    -0.00130
  largest force 8.1 meV/Å
```

The last point's cell, positions and forces are:

```
  volume of cell :     1213.24
      direct lattice vectors                 reciprocal lattice vectors
     4.860501321  0.000106812  0.008749652     0.205731370  0.000002667  0.004846274
    -0.000087924  6.968062519 -0.000102427    -0.000003163  0.143511916  0.000005330
    -0.843808080 -0.001348885 35.820876356    -0.000050252  0.000000410  0.027915498

 POSITION                                       TOTAL-FORCE (eV/Angst)
 -----------------------------------------------------------------------------------
      1.78256      3.51960     30.88970         0.001480     -0.003081     -0.000619
      1.79388      0.09902     34.46344        -0.002388     -0.002047      0.001408
      1.56619      2.34028     33.09978         0.002265      0.000736     -0.000183
     -0.61848      0.03553     35.56275        -0.002835     -0.002782      0.001474
     -0.62164      3.58440     31.99163        -0.001446     -0.000614     -0.000339
      2.00174      4.96055     32.88781         0.001494     -0.002713      0.007440
     -0.39034      5.82334     33.35719        -0.001855      0.001990     -0.000892
      4.02895      1.47562     33.57140        -0.001737     -0.001499      0.001227
      3.08786      1.60596     31.47349        -0.000230      0.003189      0.001744
      2.94295      5.08624     34.98561         0.000058      0.004592     -0.002760
      0.47645      5.51039     31.20363         0.000479     -0.003515      0.003486
      0.69311      2.02346     35.24913        -0.000933     -0.003793     -0.005137
     -0.16110      6.84959      6.89105         0.000957      0.000108     -0.000187
     -0.19252      6.85008     11.69912         0.000908     -0.000421     -0.000815
      2.08654      3.38642     28.44085        -0.000281      0.002934     -0.000838
      2.17861      3.36661     23.73085        -0.001131      0.000090     -0.000678
     -0.19589      6.85195     16.52337         0.000378     -0.000578     -0.000587
      4.78769      6.86997      2.19809         0.000995      0.002307     -0.000891
      2.20240      3.36515      9.26026         0.000869     -0.000205     -0.000805
      2.21446      3.36714     14.09342         0.000754     -0.000570     -0.000819
     -0.13403      6.85410     26.20746         0.000096      0.000740     -0.000303
     -0.18429      6.85113     21.35801        -0.000090     -0.000344     -0.000181
      2.20921      3.36779     18.91851        -0.000053     -0.000477     -0.000554
      2.14786      3.36935      4.41486         0.000883      0.000434     -0.000014
      2.23745      6.85210     18.94353         0.000721      0.000755     -0.001666
      2.24735      6.84976      9.29535        -0.002629     -0.000262      0.003425
     -0.28816      3.36881     26.12709         0.002434      0.000985     -0.002961
      2.23355      6.85142     14.11373        -0.001132      0.001662      0.000845
      2.30408      6.85209      4.49813        -0.002535      0.001143      0.002650
      4.51394      3.34192      2.00607        -0.003214     -0.000430     -0.000133
     -0.23018      3.36746     21.32392         0.002332     -0.000090     -0.002868
     -0.21921      3.36647     11.67370        -0.001100      0.000620      0.001878
      2.26027      6.85117     23.78282         0.003531     -0.000059     -0.003087
     -0.21595      3.36798     16.50342         0.000378      0.001728     -0.000811
      2.36032      6.82655     28.62923         0.004855     -0.000408     -0.000688
      4.61616      3.36606      6.84587        -0.002278     -0.000127      0.003239
 -----------------------------------------------------------------------------------
    total drift:                               -0.021008      0.013695      0.035161
```

The levels, in eV, are:

```
on the mesh  k = 0.0000 0.3333 0.0000  highest filled 0.9877  lowest empty 2.5659
on the mesh  k = 0.0000 0.0000 0.0000  highest filled 0.8703  lowest empty 2.1373
at an edge   k = 0.0000 0.5000 0.0000  highest filled 1.0397  lowest empty 2.9040
at an edge   k = 0.0000 0.0000 0.0000  highest filled 0.8706  lowest empty 2.1376
```

The gap is 2.1373 − 1.0397 = 1.0976 eV.

The stress that the unstrained cell keeps does work on any strain, which would favour one sign. So the strain energy is the energy less V₀ σ₀:ε, where ε is the whole strain of the relaxed cell. Together, the points are:

| misfit (%) | energy (meV/atom) | strain energy (meV/atom) | from the elastic tensor (meV/atom) | mean tension in the plane (GPa) | strain along the normal (%) | space group | gap (eV) |
| --- | --- | --- | --- | --- | --- | --- | --- |
| -2.0 | 2.81 | 2.75 | 2.67 | -0.694 | 1.50 | P1 | 0.961 |
| 0.0 | 0.00 | 0.00 | 0.00 | 0.000 | 0.00 | P21 | 1.026 |
| 2.0 | 2.45 | 2.52 | 2.67 | 0.597 | -1.56 | P1 | 1.098 |

The elastic tensor gives this plane a biaxial modulus M of 32.5 GPa, an energy of M e² per volume, and a strain along the normal of -0.76 e. The strain energies depart from that as the response stops being linear.

A strain can split a band edge or change which band it is, so the gap's slope is given for each side, from the unstrained point and the nearest other. For each 1% by which the misfit rises it is +32 meV when squeezed and +36 meV when stretched.

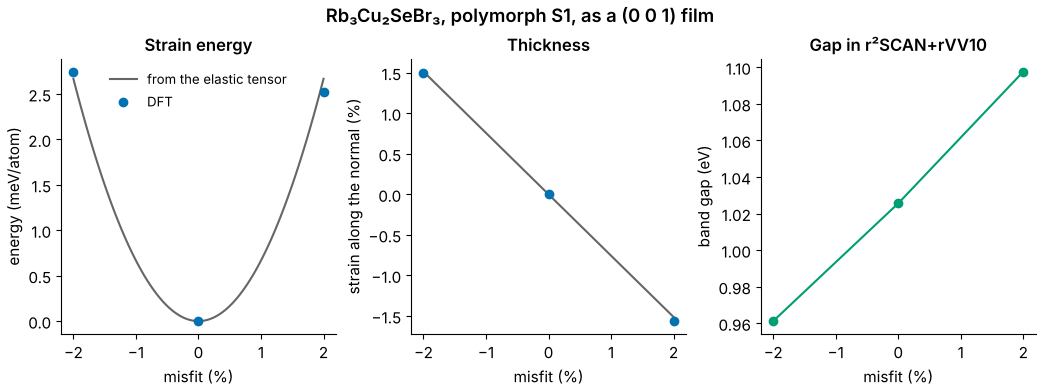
The strain energy of polymorph S1 when its (0 0 1) plane is stretched or squeezed equally in all directions (left), and its strain along the normal (middle) and its gap in DFT (right). The grey lines are what the elastic tensor predicts.

### How far to trust it

The error bars are those of the fits, and leave out the functional's error and the effect of temperature. These runs follow this polymorph alone, in its own cell and symmetry, so they would miss most transitions. These gaps are those of r²SCAN+rVV10, which are usually too small, so their changes mean more than their sizes.

## Ideal strength of Rb3Cu2SeBr3, polymorph S1

The ideal strength is the highest stress that a perfect crystal bears before it gives way. A real one fails at its flaws far sooner, but the ideal strength sets the limit, and shows which bonds go first and whether shear or tension is the easier way to fail.

The settings and the unstrained structure are those of the elastic constants: VASP with plane waves up to 600 eV and r²SCAN+rVV10, in a cell of 36 atoms with a 4×3×1 k-mesh. There is no spin polarisation or spin–orbit coupling. A load is applied in steps, each to the last one's relaxed cell. One strain is imposed, and the other five and the atoms relax until those stresses match the unstrained cell's, to forces under 10 meV/Å, or 20 after eight points. A relaxation starts from a guess in the open learned potential PET-OMat, where that stays near the start. That guess could break a bond too soon, so where the stress falls by over 3% straight after its highest, the step is done again without it. A load ends once its stress has fallen by about 2% from its highest, or after twelve steps, or at a step that doesn't settle. So only the first peak is found, which may be a slip or a change of structure rather than a fracture. The first pull is across the most widely spaced planes. The shear slides the most widely spaced planes along their shortest repeat, in one sense only. The cell keeps whatever symmetry the load leaves it, so a weaker way of failing that breaks that symmetry, or needs a larger cell, would be missed. The numbers of k-points and of points in the Fourier grids stay as they were, so along a stretch the k-mesh gets finer and the grids coarser.

For each point the listings have VASP's last cycle, its energy in eV and its stress, and then the largest force. The stress is in kbar, in the order xx, yy, zz, xy, yz, zx, and is positive in compression. In the tables it is multiplied by −0.1 and resolved on the load. It is the true stress, and the strain is the engineering one. Normal stresses first have the finite basis's offset taken off, which is 0.149 GPa, with tension positive, times the unstrained volume over the cell's own. The unstrained cell keeps a stress of -0.011 -0.011 -0.008 -0.001 0.002 0.000 GPa, with tension positive and in the order xx, yy, zz, yz, xz, xy. Indices are the conventional cell's, and Cartesian directions refer to the frame that has x along a and y along b. The unstrained cell's last point was:

```
DAV:  14    -0.536639328804E+03   -0.16444E-08   -0.17835E-08  1316   0.543E-04
   1 F= -.53663933E+03 E0= -.53663933E+03  d E =-.258071E-19
  in kB      -1.38207    -1.38263    -1.41578    -0.00022     0.00506    -0.01576
```

Gaps are followed on the k-mesh alone, whose points are in the calculated cell's reciprocal vectors, so the true one may be smaller.

The levels, in eV, are:

```
on the mesh  k = 0.0000 0.3333 0.0000  highest filled 1.1700  lowest empty 2.7139
on the mesh  k = 0.0000 0.0000 0.0000  highest filled 1.0505  lowest empty 2.2606
```

The gap is 2.2606 − 1.1700 = 1.0906 eV.

### The pull across (0 0 1)

In Cartesian axes the pull is along (0.00, 0.00, 1.00). Each step adds a strain of 4% to the last cell.

Step 1:

```
point 1
DAV:  19    -0.536344926395E+03   -0.12841E-06   -0.38384E-06  2304   0.125E-02
   1 F= -.53634493E+03 E0= -.53634493E+03  d E =-.205601E-18
  in kB     -10.14892    -6.28823   -20.37000     0.00172     0.00255    -0.13658
  largest force 601.4 meV/Å
point 2
DAV:  23    -0.536499896764E+03   -0.98986E-06   -0.83093E-06  2784   0.120E-02
   1 F= -.53649990E+03 E0= -.53649990E+03  d E =-.365616E-23
  in kB      -3.37484    -1.38396   -11.63436    -0.00065     0.00437     0.05107
  largest force 77.8 meV/Å
point 3
DAV:  17    -0.536522918042E+03   -0.49992E-06   -0.59768E-06  2416   0.178E-02
   1 F= -.53652292E+03 E0= -.53652292E+03  d E =-.131522E-17
  in kB      -1.97397    -2.14677    -9.65864     0.00420    -0.00492    -0.02224
  largest force 24.4 meV/Å
point 4
DAV:  19    -0.536524362567E+03    0.41411E-06   -0.12371E-06  1592   0.549E-03
   1 F= -.53652436E+03 E0= -.53652436E+03  d E =-.122461E-14
  in kB      -1.19814    -1.44737    -9.20169     0.00051     0.00739    -0.04188
  largest force 16.6 meV/Å
point 5
DAV:  12    -0.536524613854E+03   -0.56771E-07   -0.29247E-06  1760   0.737E-03
   1 F= -.53652461E+03 E0= -.53652461E+03  d E =-.136302E-15
  in kB      -1.17576    -1.16672    -9.14034     0.00141     0.00430    -0.01108
  largest force 5.6 meV/Å
point 6
DAV:  14    -0.536524898618E+03    0.12016E-05   -0.72152E-07  1464   0.588E-03
   1 F= -.53652490E+03 E0= -.53652490E+03  d E =-.189197E-14
  in kB      -1.82259    -1.70123    -9.64647     0.00070     0.00495    -0.02143
  largest force 14.5 meV/Å
point 7
DAV:  11    -0.536524681582E+03    0.77875E-07   -0.47123E-06  1920   0.161E-02
   1 F= -.53652468E+03 E0= -.53652468E+03  d E =-.436116E-15
  in kB      -1.93448    -1.88077    -9.82303     0.00006     0.00449    -0.01754
  largest force 3.9 meV/Å
point 8
DAV:   5    -0.536524668978E+03    0.28554E-06   -0.45176E-06  2488   0.136E-02
   1 F= -.53652467E+03 E0= -.53652467E+03  d E =-.494070E-15
  in kB      -1.35923    -1.19145    -9.00954     0.00293     0.00155     0.00203
  largest force 8.2 meV/Å
point 9
DAV:  10    -0.536524611871E+03    0.62724E-06   -0.34925E-06  1688   0.111E-02
   1 F= -.53652461E+03 E0= -.53652461E+03  d E =-.970600E-15
  in kB      -1.18411    -1.18231    -9.07556    -0.00328     0.00477    -0.00735
  largest force 9.7 meV/Å
```

The last point's cell, positions and forces are:

```
  volume of cell :     1201.30
      direct lattice vectors                 reciprocal lattice vectors
     4.651988308  0.000109315  0.006105072     0.214955705  0.000002752  0.004680378
    -0.000077024  6.823145177 -0.000474255    -0.000003460  0.146559978  0.000012041
    -0.824041510 -0.003128641 37.845751236    -0.000034676  0.000001836  0.026422290

 POSITION                                       TOTAL-FORCE (eV/Angst)
 -----------------------------------------------------------------------------------
      1.69230      3.44500     32.68939        -0.000005      0.000312      0.001677
      1.70823      0.11359     36.33043         0.000960     -0.002910      0.004283
      1.47883      2.32837     34.96576        -0.001229      0.000549      0.004022
     -0.59522      0.03442     37.51381         0.000713     -0.000358     -0.006601
     -0.61482      3.52599     33.87754        -0.000998     -0.004410     -0.004069
      1.91943      4.85543     34.73245         0.001508      0.000689      0.008041
     -0.38549      5.74317     35.23270        -0.002383      0.000321     -0.002147
      3.82680      1.44445     35.47649         0.000452      0.000869     -0.004812
      2.95477      1.52352     33.32330         0.000906     -0.001955      0.002396
      2.79447      4.93600     36.88425        -0.001724     -0.001851     -0.003067
      0.42974      5.45749     33.02981        -0.001498      0.002134     -0.000230
      0.66573      2.04798     37.17104         0.001311      0.003066      0.000991
     -0.12857      6.70328      7.20227         0.000762      0.000102     -0.000169
     -0.17803      6.70787     12.32805        -0.000002      0.000136      0.000019
      1.91892      3.27802     30.21524        -0.003024      0.002413     -0.008891
      2.04131      3.29125     25.15124        -0.000860      0.000164      0.000441
     -0.18867      6.70932     17.46334         0.000143      0.000122      0.000735
     -0.00146      6.69266      2.14019         0.004261      0.000919      0.006629
      2.08285      3.29466      9.74327        -0.000211      0.000068      0.000363
      2.10101      3.29752     14.88580        -0.000127     -0.000012      0.000863
     -0.08639      6.69685     27.76819        -0.000366      0.000283      0.001319
     -0.16997      6.70652     22.60830         0.000191     -0.000074     -0.000268
      2.08916      3.29694     20.02331        -0.000110      0.000071      0.001087
      1.99936      3.28703      4.58368         0.000493     -0.000076     -0.000668
      2.14074      6.70905     20.03726         0.000266     -0.000804      0.001459
      2.16434      6.70677      9.76565        -0.000988     -0.000221      0.000622
     -0.33112      3.28562     27.70616         0.000829      0.001041      0.004471
      2.13856      6.70964     14.89767        -0.000858     -0.001359      0.000060
      2.24607      6.69883      4.64744         0.000208      0.001005     -0.003274
      4.22903      3.25704      1.99509         0.003636      0.000157     -0.002185
     -0.25239      3.29531     22.58663         0.001008      0.000029     -0.001205
     -0.22805      3.29692     12.31343        -0.000543     -0.000974     -0.001517
      2.18124      6.70314     25.18686        -0.000151      0.000723      0.001613
     -0.22670      3.29829     17.45288         0.000653     -0.001280     -0.000788
      2.33657      6.66655     30.36425        -0.003170      0.000590      0.002217
      4.38407      3.29225      7.17157        -0.000054      0.000525     -0.003417
 -----------------------------------------------------------------------------------
    total drift:                                0.007723     -0.003523      0.001090
```

The levels, in eV, are:

```
on the mesh  k = 0.0000 0.3333 0.0000  highest filled 1.1891  lowest empty 2.7437
on the mesh  k = 0.0000 0.0000 0.0000  highest filled 1.0672  lowest empty 2.2955
```

The gap is 2.2955 − 1.1891 = 1.1064 eV.

Step 2:

```
point 1
DAV:  30    -0.536171043349E+03   -0.56662E-05   -0.97449E-06  1864   0.115E-02
   1 F= -.53617104E+03 E0= -.53617104E+03  d E =-.182385E-13
  in kB       2.14651     2.54037   -13.74831    -0.00465     0.00036     0.00614
  largest force 68.2 meV/Å
point 2
DAV:  22    -0.536131888522E+03    0.37850E-06   -0.69446E-06  2528   0.217E-02
   1 F= -.53613189E+03 E0= -.53613189E+03  d E =-.151263E-14
  in kB      -3.47787    -3.88704   -17.20011    -0.01075     0.00122     0.00128
  largest force 59.8 meV/Å
point 3
DAV:  14    -0.536155647669E+03    0.75329E-06   -0.35500E-06  2264   0.904E-03
   1 F= -.53615565E+03 E0= -.53615565E+03  d E =-.259158E-21
  in kB      -2.47823    -2.52060   -17.29256    -0.00227     0.00815    -0.03860
  largest force 45.6 meV/Å
point 4
DAV:  22    -0.536152987623E+03   -0.36845E-06   -0.72436E-06  2472   0.107E-02
   1 F= -.53615299E+03 E0= -.53615299E+03  d E =-.606898E-20
  in kB      -0.88211    -0.35679   -17.10553    -0.06081    -0.05565     0.08695
  largest force 82.3 meV/Å
point 5
DAV:  14    -0.536166794468E+03    0.82940E-06   -0.12309E-05  3024   0.378E-02
   1 F= -.53616679E+03 E0= -.53616679E+03  d E =-.845625E-12
  in kB      -1.11327    -1.06580   -16.88255     0.03676     0.01571     0.00902
  largest force 43.3 meV/Å
point 6
DAV:  14    -0.536167768397E+03    0.23207E-06   -0.68974E-06  2336   0.106E-02
   1 F= -.53616777E+03 E0= -.53616777E+03  d E =-.153873E-18
  in kB      -1.23020    -1.29958   -16.90001    -0.01494     0.00893    -0.03405
  largest force 15.0 meV/Å
point 7
DAV:   5    -0.536167758018E+03   -0.79184E-07   -0.93605E-07  1704   0.491E-03
   1 F= -.53616776E+03 E0= -.53616776E+03  d E =-.592151E-23
  in kB      -1.79194    -1.87355   -17.47534    -0.01258     0.01081    -0.03357
  largest force 9.2 meV/Å
point 8
DAV:  14    -0.536169409796E+03    0.47081E-06   -0.18721E-06  1880   0.658E-03
   1 F= -.53616941E+03 E0= -.53616941E+03  d E =-.759487E-17
  in kB      -1.21325    -1.22315   -17.28639     0.00982     0.00185    -0.00109
  largest force 5.9 meV/Å
point 9
DAV:  10    -0.536169324682E+03   -0.11128E-05   -0.30613E-06  2120   0.990E-03
   1 F= -.53616932E+03 E0= -.53616932E+03  d E =-.260285E-16
  in kB      -1.46909    -1.66742   -17.65872    -0.00287     0.02291    -0.03074
  largest force 11.0 meV/Å
point 10
DAV:  10    -0.536169467389E+03   -0.14575E-05   -0.10489E-05  3080   0.212E-02
   1 F= -.53616947E+03 E0= -.53616947E+03  d E =-.347077E-17
  in kB      -1.40827    -1.33195   -17.46112     0.00406    -0.00186    -0.00326
  largest force 6.8 meV/Å
```

The last point's cell, positions and forces are:

```
  volume of cell :     1221.68
      direct lattice vectors                 reciprocal lattice vectors
     4.565689199  0.000331420  0.005822384     0.219019214 -0.000007823  0.004524378
     0.000254574  6.798107585 -0.000569342    -0.000010695  0.147099762  0.000013297
    -0.813070441 -0.003616939 39.359664873    -0.000032399  0.000002129  0.025406051

 POSITION                                       TOTAL-FORCE (eV/Angst)
 -----------------------------------------------------------------------------------
      1.65685      3.44766     34.05489         0.000350      0.001846     -0.000933
      1.68229      0.13808     37.73210        -0.000576      0.000612      0.001489
      1.46077      2.35184     36.37040        -0.000828      0.000438      0.000222
     -0.57980      0.04932     38.94600        -0.000766      0.000876      0.001357
     -0.60442      3.53497     35.27287         0.000114      0.001357      0.001700
      1.88537      4.85076     36.12810         0.000017     -0.000371      0.000338
     -0.37949      5.74741     36.63694        -0.000709      0.000583      0.000767
      3.76153      1.45049     36.87988        -0.000168      0.000842     -0.000121
      2.90646      1.52470     34.70725        -0.000246      0.000492      0.000629
      2.73573      4.92423     38.30232        -0.001156      0.001288     -0.000189
      0.41879      5.47222     34.41077        -0.001003      0.000613     -0.000205
      0.65776      2.07469     38.59451        -0.000562      0.000590      0.000645
     -0.09942      6.66839      7.42128         0.000171     -0.000396     -0.002361
     -0.16818      6.67197     12.79478         0.000420     -0.000316     -0.000861
      1.81605      3.25873     31.55289        -0.000937      0.000584      0.000558
      1.97457      3.26805     26.22766        -0.000152     -0.000359      0.003297
     -0.18409      6.67233     18.17229         0.000326     -0.000243      0.000344
      0.07240      6.66001      2.08899        -0.000293      0.000295     -0.002240
      2.02065      3.27193     10.09701         0.000097     -0.000413     -0.001684
      2.04268      3.27350     15.48012         0.000029     -0.000289     -0.000217
     -0.05164      6.66292     28.94988        -0.000041     -0.000389      0.002562
     -0.15937      6.66990     23.55344         0.000333     -0.000332      0.001504
      2.03211      3.27275     20.85736         0.000053     -0.000238      0.000997
      1.92190      3.26553      4.69674         0.000488     -0.000285     -0.002813
      2.10322      6.67199     20.86598         0.000956      0.000059     -0.005360
      2.13733      6.67130     10.10927         0.000875     -0.000714      0.004561
     -0.36519      3.26403     28.90605        -0.002764     -0.001120     -0.003769
      2.10029      6.67283     15.48591         0.000848      0.000084     -0.000143
      2.24656      6.66480      4.73972         0.001656     -0.001073      0.005324
      4.07919      3.23927      1.97213        -0.001607     -0.000378      0.004292
     -0.26883      3.27107     23.54170        -0.000243     -0.000422     -0.006226
     -0.24379      3.27322     12.78657         0.000298     -0.000227      0.002473
      2.15677      6.66734     26.25227         0.001348     -0.000963     -0.006565
     -0.24008      3.27351     18.16730         0.000273      0.000226     -0.002623
      2.35911      6.63759     31.67783         0.003000     -0.001096     -0.002732
      4.27481      3.26988      7.40270         0.000398     -0.001162      0.005984
 -----------------------------------------------------------------------------------
    total drift:                                0.004170      0.001234     -0.007802
```

The levels, in eV, are:

```
on the mesh  k = 0.0000 0.3333 0.0000  highest filled 1.1654  lowest empty 2.7341
on the mesh  k = 0.0000 0.0000 0.0000  highest filled 1.0371  lowest empty 2.2906
```

The gap is 2.2906 − 1.1654 = 1.1252 eV.

Step 3:

```
point 1
DAV:  59    -0.535567125418E+03    0.43767E-05   -0.38028E-05  2320   0.519E-02
   1 F= -.53556713E+03 E0= -.53556713E+03  d E =-.147509E-25
  in kB      -1.36928    -0.94677   -24.93014    -0.00427    -0.01562     0.00213
  largest force 35.2 meV/Å
point 2
DAV:  15    -0.535567920967E+03    0.31036E-07   -0.11207E-05  2360   0.226E-02
   1 F= -.53556792E+03 E0= -.53556792E+03  d E =-.131403E-12
  in kB      -0.98095    -0.95558   -24.45775     0.01040     0.01109     0.00671
  largest force 18.4 meV/Å
point 3
DAV:  11    -0.535568782501E+03    0.17543E-05   -0.73968E-06  2312   0.167E-02
   1 F= -.53556878E+03 E0= -.53556878E+03  d E =-.118538E-29
  in kB      -1.16977    -1.23870   -24.55487    -0.00328     0.00128    -0.01538
  largest force 7.3 meV/Å
point 4
DAV:  12    -0.535568909670E+03    0.35222E-06   -0.11592E-05  3216   0.213E-02
   1 F= -.53556891E+03 E0= -.53556891E+03  d E =-.348308E-29
  in kB      -1.54651    -1.57284   -24.75993     0.00184     0.00804    -0.00791
  largest force 7.8 meV/Å
point 5
DAV:  14    -0.535568981932E+03   -0.33157E-07   -0.62783E-06  2272   0.136E-02
   1 F= -.53556898E+03 E0= -.53556898E+03  d E =-.160702E-29
  in kB      -1.57474    -1.52871   -24.82201     0.00343     0.00762     0.00061
  largest force 9.1 meV/Å
point 6
DAV:  16    -0.535569091018E+03   -0.41329E-06   -0.18350E-06  1624   0.759E-03
   1 F= -.53556909E+03 E0= -.53556909E+03  d E =-.116390E-29
  in kB      -1.19373    -1.14762   -24.48034     0.00223     0.00736    -0.00809
  largest force 12.3 meV/Å
point 7
DAV:  11    -0.535569122521E+03    0.25867E-06   -0.75126E-06  2184   0.128E-02
   1 F= -.53556912E+03 E0= -.53556912E+03  d E =-.810769E-28
  in kB      -1.40015    -1.28852   -24.81735    -0.00330     0.00180    -0.01282
  largest force 7.4 meV/Å
```

The last point's cell, positions and forces are:

```
  volume of cell :     1244.93
      direct lattice vectors                 reciprocal lattice vectors
     4.504053547  0.000131380  0.001333492     0.222020871  0.000001812  0.004579619
    -0.000048894  6.752206619 -0.000301918    -0.000004322  0.148099734  0.000006491
    -0.844362256 -0.001818805 40.934855608    -0.000007233  0.000001092  0.024428910

 POSITION                                       TOTAL-FORCE (eV/Angst)
 -----------------------------------------------------------------------------------
      1.58836      3.44456     35.49430         0.001037     -0.001849      0.006936
      1.62639      0.17281     39.21422        -0.001130      0.000630     -0.000157
      1.40047      2.37932     37.85200        -0.000748      0.001865     -0.001117
     -0.59886      0.06735     40.45162         0.000136     -0.000122      0.004138
     -0.63527      3.54962     36.73431        -0.001655     -0.001168     -0.003447
      1.82519      4.85839     37.57533         0.002800     -0.002455      0.004525
     -0.40931      5.75564     38.09597         0.001964      0.000589     -0.007066
      3.66844      1.48094     38.37116         0.000315      0.003289     -0.003439
      2.82946      1.53195     36.17965        -0.000381     -0.000694      0.002212
      2.66488      4.90613     39.76581        -0.002468     -0.002804      0.001609
      0.37617      5.48305     35.84711        -0.002123      0.002799     -0.002802
      0.61302      2.10589     40.09912         0.000109      0.001908      0.002131
     -0.06447      6.60763      7.64039         0.000190      0.000137      0.002404
     -0.14751      6.61245     13.26394         0.000475     -0.000246      0.000677
      1.67265      3.21896     32.96745        -0.001780     -0.000159     -0.005066
      1.87279      3.22979     27.34385        -0.000471      0.000017     -0.003004
     -0.16561      6.61372     18.89251         0.000535     -0.000422     -0.000735
      0.14688      6.59695      2.04039         0.000962     -0.001373      0.002580
      1.92585      3.23426     10.44566        -0.000676     -0.000099      0.001924
      1.96161      3.23774     16.07594        -0.000441     -0.000341     -0.000142
      0.00992      6.60182     30.18290         0.001888      0.000328     -0.002623
     -0.12812      6.60927     24.53010         0.000746     -0.000099     -0.002859
      1.94486      3.23610     21.70781        -0.000145     -0.000323     -0.001755
      1.79498      3.22787      4.80423        -0.001533      0.000392      0.003194
      2.09390      6.61200     21.71019         0.000256      0.000175      0.000978
      2.13108      6.61024     10.45293         0.000157      0.000125     -0.001228
     -0.44525      3.22585     30.15473        -0.000010     -0.000130      0.001151
      2.08615      6.61372     16.07808         0.000100      0.000114     -0.000413
      2.26016      6.60396      4.83625         0.000480     -0.000239     -0.000755
      3.87437      3.20098      1.93638         0.001067     -0.000071     -0.000540
     -0.32867      3.23302     24.52269        -0.000016      0.000163      0.002096
      4.20653      3.23637     13.26192        -0.000086      0.000151     -0.001286
      2.16743      6.60573     27.35376         0.000447      0.000093      0.002360
     -0.29033      3.23745     18.89017         0.000102      0.000136      0.000730
      2.44919      6.57649     33.06717         0.000426     -0.000230      0.000213
      4.13818      3.23152      7.62770        -0.000529     -0.000087     -0.001423
 -----------------------------------------------------------------------------------
    total drift:                                0.003638     -0.010221      0.026209
```

The levels, in eV, are:

```
on the mesh  k = 0.0000 0.3333 0.0000  highest filled 1.1370  lowest empty 2.7083
on the mesh  k = 0.0000 0.0000 0.0000  highest filled 1.0017  lowest empty 2.2665
```

The gap is 2.2665 − 1.1370 = 1.1295 eV.

Step 4:

```
point 1
DAV:  47    -0.534608500432E+03    0.30144E-05   -0.67130E-05  2776   0.256E-02
   1 F= -.53460850E+03 E0= -.53460850E+03  d E =-.278864E-28
  in kB      -7.33004    -7.46604   -39.55951    -0.00472     0.00301    -0.30648
  largest force 582.8 meV/Å
point 2
DAV:  20    -0.534736509736E+03   -0.17871E-05   -0.33638E-06  2336   0.745E-03
   1 F= -.53473651E+03 E0= -.53473651E+03  d E =-.251042E-20
  in kB      -0.69303    -0.68102   -30.58223     0.02464    -0.00549    -0.07336
  largest force 124.3 meV/Å
point 3
DAV:  27    -0.534734504276E+03    0.15178E-05   -0.20792E-06  2120   0.771E-03
   1 F= -.53473450E+03 E0= -.53473450E+03  d E =-.577164E-23
  in kB       0.01024    -0.03060   -29.15566    -0.01019    -0.01377     0.17471
  largest force 133.2 meV/Å
point 4
DAV:  23    -0.534749548495E+03   -0.10393E-05   -0.12463E-05  2704   0.979E-03
   1 F= -.53474955E+03 E0= -.53474955E+03  d E =-.160265E-15
  in kB      -1.43327    -1.45810   -31.10720     0.01900     0.00005    -0.00322
  largest force 20.6 meV/Å
point 5
DAV:  14    -0.534752641562E+03   -0.10522E-05   -0.77302E-06  2664   0.112E-02
   1 F= -.53475264E+03 E0= -.53475264E+03  d E =-.374240E-19
  in kB      -1.12931    -1.25053   -30.55987     0.00831    -0.00075     0.03596
  largest force 24.9 meV/Å
point 6
DAV:  18    -0.534755668995E+03   -0.32713E-06   -0.21679E-06  1896   0.137E-02
   1 F= -.53475567E+03 E0= -.53475567E+03  d E =-.340843E-11
  in kB      -1.30607    -1.61177   -29.99971    -0.01856     0.00897     0.06874
  largest force 38.9 meV/Å
point 7
DAV:  34    -0.534759167258E+03    0.54364E-05   -0.31007E-05  2560   0.249E-02
   1 F= -.53475917E+03 E0= -.53475917E+03  d E =-.667682E-20
  in kB      -2.08488    -2.20791   -30.78623    -0.03471     0.01363    -0.01185
  largest force 27.1 meV/Å
point 8
DAV:  16    -0.534748020611E+03    0.47060E-06   -0.21372E-06  1800   0.122E-02
   1 F= -.53474802E+03 E0= -.53474802E+03  d E =-.777384E-15
  in kB      -0.45538    -0.47408   -29.50082    -0.04593     0.01651    -0.04473
  largest force 111.9 meV/Å
point 9
DAV:  17    -0.534756109877E+03   -0.11701E-05   -0.70374E-06  2496   0.128E-02
   1 F= -.53475611E+03 E0= -.53475611E+03  d E =-.954346E-14
  in kB      -1.86773    -2.18676   -29.70217     0.01565     0.00015    -0.10754
  largest force 79.3 meV/Å
point 10
DAV:  23    -0.534764714656E+03    0.71682E-06   -0.56829E-06  2168   0.932E-03
   1 F= -.53476471E+03 E0= -.53476471E+03  d E =-.150742E-25
  in kB      -2.75032    -2.80449   -29.95723     0.06853    -0.01785    -0.16183
  largest force 110.8 meV/Å
point 11
DAV:  19    -0.534776184280E+03   -0.93890E-06   -0.13691E-06  1584   0.620E-03
   1 F= -.53477618E+03 E0= -.53477618E+03  d E =-.916743E-19
  in kB      -2.30307    -2.60880   -29.23185    -0.03004    -0.00088    -0.02155
  largest force 23.6 meV/Å
point 12
DAV:  39    -0.534785052793E+03   -0.19341E-05   -0.47059E-06  1800   0.940E-03
   1 F= -.53478505E+03 E0= -.53478505E+03  d E =-.147241E-20
  in kB      -1.19928    -1.72756   -27.95624     0.01750     0.00500     0.07893
  largest force 54.6 meV/Å
point 13
DAV:  17    -0.534792255056E+03    0.88979E-06   -0.19285E-06  1704   0.107E-02
   1 F= -.53479226E+03 E0= -.53479226E+03  d E =-.185406E-23
  in kB      -1.21767    -2.03603   -26.19246    -0.03224     0.00659     0.17069
  largest force 74.5 meV/Å
point 14
DAV:  18    -0.534796150501E+03    0.84869E-06   -0.12142E-05  2656   0.223E-02
   1 F= -.53479615E+03 E0= -.53479615E+03  d E =-.158115E-18
  in kB      -0.94321    -1.14254   -23.46750    -0.06266     0.01016     0.11741
  largest force 70.0 meV/Å
point 15
DAV:  17    -0.534796067186E+03    0.15316E-05   -0.11199E-05  2696   0.220E-02
   1 F= -.53479607E+03 E0= -.53479607E+03  d E =-.112287E-19
  in kB      -1.84948    -1.62092   -26.18265    -0.02833     0.00545     0.04867
  largest force 19.7 meV/Å
point 16
DAV:  41    -0.534796204856E+03   -0.57791E-05   -0.74310E-05  2688   0.253E-02
   1 F= -.53479620E+03 E0= -.53479620E+03  d E =-.753673E-13
  in kB      -3.30148    -3.08419   -27.58190    -0.02848     0.00457     0.04625
  largest force 31.0 meV/Å
point 17
DAV:  23    -0.534803556245E+03    0.10133E-05   -0.22942E-06  1568   0.641E-03
   1 F= -.53480356E+03 E0= -.53480356E+03  d E =-.373096E-18
  in kB       0.07059    -0.15348   -24.70508    -0.00962     0.00693    -0.01746
  largest force 22.9 meV/Å
point 18
DAV:  41    -0.534803568297E+03    0.86305E-06   -0.27270E-05  2224   0.217E-02
   1 F= -.53480357E+03 E0= -.53480357E+03  d E =-.230350E-18
  in kB       1.59172     1.40832   -23.20064    -0.00947     0.00635    -0.01502
  largest force 27.9 meV/Å
point 19
DAV:  18    -0.534800661525E+03    0.14809E-05   -0.86577E-06  2920   0.173E-02
   1 F= -.53480066E+03 E0= -.53480066E+03  d E =-.222846E-20
  in kB      -2.85980    -2.94715   -25.76900     0.00053     0.01077     0.00213
  largest force 40.4 meV/Å
point 20
DAV:  17    -0.534807238605E+03   -0.42669E-06   -0.54093E-06  2328   0.120E-02
   1 F= -.53480724E+03 E0= -.53480724E+03  d E =-.973971E-17
  in kB      -2.11386    -2.15040   -25.38549    -0.01406     0.01467    -0.01367
  largest force 17.9 meV/Å
```

The last point's cell, positions and forces are:

```
  volume of cell :     1212.22
      direct lattice vectors                 reciprocal lattice vectors
     4.420714920  0.000404018 -0.010610759     0.226219759 -0.000015187  0.005000337
     0.000424473  6.441179194  0.000358948    -0.000014213  0.155251077 -0.000010173
    -0.941057554  0.002703699 42.574304917     0.000056381 -0.000001313  0.023489592

 POSITION                                       TOTAL-FORCE (eV/Angst)
 -----------------------------------------------------------------------------------
      1.44082      3.32819     36.90852        -0.000266     -0.002544      0.002257
      1.49153      0.25911     40.79531         0.001616      0.000492     -0.002393
      1.20656      2.37071     39.35227         0.004540     -0.004511     -0.000068
     -0.67753      0.10883     42.03646         0.001023      0.002135     -0.017757
     -0.73053      3.48684     38.15152         0.000217      0.006443      0.004084
      1.73245      4.78033     39.00144        -0.009074      0.000869      0.005047
     -0.45631      5.60705     39.58157        -0.005012      0.006158      0.000432
      3.43833      1.57274     39.94940         0.000620      0.000474     -0.006656
      2.65572      1.46994     37.71811         0.002477      0.002826     -0.003520
      2.53746      4.68841     41.22080         0.002122      0.003170      0.001803
      0.29807      5.38268     37.26571         0.001434     -0.000834     -0.004277
      0.47302      2.15993     41.68055         0.000998     -0.000986      0.003592
      0.36557      6.25821      7.85448        -0.000318     -0.000387      0.007095
      0.36664      6.27213     13.76251         0.000126     -0.000973      0.005098
      1.30949      2.99759     34.38970         0.002650     -0.002434     -0.006159
      1.31380      3.03845     28.53996         0.001210     -0.000552     -0.006038
      0.36806      6.27502     19.68441         0.000135     -0.001037      0.000075
      0.39018      6.21771      1.98517        -0.003068     -0.000129      0.006597
      1.29250      3.04607     10.80156        -0.000078     -0.000633      0.006910
      1.29768      3.05494     16.71950        -0.000846     -0.001099      0.002411
      0.42178      6.24989     31.49479        -0.002448     -0.000419     -0.006220
      0.37515      6.26599     25.59851         0.000167     -0.000590     -0.004745
      1.30335      3.05157     22.64014        -0.000643     -0.001015     -0.004270
      1.25997      3.02845      4.89340         0.001313     -0.000094      0.007211
      2.57092      6.27229     22.63635         0.000502     -0.000674      0.003329
      2.56543      6.26684     10.80475        -0.000054     -0.000705     -0.003409
      3.53255      3.03027     31.45974         0.000229     -0.000289      0.009063
      2.56835      6.27556     16.71783         0.000154     -0.000742      0.000429
      2.57637      6.24942      4.91614        -0.000126      0.000074     -0.007890
      3.43496      3.01506      1.89731         0.001183      0.000820     -0.006208
      3.52773      3.04631     25.58427         0.000005     -0.000593      0.004956
      3.51637      3.05234     13.75647        -0.000585     -0.000828     -0.001668
      2.59053      6.25914     28.54076         0.000228     -0.000420      0.007724
      3.51900      3.05514     19.67569        -0.000263     -0.000808      0.001488
      2.67945      6.23613     34.47270        -0.000022      0.000223      0.008354
      3.50362      3.03841      7.84448        -0.000145     -0.000391     -0.006678
 -----------------------------------------------------------------------------------
    total drift:                                0.005665     -0.010098     -0.039343
```

The levels, in eV, are:

```
on the mesh  k = 0.0000 0.3333 0.0000  highest filled 1.4718  lowest empty 2.9584
on the mesh  k = 0.0000 0.0000 0.0000  highest filled 1.3054  lowest empty 2.4967
```

The gap is 2.4967 − 1.4718 = 1.0249 eV.

Step 5:

```
point 1
DAV:   5    -0.533869349619E+03   -0.25218E-06   -0.22715E-06  1792   0.589E-03
   1 F= -.53386935E+03 E0= -.53386935E+03  d E =-.275931E-19
  in kB      -6.77948    -8.71818   -37.99998    -0.00630     0.01833    -0.71242
  largest force 567.0 meV/Å
point 2
DAV:  23    -0.534020260360E+03    0.15516E-05   -0.63741E-06  2736   0.881E-03
   1 F= -.53402026E+03 E0= -.53402026E+03  d E =-.172289E-24
  in kB      -1.87804    -2.95683   -30.75320    -0.01176    -0.00548    -0.33933
  largest force 79.9 meV/Å
point 3
DAV:  19    -0.534084144749E+03    0.11182E-05   -0.75881E-06  2904   0.169E-02
   1 F= -.53408414E+03 E0= -.53408414E+03  d E =-.536618E-14
  in kB      -1.32336    -2.02736   -27.59652    -0.01542    -0.00083     0.03728
  largest force 50.5 meV/Å
point 4
DAV:   5    -0.534138959545E+03   -0.14183E-06   -0.22631E-06  1880   0.563E-03
   1 F= -.53413896E+03 E0= -.53413896E+03  d E =-.564745E-15
  in kB      -1.19528    -1.53233   -25.16878    -0.00506     0.00940     0.26018
  largest force 83.9 meV/Å
point 5
DAV:  30    -0.534205247596E+03   -0.90539E-06   -0.11068E-06  1760   0.648E-03
   1 F= -.53420525E+03 E0= -.53420525E+03  d E =-.204230E-17
  in kB      -0.95136    -1.07717   -23.49430    -0.00927     0.01886     0.21567
  largest force 63.7 meV/Å
point 6
DAV:  21    -0.534278554214E+03   -0.61655E-06   -0.25444E-06  1928   0.102E-02
   1 F= -.53427855E+03 E0= -.53427855E+03  d E =-.475007E-19
  in kB      -1.39050    -1.50670   -22.54579    -0.07336     0.02158    -0.07107
  largest force 83.5 meV/Å
point 7
DAV:  17    -0.534353438081E+03    0.12484E-05   -0.54707E-06  2376   0.164E-02
   1 F= -.53435344E+03 E0= -.53435344E+03  d E =-.290048E-15
  in kB      -2.34959    -2.45537   -21.84302    -0.24572    -0.04323    -0.35162
  largest force 163.5 meV/Å
point 8
DAV:  18    -0.534417750573E+03   -0.11005E-05   -0.72296E-06  2536   0.159E-02
   1 F= -.53441775E+03 E0= -.53441775E+03  d E =-.647459E-13
  in kB      -3.85993    -3.62623   -21.14476    -0.51425    -0.20201    -0.65821
  largest force 262.3 meV/Å
point 9
DAV:  22    -0.534483807096E+03   -0.96286E-07   -0.83964E-06  2712   0.225E-02
   1 F= -.53448381E+03 E0= -.53448381E+03  d E =-.518201E-16
  in kB      -4.32732    -3.46666   -19.00062    -0.35072    -0.32666    -0.67504
  largest force 371.4 meV/Å
point 10
DAV:  23    -0.534549386522E+03   -0.47329E-06   -0.57801E-06  2656   0.121E-02
   1 F= -.53454939E+03 E0= -.53454939E+03  d E =-.166904E-21
  in kB      -7.62298    -6.62503   -20.32492    -0.38553    -0.31976    -0.56099
  largest force 369.1 meV/Å
point 11
DAV:   5    -0.534549381474E+03   -0.18509E-06   -0.17864E-06  1856   0.579E-03
   1 F= -.53454938E+03 E0= -.53454938E+03  d E =-.698828E-11
  in kB      -7.32001    -6.32258   -20.02628    -0.38516    -0.31873    -0.55640
  largest force 369.4 meV/Å
point 12
DAV:  27    -0.534707679049E+03   -0.17572E-05   -0.63849E-06  2216   0.170E-02
   1 F= -.53470768E+03 E0= -.53470768E+03  d E =-.347607E-14
  in kB      -3.89839    -2.75090   -17.99341    -0.00500     0.11010    -0.15643
  largest force 148.0 meV/Å
point 13
DAV:  17    -0.534829766474E+03   -0.15756E-05   -0.11518E-05  2824   0.110E-02
   1 F= -.53482977E+03 E0= -.53482977E+03  d E =-.224206E-18
  in kB      -1.66502    -0.87049   -15.83720     0.10727     0.50710    -0.17982
  largest force 183.1 meV/Å
point 14
DAV:  18    -0.534928396002E+03   -0.15312E-05   -0.10129E-05  2728   0.279E-02
   1 F= -.53492840E+03 E0= -.53492840E+03  d E =-.623213E-20
  in kB      -0.86260    -0.65158   -14.23856     0.05426     0.85323    -0.66335
  largest force 201.0 meV/Å
point 15
DAV:  16    -0.535018120681E+03   -0.66268E-06   -0.11675E-05  3216   0.278E-02
   1 F= -.53501812E+03 E0= -.53501812E+03  d E =-.892485E-13
  in kB      -0.96053    -1.60198   -13.52295     0.33464     1.02053    -0.44528
  largest force 204.3 meV/Å
point 16
DAV:  17    -0.535079128633E+03   -0.94963E-06   -0.80213E-06  2544   0.182E-02
   1 F= -.53507913E+03 E0= -.53507913E+03  d E =-.313442E-17
  in kB      -1.33619    -2.09373   -14.29737     0.55990     0.26530    -0.82489
  largest force 192.4 meV/Å
point 17
DAV:  18    -0.535102802553E+03    0.87890E-07   -0.47837E-06  2032   0.104E-02
   1 F= -.53510280E+03 E0= -.53510280E+03  d E =-.156052E-12
  in kB      -2.22303    -1.91351   -14.61610    -0.68429    -0.36730     0.55251
  largest force 254.8 meV/Å
point 18
DAV:  15    -0.535143828877E+03   -0.81099E-06   -0.96241E-06  3032   0.105E-02
   1 F= -.53514383E+03 E0= -.53514383E+03  d E =-.251214E-22
  in kB      -1.45541    -1.03326   -15.01617    -0.19501    -0.25108     0.32363
  largest force 242.2 meV/Å
point 19
DAV:  35    -0.535147950829E+03   -0.35789E-05   -0.23934E-05  2320   0.194E-02
   1 F= -.53514795E+03 E0= -.53514795E+03  d E =-.212962E-25
  in kB      -1.07382    -0.70248   -14.59866    -0.18366    -0.22510     0.33059
  largest force 223.0 meV/Å
point 20
DAV:  28    -0.535149343637E+03    0.33440E-07   -0.16586E-06  2000   0.632E-03
   1 F= -.53514934E+03 E0= -.53514934E+03  d E =-.138032E-26
  in kB      -1.52963    -1.44396   -13.96953     0.13472     0.09486    -0.08422
  largest force 80.5 meV/Å
```

The last point's cell, positions and forces are:

```
  volume of cell :     1083.19
      direct lattice vectors                 reciprocal lattice vectors
     4.154088923 -0.000923059 -0.119529372     0.241031276 -0.000062949  0.010586617
    -0.001225191  5.893594977  0.062938246    -0.000012710  0.169694434 -0.001752179
    -1.945814849  0.457316592 44.304147360     0.000650303 -0.000241237  0.022602301

 POSITION                                       TOTAL-FORCE (eV/Angst)
 -----------------------------------------------------------------------------------
      0.65081      3.29645     37.82165        -0.002997     -0.006105      0.002362
      0.13074      0.44135     42.56261         0.018062     -0.012607      0.004486
     -0.42490      2.51124     41.10591         0.030449      0.018429      0.027011
      2.04595      0.86956     44.11411        -0.027007      0.019466     -0.023786
     -1.40703      3.94662     39.11729         0.005887     -0.005870      0.003538
      0.76217      4.72225     40.43185         0.005203      0.003819      0.038568
     -1.22493      6.07616     40.39899         0.000507     -0.027795      0.010223
      1.65550      2.74622     42.40903         0.003268      0.008556     -0.060888
      1.59291      2.13147     39.77929        -0.000155      0.006536      0.006897
      2.12838      5.13307     42.36050         0.002291     -0.003227     -0.013102
     -0.02071      5.56350     38.29329         0.005273     -0.009650     -0.004645
     -0.33742      2.44143     43.73861        -0.001002      0.014025      0.013821
      0.51450      5.78159      8.31364        -0.009864      0.007522      0.079517
      0.44748      5.80897     14.37237         0.002665      0.000802      0.043325
      0.34479      2.73679     35.47250        -0.002732     -0.010626     -0.050885
      0.12400      2.88446     29.61052         0.003705     -0.005539     -0.079921
      0.29194      5.84893     20.51742        -0.000268     -0.002702     -0.016199
      0.12453      5.78741      2.40093        -0.001851      0.005223      0.055770
      0.51494      2.84449     11.29344        -0.000500      0.000936      0.062865
      0.37305      2.88381     17.41028         0.000366     -0.000545      0.015900
      0.11708      5.79181     32.59710         0.006442     -0.005110     -0.075701
      0.14739      5.85147     26.63186        -0.001786     -0.003216     -0.062694
      0.21464      2.91112     23.55513        -0.002488     -0.004555     -0.045308
      0.46553      2.84592      5.34401        -0.014812      0.008012      0.077835
      2.29290      5.85768     23.51374         0.000896     -0.004355      0.027873
      2.58207      5.78873     11.29513        -0.003585      0.005089     -0.029768
      2.25056      2.85056     32.47970         0.008010     -0.007179      0.027029
      2.44415      5.83073     17.39924         0.000039     -0.001416     -0.011984
      2.49530      5.79676      5.33036        -0.014831      0.010781     -0.029537
      2.43441      2.92230      2.41518        -0.011304      0.017477     -0.028554
      2.23080      2.90618     26.52664         0.001756     -0.006443      0.028284
      2.51917      2.86208     14.31205        -0.001093      0.000656     -0.029059
      2.18938      5.83254     29.56521         0.005767     -0.006845      0.026963
      2.37005      2.90205     20.42748        -0.000310     -0.003054      0.009644
      2.20939      5.75300     35.48043         0.006576     -0.006525      0.026525
      2.60220      2.83497      8.26047        -0.010577      0.006035     -0.026407
 -----------------------------------------------------------------------------------
    total drift:                               -0.002274      0.000380      0.022580
```

The levels, in eV, are:

```
on the mesh  k = 0.0000 0.0000 0.0000  highest filled 3.0462  lowest empty 3.6509
```

The gap is 3.6509 − 3.0462 = 0.6047 eV.

The table follows the longest of each kind of bond that the unstrained crystal has, which are the contacts within 1.2 times an atom's nearest distance and under 1 Å longer than the sum of the covalent radii, or else under 1.1 times that sum, counting only a cation's distances to anions. Together, the steps are:

| strain (%) | stress (GPa) | energy (meV/atom) | volume (Å³/atom) | space group | gap on the mesh (eV) | longest Cu–Br (Å) | longest Cu–Se (Å) | longest Rb–Br (Å) | longest Rb–Se (Å) |
| --- | --- | --- | --- | --- | --- | --- | --- | --- | --- |
| 0.00 | -0.008 | 0.00 | 32.907 | P21 | 1.091 | 2.472 | 2.400 | 3.491 | 4.018 |
| 4.00 | 0.760 | 3.19 | 33.370 | P1 | 1.106 | 2.490 | 2.400 | 3.551 | 4.017 |
| 8.16 | 1.601 | 13.05 | 33.936 | P1 | 1.125 | 2.516 | 2.400 | 3.641 | 3.969 |
| 12.49 | 2.340 | 29.73 | 34.581 | P1 | 1.129 | 2.538 | 2.398 | 3.778 | 3.852 |
| 16.99 | 2.393 | 50.89 | 33.673 | P1 | 1.025 | 2.547 | 2.450 | 3.737 | 3.787 |
| 21.69 | 1.234 | 41.39 | 30.089 | P1 | 0.605 | 2.481 | 2.701 | 3.815 | 4.976 |

At step 5 the atoms were still moving when the relaxation stopped, with a force of 80 meV/Å, so that row is no relaxed state. In the relaxed steps the other five stresses stay within 0.080 GPa of the unstrained cell's. The first step's rise in stress over its strain is 19.2 GPa, where the elastic tensor, calculated separately, gives 18.8 for a very small one. The work of a step is the mean of stress times volume at its two ends, times its logarithmic strain, summed over the components. Up to step 4 that comes to 49.0 meV per atom, against a rise in energy of 50.9.

The stress was at its highest in the last relaxed step, and the next step did not settle, so that stress, 2.39 GPa at a strain of 17.0%, is only a lower bound on this path's strength.

### The shear on (0 0 −1) along [1 0 0]

In Cartesian axes the plane's normal is (0.00, 0.00, -1.00), and the side that it faces slides along (1.00, 0.00, 0.00). Each step adds a strain of 5.3% to the last cell.

Step 1:

```
point 1
DAV:   5    -0.536495830029E+03   -0.10011E-05   -0.16080E-06  1680   0.146E-02
   1 F= -.53649583E+03 E0= -.53649583E+03  d E =-.577989E-27
  in kB      -1.43654    -1.37708    -1.22396     0.01116    -0.01711     7.13614
  largest force 46.4 meV/Å
point 2
DAV:   5    -0.536495830060E+03   -0.11175E-05   -0.18281E-06  1736   0.210E-02
   1 F= -.53649583E+03 E0= -.53649583E+03  d E =-.548772E-27
  in kB      -1.43964    -1.38021    -1.22641     0.01131    -0.01714     7.13601
  largest force 46.5 meV/Å
point 3
DAV:  17    -0.536495830192E+03    0.24538E-07   -0.70658E-06  2630   0.712E-03
   1 F= -.53649583E+03 E0= -.53649583E+03  d E =-.139996E-18
  in kB      -1.19328    -1.13337    -0.98828     0.01463    -0.01743     7.13779
  largest force 46.4 meV/Å
point 4
DAV:  17    -0.536494401647E+03    0.14069E-05   -0.83506E-06  2570   0.177E-02
   1 F= -.53649440E+03 E0= -.53649440E+03  d E =-.354772E-27
  in kB      -2.05092    -1.94931    -2.13288     0.00337     0.00856     7.41893
  largest force 39.8 meV/Å
point 5
DAV:  23    -0.536499616969E+03   -0.23258E-06   -0.47883E-06  2240   0.810E-03
   1 F= -.53649962E+03 E0= -.53649962E+03  d E =-.102885E-14
  in kB      -1.56084    -1.51159    -1.50345     0.00054    -0.00311     7.26243
  largest force 12.7 meV/Å
point 6
DAV:  11    -0.536499875988E+03   -0.77613E-07   -0.24145E-06  1810   0.747E-03
   1 F= -.53649988E+03 E0= -.53649988E+03  d E =-.437761E-12
  in kB      -1.60485    -1.60052    -1.69294    -0.00586     0.00900     7.42440
  largest force 27.9 meV/Å
point 7
DAV:  10    -0.536500240762E+03   -0.64793E-06   -0.11436E-05  2870   0.142E-02
   1 F= -.53650024E+03 E0= -.53650024E+03  d E =-.221359E-14
  in kB      -1.37240    -1.33448    -1.38745    -0.00162     0.00359     7.33774
  largest force 13.0 meV/Å
point 8
DAV:   9    -0.536500291901E+03   -0.11594E-05   -0.93867E-06  2910   0.112E-02
   1 F= -.53650029E+03 E0= -.53650029E+03  d E =-.551105E-14
  in kB      -1.03782    -1.00168    -1.04686     0.00635    -0.00194     7.37818
  largest force 12.5 meV/Å
point 9
DAV:  16    -0.536500700320E+03   -0.17455E-06   -0.38270E-06  2060   0.679E-03
   1 F= -.53650070E+03 E0= -.53650070E+03  d E =-.166076E-13
  in kB      -1.30320    -1.33628    -1.34505    -0.00242     0.01062     7.36556
  largest force 3.6 meV/Å
```

The last point's cell, positions and forces are:

```
  volume of cell :     1183.07
      direct lattice vectors                 reciprocal lattice vectors
     4.757221954  0.000129214  0.001861150     0.210200369  0.000003126  0.016221165
    -0.000049960  6.819227176 -0.000666880    -0.000003990  0.146644185  0.000017039
    -2.814226192 -0.004313769 36.467873284    -0.000010728  0.000002681  0.027420569

 POSITION                                       TOTAL-FORCE (eV/Angst)
 -----------------------------------------------------------------------------------
     -0.05759      3.43928     31.43100        -0.001081      0.000664      0.000439
     -0.13149      0.11407     35.07560         0.001192     -0.000012      0.000976
     -0.35057      2.35785     33.74926         0.000611     -0.000436     -0.001318
     -2.48784      0.02848     36.20781        -0.000094      0.000490      0.002626
     -2.41450      3.52435     32.55767        -0.000947     -0.000226     -0.000327
      0.14143      4.91869     33.39217         0.001144     -0.001505      0.000813
     -2.19951      5.76884     33.88776        -0.001074     -0.000121      0.001319
      2.06593      1.51050     34.24983        -0.001504     -0.000919     -0.000043
      1.16078      1.53058     32.14446        -0.000813     -0.000947      0.000194
      1.04986      4.93951     35.49632        -0.000106     -0.001248      0.000954
     -1.34985      5.44013     31.68579        -0.000615     -0.000348      0.001850
     -1.19577      2.02898     35.95214         0.000062     -0.000872     -0.001016
      4.12104      6.69239      6.98619        -0.000164      0.000124     -0.001240
     -0.87573      6.69482     11.90348         0.000431      0.000359      0.001115
      0.62313      3.28490     29.03872         0.003283      0.000998      0.001208
      0.91231      3.28118     24.19167         0.000414      0.000315     -0.000937
     -1.08033      6.69569     16.83557         0.000369      0.000337      0.000465
      4.40874      6.69717      2.13558        -0.002411      0.000765     -0.001735
      1.53282      3.28403      9.39716         0.000009      0.000331     -0.000400
      1.35657      3.28631     14.33763         0.000330      0.000332      0.001099
     -1.36941      6.68916     26.73918         0.000366      0.000349     -0.000678
     -1.25560      6.69224     21.77960        -0.000015      0.000427     -0.000433
      1.15303      3.28477     19.26983         0.000136      0.000331      0.000223
      1.64584      3.28199      4.43801         0.000013     -0.000049     -0.001618
      1.20529      6.69471     19.30643        -0.000083      0.000668      0.000240
      1.61438      6.69394      9.44313        -0.000701      0.000255     -0.000859
     -1.60857      3.27929     26.64747         0.002115     -0.001114      0.000529
      1.39641      6.69632     14.36864        -0.000151      0.000580      0.000003
      1.88398      6.69127      4.52757        -0.001915     -0.001112     -0.002108
      4.02925      3.23279      1.95804         0.000790      0.000230     -0.001303
     -1.33727      3.28302     21.73206         0.000509      0.000515      0.000522
      3.82908      3.28573     11.87042         0.000004      0.000504     -0.000156
      1.05025      6.69112     24.25597         0.000430     -0.000186      0.000070
     -1.11975      3.28646     16.80476         0.000252      0.000657      0.000430
      1.00283      6.63913     29.21732        -0.000552      0.000180      0.000894
      3.98425      3.28315      6.92365        -0.000236     -0.000317     -0.001800
 -----------------------------------------------------------------------------------
    total drift:                               -0.012573     -0.016598     -0.001825
```

The levels, in eV, are:

```
on the mesh  k = 0.0000 0.3333 0.0000  highest filled 1.1372  lowest empty 2.6455
on the mesh  k = 0.0000 0.0000 0.0000  highest filled 0.9702  lowest empty 2.1876
```

The gap is 2.1876 − 1.1372 = 1.0504 eV.

Step 2:

```
point 1
DAV:  38    -0.536066910897E+03   -0.11345E-05   -0.12856E-05  1880   0.255E-02
   1 F= -.53606691E+03 E0= -.53606691E+03  d E =-.115374E-14
  in kB       4.37319     4.58206     4.67230     0.00295     0.00521    12.86234
  largest force 34.1 meV/Å
point 2
DAV:  38    -0.536066910897E+03   -0.11330E-05   -0.12856E-05  1880   0.255E-02
   1 F= -.53606691E+03 E0= -.53606691E+03  d E =-.115373E-14
  in kB       4.37319     4.58206     4.67230     0.00295     0.00521    12.86234
  largest force 34.1 meV/Å
point 3
DAV:  38    -0.536066910898E+03   -0.11265E-05   -0.12855E-05  1880   0.255E-02
   1 F= -.53606691E+03 E0= -.53606691E+03  d E =-.115374E-14
  in kB       4.37317     4.58204     4.67228     0.00295     0.00521    12.86234
  largest force 34.1 meV/Å
point 4
DAV:  33    -0.536004077320E+03    0.39438E-06   -0.65737E-06  2208   0.944E-03
   1 F= -.53600408E+03 E0= -.53600408E+03  d E =-.144086E-14
  in kB      -6.24209    -6.39676    -6.14480     0.02676     0.00148    11.51434
  largest force 24.2 meV/Å
point 5
DAV:  31    -0.536054255167E+03   -0.16451E-05   -0.22357E-06  1768   0.843E-03
   1 F= -.53605426E+03 E0= -.53605426E+03  d E =-.222338E-20
  in kB      -3.93104    -3.88887    -3.97232    -0.00502     0.02030    12.42052
  largest force 14.1 meV/Å
point 6
DAV:  24    -0.536069020724E+03   -0.49398E-06   -0.50749E-06  2072   0.965E-03
   1 F= -.53606902E+03 E0= -.53606902E+03  d E =-.386910E-27
  in kB      -1.19399    -1.19297    -1.15362     0.04548    -0.05315    13.55111
  largest force 33.9 meV/Å
point 7
DAV:  13    -0.536073524651E+03    0.12465E-05   -0.75297E-06  2344   0.155E-02
   1 F= -.53607352E+03 E0= -.53607352E+03  d E =-.148107E-12
  in kB      -1.26256    -1.28594    -1.20688    -0.01213     0.03901    13.68596
  largest force 17.1 meV/Å
point 8
DAV:  12    -0.536073811578E+03    0.46071E-06   -0.72184E-06  2280   0.166E-02
   1 F= -.53607381E+03 E0= -.53607381E+03  d E =-.123437E-12
  in kB      -1.16257    -1.15824    -1.18560     0.00550     0.00213    13.67251
  largest force 6.9 meV/Å
point 9
DAV:  14    -0.536073780731E+03   -0.23934E-06   -0.28481E-06  1648   0.775E-03
   1 F= -.53607378E+03 E0= -.53607378E+03  d E =-.376487E-12
  in kB      -1.52507    -1.47199    -1.57054     0.01745    -0.02367    13.59980
  largest force 9.6 meV/Å
point 10
DAV:  11    -0.536073861332E+03   -0.79775E-06   -0.10818E-05  2648   0.182E-02
   1 F= -.53607386E+03 E0= -.53607386E+03  d E =-.297888E-12
  in kB      -1.62204    -1.61438    -1.67147     0.01409    -0.00533    13.63679
  largest force 3.3 meV/Å
point 11
DAV:   5    -0.536073864275E+03    0.18255E-07   -0.30918E-06  1720   0.699E-03
   1 F= -.53607386E+03 E0= -.53607386E+03  d E =-.209678E-12
  in kB      -1.54512    -1.53351    -1.59052     0.01314    -0.00580    13.63520
  largest force 3.3 meV/Å
point 12
DAV:  99    -0.536073866966E+03    0.14042E-05   -0.36794E-06  2290   0.185E-02
   1 F= -.53607387E+03 E0= -.53607387E+03  d E =-.118205E-13
  in kB      -1.56780    -1.55872    -1.60977     0.01369    -0.00627    13.63383
  largest force 3.1 meV/Å
point 13
DAV:  12    -0.536073793287E+03   -0.10520E-05   -0.97525E-07  1505   0.803E-03
   1 F= -.53607379E+03 E0= -.53607379E+03  d E =-.116671E-14
  in kB      -1.28272    -1.27827    -1.30026    -0.00585    -0.00021    13.70205
  largest force 7.2 meV/Å
```

The last point's cell, positions and forces are:

```
  volume of cell :     1192.35
      direct lattice vectors                 reciprocal lattice vectors
     4.741971665  0.000024130  0.001855135     0.210872151  0.000007440  0.027079244
    -0.000185360  6.805757105 -0.000426376    -0.000000752  0.146934425  0.000010794
    -4.744211028 -0.002738128 36.944236824    -0.000010589  0.000001695  0.027066462

 POSITION                                       TOTAL-FORCE (eV/Angst)
 -----------------------------------------------------------------------------------
     -1.78464      3.36411     31.85634         0.000935     -0.000331     -0.000063
     -1.97919      6.79925     35.56858        -0.001652      0.001679      0.000519
     -2.17637      2.21230     34.18297        -0.001602      0.001487     -0.006831
     -4.35758      6.76619     36.67955        -0.000307      0.000620      0.000274
     -4.16350      3.38945     32.96862        -0.001336      0.000155      0.000764
     -1.61433      4.79714     33.85406        -0.000576      0.004277      0.000166
     -3.95923      5.60493     34.36053         0.000337     -0.000140     -0.001440
      0.22116      1.38580     34.67525         0.002009     -0.000473     -0.000164
     -0.66280      1.41228     32.56792         0.001549      0.001688      0.001425
     -0.74592      4.81834     35.96808         0.001965     -0.000415      0.000465
     -3.09214      5.32831     32.14867         0.000884      0.000041     -0.000035
     -3.05662      1.92953     36.38785        -0.000355     -0.001236     -0.001508
      3.64338      6.73285      7.04217         0.000544     -0.000274      0.000996
     -1.54237      6.74658     12.04020        -0.000451     -0.000483      0.000690
     -0.81159      3.32654     29.50732        -0.001433     -0.000619      0.001165
     -0.28304      3.33521     24.53505        -0.000784     -0.000286      0.000614
     -1.94585      6.75023     17.05067        -0.000425     -0.000543     -0.000778
      4.15554      6.72392      2.08346         0.001286      0.000086      0.000051
      0.94488      3.33801      9.50363        -0.000057     -0.000347      0.002261
      0.57506      3.34662     14.51894        -0.000399     -0.000521     -0.000105
     -2.62303      6.72773     27.09016        -0.000389     -0.000464      0.001125
     -2.31846      6.74452     22.06715        -0.000131     -0.000280     -0.000036
      0.16934      3.34573     19.53043        -0.000286     -0.000445     -0.001025
      1.24241      3.31888      4.48818         0.000430     -0.000286     -0.000723
      0.23193      6.74891     19.55938         0.000364     -0.000200     -0.003485
      1.04121      6.74106      9.53824        -0.000101     -0.000264      0.005558
     -2.91675      3.32365     27.04610        -0.000386     -0.000119     -0.002235
      0.62214      6.74979     14.54467        -0.000281     -0.000475      0.001676
      1.52766      6.72032      4.53516         0.001084      0.000161      0.001742
      3.70243      3.25997      1.99891        -0.000050     -0.000303      0.001267
     -2.41748      3.34199     22.03331         0.000246      0.000001     -0.003531
      3.13836      3.34385     12.01229        -0.000646     -0.000461      0.004378
     -0.11667      6.73797     24.57610        -0.000184     -0.000023     -0.002890
     -1.99321      3.34772     17.02508        -0.000614     -0.000506     -0.001597
     -0.34286      6.67012     29.58518         0.000460     -0.000739     -0.001686
      3.48109      3.32964      6.99999         0.000350      0.000036      0.002997
 -----------------------------------------------------------------------------------
    total drift:                                0.016384      0.000911      0.007529
```

The levels, in eV, are:

```
on the mesh  k = 0.0000 0.3333 0.0000  highest filled 1.1764  lowest empty 2.6557
on the mesh  k = 0.0000 0.0000 0.0000  highest filled 1.0076  lowest empty 2.1889
```

The gap is 2.1889 − 1.1764 = 1.0125 eV.

Step 3:

```
point 1
DAV:  29    -0.535295005935E+03    0.33687E-06   -0.57240E-07  1528   0.407E-03
   1 F= -.53529501E+03 E0= -.53529501E+03  d E =-.171351E-12
  in kB       1.36840    -1.19392     6.55815    -0.00414     0.00304    25.61758
  largest force 338.5 meV/Å
point 2
DAV:  21    -0.535419048672E+03   -0.86617E-06   -0.72293E-06  2544   0.950E-03
   1 F= -.53541905E+03 E0= -.53541905E+03  d E =-.152935E-19
  in kB      -0.89225    -1.14611     1.25573     0.00194     0.00395    20.36973
  largest force 64.0 meV/Å
point 3
DAV:  22    -0.535459345617E+03    0.71173E-06   -0.20095E-06  1568   0.701E-03
   1 F= -.53545935E+03 E0= -.53545935E+03  d E =-.184407E-14
  in kB      -1.64672    -1.82474    -1.17277    -0.00084     0.02562    17.41554
  largest force 39.6 meV/Å
point 4
DAV:  15    -0.535476601157E+03    0.14233E-05   -0.68135E-06  2672   0.233E-02
   1 F= -.53547660E+03 E0= -.53547660E+03  d E =-.851651E-21
  in kB      -1.85852    -1.89028    -2.32619     0.00459     0.00166    16.17029
  largest force 38.6 meV/Å
point 5
DAV:  40    -0.535490330780E+03   -0.18197E-05   -0.12293E-05  2096   0.673E-02
   1 F= -.53549033E+03 E0= -.53549033E+03  d E =-.205679E-18
  in kB      -2.10474    -1.94363    -3.03212     0.00035    -0.00552    15.48426
  largest force 37.9 meV/Å
point 6
DAV:  18    -0.535500258643E+03   -0.10827E-05   -0.22121E-06  1456   0.133E-02
   1 F= -.53550026E+03 E0= -.53550026E+03  d E =-.446246E-18
  in kB      -0.14838     0.29680    -0.89819    -0.00541    -0.00122    15.33179
  largest force 52.9 meV/Å
point 7
DAV:   5    -0.535520536278E+03    0.52557E-06   -0.96315E-07  1568   0.167E-02
   1 F= -.53552054E+03 E0= -.53552054E+03  d E =-.962043E-19
  in kB      -0.53136    -0.65160    -1.07301    -0.01659     0.01035    14.31184
  largest force 32.8 meV/Å
point 8
DAV:   5    -0.535551581748E+03    0.26813E-06   -0.14420E-06  1952   0.104E-02
   1 F= -.53555158E+03 E0= -.53555158E+03  d E =-.241756E-17
  in kB      -1.76174    -2.41947    -1.57015    -0.01965     0.00550    13.09735
  largest force 74.7 meV/Å
point 9
DAV:  65    -0.535574032617E+03    0.19318E-05   -0.95757E-06  1800   0.174E-02
   1 F= -.53557403E+03 E0= -.53557403E+03  d E =-.245049E-17
  in kB       0.31746    -0.28362     0.50708    -0.00257     0.01210    12.26496
  largest force 60.6 meV/Å
point 10
DAV:   5    -0.535573990263E+03   -0.30899E-06   -0.17661E-06  1616   0.514E-03
   1 F= -.53557399E+03 E0= -.53557399E+03  d E =-.104872E-25
  in kB      -1.97643    -2.57871    -1.71560    -0.00393     0.01143    12.26490
  largest force 57.2 meV/Å
point 11
DAV:  32    -0.535607885262E+03   -0.48881E-05   -0.46313E-06  1720   0.961E-03
   1 F= -.53560789E+03 E0= -.53560789E+03  d E =-.207464E-19
  in kB       0.25344     0.27475     0.45665     0.00403     0.02400    10.92129
  largest force 39.6 meV/Å
point 12
DAV:  20    -0.535626013052E+03    0.11915E-05   -0.10793E-05  3088   0.155E-02
   1 F= -.53562601E+03 E0= -.53562601E+03  d E =-.754784E-12
  in kB      -1.39435    -0.72037    -1.65864     0.00825     0.01788     9.02806
  largest force 80.1 meV/Å
point 13
DAV:  18    -0.535666037499E+03    0.47294E-09   -0.12283E-06  1552   0.694E-03
   1 F= -.53566604E+03 E0= -.53566604E+03  d E =-.111002E-29
  in kB      -1.86227    -1.22838    -2.38390     0.00124    -0.00798     7.36627
  largest force 88.8 meV/Å
point 14
DAV:  18    -0.535732227388E+03    0.20428E-06   -0.81456E-06  2928   0.189E-02
   1 F= -.53573223E+03 E0= -.53573223E+03  d E =-.105075E-12
  in kB      -2.48629    -2.36808    -2.91144     0.00189     0.00502     5.81759
  largest force 74.1 meV/Å
point 15
DAV:  17    -0.535796206888E+03   -0.47015E-06   -0.29288E-06  2200   0.977E-03
   1 F= -.53579621E+03 E0= -.53579621E+03  d E =-.182520E-16
  in kB      -2.27007    -2.91725    -2.75542    -0.00508     0.02001     4.52415
  largest force 91.8 meV/Å
point 16
DAV:   5    -0.535857066610E+03    0.48469E-07   -0.13228E-06  2000   0.616E-03
   1 F= -.53585707E+03 E0= -.53585707E+03  d E =-.222598E-27
  in kB      -1.68794    -2.70894    -1.78671    -0.01548    -0.00302     3.61015
  largest force 147.0 meV/Å
point 17
DAV:  16    -0.535895625070E+03   -0.98454E-06   -0.95375E-06  2632   0.176E-02
   1 F= -.53589563E+03 E0= -.53589563E+03  d E =-.585973E-15
  in kB      -1.16267    -1.97605    -1.62141     0.13322     0.02528     2.69796
  largest force 85.5 meV/Å
point 18
DAV:  41    -0.535895653390E+03   -0.41124E-05   -0.48169E-06  1952   0.150E-02
   1 F= -.53589565E+03 E0= -.53589565E+03  d E =-.260383E-16
  in kB      -0.88127    -1.69526    -1.34945     0.13400     0.02369     2.68887
  largest force 86.8 meV/Å
point 19
DAV:  19    -0.535931719182E+03    0.36748E-06   -0.94813E-06  2784   0.137E-02
   1 F= -.53593172E+03 E0= -.53593172E+03  d E =-.209015E-19
  in kB      -1.57113    -1.61401    -1.71486     0.01267     0.01200     1.45817
  largest force 32.0 meV/Å
point 20
DAV:  17    -0.535956320487E+03   -0.12093E-05   -0.16920E-05  3320   0.213E-02
   1 F= -.53595632E+03 E0= -.53595632E+03  d E =-.673537E-21
  in kB      -1.71237    -1.39173    -1.62132    -0.04521    -0.00992     0.32124
  largest force 57.9 meV/Å
```

The last point's cell, positions and forces are:

```
  volume of cell :     1203.62
      direct lattice vectors                 reciprocal lattice vectors
     4.728630228  0.000333494  0.001850478     0.211462967 -0.000003783  0.037732054
     0.000257717  6.782389182 -0.000764368    -0.000010406  0.147440672  0.000018011
    -6.696042804 -0.005056825 37.526848477    -0.000010428  0.000003003  0.026645728

 POSITION                                       TOTAL-FORCE (eV/Angst)
 -----------------------------------------------------------------------------------
     -3.51746      3.21234     32.46604        -0.004077     -0.004398     -0.002988
     -3.77994      6.35340     36.04698        -0.029155      0.013795     -0.009276
     -3.88635      1.62166     34.36402        -0.023909     -0.013376      0.031969
     -6.23059      6.60310     37.15321         0.029244      0.010050     -0.011453
     -5.95834      2.95940     33.57343         0.004784      0.014074     -0.003397
     -3.44336      4.14075     34.78952        -0.000413     -0.008939      0.002628
     -5.85500      5.01421     35.25355         0.021623     -0.013283     -0.026196
     -1.57255      0.74531     34.82473         0.008734     -0.002724      0.013641
     -2.41721      1.10358     32.64581         0.002368     -0.011294      0.006952
     -2.59753      4.49300     36.96923        -0.006702     -0.022475      0.001060
     -4.90546      5.00838     33.14682        -0.013056      0.008344      0.023837
     -4.84245      1.61635     36.46817         0.009320     -0.001287     -0.018286
      2.10703      0.12240      7.43873         0.002867      0.001222     -0.003580
      2.06460      0.08132     12.35346         0.001223      0.001715     -0.000285
     -2.94904      3.98041     30.19768        -0.009774      0.001785     -0.039517
     -0.45898      3.50639     24.64188         0.019741      0.000610     -0.016576
     -2.72378      0.07230     17.30173        -0.001893      0.000057      0.002054
     -0.11279      0.59199      1.89294         0.024563      0.017981     -0.009819
     -0.28483      3.49047      9.78742        -0.006435      0.001569      0.004732
     -0.34241      3.46456     14.76434         0.001459     -0.000143      0.000238
     -2.79100      0.13908     27.28657         0.008861      0.001256     -0.000536
     -2.78676      0.09417     22.28555         0.009170      0.001376     -0.007300
     -0.40887      3.47028     19.72017         0.002911      0.001194     -0.003051
     -0.27660      3.54008      4.78987        -0.006982      0.004977     -0.004061
     -0.39313      0.07984     19.78914         0.004005      0.000985      0.000747
     -0.26652      0.09951      9.88672        -0.025125     -0.000364      0.012037
     -2.82391      3.50238     27.02779         0.019966      0.004455      0.017528
     -0.32758      0.07302     14.82236        -0.006123      0.002232      0.000818
     -0.23863      0.12271      5.03746        -0.039198     -0.003406      0.042442
      2.05631      3.30435      1.96905        -0.029530     -0.010060      0.012183
     -2.80525      3.48560     22.18389         0.018427     -0.000033     -0.009486
      2.05508      3.47338     12.27926        -0.006618      0.001143      0.001086
     -0.43801      0.11448     24.79727         0.019546     -0.000796     -0.003223
     -2.73886      3.46313     17.24238         0.002874      0.002554      0.001628
     -5.10688      6.67297     30.11337         0.017937      0.001936     -0.012503
      2.09797      3.51326      7.27778        -0.020631     -0.000732      0.005954
 -----------------------------------------------------------------------------------
    total drift:                                0.001048      0.012039      0.015341
```

The levels, in eV, are:

```
on the mesh  k = 0.0000 0.3333 0.0000  highest filled 1.5499  lowest empty 3.1185
on the mesh  k = 0.0000 0.0000 0.0000  highest filled 1.5188  lowest empty 2.6419
```

The gap is 2.6419 − 1.5499 = 1.0920 eV.

The table follows the longest of each kind of bond that the unstrained crystal has, which are the contacts within 1.2 times an atom's nearest distance and under 1 Å longer than the sum of the covalent radii, or else under 1.1 times that sum, counting only a cation's distances to anions. Together, the steps are:

| strain (%) | stress (GPa) | energy (meV/atom) | volume (Å³/atom) | space group | gap on the mesh (eV) | longest Cu–Br (Å) | longest Cu–Se (Å) | longest Rb–Br (Å) | longest Rb–Se (Å) |
| --- | --- | --- | --- | --- | --- | --- | --- | --- | --- |
| 0.00 | -0.002 | 0.00 | 32.907 | P21 | 1.091 | 2.472 | 2.400 | 3.491 | 4.018 |
| 5.32 | 0.737 | 3.85 | 32.863 | P1 | 1.050 | 2.493 | 2.395 | 3.520 | 3.657 |
| 10.63 | 1.370 | 15.71 | 33.121 | P1 | 1.012 | 2.543 | 2.392 | 3.639 | 3.991 |
| 16.00 | 0.032 | 18.97 | 33.434 | P1 | 1.092 | 2.461 | 2.392 | 5.816 | 5.698 |

At step 3 the atoms were still moving when the relaxation stopped, with a force of 58 meV/Å, so that row is no relaxed state. In the relaxed steps the other five stresses stay within 0.010 GPa of the unstrained cell's. The first step's rise in stress over its strain is 13.9 GPa, where the elastic tensor, calculated separately, gives 10.9 for a very small one. The work of a step is the mean of stress times volume at its two ends, times its logarithmic strain, summed over the components. Up to step 2 that comes to 15.5 meV per atom, against a rise in energy of 15.7.

The stress was at its highest in the last relaxed step, and the next step did not settle, so that stress, 1.37 GPa at a strain of 10.6%, is only a lower bound on this path's strength.

### All the loads

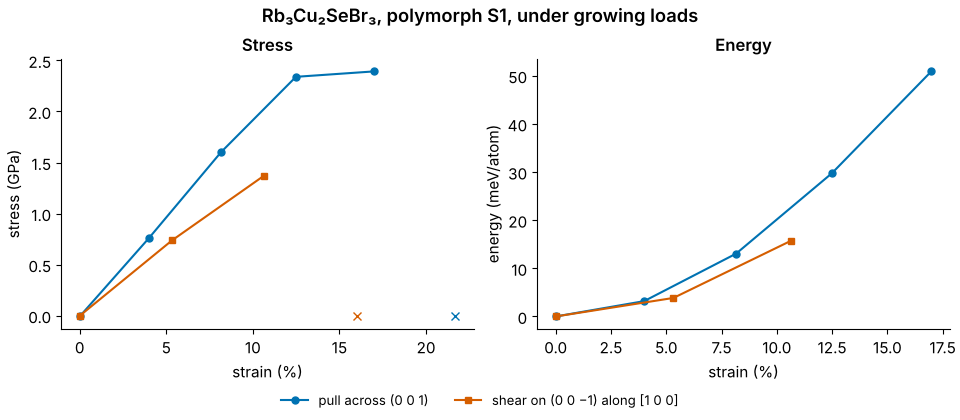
The stress (left) and the energy (right) of polymorph S1 along each load, with the other strains and the atoms relaxed at every step. A curve that ends without a peak gives only a lower bound on its strength. A cross at zero stress marks the strain of a further step, which isn't drawn since its atoms didn't settle.

In the pull across (0 0 1), step 4 stopped short of the limits, with a force of 18 meV/Å. In the pull across (0 0 1), the atoms were still moving when the last step stopped, with a force of 80 meV/Å. By then the volume had changed by -10.6% in that step and one Cu–Se contact had come from 3.50 Å at rest to a bond's 2.40, so the structure may have been changing into another. In the shear on (0 0 −1) along [1 0 0], the atoms were still moving when the last step stopped, with a force of 58 meV/Å. By then one Rb–Br contact had come from 5.56 Å at rest to a bond's 3.45, so the structure may have been changing into another. These strengths are for a perfect crystal at 0 K, with its symmetry kept, and along these loads alone. The weakest direction may be another, and vibrations and flaws would lower them all. Their ranges come from the steps' size alone, and leave out the k-mesh and the functional's error.

## Vibrations at the zone centre, in DFT: polymorph S1 of Rb3Cu2SeBr3

### The relaxed cell

Frequencies are curvatures of the energy at its minimum, and a low one moves a lot with a small error in the structure. So the cell and the atoms were relaxed again with the settings that give the forces: r²SCAN+rVV10 in our DFT code, with projector-augmented waves up to 500 eV and a mesh of 6×4×1 k-points through Γ. All the runs here are without spin polarisation or spin–orbit coupling. Our DFT code's steps follow, between which the energy can also shift slightly as the basis follows the cell. The aim was forces under 0.004 eV/Å and stresses under 0.01 GPa.

| Step | Energy above the lowest (meV/atom) | Largest force component (eV/Å) | Pressure (GPa) |
| --- | --- | --- | --- |
| 1 | 0.137 | 0.0265 | -0.110 |
| 2 | 0.025 | 0.0150 | -0.029 |
| 3 | 0.001 | 0.0111 | 0.000 |
| 4 | 0.000 | 0.0066 | -0.001 |
| 5 | 0.000 | 0.0009 | 0.000 |

The volume went from 32.965 to 32.798 Å³ per atom. The total energy at rest is -4105.9089 eV per atom, which compares only with runs of the same build and settings. The space group is P2_1 and the point group 2. The gap on this mesh is 1.00 eV. The primitive cell that it returned, averaged over that symmetry, has these vectors, as rows in Å. They fix the Cartesian axes x, y and z of every tensor below:

```
 4.7573   0.0001   0.0006
-0.0001   6.8236   0.0001
-0.8865  -0.0003  36.3724
```

These are also the axes a, b and c to which the modes' labels refer.

| Atom | Fractional coordinates in the primitive cell |
| --- | --- |
| Cu1 | 0.51363 0.50637 0.86201 |
| Cu2 | 0.53814 0.01889 0.96157 |
| Cu3 | 0.47828 0.34293 0.92400 |
| Cu4 | 0.04949 0.00637 0.99280 |
| Cu5 | 0.02499 0.51889 0.89323 |
| Cu6 | 0.57585 0.71761 0.91698 |
| Cu7 | 0.08485 0.84293 0.93080 |
| Cu8 | 0.98728 0.21761 0.93783 |
| Se1 | 0.78609 0.22697 0.87943 |
| Se2 | 0.77704 0.72697 0.97538 |
| Se3 | 0.24701 0.80036 0.87069 |
| Se4 | 0.31611 0.30036 0.98412 |
| Br1 | 0.00106 0.98158 0.19225 |
| Br2 | 0.01780 0.98159 0.32668 |
| Br3 | 0.56522 0.48169 0.79470 |
| Br4 | 0.56207 0.48158 0.66256 |
| Br5 | 0.04157 0.98159 0.46143 |
| Br6 | 0.99791 0.98169 0.06010 |
| Br7 | 0.49224 0.48159 0.25834 |
| Br8 | 0.52155 0.48159 0.39337 |
| Br9 | 0.11277 0.98161 0.73202 |
| Br10 | 0.07089 0.98159 0.59647 |
| Br11 | 0.54533 0.48159 0.52813 |
| Br12 | 0.45035 0.48161 0.12278 |
| Rb1 | 0.55511 0.98159 0.52889 |
| Rb2 | 0.50778 0.98159 0.25939 |
| Rb3 | 0.06623 0.48156 0.72962 |
| Rb4 | 0.52888 0.98159 0.39401 |
| Rb5 | 0.49690 0.98156 0.12519 |
| Rb6 | 0.91921 0.47720 0.05487 |
| Rb7 | 0.05535 0.48159 0.59541 |
| Rb8 | 0.00802 0.48159 0.32591 |
| Rb9 | 0.58858 0.98158 0.66410 |
| Rb10 | 0.03425 0.48159 0.46079 |
| Rb11 | 0.64392 0.97720 0.79994 |
| Rb12 | 0.97455 0.48158 0.19071 |

### Displaced cells and force constants

Each atom that symmetry doesn't relate to an earlier one was moved by 0.015 Å, in as many directions as its site's symmetry needs, and in both senses unless symmetry turns one into the other. That takes 108 cells, where there would be 216 without symmetry. Our DFT code returned these energies in eV (at zero smearing) and forces along x, y and z in eV/Å, with the shifts in Å:

```
at rest; energy -147812.719422
Cu1 -0.00009 -0.00012 0.00083
Cu2 0.00006 0.00002 0.00021
Cu3 0.00018 -0.00006 -0.00012
Cu4 0.00009 -0.00012 -0.00083
Cu5 -0.00006 0.00002 -0.00021
Cu6 0.00012 -0.00026 -0.00003
Cu7 -0.00018 -0.00006 0.00012
Cu8 -0.00012 -0.00026 0.00003
Se1 -0.00001 0.00014 0.00005
Se2 0.00001 0.00014 -0.00005
Se3 0.00003 0.00009 -0.00038
Se4 -0.00003 0.00009 0.00038
Br1 -0.00001 0.00001 -0.00002
Br2 0.00001 0.00000 -0.00001
Br3 0.00000 0.00011 -0.00052
Br4 0.00001 0.00001 0.00002
Br5 0.00001 0.00000 -0.00001
Br6 0.00000 0.00011 0.00052
Br7 -0.00001 0.00000 0.00002
Br8 -0.00001 0.00000 0.00001
Br9 -0.00001 0.00005 -0.00009
Br10 0.00001 0.00000 -0.00002
Br11 -0.00001 0.00000 0.00001
Br12 0.00001 0.00005 0.00009
Rb1 -0.00001 0.00000 -0.00002
Rb2 0.00000 0.00000 -0.00003
Rb3 -0.00001 -0.00004 0.00005
Rb4 -0.00001 0.00000 -0.00001
Rb5 0.00001 -0.00004 -0.00005
Rb6 -0.00005 0.00006 -0.00069
Rb7 0.00000 0.00000 0.00003
Rb8 0.00001 0.00000 0.00002
Rb9 0.00000 0.00000 -0.00002
Rb10 0.00001 0.00000 0.00001
Rb11 0.00005 0.00006 0.00069
Rb12 0.00000 0.00000 0.00002

Cu1 moved by 0.01500 0.00000 0.00000; energy -147812.718922
Cu1 -0.06655 0.04652 0.00102
Cu2 0.00022 -0.00022 0.00018
Cu3 -0.00090 0.00080 0.00038
Cu4 -0.00005 0.00002 -0.00085
Cu5 0.02676 0.00496 -0.00187
Cu6 -0.00212 0.00053 -0.00033
Cu7 0.00116 -0.00026 -0.00015
Cu8 0.00106 -0.00015 0.00037
Se1 0.02018 -0.02927 0.00748
Se2 -0.00007 0.00088 0.00125
Se3 0.01845 -0.02616 -0.00175
Se4 -0.00029 0.00044 -0.00040
Br1 -0.00001 0.00001 0.00006
Br2 0.00001 0.00000 0.00007
Br3 0.00203 0.00128 -0.00613
Br4 0.00004 0.00000 0.00015
Br5 0.00001 0.00000 0.00007
Br6 0.00012 0.00019 0.00071
Br7 -0.00001 0.00000 0.00010
Br8 -0.00001 0.00000 0.00009
Br9 0.00005 0.00009 -0.00020
Br10 0.00001 0.00000 0.00006
Br11 -0.00001 0.00000 0.00009
Br12 0.00001 0.00005 0.00016
Rb1 -0.00001 0.00000 -0.00010
Rb2 0.00000 0.00000 -0.00011
Rb3 0.00010 0.00001 -0.00001
Rb4 -0.00001 0.00000 -0.00009
Rb5 0.00001 -0.00004 -0.00013
Rb6 -0.00006 0.00014 -0.00073
Rb7 0.00000 0.00000 -0.00006
Rb8 0.00001 0.00000 -0.00006
Rb9 0.00000 -0.00001 -0.00008
Rb10 0.00001 0.00000 -0.00007
Rb11 -0.00013 0.00021 0.00092
Rb12 0.00000 -0.00001 -0.00006

Cu1 moved by -0.01500 0.00000 0.00000; energy -147812.718923
Cu1 0.06663 -0.04675 -0.00114
Cu2 -0.00010 0.00026 0.00026
Cu3 0.00133 -0.00093 -0.00073
Cu4 0.00023 -0.00026 -0.00080
Cu5 -0.02708 -0.00484 0.00254
Cu6 0.00227 -0.00107 0.00009
Cu7 -0.00154 0.00019 0.00035
Cu8 -0.00127 -0.00040 -0.00035
Se1 -0.01982 0.02834 -0.00679
Se2 0.00009 -0.00061 -0.00135
Se3 -0.01873 0.02750 0.00132
Se4 0.00021 -0.00025 0.00115
Br1 -0.00001 0.00001 -0.00011
Br2 0.00001 0.00000 -0.00010
Br3 -0.00210 -0.00104 0.00523
Br4 -0.00002 0.00001 -0.00011
Br5 0.00001 0.00000 -0.00010
Br6 -0.00012 0.00003 0.00030
Br7 -0.00001 0.00000 -0.00007
Br8 -0.00001 0.00000 -0.00008
Br9 -0.00006 0.00000 0.00002
Br10 0.00001 0.00000 -0.00009
Br11 -0.00001 0.00000 -0.00008
Br12 0.00001 0.00005 0.00002
Rb1 -0.00001 0.00000 0.00007
Rb2 0.00000 0.00000 0.00006
Rb3 -0.00011 -0.00009 0.00011
Rb4 -0.00001 0.00000 0.00007
Rb5 0.00000 -0.00004 0.00004
Rb6 -0.00004 -0.00001 -0.00063
Rb7 0.00000 0.00000 0.00012
Rb8 0.00001 0.00000 0.00010
Rb9 -0.00001 0.00000 0.00004
Rb10 0.00001 0.00000 0.00010
Rb11 0.00022 -0.00009 0.00043
Rb12 0.00000 0.00000 0.00011

Cu1 moved by 0.00000 0.01500 0.00000; energy -147812.718646
Cu1 0.04656 -0.10349 -0.00515
Cu2 -0.00002 -0.00010 0.00004
Cu3 0.00444 0.00199 -0.01291
Cu4 -0.00005 0.00011 -0.00054
Cu5 -0.00741 -0.00452 0.00077
Cu6 0.00565 0.00915 0.02086
Cu7 0.00009 0.00060 0.00231
Cu8 0.00098 -0.00078 -0.00266
Se1 -0.02553 0.04511 -0.00405
Se2 -0.00031 0.00121 0.00043
Se3 -0.02486 0.04594 -0.00166
Se4 -0.00080 0.00072 0.00054
Br1 -0.00001 0.00001 -0.00008
Br2 0.00001 0.00000 -0.00006
Br3 0.00113 0.00206 0.00259
Br4 0.00002 -0.00001 -0.00006
Br5 0.00001 0.00000 -0.00006
Br6 0.00010 0.00010 0.00054
Br7 -0.00001 0.00000 -0.00003
Br8 -0.00001 0.00000 -0.00004
Br9 0.00000 0.00014 0.00003
Br10 0.00001 0.00000 -0.00005
Br11 -0.00001 0.00000 -0.00004
Br12 0.00001 0.00005 0.00005
Rb1 -0.00001 0.00000 0.00003
Rb2 0.00000 0.00000 0.00002
Rb3 0.00001 0.00010 0.00012
Rb4 -0.00001 0.00000 0.00004
Rb5 0.00001 -0.00004 0.00001
Rb6 -0.00006 0.00002 -0.00063
Rb7 0.00000 0.00000 0.00008
Rb8 0.00000 0.00000 0.00007
Rb9 0.00000 -0.00002 0.00000
Rb10 0.00001 0.00000 0.00006
Rb11 0.00007 0.00166 -0.00061
Rb12 0.00000 0.00000 0.00007

Cu1 moved by 0.00000 -0.01500 0.00000; energy -147812.718652
Cu1 -0.04677 0.10265 0.00390
Cu2 0.00014 0.00014 0.00042
Cu3 -0.00416 -0.00218 0.01307
Cu4 0.00022 -0.00035 -0.00112
Cu5 0.00730 0.00453 -0.00131
Cu6 -0.00525 -0.00929 -0.02007
Cu7 -0.00047 -0.00069 -0.00211
Cu8 -0.00120 0.00025 0.00268
Se1 0.02752 -0.04713 0.00523
Se2 0.00031 -0.00094 -0.00052
Se3 0.02289 -0.04318 0.00150
Se4 0.00074 -0.00053 0.00021
Br1 -0.00001 0.00001 0.00002
Br2 0.00001 0.00000 0.00003
Br3 -0.00115 -0.00180 -0.00341
Br4 0.00001 0.00003 0.00011
Br5 0.00001 0.00000 0.00003
Br6 -0.00010 0.00012 0.00048
Br7 -0.00001 0.00000 0.00006
Br8 -0.00001 0.00000 0.00005
Br9 -0.00001 -0.00005 -0.00021
Br10 0.00001 0.00000 0.00002
Br11 -0.00001 0.00000 0.00006
Br12 0.00001 0.00005 0.00013
Rb1 -0.00001 0.00000 -0.00006
Rb2 0.00000 0.00000 -0.00007
Rb3 -0.00002 -0.00018 -0.00002
Rb4 -0.00001 0.00000 -0.00006
Rb5 0.00000 -0.00004 -0.00010
Rb6 -0.00004 0.00010 -0.00073
Rb7 0.00000 0.00000 -0.00002
Rb8 0.00001 0.00000 -0.00003
Rb9 0.00000 0.00002 -0.00004
Rb10 0.00001 0.00000 -0.00003
Rb11 0.00004 -0.00151 0.00192
Rb12 0.00000 0.00000 -0.00002

Cu1 moved by -0.00037 0.00000 0.01500; energy -147812.718610
Cu1 0.00235 -0.00571 -0.10908
Cu2 0.00005 -0.00009 0.00047
Cu3 -0.00529 -0.01042 0.02692
Cu4 0.00007 -0.00041 -0.00008
Cu5 -0.00262 0.00077 0.00650
Cu6 0.00547 0.01834 0.02773
Cu7 -0.00074 0.00128 -0.00016
Cu8 0.00017 -0.00163 0.00053
Se1 0.00677 -0.00948 0.00408
Se2 0.00084 0.00147 0.00133
Se3 -0.00292 0.00415 0.00483
Se4 0.00002 -0.00086 0.00072
Br1 -0.00001 0.00001 -0.00086
Br2 0.00001 0.00000 -0.00085
Br3 -0.00409 0.00276 0.03945
Br4 0.00001 0.00001 -0.00115
Br5 0.00001 0.00000 -0.00084
Br6 0.00002 0.00020 -0.00007
Br7 -0.00001 0.00000 -0.00082
Br8 -0.00001 0.00000 -0.00083
Br9 -0.00007 0.00001 0.00042
Br10 0.00001 0.00000 -0.00078
Br11 -0.00001 0.00000 -0.00084
Br12 0.00002 0.00005 -0.00075
Rb1 -0.00001 0.00000 0.00081
Rb2 0.00000 0.00000 0.00081
Rb3 0.00009 -0.00009 0.00132
Rb4 -0.00001 0.00000 0.00083
Rb5 0.00001 -0.00004 0.00079
Rb6 -0.00004 0.00010 0.00012
Rb7 0.00000 0.00000 0.00091
Rb8 0.00000 0.00000 0.00086
Rb9 -0.00001 0.00000 0.00061
Rb10 0.00001 0.00000 0.00085
Rb11 -0.00008 -0.00040 -0.00462
Rb12 0.00000 0.00000 0.00086

Cu1 moved by 0.00037 0.00000 -0.01500; energy -147812.718586
Cu1 -0.00309 0.00562 0.11057
Cu2 0.00007 0.00013 -0.00001
Cu3 0.00544 0.00925 -0.02543
Cu4 0.00011 0.00017 -0.00157
Cu5 0.00238 -0.00071 -0.00695
Cu6 -0.00500 -0.01744 -0.02636
Cu7 0.00034 -0.00134 0.00036
Cu8 -0.00035 0.00107 -0.00052
Se1 -0.00670 0.00978 -0.00375
Se2 -0.00081 -0.00119 -0.00138
Se3 0.00308 -0.00421 -0.00534
Se4 -0.00009 0.00103 0.00007
Br1 -0.00001 0.00001 0.00080
Br2 0.00001 0.00000 0.00082
Br3 0.00459 -0.00283 -0.04393
Br4 0.00001 0.00000 0.00119
Br5 0.00001 0.00000 0.00081
Br6 -0.00002 0.00002 0.00108
Br7 -0.00001 0.00000 0.00085
Br8 -0.00001 0.00000 0.00084
Br9 0.00006 0.00009 -0.00059
Br10 0.00001 0.00000 0.00074
Br11 -0.00001 0.00000 0.00086
Br12 0.00000 0.00005 0.00092
Rb1 -0.00001 0.00000 -0.00083
Rb2 0.00000 0.00000 -0.00085
Rb3 -0.00010 0.00001 -0.00121
Rb4 -0.00001 0.00000 -0.00084
Rb5 0.00000 -0.00004 -0.00087
Rb6 -0.00006 0.00002 -0.00148
Rb7 0.00000 0.00000 -0.00084
Rb8 0.00001 0.00000 -0.00081
Rb9 0.00000 -0.00001 -0.00065
Rb10 0.00001 0.00000 -0.00082
Rb11 0.00017 0.00053 0.00595
Rb12 0.00001 0.00000 -0.00081

Cu2 moved by 0.01500 0.00000 0.00000; energy -147812.718893
Cu1 0.00007 -0.00020 0.00083
Cu2 -0.07053 0.05777 0.00392
Cu3 -0.00028 -0.00367 0.00351
Cu4 0.02691 0.00719 -0.00206
Cu5 0.00057 -0.00018 0.00003
Cu6 -0.00055 -0.00351 -0.00375
Cu7 0.00471 0.00317 0.00129
Cu8 0.00517 0.00349 -0.00019
Se1 -0.00015 0.00105 -0.00046
Se2 0.01768 -0.03494 0.01034
Se3 -0.00006 0.00083 -0.00045
Se4 0.01515 -0.03016 -0.01385
Br1 -0.00001 0.00001 0.00001
Br2 0.00001 0.00000 0.00002
Br3 0.00009 -0.00005 -0.00038
Br4 0.00001 0.00001 0.00006
Br5 0.00001 0.00000 0.00002
Br6 0.00116 -0.00063 0.00124
Br7 -0.00001 0.00000 0.00004
Br8 -0.00001 0.00000 0.00004
Br9 0.00000 0.00005 -0.00008
Br10 0.00001 0.00000 0.00001
Br11 -0.00001 0.00000 0.00004
Br12 0.00002 0.00004 0.00011
Rb1 -0.00001 0.00000 -0.00004
Rb2 0.00000 0.00000 -0.00005
Rb3 0.00000 -0.00004 0.00002
Rb4 -0.00001 0.00000 -0.00004
Rb5 0.00003 -0.00005 -0.00005
Rb6 0.00001 -0.00011 -0.00070
Rb7 0.00000 0.00000 0.00000
Rb8 0.00001 0.00000 -0.00001
Rb9 0.00000 0.00000 -0.00005
Rb10 0.00001 0.00000 -0.00001
Rb11 0.00003 -0.00007 0.00068
Rb12 0.00000 0.00000 0.00000

Cu2 moved by -0.01500 0.00000 0.00000; energy -147812.718891
Cu1 -0.00024 -0.00004 0.00083
Cu2 0.07081 -0.05750 -0.00498
Cu3 0.00071 0.00349 -0.00366
Cu4 -0.02693 -0.00751 0.00163
Cu5 -0.00068 0.00022 -0.00046
Cu6 0.00071 0.00308 0.00380
Cu7 -0.00560 -0.00364 -0.00145
Cu8 -0.00489 -0.00359 -0.00007
Se1 0.00010 -0.00075 0.00055
Se2 -0.01758 0.03394 -0.01011
Se3 0.00015 -0.00067 -0.00032
Se4 -0.01522 0.03139 0.01508
Br1 -0.00002 0.00000 -0.00006
Br2 0.00001 0.00000 -0.00004
Br3 -0.00008 0.00027 -0.00065
Br4 0.00001 0.00001 0.00000
Br5 0.00001 0.00000 -0.00004
Br6 -0.00116 0.00085 -0.00021
Br7 -0.00001 0.00000 -0.00001
Br8 -0.00001 0.00000 -0.00002
Br9 -0.00001 0.00005 -0.00010
Br10 0.00001 0.00000 -0.00004
Br11 -0.00001 0.00000 -0.00002
Br12 0.00000 0.00006 0.00008
Rb1 -0.00001 0.00000 0.00001
Rb2 0.00000 0.00000 0.00000
Rb3 -0.00001 -0.00004 0.00008
Rb4 -0.00001 0.00000 0.00001
Rb5 -0.00002 -0.00002 -0.00004
Rb6 -0.00011 0.00024 -0.00068
Rb7 0.00000 0.00000 0.00005
Rb8 0.00001 0.00000 0.00004
Rb9 0.00000 0.00000 0.00000
Rb10 0.00001 0.00000 0.00004
Rb11 0.00007 0.00018 0.00069
Rb12 0.00000 -0.00001 0.00005

Cu2 moved by 0.00000 0.01500 0.00000; energy -147812.718422
Cu1 -0.00032 -0.00024 0.00071
Cu2 0.05755 -0.13334 -0.00752
Cu3 0.00071 0.01343 -0.01137
Cu4 -0.00480 -0.00462 -0.00174
Cu5 0.00014 0.00047 0.00001
Cu6 0.00077 0.01000 0.01112
Cu7 -0.00026 0.00029 0.00259
Cu8 0.00028 0.00108 -0.00225
Se1 0.00066 0.00021 -0.00208
Se2 -0.02843 0.05734 -0.01884
Se3 0.00082 0.00053 0.00110
Se4 -0.02737 0.05379 0.02830
Br1 -0.00001 0.00001 -0.00002
Br2 0.00001 0.00000 -0.00002
Br3 0.00012 0.00005 -0.00047
Br4 0.00001 0.00001 0.00002
Br5 0.00001 0.00000 -0.00002
Br6 0.00008 0.00046 0.00058
Br7 -0.00001 0.00000 0.00001
Br8 -0.00001 0.00000 0.00000
Br9 0.00000 0.00005 -0.00010
Br10 0.00001 0.00000 -0.00002
Br11 -0.00001 0.00000 0.00000
Br12 0.00003 0.00004 0.00002
Rb1 -0.00001 0.00000 -0.00001
Rb2 0.00000 0.00000 -0.00002
Rb3 0.00000 -0.00004 0.00005
Rb4 -0.00001 0.00000 -0.00001
Rb5 0.00001 -0.00005 -0.00007
Rb6 -0.00001 0.00057 -0.00075
Rb7 0.00000 0.00000 0.00003
Rb8 0.00000 0.00000 0.00003
Rb9 0.00000 0.00000 -0.00002
Rb10 0.00001 0.00000 0.00002
Rb11 0.00004 -0.00001 0.00069
Rb12 0.00000 -0.00001 0.00004

Cu2 moved by 0.00000 -0.01500 0.00000; energy -147812.718420
Cu1 0.00015 0.00000 0.00094
Cu2 -0.05783 0.13366 0.00685
Cu3 -0.00045 -0.01259 0.01041
Cu4 0.00500 0.00442 -0.00002
Cu5 -0.00026 -0.00043 -0.00046
Cu6 -0.00047 -0.01120 -0.01186
Cu7 -0.00026 -0.00047 -0.00244
Cu8 -0.00032 -0.00147 0.00221
Se1 -0.00067 0.00006 0.00216
Se2 0.03089 -0.06053 0.01994
Se3 -0.00076 -0.00035 -0.00188
Se4 0.02523 -0.05078 -0.02586
Br1 -0.00001 0.00001 -0.00003
Br2 0.00001 0.00000 -0.00001
Br3 -0.00011 0.00018 -0.00056
Br4 0.00001 0.00001 0.00003
Br5 0.00001 0.00000 0.00000
Br6 -0.00008 -0.00023 0.00044
Br7 -0.00001 0.00000 0.00003
Br8 -0.00001 0.00000 0.00002
Br9 -0.00001 0.00005 -0.00008
Br10 0.00001 0.00000 -0.00001
Br11 -0.00001 0.00000 0.00002
Br12 -0.00001 0.00006 0.00016
Rb1 -0.00001 0.00000 -0.00002
Rb2 0.00000 0.00000 -0.00003
Rb3 -0.00001 -0.00004 0.00004
Rb4 -0.00001 0.00000 -0.00002
Rb5 0.00001 -0.00002 -0.00003
Rb6 -0.00008 -0.00045 -0.00063
Rb7 0.00000 0.00000 0.00002
Rb8 0.00000 0.00000 0.00001
Rb9 0.00000 0.00000 -0.00003
Rb10 0.00001 0.00000 0.00001
Rb11 0.00006 0.00013 0.00068
Rb12 0.00000 0.00000 0.00001

Cu2 moved by -0.00037 0.00000 0.01500; energy -147812.719213
Cu1 -0.00013 -0.00030 0.00106
Cu2 0.00646 -0.00875 -0.02779
Cu3 0.00094 -0.00405 0.00201
Cu4 -0.00283 -0.00135 0.00589
Cu5 0.00017 -0.00021 -0.00144
Cu6 -0.00038 0.00421 0.00388
Cu7 0.00347 -0.00022 0.00049
Cu8 -0.00467 -0.00008 -0.00029
Se1 0.00114 -0.00059 0.00148
Se2 0.00250 -0.00964 0.00230
Se3 0.00020 0.00074 0.00117
Se4 -0.00687 0.01973 0.00845
Br1 -0.00001 0.00001 -0.00017
Br2 0.00001 0.00000 -0.00016
Br3 -0.00001 0.00017 -0.00095
Br4 0.00001 0.00001 -0.00013
Br5 0.00001 0.00000 -0.00016
Br6 0.00000 0.00011 0.00289
Br7 -0.00001 0.00000 -0.00014
Br8 -0.00001 0.00000 -0.00014
Br9 -0.00001 0.00005 -0.00021
Br10 0.00001 0.00000 -0.00016
Br11 -0.00001 0.00000 -0.00014
Br12 0.00001 0.00005 -0.00011
Rb1 -0.00001 0.00000 0.00013
Rb2 0.00000 0.00000 0.00012
Rb3 0.00000 -0.00004 0.00020
Rb4 -0.00001 0.00000 0.00014
Rb5 0.00001 -0.00004 0.00019
Rb6 -0.00007 0.00009 -0.00003
Rb7 0.00000 0.00000 0.00018
Rb8 0.00001 0.00000 0.00017
Rb9 0.00000 0.00000 0.00012
Rb10 0.00001 0.00000 0.00016
Rb11 0.00008 0.00012 0.00080
Rb12 0.00000 -0.00001 0.00018

Cu2 moved by 0.00037 0.00000 -0.01500; energy -147812.719205
Cu1 -0.00004 0.00007 0.00058
Cu2 -0.00589 0.00843 0.02862
Cu3 -0.00066 0.00428 -0.00233
Cu4 0.00290 0.00109 -0.00755
Cu5 -0.00029 0.00025 0.00103
Cu6 0.00068 -0.00515 -0.00416
Cu7 -0.00399 0.00004 -0.00026
Cu8 0.00457 -0.00038 0.00037
Se1 -0.00120 0.00084 -0.00136
Se2 -0.00257 0.01009 -0.00251
Se3 -0.00011 -0.00058 -0.00193
Se4 0.00660 -0.01920 -0.00775
Br1 -0.00001 0.00001 0.00012
Br2 0.00001 0.00000 0.00014
Br3 0.00001 0.00005 -0.00008
Br4 0.00001 0.00001 0.00019
Br5 0.00001 0.00000 0.00014
Br6 0.00000 0.00011 -0.00182
Br7 -0.00001 0.00000 0.00017
Br8 -0.00001 0.00000 0.00016
Br9 0.00000 0.00005 0.00003
Br10 0.00001 0.00000 0.00013
Br11 -0.00001 0.00000 0.00016
Br12 0.00000 0.00005 0.00030
Rb1 -0.00001 0.00000 -0.00017
Rb2 0.00000 0.00000 -0.00018
Rb3 -0.00001 -0.00004 -0.00010
Rb4 -0.00001 0.00000 -0.00016
Rb5 0.00000 -0.00004 -0.00029
Rb6 -0.00003 0.00004 -0.00135
Rb7 0.00000 0.00000 -0.00012
Rb8 0.00001 0.00000 -0.00013
Rb9 0.00000 0.00000 -0.00017
Rb10 0.00001 0.00000 -0.00014
Rb11 0.00002 0.00000 0.00056
Rb12 0.00000 0.00000 -0.00013

Cu3 moved by 0.01500 0.00000 0.00000; energy -147812.718796
Cu1 -0.00123 0.00413 -0.00449
Cu2 -0.00048 0.00062 0.00101
Cu3 -0.08373 0.00847 0.05725
Cu4 0.00144 -0.00040 -0.00133
Cu5 0.00482 0.00020 0.00349
Cu6 0.00128 0.00197 0.00015
Cu7 -0.00009 -0.00065 0.00058
Cu8 0.03865 0.00051 0.00588
Se1 0.02987 -0.01741 -0.03661
Se2 0.00004 -0.00118 0.00033
Se3 -0.00073 -0.00053 -0.00004
Se4 0.01048 0.00439 -0.02616
Br1 -0.00001 0.00001 0.00007
Br2 0.00001 0.00000 0.00010
Br3 0.00000 -0.00009 0.00001
Br4 0.00001 0.00001 0.00014
Br5 0.00001 0.00000 0.00010
Br6 -0.00025 0.00013 0.00004
Br7 -0.00001 0.00000 0.00013
Br8 -0.00001 0.00000 0.00012
Br9 0.00000 0.00005 0.00002
Br10 0.00001 0.00000 0.00010
Br11 -0.00001 0.00000 0.00013
Br12 0.00001 0.00008 0.00025
Rb1 -0.00001 0.00000 -0.00013
Rb2 0.00000 0.00000 -0.00014
Rb3 0.00000 -0.00003 -0.00004
Rb4 -0.00001 0.00000 -0.00013
Rb5 0.00000 -0.00002 -0.00017
Rb6 -0.00006 -0.00011 -0.00086
Rb7 0.00000 0.00000 -0.00009
Rb8 0.00001 0.00000 -0.00010
Rb9 0.00000 0.00000 -0.00014
Rb10 0.00001 0.00000 -0.00010
Rb11 -0.00001 -0.00012 0.00071
Rb12 0.00000 0.00000 -0.00009

Cu3 moved by -0.01500 0.00000 0.00000; energy -147812.718792
Cu1 0.00100 -0.00447 0.00629
Cu2 0.00051 -0.00054 -0.00057
Cu3 0.08373 -0.00664 -0.05675
Cu4 -0.00126 0.00016 -0.00032
Cu5 -0.00548 0.00021 -0.00423
Cu6 -0.00109 -0.00249 -0.00021
Cu7 -0.00024 0.00053 -0.00033
Cu8 -0.03922 -0.00220 -0.00502
Se1 -0.02878 0.01681 0.03477
Se2 -0.00006 0.00145 -0.00042
Se3 0.00084 0.00071 -0.00069
Se4 -0.01026 -0.00435 0.02742
Br1 -0.00001 0.00001 -0.00013
Br2 0.00001 0.00000 -0.00012
Br3 0.00000 0.00031 -0.00104
Br4 0.00001 0.00001 -0.00009
Br5 0.00001 0.00000 -0.00012
Br6 0.00024 0.00008 0.00099
Br7 -0.00001 0.00000 -0.00010
Br8 -0.00001 0.00000 -0.00010
Br9 -0.00002 0.00005 -0.00020
Br10 0.00001 0.00000 -0.00013
Br11 -0.00001 0.00000 -0.00010
Br12 0.00000 0.00003 -0.00007
Rb1 -0.00001 0.00000 0.00010
Rb2 0.00000 0.00000 0.00008
Rb3 -0.00001 -0.00005 0.00014
Rb4 -0.00001 0.00000 0.00010
Rb5 0.00001 -0.00006 0.00007
Rb6 -0.00004 0.00022 -0.00050
Rb7 0.00000 0.00000 0.00014
Rb8 0.00000 0.00000 0.00013
Rb9 0.00000 0.00000 0.00009
Rb10 0.00001 0.00000 0.00013
Rb11 0.00011 0.00024 0.00066
Rb12 0.00000 -0.00001 0.00014

Cu3 moved by 0.00000 0.01500 0.00000; energy -147812.719071
Cu1 0.00082 0.00196 -0.00912
Cu2 -0.00345 0.01255 -0.00372
Cu3 0.00737 -0.04688 0.01312
Cu4 0.00031 0.00054 -0.00212
Cu5 -0.00357 0.00042 -0.00021
Cu6 0.00225 0.01477 -0.00092
Cu7 0.00044 0.00031 0.00040
Cu8 0.00375 0.00396 -0.00481
Se1 -0.00891 0.00506 0.01615
Se2 -0.00140 0.00125 -0.00067
Se3 -0.00156 0.00431 -0.00169
Se4 0.00394 0.00064 -0.00667
Br1 -0.00001 0.00001 -0.00005
Br2 0.00001 0.00000 -0.00001
Br3 -0.00024 0.00068 0.00057
Br4 0.00001 0.00001 0.00006
Br5 0.00001 0.00000 0.00000
Br6 0.00029 0.00001 -0.00076
Br7 -0.00001 0.00000 0.00003
Br8 -0.00001 0.00000 0.00002
Br9 0.00000 0.00004 -0.00017
Br10 0.00001 0.00000 -0.00001
Br11 -0.00001 0.00000 0.00002
Br12 -0.00001 0.00006 0.00024
Rb1 -0.00001 0.00000 -0.00002
Rb2 0.00000 0.00000 -0.00003
Rb3 -0.00002 -0.00005 0.00006
Rb4 0.00000 0.00000 -0.00002
Rb5 0.00001 -0.00003 -0.00001
Rb6 -0.00007 -0.00012 -0.00073
Rb7 0.00000 0.00000 0.00002
Rb8 0.00000 0.00000 0.00001
Rb9 0.00000 -0.00001 -0.00002
Rb10 0.00001 0.00000 0.00001
Rb11 0.00007 0.00052 0.00105
Rb12 0.00000 0.00000 0.00000

Cu3 moved by 0.00000 -0.01500 0.00000; energy -147812.719075
Cu1 -0.00092 -0.00220 0.01049
Cu2 0.00371 -0.01346 0.00480
Cu3 -0.00772 0.04618 -0.01291
Cu4 -0.00014 -0.00074 0.00049
Cu5 0.00323 -0.00034 -0.00030
Cu6 -0.00170 -0.01380 0.00068
Cu7 -0.00074 -0.00041 -0.00015
Cu8 -0.00397 -0.00435 0.00490
Se1 0.00920 -0.00474 -0.01636
Se2 0.00139 -0.00106 0.00062
Se3 0.00162 -0.00417 0.00088
Se4 -0.00392 -0.00049 0.00710
Br1 -0.00001 0.00001 0.00000
Br2 0.00001 0.00000 -0.00002
Br3 0.00024 -0.00046 -0.00161
Br4 0.00001 0.00001 0.00000
Br5 0.00001 0.00000 -0.00002
Br6 -0.00031 0.00019 0.00179
Br7 -0.00001 0.00000 0.00000
Br8 -0.00001 0.00000 0.00000
Br9 -0.00001 0.00006 -0.00001
Br10 0.00001 0.00000 -0.00002
Br11 -0.00001 0.00000 0.00000
Br12 0.00003 0.00005 -0.00006
Rb1 -0.00001 0.00000 -0.00001
Rb2 0.00000 0.00000 -0.00003
Rb3 0.00000 -0.00003 0.00003
Rb4 -0.00001 0.00000 -0.00001
Rb5 0.00000 -0.00005 -0.00008
Rb6 -0.00002 0.00024 -0.00064
Rb7 0.00000 0.00000 0.00004
Rb8 0.00000 0.00000 0.00003
Rb9 0.00000 0.00000 -0.00003
Rb10 0.00001 0.00000 0.00002
Rb11 0.00003 -0.00040 0.00032
Rb12 0.00000 -0.00001 0.00005

Cu3 moved by -0.00037 0.00000 0.01500; energy -147812.718425
Cu1 0.00057 -0.01274 0.02630
Cu2 0.00369 -0.01107 0.00250
Cu3 0.05916 0.01339 -0.13162
Cu4 -0.00019 -0.00232 -0.00108
Cu5 0.00112 -0.00245 0.00009
Cu6 -0.00064 -0.00287 -0.00188
Cu7 0.00028 -0.00031 -0.00088
Cu8 -0.01015 -0.00515 -0.00456
Se1 -0.03281 0.02453 0.03844
Se2 -0.00020 -0.00022 0.00151
Se3 0.00103 -0.00168 0.00119
Se4 -0.02179 -0.00017 0.07122
Br1 -0.00001 0.00001 -0.00028
Br2 0.00001 0.00000 -0.00027
Br3 -0.00035 -0.00025 -0.00155
Br4 0.00001 0.00001 -0.00025
Br5 0.00001 0.00000 -0.00026
Br6 0.00031 0.00079 -0.00018
Br7 -0.00001 0.00000 -0.00024
Br8 -0.00001 0.00000 -0.00024
Br9 -0.00001 0.00003 -0.00027
Br10 0.00001 0.00000 -0.00026
Br11 -0.00001 0.00000 -0.00024
Br12 0.00002 0.00006 -0.00016
Rb1 -0.00001 0.00000 0.00024
Rb2 0.00000 0.00000 0.00023
Rb3 -0.00001 -0.00006 0.00029
Rb4 -0.00001 0.00000 0.00024
Rb5 0.00001 -0.00004 0.00020
Rb6 -0.00001 0.00030 -0.00044
Rb7 0.00000 0.00000 0.00028
Rb8 0.00000 0.00000 0.00027
Rb9 0.00000 0.00000 0.00022
Rb10 0.00001 0.00000 0.00027
Rb11 0.00000 0.00023 0.00091
Rb12 0.00000 -0.00001 0.00028

Cu3 moved by 0.00037 0.00000 -0.01500; energy -147812.718436
Cu1 -0.00059 0.01347 -0.02634
Cu2 -0.00351 0.01072 -0.00198
Cu3 -0.05898 -0.01227 0.13003
Cu4 0.00036 0.00209 -0.00057
Cu5 -0.00137 0.00258 -0.00055
Cu6 0.00087 0.00232 0.00183
Cu7 -0.00063 0.00021 0.00112
Cu8 0.00993 0.00468 0.00448
Se1 0.03492 -0.02542 -0.03985
Se2 0.00020 0.00047 -0.00161
Se3 -0.00096 0.00184 -0.00191
Se4 0.01970 -0.00035 -0.06586
Br1 -0.00001 0.00001 0.00023
Br2 0.00001 0.00000 0.00024
Br3 0.00037 0.00048 0.00050
Br4 0.00002 0.00001 0.00030
Br5 0.00001 0.00000 0.00024
Br6 -0.00032 -0.00058 0.00121
Br7 -0.00001 0.00000 0.00027
Br8 -0.00001 0.00000 0.00026
Br9 0.00000 0.00007 0.00009
Br10 0.00001 0.00000 0.00023
Br11 -0.00001 0.00000 0.00027
Br12 0.00000 0.00004 0.00034
Rb1 -0.00001 0.00000 -0.00027
Rb2 0.00000 0.00000 -0.00028
Rb3 0.00000 -0.00002 -0.00020
Rb4 -0.00001 0.00000 -0.00027
Rb5 0.00000 -0.00004 -0.00030
Rb6 -0.00008 -0.00018 -0.00093
Rb7 0.00000 0.00000 -0.00023
Rb8 0.00001 0.00000 -0.00024
Rb9 0.00000 0.00000 -0.00027
Rb10 0.00001 0.00000 -0.00024
Rb11 0.00010 -0.00010 0.00045
Rb12 0.00000 0.00000 -0.00023

Cu6 moved by 0.01500 0.00000 0.00000; energy -147812.718753
Cu1 -0.00224 0.00541 0.00610
Cu2 -0.00053 0.00062 -0.00032
Cu3 0.00138 0.00192 -0.00084
Cu4 0.00125 -0.00121 -0.00053
Cu5 0.00523 -0.00050 -0.00483
Cu6 -0.08906 0.00800 -0.06680
Cu7 0.03858 -0.00332 -0.00859
Cu8 0.00031 -0.00053 -0.00045
Se1 -0.00124 -0.00013 -0.00028
Se2 0.01485 0.00313 0.03829
Se3 0.03173 -0.01306 0.03847
Se4 -0.00015 -0.00032 0.00031
Br1 -0.00001 0.00001 -0.00017
Br2 0.00001 0.00000 -0.00016
Br3 0.00024 -0.00010 -0.00109
Br4 0.00001 0.00001 -0.00011
Br5 0.00001 0.00000 -0.00016
Br6 -0.00038 0.00019 0.00060
Br7 -0.00001 0.00000 -0.00014
Br8 -0.00001 0.00000 -0.00014
Br9 -0.00001 0.00007 -0.00029
Br10 0.00001 0.00000 -0.00017
Br11 -0.00001 0.00000 -0.00014
Br12 0.00000 0.00006 -0.00008
Rb1 -0.00001 0.00000 0.00013
Rb2 0.00000 0.00000 0.00012
Rb3 0.00000 -0.00002 0.00017
Rb4 0.00000 0.00000 0.00014
Rb5 0.00000 -0.00003 0.00011
Rb6 0.00005 -0.00002 -0.00061
Rb7 0.00000 0.00000 0.00017
Rb8 0.00000 0.00000 0.00017
Rb9 0.00000 0.00000 0.00013
Rb10 0.00001 0.00000 0.00016
Rb11 -0.00002 -0.00018 0.00065
Rb12 0.00000 0.00000 0.00018

Cu6 moved by -0.01500 0.00000 0.00000; energy -147812.718744
Cu1 0.00214 -0.00549 -0.00427
Cu2 0.00074 -0.00063 0.00076
Cu3 -0.00099 -0.00202 0.00060
Cu4 -0.00108 0.00097 -0.00111
Cu5 -0.00483 0.00010 0.00418
Cu6 0.09048 -0.01016 0.06730
Cu7 -0.03929 0.00440 0.00961
Cu8 -0.00057 0.00003 0.00051
Se1 0.00119 0.00042 0.00038
Se2 -0.01511 -0.00279 -0.03755
Se3 -0.03291 0.01390 -0.04140
Se4 0.00010 0.00049 0.00043
Br1 -0.00001 0.00001 0.00012
Br2 0.00001 0.00000 0.00014
Br3 -0.00023 0.00032 0.00007
Br4 0.00001 0.00001 0.00017
Br5 0.00001 0.00000 0.00014
Br6 0.00038 0.00005 0.00045
Br7 -0.00001 0.00000 0.00017
Br8 -0.00001 0.00000 0.00016
Br9 -0.00001 0.00003 0.00011
Br10 0.00001 0.00000 0.00014
Br11 -0.00001 0.00000 0.00016
Br12 0.00002 0.00004 0.00025
Rb1 -0.00001 0.00000 -0.00017
Rb2 0.00000 0.00000 -0.00018
Rb3 -0.00001 -0.00006 -0.00007
Rb4 -0.00001 0.00000 -0.00016
Rb5 0.00001 -0.00005 -0.00020
Rb6 -0.00014 0.00015 -0.00075
Rb7 0.00000 0.00000 -0.00012
Rb8 0.00000 0.00000 -0.00013
Rb9 0.00000 0.00000 -0.00018
Rb10 0.00001 0.00000 -0.00014
Rb11 0.00012 0.00029 0.00072
Rb12 0.00000 0.00000 -0.00013

Cu6 moved by 0.00000 0.01500 0.00000; energy -147812.719054
Cu1 0.00064 0.00897 0.01835
Cu2 -0.00328 0.01095 0.00514
Cu3 0.00227 0.01348 -0.00257
Cu4 -0.00003 -0.00065 0.00052
Cu5 -0.00346 0.00126 -0.00048
Cu6 0.00951 -0.04860 -0.01530
Cu7 -0.00157 0.00403 0.00502
Cu8 0.00014 0.00111 -0.00009
Se1 -0.00141 0.00510 0.00087
Se2 0.00258 -0.00056 -0.00027
Se3 -0.00623 0.00166 -0.01245
Se4 0.00014 0.00194 0.00138
Br1 -0.00001 0.00001 0.00000
Br2 0.00001 0.00000 -0.00001
Br3 0.00049 0.00057 -0.00157
Br4 0.00001 0.00001 -0.00001
Br5 0.00001 0.00000 -0.00001
Br6 0.00017 0.00030 0.00178
Br7 -0.00001 0.00000 0.00002
Br8 -0.00001 0.00000 0.00001
Br9 0.00000 0.00003 0.00005
Br10 0.00001 0.00000 0.00000
Br11 -0.00001 0.00000 0.00001
Br12 0.00001 0.00006 0.00001
Rb1 -0.00001 0.00000 -0.00002
Rb2 0.00000 0.00000 -0.00003
Rb3 0.00000 -0.00006 0.00003
Rb4 -0.00001 0.00000 -0.00002
Rb5 0.00001 -0.00003 -0.00006
Rb6 -0.00008 -0.00003 -0.00063
Rb7 0.00000 0.00000 0.00003
Rb8 0.00000 0.00000 0.00001
Rb9 0.00000 -0.00001 -0.00004
Rb10 0.00001 0.00000 0.00001
Rb11 0.00008 0.00046 0.00027
Rb12 0.00000 -0.00001 0.00004

Cu6 moved by 0.00000 -0.01500 0.00000; energy -147812.719055
Cu1 -0.00096 -0.00947 -0.01746
Cu2 0.00331 -0.01025 -0.00407
Cu3 -0.00220 -0.01508 0.00251
Cu4 0.00022 0.00038 -0.00216
Cu5 0.00361 -0.00129 -0.00001
Cu6 -0.00863 0.04943 0.01574
Cu7 0.00112 -0.00428 -0.00475
Cu8 -0.00042 -0.00160 0.00015
Se1 0.00139 -0.00483 -0.00084
Se2 -0.00271 0.00090 -0.00032
Se3 0.00615 -0.00161 0.01164
Se4 -0.00022 -0.00175 -0.00059
Br1 -0.00001 0.00001 -0.00005
Br2 0.00001 0.00000 -0.00002
Br3 -0.00048 -0.00035 0.00054
Br4 0.00001 0.00001 0.00006
Br5 0.00001 0.00000 -0.00001
Br6 -0.00017 -0.00005 -0.00073
Br7 -0.00001 0.00000 0.00002
Br8 -0.00001 0.00000 0.00001
Br9 -0.00001 0.00007 -0.00023
Br10 0.00001 0.00000 -0.00003
Br11 -0.00001 0.00000 0.00001
Br12 0.00000 0.00005 0.00017
Rb1 -0.00001 0.00000 -0.00001
Rb2 0.00000 0.00000 -0.00002
Rb3 -0.00001 -0.00002 0.00007
Rb4 -0.00001 0.00000 -0.00001
Rb5 0.00000 -0.00005 -0.00003
Rb6 -0.00002 0.00016 -0.00074
Rb7 0.00000 0.00000 0.00003
Rb8 0.00000 0.00000 0.00002
Rb9 0.00000 0.00000 0.00000
Rb10 0.00001 0.00000 0.00002
Rb11 0.00001 -0.00035 0.00110
Rb12 0.00000 0.00000 0.00001

Cu6 moved by -0.00037 0.00000 0.01500; energy -147812.718294
Cu1 -0.00035 0.01958 0.02704
Cu2 -0.00373 0.01174 0.00428
Cu3 0.00034 -0.00088 -0.00197
Cu4 0.00042 0.00257 -0.00030
Cu5 -0.00019 0.00222 -0.00043
Cu6 -0.06485 -0.01609 -0.15242
Cu7 0.00428 0.00487 -0.00413
Cu8 -0.00061 -0.00013 -0.00085
Se1 -0.00105 0.00138 0.00061
Se2 0.03088 -0.00588 0.08356
Se3 0.03458 -0.01897 0.04239
Se4 -0.00024 -0.00007 0.00218
Br1 -0.00001 0.00001 -0.00024
Br2 0.00001 0.00000 -0.00022
Br3 0.00060 0.00038 -0.00048
Br4 0.00001 0.00001 -0.00018
Br5 0.00001 0.00000 -0.00022
Br6 0.00000 -0.00044 -0.00018
Br7 -0.00001 0.00000 -0.00019
Br8 -0.00001 0.00000 -0.00020
Br9 0.00000 0.00006 -0.00029
Br10 0.00001 0.00000 -0.00022
Br11 -0.00001 0.00000 -0.00020
Br12 0.00001 0.00004 -0.00008
Rb1 -0.00001 0.00000 0.00019
Rb2 0.00000 0.00000 0.00018
Rb3 0.00001 -0.00003 0.00024
Rb4 -0.00001 0.00000 0.00019
Rb5 0.00000 -0.00004 0.00016
Rb6 -0.00009 -0.00014 -0.00042
Rb7 0.00000 0.00000 0.00023
Rb8 0.00000 0.00000 0.00022
Rb9 0.00000 0.00000 0.00018
Rb10 0.00001 0.00000 0.00022
Rb11 -0.00001 -0.00015 0.00111
Rb12 0.00000 0.00000 0.00023

Cu6 moved by 0.00037 0.00000 -0.01500; energy -147812.718305
Cu1 -0.00003 -0.02108 -0.02679
Cu2 0.00378 -0.01120 -0.00361
Cu3 0.00003 0.00081 0.00169
Cu4 -0.00023 -0.00283 -0.00134
Cu5 0.00017 -0.00224 0.00001
Cu6 0.06489 0.01538 0.15022
Cu7 -0.00472 -0.00502 0.00421
Cu8 0.00037 -0.00038 0.00091
Se1 0.00104 -0.00109 -0.00047
Se2 -0.02817 0.00631 -0.07854
Se3 -0.03678 0.02002 -0.04480
Se4 0.00018 0.00026 -0.00142
Br1 -0.00001 0.00001 0.00019
Br2 0.00001 0.00000 0.00019
Br3 -0.00060 -0.00017 -0.00059
Br4 0.00001 0.00001 0.00023
Br5 0.00001 0.00000 0.00020
Br6 0.00000 0.00069 0.00122
Br7 -0.00001 0.00000 0.00022
Br8 -0.00001 0.00000 0.00022
Br9 -0.00001 0.00004 0.00012
Br10 0.00001 0.00000 0.00019
Br11 -0.00001 0.00000 0.00022
Br12 0.00000 0.00006 0.00026
Rb1 -0.00001 0.00000 -0.00022
Rb2 0.00000 0.00000 -0.00023
Rb3 -0.00002 -0.00005 -0.00014
Rb4 -0.00001 0.00000 -0.00022
Rb5 0.00001 -0.00003 -0.00025
Rb6 0.00000 0.00027 -0.00094
Rb7 0.00000 0.00000 -0.00018
Rb8 0.00001 0.00000 -0.00019
Rb9 0.00000 0.00000 -0.00023
Rb10 0.00001 0.00000 -0.00019
Rb11 0.00011 0.00026 0.00025
Rb12 0.00000 -0.00001 -0.00018

Se1 moved by 0.01500 0.00000 0.00000; energy -147812.718744
Cu1 0.01974 -0.02609 0.00786
Cu2 -0.00005 0.00068 0.00138
Cu3 0.02900 -0.00870 -0.03240
Cu4 0.00000 0.00020 -0.00001
Cu5 0.01761 0.03018 0.00291
Cu6 -0.00107 -0.00165 -0.00111
Cu7 -0.00014 0.00134 -0.00008
Cu8 0.01477 -0.00293 0.03024
Se1 -0.09018 0.01209 -0.02032
Se2 0.00029 -0.00002 -0.00011
Se3 0.00674 -0.00164 0.00209
Se4 0.00371 -0.00268 0.00262
Br1 -0.00001 0.00001 0.00007
Br2 0.00001 0.00000 0.00008
Br3 0.00014 -0.00219 0.00379
Br4 0.00001 0.00001 0.00013
Br5 0.00001 0.00000 0.00008
Br6 -0.00014 0.00000 0.00071
Br7 -0.00001 0.00000 0.00011
Br8 -0.00001 0.00000 0.00010
Br9 -0.00002 -0.00001 -0.00003
Br10 0.00001 0.00000 0.00007
Br11 -0.00001 0.00000 0.00010
Br12 0.00002 0.00006 0.00017
Rb1 -0.00001 0.00000 -0.00011
Rb2 0.00000 0.00000 -0.00012
Rb3 0.00000 -0.00010 0.00006
Rb4 -0.00001 0.00000 -0.00010
Rb5 0.00000 -0.00003 -0.00015
Rb6 -0.00005 -0.00010 -0.00080
Rb7 0.00000 0.00000 -0.00006
Rb8 0.00001 0.00000 -0.00007
Rb9 0.00000 0.00000 -0.00011
Rb10 0.00001 0.00000 -0.00008
Rb11 -0.00037 0.00156 0.00317
Rb12 0.00000 0.00000 -0.00006

Se1 moved by -0.01500 0.00000 0.00000; energy -147812.718737
Cu1 -0.02026 0.02693 -0.00661
Cu2 0.00020 -0.00064 -0.00095
Cu3 -0.02965 0.00941 0.03390
Cu4 0.00017 -0.00042 -0.00165
Cu5 -0.01765 -0.02909 -0.00303
Cu6 0.00135 0.00114 0.00104
Cu7 -0.00024 -0.00146 0.00031
Cu8 -0.01519 0.00236 -0.02952
Se1 0.09148 -0.01486 0.01795
Se2 -0.00027 0.00030 0.00002
Se3 -0.00666 0.00190 -0.00290
Se4 -0.00374 0.00289 -0.00163
Br1 -0.00001 0.00001 -0.00012
Br2 0.00001 0.00000 -0.00010
Br3 -0.00011 0.00242 -0.00486
Br4 0.00001 0.00000 -0.00008
Br5 0.00001 0.00000 -0.00010
Br6 0.00013 0.00023 0.00031
Br7 -0.00001 0.00000 -0.00008
Br8 -0.00001 0.00000 -0.00008
Br9 0.00001 0.00011 -0.00014
Br10 0.00001 0.00000 -0.00010
Br11 -0.00001 0.00000 -0.00008
Br12 0.00000 0.00004 0.00001
Rb1 -0.00001 0.00000 0.00007
Rb2 0.00000 0.00000 0.00006
Rb3 -0.00001 0.00002 0.00004
Rb4 -0.00001 0.00000 0.00008
Rb5 0.00001 -0.00005 0.00006
Rb6 -0.00004 0.00021 -0.00057
Rb7 0.00000 0.00000 0.00012
Rb8 0.00000 0.00000 0.00011
Rb9 0.00000 -0.00001 0.00006
Rb10 0.00001 0.00000 0.00010
Rb11 0.00050 -0.00143 -0.00176
Rb12 0.00000 -0.00001 0.00011

Se1 moved by 0.00000 0.01500 0.00000; energy -147812.718389
Cu1 -0.02989 0.04714 -0.01001
Cu2 0.00096 0.00010 -0.00050
Cu3 -0.01701 0.00475 0.02456
Cu4 -0.00066 0.00096 -0.00218
Cu5 0.03561 0.06069 0.01112
Cu6 -0.00016 0.00473 0.00120
Cu7 0.00113 0.00115 0.00049
Cu8 -0.00321 -0.00097 0.00578
Se1 0.01346 -0.13891 -0.03144
Se2 0.00018 0.00055 -0.00024
Se3 -0.00218 0.01685 -0.00134
Se4 0.00191 -0.00099 0.00292
Br1 -0.00001 0.00001 0.00003
Br2 0.00001 0.00000 0.00005
Br3 -0.00153 0.00167 -0.00650
Br4 0.00001 0.00000 0.00004
Br5 0.00001 0.00000 0.00005
Br6 0.00016 0.00013 0.00045
Br7 -0.00001 0.00000 0.00008
Br8 -0.00001 0.00000 0.00007
Br9 0.00000 0.00008 0.00008
Br10 0.00001 0.00000 0.00006
Br11 -0.00001 0.00000 0.00007
Br12 0.00001 0.00006 0.00016
Rb1 -0.00001 0.00000 -0.00008
Rb2 0.00000 0.00000 -0.00009
Rb3 -0.00003 0.00001 -0.00006
Rb4 -0.00001 0.00000 -0.00007
Rb5 0.00001 -0.00003 -0.00011
Rb6 -0.00006 0.00002 -0.00076
Rb7 0.00000 0.00000 -0.00003
Rb8 0.00001 0.00000 -0.00004
Rb9 0.00000 -0.00001 -0.00012
Rb10 0.00001 0.00000 -0.00005
Rb11 0.00132 0.00202 0.00646
Rb12 0.00000 0.00000 -0.00004

Se1 moved by 0.00000 -0.01500 0.00000; energy -147812.718413
Cu1 0.02774 -0.04510 0.01068
Cu2 -0.00083 -0.00004 0.00089
Cu3 0.01720 -0.00504 -0.02455
Cu4 0.00083 -0.00119 0.00052
Cu5 -0.03331 -0.05718 -0.01033
Cu6 0.00039 -0.00520 -0.00126
Cu7 -0.00149 -0.00116 -0.00026
Cu8 0.00271 0.00049 -0.00628
Se1 -0.01347 0.13339 0.03188
Se2 -0.00015 -0.00028 0.00020
Se3 0.00224 -0.01661 0.00051
Se4 -0.00194 0.00111 -0.00219
Br1 -0.00001 0.00001 -0.00008
Br2 0.00001 0.00000 -0.00007
Br3 0.00152 -0.00144 0.00539
Br4 0.00002 0.00001 0.00002
Br5 0.00001 0.00000 -0.00007
Br6 -0.00016 0.00009 0.00058
Br7 -0.00001 0.00000 -0.00005
Br8 -0.00001 0.00000 -0.00005
Br9 -0.00002 0.00002 -0.00026
Br10 0.00001 0.00000 -0.00009
Br11 -0.00001 0.00000 -0.00005
Br12 0.00000 0.00004 0.00001
Rb1 -0.00001 0.00000 0.00005
Rb2 0.00000 0.00000 0.00003
Rb3 0.00002 -0.00009 0.00015
Rb4 -0.00001 0.00000 0.00005
Rb5 0.00000 -0.00004 0.00002
Rb6 -0.00003 0.00011 -0.00061
Rb7 0.00000 0.00000 0.00008
Rb8 0.00001 0.00000 0.00008
Rb9 0.00000 0.00000 0.00008
Rb10 0.00001 0.00000 0.00007
Rb11 -0.00124 -0.00189 -0.00520
Rb12 0.00000 0.00000 0.00009

Se1 moved by -0.00037 0.00000 0.01500; energy -147812.718194
Cu1 0.00654 -0.00410 0.00475
Cu2 -0.00045 -0.00214 0.00159
Cu3 -0.03722 0.01704 0.03969
Cu4 0.00140 -0.00062 0.00057
Cu5 0.00965 0.01856 0.00228
Cu6 -0.00018 0.00062 0.00051
Cu7 0.00020 0.00056 0.00168
Cu8 0.03878 -0.00029 0.08375
Se1 -0.01707 -0.03218 -0.16531
Se2 -0.00006 0.00038 0.00093
Se3 -0.00312 0.00064 -0.00282
Se4 -0.00419 0.00252 0.01221
Br1 -0.00001 0.00001 0.00046
Br2 0.00001 0.00000 0.00049
Br3 0.00309 -0.00613 0.00976
Br4 0.00002 0.00002 0.00056
Br5 0.00001 0.00000 0.00049
Br6 0.00005 -0.00004 0.00076
Br7 -0.00001 0.00000 0.00052
Br8 -0.00001 0.00000 0.00051
Br9 0.00004 -0.00008 0.00018
Br10 0.00001 0.00000 0.00048
Br11 -0.00001 0.00000 0.00051
Br12 -0.00001 0.00006 0.00063
Rb1 -0.00001 0.00000 -0.00052
Rb2 0.00000 0.00000 -0.00052
Rb3 0.00005 -0.00009 -0.00033
Rb4 -0.00001 0.00000 -0.00051
Rb5 0.00000 -0.00003 -0.00053
Rb6 -0.00006 -0.00012 -0.00105
Rb7 0.00000 0.00000 -0.00048
Rb8 0.00001 0.00000 -0.00048
Rb9 0.00000 0.00001 -0.00052
Rb10 0.00001 0.00000 -0.00049
Rb11 0.00254 0.00539 0.01074
Rb12 0.00001 0.00000 -0.00048

Se1 moved by 0.00037 0.00000 -0.01500; energy -147812.718223
Cu1 -0.00675 0.00386 -0.00308
Cu2 0.00055 0.00213 -0.00116
Cu3 0.03558 -0.01592 -0.03848
Cu4 -0.00120 0.00035 -0.00217
Cu5 -0.00993 -0.01874 -0.00289
Cu6 0.00041 -0.00116 -0.00061
Cu7 -0.00055 -0.00066 -0.00146
Cu8 -0.03635 -0.00036 -0.07873
Se1 0.01678 0.03178 0.15931
Se2 0.00008 -0.00007 -0.00098
Se3 0.00316 -0.00051 0.00210
Se4 0.00412 -0.00233 -0.01111
Br1 -0.00001 0.00001 -0.00052
Br2 0.00001 0.00000 -0.00052
Br3 -0.00317 0.00650 -0.01100
Br4 0.00000 -0.00001 -0.00051
Br5 0.00001 0.00000 -0.00051
Br6 -0.00005 0.00026 0.00026
Br7 -0.00001 0.00000 -0.00049
Br8 -0.00001 0.00000 -0.00050
Br9 -0.00006 0.00018 -0.00036
Br10 0.00001 0.00000 -0.00051
Br11 -0.00001 0.00000 -0.00049
Br12 0.00003 0.00004 -0.00046
Rb1 -0.00001 0.00000 0.00049
Rb2 0.00000 0.00000 0.00048
Rb3 -0.00006 0.00002 0.00043
Rb4 -0.00001 0.00000 0.00049
Rb5 0.00001 -0.00005 0.00044
Rb6 -0.00003 0.00024 -0.00031
Rb7 0.00000 0.00000 0.00053
Rb8 0.00000 0.00000 0.00052
Rb9 -0.00001 -0.00002 0.00048
Rb10 0.00001 0.00000 0.00052
Rb11 -0.00256 -0.00555 -0.00974
Rb12 0.00000 -0.00001 0.00054

Se3 moved by 0.01500 0.00000 0.00000; energy -147812.718736
Cu1 0.01867 -0.02450 -0.00182
Cu2 -0.00005 0.00080 0.00036
Cu3 -0.00063 -0.00165 0.00085
Cu4 -0.00016 0.00065 -0.00079
Cu5 0.01513 0.02586 -0.00638
Cu6 0.03302 -0.00677 0.03742
Cu7 0.01030 -0.00393 -0.02016
Cu8 -0.00024 -0.00043 -0.00019
Se1 0.00669 -0.00211 -0.00292
Se2 0.00373 -0.00181 -0.00402
Se3 -0.09182 0.01410 0.00623
Se4 -0.00004 -0.00007 0.00019
Br1 -0.00001 0.00001 -0.00011
Br2 0.00001 0.00000 -0.00009
Br3 0.00138 -0.00232 -0.00414
Br4 0.00002 0.00001 -0.00007
Br5 0.00001 0.00000 -0.00009
Br6 -0.00013 -0.00002 0.00039
Br7 -0.00001 0.00000 -0.00006
Br8 -0.00001 0.00000 -0.00007
Br9 0.00009 -0.00002 -0.00010
Br10 0.00001 0.00000 -0.00009
Br11 -0.00001 0.00000 -0.00007
Br12 0.00000 0.00006 0.00002
Rb1 -0.00001 0.00000 0.00006
Rb2 0.00000 0.00000 0.00005
Rb3 0.00000 -0.00011 0.00006
Rb4 -0.00001 0.00000 0.00006
Rb5 0.00000 -0.00003 0.00003
Rb6 0.00002 -0.00007 -0.00066
Rb7 0.00000 0.00000 0.00010
Rb8 0.00001 0.00000 0.00009
Rb9 0.00000 0.00000 0.00005
Rb10 0.00001 0.00000 0.00009
Rb11 0.00405 0.00234 -0.00437
Rb12 0.00000 0.00000 0.00010

Se3 moved by -0.01500 0.00000 0.00000; energy -147812.718743
Cu1 -0.01851 0.02322 0.00328
Cu2 0.00016 -0.00077 0.00006
Cu3 0.00094 0.00153 -0.00110
Cu4 0.00034 -0.00089 -0.00088
Cu5 -0.01524 -0.02669 0.00636
Cu6 -0.03163 0.00562 -0.03553
Cu7 -0.01043 0.00393 0.02077
Cu8 0.00001 -0.00007 0.00024
Se1 -0.00671 0.00232 0.00304
Se2 -0.00373 0.00204 0.00412
Se3 0.09022 -0.01141 -0.00947
Se4 -0.00002 0.00023 0.00058
Br1 -0.00001 0.00001 0.00005
Br2 0.00001 0.00000 0.00006
Br3 -0.00138 0.00251 0.00307
Br4 0.00001 0.00000 0.00012
Br5 0.00001 0.00000 0.00007
Br6 0.00013 0.00024 0.00063
Br7 -0.00001 0.00000 0.00009
Br8 -0.00001 0.00000 0.00009
Br9 -0.00011 0.00011 -0.00008
Br10 0.00001 0.00000 0.00006
Br11 -0.00001 0.00000 0.00009
Br12 0.00001 0.00005 0.00016
Rb1 -0.00001 0.00000 -0.00009
Rb2 0.00000 0.00000 -0.00010
Rb3 -0.00001 0.00003 0.00003
Rb4 -0.00001 0.00000 -0.00009
Rb5 0.00001 -0.00004 -0.00013
Rb6 -0.00011 0.00019 -0.00071
Rb7 0.00000 0.00000 -0.00005
Rb8 0.00001 0.00000 -0.00006
Rb9 0.00000 -0.00001 -0.00010
Rb10 0.00001 0.00000 -0.00006
Rb11 -0.00393 -0.00214 0.00555
Rb12 0.00000 -0.00001 -0.00005

Se3 moved by 0.00000 0.01500 0.00000; energy -147812.718512
Cu1 -0.02594 0.04318 0.00411
Cu2 0.00081 0.00045 0.00088
Cu3 -0.00044 0.00419 -0.00189
Cu4 -0.00026 0.00051 0.00011
Cu5 0.02972 0.05089 -0.01810
Cu6 -0.01340 0.00151 -0.01989
Cu7 -0.00447 0.00046 -0.00026
Cu8 0.00028 0.00157 0.00021
Se1 -0.00179 0.01681 0.00060
Se2 0.00279 -0.00090 -0.00241
Se3 0.01276 -0.12057 0.03367
Se4 0.00011 -0.00100 0.00029
Br1 -0.00001 0.00001 -0.00011
Br2 0.00001 0.00000 -0.00010
Br3 -0.00249 0.00240 0.00490
Br4 0.00001 0.00000 0.00002
Br5 0.00001 0.00000 -0.00010
Br6 -0.00007 0.00002 0.00065
Br7 -0.00001 0.00000 -0.00008
Br8 -0.00001 0.00000 -0.00008
Br9 0.00008 0.00011 -0.00048
Br10 0.00001 0.00000 -0.00012
Br11 -0.00001 0.00000 -0.00007
Br12 0.00001 0.00005 -0.00002
Rb1 -0.00001 0.00000 0.00008
Rb2 0.00000 0.00000 0.00006
Rb3 -0.00003 0.00004 0.00008
Rb4 -0.00001 0.00000 0.00008
Rb5 0.00000 -0.00004 0.00004
Rb6 -0.00003 -0.00002 -0.00052
Rb7 0.00000 0.00000 0.00011
Rb8 0.00001 0.00000 0.00011
Rb9 0.00000 -0.00001 0.00012
Rb10 0.00001 0.00000 0.00010
Rb11 0.00238 0.00034 -0.00210
Rb12 0.00000 0.00000 0.00012

Se3 moved by 0.00000 -0.01500 0.00000; energy -147812.718482
Cu1 0.02776 -0.04594 -0.00296
Cu2 -0.00070 -0.00043 -0.00048
Cu3 0.00080 -0.00429 0.00166
Cu4 0.00043 -0.00074 -0.00176
Cu5 -0.03186 -0.05368 0.01937
Cu6 0.01354 -0.00176 0.01975
Cu7 0.00427 -0.00067 0.00015
Cu8 -0.00053 -0.00212 -0.00014
Se1 0.00176 -0.01665 -0.00047
Se2 -0.00278 0.00121 0.00230
Se3 -0.01273 0.12615 -0.03514
Se4 -0.00018 0.00116 0.00049
Br1 -0.00001 0.00001 0.00006
Br2 0.00001 0.00000 0.00008
Br3 0.00254 -0.00222 -0.00602
Br4 0.00002 0.00001 0.00003
Br5 0.00001 0.00000 0.00008
Br6 0.00006 0.00020 0.00038
Br7 -0.00001 0.00000 0.00010
Br8 -0.00001 0.00000 0.00010
Br9 -0.00009 -0.00001 0.00030
Br10 0.00001 0.00000 0.00009
Br11 -0.00001 0.00000 0.00010
Br12 0.00001 0.00005 0.00020
Rb1 -0.00001 0.00000 -0.00011
Rb2 0.00000 0.00000 -0.00011
Rb3 0.00002 -0.00012 0.00001
Rb4 -0.00001 0.00000 -0.00010
Rb5 0.00001 -0.00004 -0.00013
Rb6 -0.00006 0.00014 -0.00085
Rb7 0.00000 0.00000 -0.00005
Rb8 0.00001 0.00000 -0.00007
Rb9 0.00000 0.00000 -0.00017
Rb10 0.00001 0.00000 -0.00007
Rb11 -0.00227 -0.00026 0.00346
Rb12 0.00000 -0.00001 -0.00007

Se3 moved by -0.00037 0.00000 0.01500; energy -147812.718264
Cu1 -0.00212 -0.00104 0.00592
Cu2 0.00000 0.00151 0.00176
Cu3 0.00052 -0.00129 0.00139
Cu4 -0.00069 -0.00029 -0.00050
Cu5 -0.01494 -0.02784 0.00761
Cu6 0.04031 -0.01262 0.04444
Cu7 -0.02826 0.00728 0.07075
Cu8 -0.00018 -0.00124 0.00183
Se1 0.00233 -0.00072 -0.00227
Se2 0.00204 -0.00237 0.01193
Se3 0.01006 0.03433 -0.15480
Se4 -0.00023 0.00018 -0.00025
Br1 -0.00001 0.00001 0.00058
Br2 0.00001 0.00000 0.00059
Br3 -0.00365 0.00572 0.00449
Br4 0.00000 -0.00001 0.00058
Br5 0.00001 0.00000 0.00060
Br6 -0.00001 0.00036 0.00091
Br7 -0.00001 0.00000 0.00062
Br8 -0.00001 0.00000 0.00062
Br9 -0.00014 0.00014 0.00057
Br10 0.00001 0.00000 0.00060
Br11 -0.00001 0.00000 0.00061
Br12 0.00000 0.00005 0.00069
Rb1 -0.00001 0.00000 -0.00063
Rb2 0.00000 0.00000 -0.00063
Rb3 -0.00004 -0.00003 -0.00044
Rb4 -0.00001 0.00000 -0.00062
Rb5 0.00000 -0.00004 -0.00065
Rb6 -0.00005 0.00034 -0.00128
Rb7 0.00000 0.00000 -0.00057
Rb8 0.00001 0.00000 -0.00059
Rb9 0.00000 -0.00002 -0.00067
Rb10 0.00001 0.00000 -0.00059
Rb11 -0.00495 -0.00238 0.00799
Rb12 0.00001 -0.00001 -0.00058

Se3 moved by 0.00037 0.00000 -0.01500; energy -147812.718305
Cu1 0.00185 0.00098 -0.00430
Cu2 0.00013 -0.00144 -0.00133
Cu3 -0.00017 0.00120 -0.00168
Cu4 0.00084 0.00007 -0.00111
Cu5 0.01472 0.02754 -0.00819
Cu6 -0.03796 0.01118 -0.04291
Cu7 0.02588 -0.00669 -0.06603
Cu8 -0.00006 0.00072 -0.00178
Se1 -0.00232 0.00102 0.00238
Se2 -0.00202 0.00264 -0.01168
Se3 -0.01015 -0.03383 0.14808
Se4 0.00016 -0.00002 0.00105
Br1 -0.00001 0.00001 -0.00064
Br2 0.00001 0.00000 -0.00062
Br3 0.00371 -0.00560 -0.00558
Br4 0.00002 0.00002 -0.00053
Br5 0.00001 0.00000 -0.00062
Br6 0.00001 -0.00013 0.00011
Br7 -0.00001 0.00000 -0.00060
Br8 -0.00001 0.00000 -0.00060
Br9 0.00013 -0.00004 -0.00076
Br10 0.00001 0.00000 -0.00064
Br11 -0.00001 0.00000 -0.00060
Br12 0.00001 0.00005 -0.00052
Rb1 -0.00001 0.00000 0.00060
Rb2 0.00000 0.00000 0.00059
Rb3 0.00003 -0.00004 0.00054
Rb4 -0.00001 0.00000 0.00060
Rb5 0.00001 -0.00003 0.00057
Rb6 -0.00005 -0.00022 -0.00008
Rb7 0.00000 0.00000 0.00063
Rb8 0.00000 0.00000 0.00063
Rb9 0.00000 0.00001 0.00063
Rb10 0.00001 0.00000 0.00063
Rb11 0.00525 0.00263 -0.00686
Rb12 0.00000 0.00000 0.00064

Br1 moved by 0.01500 0.00000 0.00000; energy -147812.719243
Cu1 -0.00008 -0.00012 0.00083
Cu2 0.00006 0.00002 0.00021
Cu3 0.00018 -0.00005 -0.00012
Cu4 0.00012 -0.00012 -0.00083
Cu5 -0.00006 0.00002 -0.00021
Cu6 0.00011 -0.00025 -0.00003
Cu7 -0.00018 -0.00006 0.00012
Cu8 -0.00012 -0.00026 0.00003
Se1 -0.00001 0.00014 0.00005
Se2 0.00001 0.00015 -0.00003
Se3 0.00003 0.00008 -0.00038
Se4 -0.00003 0.00009 0.00037
Br1 -0.02380 0.00000 -0.00259
Br2 0.00046 0.00000 0.00000
Br3 0.00000 0.00011 -0.00051
Br4 0.00001 0.00001 0.00003
Br5 0.00001 0.00000 0.00000
Br6 0.00045 0.00010 0.00058
Br7 0.00060 0.00000 0.00010
Br8 0.00000 0.00000 0.00002
Br9 -0.00001 0.00005 -0.00008
Br10 0.00001 0.00000 -0.00001
Br11 -0.00001 0.00000 0.00002
Br12 0.00050 0.00005 -0.00006
Rb1 -0.00001 0.00000 -0.00002
Rb2 0.01062 0.00000 0.00123
Rb3 -0.00001 -0.00004 0.00004
Rb4 0.00000 0.00000 -0.00002
Rb5 0.01086 -0.00003 0.00126
Rb6 -0.00004 0.00006 -0.00069
Rb7 0.00000 0.00000 0.00002
Rb8 0.00001 0.00000 0.00003
Rb9 0.00000 0.00000 -0.00003
Rb10 0.00001 0.00000 0.00001
Rb11 0.00005 0.00006 0.00068
Rb12 0.00026 0.00000 0.00001

Br1 moved by -0.01500 0.00000 0.00000; energy -147812.719244
Cu1 -0.00009 -0.00012 0.00084
Cu2 0.00005 0.00002 0.00021
Cu3 0.00018 -0.00005 -0.00012
Cu4 0.00006 -0.00012 -0.00083
Cu5 -0.00006 0.00002 -0.00021
Cu6 0.00012 -0.00026 -0.00003
Cu7 -0.00018 -0.00006 0.00012
Cu8 -0.00012 -0.00025 0.00002
Se1 -0.00001 0.00014 0.00005
Se2 0.00001 0.00014 -0.00006
Se3 0.00003 0.00009 -0.00038
Se4 -0.00004 0.00008 0.00039
Br1 0.02378 0.00001 0.00255
Br2 -0.00044 0.00000 -0.00002
Br3 0.00000 0.00011 -0.00052
Br4 0.00001 0.00001 0.00002
Br5 0.00001 0.00000 -0.00002
Br6 -0.00046 0.00013 0.00044
Br7 -0.00062 0.00000 -0.00006
Br8 -0.00001 0.00000 0.00000
Br9 -0.00001 0.00005 -0.00009
Br10 0.00001 0.00000 -0.00002
Br11 -0.00001 0.00000 0.00001
Br12 -0.00049 0.00005 0.00024
Rb1 -0.00001 0.00000 -0.00001
Rb2 -0.01061 0.00000 -0.00073
Rb3 -0.00001 -0.00004 0.00005
Rb4 -0.00001 0.00000 -0.00001
Rb5 -0.01086 -0.00005 -0.00192
Rb6 -0.00005 0.00006 -0.00069
Rb7 0.00000 0.00000 0.00003
Rb8 0.00000 0.00000 0.00001
Rb9 0.00000 0.00000 -0.00002
Rb10 0.00001 0.00000 0.00002
Rb11 0.00005 0.00006 0.00069
Rb12 -0.00024 -0.00001 0.00004

Br1 moved by 0.00000 0.01500 0.00000; energy -147812.719233
Cu1 -0.00009 -0.00012 0.00083
Cu2 0.00006 0.00002 0.00021
Cu3 0.00018 -0.00006 -0.00012
Cu4 0.00009 -0.00014 -0.00084
Cu5 -0.00006 0.00002 -0.00021
Cu6 0.00011 -0.00026 -0.00002
Cu7 -0.00018 -0.00006 0.00012
Cu8 -0.00012 -0.00026 0.00003
Se1 -0.00001 0.00014 0.00005
Se2 0.00000 0.00014 -0.00006
Se3 0.00003 0.00009 -0.00038
Se4 -0.00004 0.00008 0.00039
Br1 0.00001 -0.02519 -0.00001
Br2 0.00001 -0.00008 -0.00002
Br3 0.00000 0.00011 -0.00051
Br4 0.00001 0.00001 0.00003
Br5 0.00001 0.00000 -0.00001
Br6 0.00001 0.00010 0.00052
Br7 -0.00001 0.00212 0.00003
Br8 -0.00001 -0.00001 0.00001
Br9 -0.00001 0.00005 -0.00009
Br10 0.00001 0.00000 -0.00002
Br11 -0.00001 0.00000 0.00001
Br12 0.00001 0.00187 0.00008
Rb1 -0.00001 0.00000 -0.00002
Rb2 0.00000 0.00121 -0.00006
Rb3 -0.00001 -0.00004 0.00005
Rb4 -0.00001 0.00000 -0.00001
Rb5 0.00001 0.00107 -0.00001
Rb6 -0.00005 -0.00006 -0.00067
Rb7 0.00000 0.00000 0.00003
Rb8 0.00000 -0.00016 0.00001
Rb9 0.00000 0.00000 -0.00002
Rb10 0.00001 0.00000 0.00001
Rb11 0.00005 0.00006 0.00069
Rb12 -0.00002 0.01935 0.00001

Br1 moved by 0.00000 -0.01500 0.00000; energy -147812.719233
Cu1 -0.00008 -0.00012 0.00083
Cu2 0.00006 0.00002 0.00021
Cu3 0.00018 -0.00005 -0.00012
Cu4 0.00008 -0.00010 -0.00083
Cu5 -0.00006 0.00002 -0.00021
Cu6 0.00012 -0.00025 -0.00003
Cu7 -0.00018 -0.00005 0.00012
Cu8 -0.00011 -0.00025 0.00003
Se1 -0.00001 0.00014 0.00005
Se2 0.00001 0.00015 -0.00003
Se3 0.00003 0.00009 -0.00038
Se4 -0.00003 0.00009 0.00037
Br1 0.00002 0.02520 -0.00001
Br2 0.00001 0.00007 -0.00002
Br3 0.00000 0.00011 -0.00051
Br4 0.00001 0.00001 0.00003
Br5 0.00001 0.00000 -0.00001
Br6 -0.00002 0.00013 0.00052
Br7 -0.00001 -0.00212 0.00003
Br8 -0.00001 0.00000 0.00001
Br9 -0.00001 0.00005 -0.00009
Br10 0.00001 0.00000 -0.00002
Br11 -0.00001 0.00000 0.00001
Br12 0.00001 -0.00176 0.00008
Rb1 -0.00001 0.00000 -0.00002
Rb2 0.00000 -0.00122 -0.00006
Rb3 -0.00001 -0.00004 0.00005
Rb4 -0.00001 0.00001 -0.00001
Rb5 0.00001 -0.00115 -0.00001
Rb6 -0.00005 0.00018 -0.00069
Rb7 0.00000 0.00000 0.00003
Rb8 0.00000 0.00017 0.00001
Rb9 0.00000 0.00000 -0.00002
Rb10 0.00001 0.00000 0.00001
Rb11 0.00005 0.00006 0.00068
Rb12 -0.00002 -0.01936 0.00001

Br1 moved by -0.00037 0.00000 0.01500; energy -147812.719172
Cu1 0.00000 -0.00017 0.00000
Cu2 0.00009 0.00002 0.00007
Cu3 0.00028 -0.00008 -0.00037
Cu4 0.00022 -0.00003 -0.00200
Cu5 -0.00003 0.00002 -0.00037
Cu6 -0.00003 -0.00023 -0.00025
Cu7 -0.00006 -0.00009 -0.00015
Cu8 -0.00026 -0.00022 -0.00019
Se1 0.00009 0.00020 0.00054
Se2 0.00011 0.00013 0.00049
Se3 -0.00005 0.00000 0.00023
Se4 -0.00013 0.00009 0.00093
Br1 -0.00199 0.00001 -0.03331
Br2 0.00002 0.00000 0.00220
Br3 -0.00009 0.00016 0.00111
Br4 0.00002 0.00001 0.00145
Br5 0.00001 0.00000 0.00145
Br6 -0.00014 0.00001 0.00296
Br7 0.00007 0.00000 -0.00221
Br8 -0.00001 0.00000 0.00119
Br9 -0.00002 0.00004 0.00127
Br10 0.00001 0.00000 0.00140
Br11 -0.00001 0.00000 0.00141
Br12 -0.00011 0.00005 -0.00205
Rb1 0.00000 0.00000 -0.00144
Rb2 0.00070 0.00000 0.01440
Rb3 -0.00001 -0.00004 -0.00136
Rb4 -0.00001 0.00000 -0.00155
Rb5 0.00135 -0.00003 0.01415
Rb6 -0.00004 0.00007 -0.00131
Rb7 0.00000 0.00000 -0.00138
Rb8 0.00001 0.00000 -0.00085
Rb9 0.00000 0.00000 -0.00143
Rb10 0.00001 0.00000 -0.00137
Rb11 0.00006 0.00008 -0.00057
Rb12 -0.00006 -0.00001 0.00690

Br1 moved by 0.00037 0.00000 -0.01500; energy -147812.719173
Cu1 -0.00017 -0.00007 0.00166
Cu2 0.00003 0.00001 0.00035
Cu3 0.00008 -0.00003 0.00013
Cu4 -0.00004 -0.00021 0.00034
Cu5 -0.00009 0.00001 -0.00005
Cu6 0.00026 -0.00028 0.00019
Cu7 -0.00029 -0.00003 0.00039
Cu8 0.00003 -0.00028 0.00024
Se1 -0.00010 0.00009 -0.00045
Se2 -0.00010 0.00015 -0.00058
Se3 0.00011 0.00017 -0.00099
Se4 0.00007 0.00008 -0.00017
Br1 0.00198 0.00001 0.03326
Br2 0.00000 0.00000 -0.00222
Br3 0.00009 0.00006 -0.00213
Br4 0.00001 0.00001 -0.00140
Br5 0.00001 0.00000 -0.00147
Br6 0.00014 0.00022 -0.00194
Br7 -0.00010 0.00000 0.00222
Br8 -0.00001 0.00000 -0.00118
Br9 0.00000 0.00005 -0.00145
Br10 0.00001 0.00000 -0.00143
Br11 -0.00001 0.00000 -0.00139
Br12 0.00013 0.00005 0.00225
Rb1 -0.00001 0.00000 0.00141
Rb2 -0.00069 0.00000 -0.01399
Rb3 0.00000 -0.00004 0.00146
Rb4 0.00000 0.00000 0.00153
Rb5 -0.00137 -0.00005 -0.01471
Rb6 -0.00006 0.00005 -0.00007
Rb7 0.00000 0.00000 0.00144
Rb8 0.00000 0.00000 0.00089
Rb9 -0.00001 0.00000 0.00139
Rb10 0.00001 0.00000 0.00140
Rb11 0.00004 0.00004 0.00194
Rb12 0.00007 0.00000 -0.00685

Br2 moved by 0.01500 0.00000 0.00000; energy -147812.719249
Cu1 -0.00008 -0.00012 0.00083
Cu2 0.00006 0.00002 0.00021
Cu3 0.00018 -0.00005 -0.00012
Cu4 0.00009 -0.00012 -0.00083
Cu5 -0.00006 0.00002 -0.00021
Cu6 0.00011 -0.00026 -0.00003
Cu7 -0.00018 -0.00006 0.00012
Cu8 -0.00012 -0.00025 0.00003
Se1 -0.00001 0.00014 0.00005
Se2 0.00001 0.00014 -0.00005
Se3 0.00003 0.00009 -0.00038
Se4 -0.00003 0.00009 0.00038
Br1 0.00044 0.00001 0.00000
Br2 -0.02308 0.00000 -0.00070
Br3 0.00000 0.00011 -0.00051
Br4 0.00001 0.00001 0.00003
Br5 0.00045 0.00000 -0.00001
Br6 0.00000 0.00011 0.00051
Br7 0.00052 0.00000 -0.00004
Br8 0.00058 0.00000 0.00004
Br9 -0.00001 0.00005 -0.00009
Br10 0.00001 0.00000 -0.00001
Br11 0.00000 0.00000 0.00001
Br12 0.00001 0.00005 0.00009
Rb1 0.00000 0.00000 -0.00002
Rb2 0.01045 0.00000 0.00016
Rb3 -0.00001 -0.00004 0.00004
Rb4 0.01036 0.00000 0.00049
Rb5 0.00001 -0.00004 -0.00005
Rb6 -0.00005 0.00006 -0.00068
Rb7 0.00000 0.00000 0.00002
Rb8 0.00023 0.00000 0.00001
Rb9 0.00000 0.00000 -0.00003
Rb10 0.00001 0.00000 0.00002
Rb11 0.00005 0.00006 0.00068
Rb12 0.00001 -0.00001 0.00002

Br2 moved by -0.01500 0.00000 0.00000; energy -147812.719249
Cu1 -0.00009 -0.00012 0.00083
Cu2 0.00006 0.00002 0.00021
Cu3 0.00018 -0.00005 -0.00012
Cu4 0.00009 -0.00012 -0.00083
Cu5 -0.00006 0.00002 -0.00021
Cu6 0.00011 -0.00026 -0.00003
Cu7 -0.00018 -0.00006 0.00012
Cu8 -0.00012 -0.00025 0.00003
Se1 -0.00001 0.00014 0.00005
Se2 0.00001 0.00014 -0.00005
Se3 0.00003 0.00009 -0.00038
Se4 -0.00003 0.00009 0.00038
Br1 -0.00046 0.00001 -0.00005
Br2 0.02310 0.00000 0.00068
Br3 0.00000 0.00011 -0.00051
Br4 0.00001 0.00001 0.00003
Br5 -0.00044 0.00000 -0.00001
Br6 0.00000 0.00011 0.00051
Br7 -0.00054 0.00000 0.00007
Br8 -0.00059 0.00000 -0.00002
Br9 -0.00001 0.00005 -0.00009
Br10 0.00001 0.00000 -0.00002
Br11 -0.00001 0.00000 0.00001
Br12 0.00000 0.00005 0.00009
Rb1 -0.00001 0.00000 -0.00002
Rb2 -0.01045 0.00000 -0.00077
Rb3 -0.00001 -0.00004 0.00005
Rb4 -0.01037 0.00000 0.00003
Rb5 0.00000 -0.00004 -0.00004
Rb6 -0.00005 0.00006 -0.00068
Rb7 0.00000 0.00000 0.00003
Rb8 -0.00022 0.00000 0.00002
Rb9 0.00000 0.00000 -0.00002
Rb10 0.00000 0.00000 0.00001
Rb11 0.00005 0.00006 0.00068
Rb12 0.00000 -0.00001 0.00002

Br2 moved by 0.00000 0.01500 0.00000; energy -147812.719230
Cu1 -0.00009 -0.00012 0.00083
Cu2 0.00006 0.00002 0.00021
Cu3 0.00018 -0.00005 -0.00012
Cu4 0.00009 -0.00012 -0.00083
Cu5 -0.00006 0.00002 -0.00021
Cu6 0.00011 -0.00026 -0.00003
Cu7 -0.00018 -0.00006 0.00012
Cu8 -0.00012 -0.00025 0.00003
Se1 -0.00001 0.00014 0.00005
Se2 0.00001 0.00014 -0.00005
Se3 0.00003 0.00009 -0.00038
Se4 -0.00003 0.00009 0.00038
Br1 -0.00001 -0.00007 -0.00002
Br2 0.00002 -0.02557 -0.00001
Br3 0.00000 0.00011 -0.00051
Br4 0.00001 0.00001 0.00003
Br5 0.00001 -0.00008 -0.00002
Br6 0.00000 0.00011 0.00051
Br7 -0.00001 0.00190 0.00000
Br8 -0.00001 0.00205 0.00002
Br9 -0.00001 0.00005 -0.00009
Br10 0.00001 0.00000 -0.00002
Br11 -0.00001 -0.00001 0.00001
Br12 0.00001 0.00004 0.00009
Rb1 -0.00001 -0.00001 -0.00002
Rb2 0.00000 0.00123 0.00001
Rb3 -0.00001 -0.00004 0.00005
Rb4 -0.00001 0.00125 -0.00005
Rb5 0.00001 -0.00004 -0.00005
Rb6 -0.00005 0.00006 -0.00069
Rb7 0.00000 0.00000 0.00003
Rb8 -0.00001 0.01962 0.00001
Rb9 0.00000 0.00000 -0.00002
Rb10 0.00001 -0.00016 0.00001
Rb11 0.00005 0.00006 0.00069
Rb12 0.00000 -0.00015 0.00003

Br2 moved by 0.00000 -0.01500 0.00000; energy -147812.719230
Cu1 -0.00009 -0.00012 0.00083
Cu2 0.00006 0.00002 0.00021
Cu3 0.00018 -0.00005 -0.00012
Cu4 0.00009 -0.00012 -0.00083
Cu5 -0.00006 0.00002 -0.00021
Cu6 0.00011 -0.00026 -0.00003
Cu7 -0.00018 -0.00006 0.00012
Cu8 -0.00012 -0.00025 0.00003
Se1 -0.00001 0.00014 0.00005
Se2 0.00001 0.00014 -0.00005
Se3 0.00003 0.00009 -0.00038
Se4 -0.00003 0.00009 0.00038
Br1 -0.00001 0.00008 -0.00002
Br2 0.00002 0.02556 -0.00001
Br3 0.00000 0.00011 -0.00051
Br4 0.00001 0.00001 0.00003
Br5 0.00001 0.00007 -0.00002
Br6 0.00000 0.00011 0.00051
Br7 -0.00001 -0.00190 0.00000
Br8 -0.00001 -0.00205 0.00003
Br9 -0.00001 0.00005 -0.00009
Br10 0.00001 0.00000 -0.00002
Br11 -0.00001 0.00000 0.00001
Br12 0.00001 0.00006 0.00009
Rb1 -0.00001 0.00001 -0.00002
Rb2 0.00000 -0.00123 0.00001
Rb3 -0.00001 -0.00004 0.00005
Rb4 -0.00001 -0.00125 -0.00005
Rb5 0.00001 -0.00003 -0.00005
Rb6 -0.00005 0.00006 -0.00068
Rb7 0.00000 0.00000 0.00003
Rb8 -0.00001 -0.01962 0.00001
Rb9 0.00000 0.00000 -0.00002
Rb10 0.00001 0.00016 0.00001
Rb11 0.00005 0.00006 0.00068
Rb12 0.00000 0.00014 0.00003

Br2 moved by -0.00037 0.00000 0.01500; energy -147812.719176
Cu1 0.00000 -0.00016 0.00000
Cu2 0.00009 0.00001 0.00006
Cu3 0.00029 -0.00005 -0.00037
Cu4 0.00017 -0.00007 -0.00168
Cu5 -0.00003 0.00003 -0.00036
Cu6 -0.00004 -0.00025 -0.00024
Cu7 -0.00006 -0.00006 -0.00013
Cu8 -0.00027 -0.00026 -0.00018
Se1 0.00008 0.00020 0.00055
Se2 0.00010 0.00008 0.00046
Se3 -0.00004 0.00000 0.00023
Se4 -0.00011 0.00017 0.00098
Br1 -0.00001 0.00001 0.00218
Br2 -0.00011 0.00000 -0.03275
Br3 -0.00009 0.00016 0.00109
Br4 0.00002 0.00001 0.00143
Br5 0.00000 0.00000 0.00219
Br6 -0.00009 0.00006 0.00217
Br7 -0.00006 0.00000 -0.00210
Br8 0.00002 0.00000 -0.00220
Br9 -0.00002 0.00004 0.00127
Br10 0.00001 0.00000 0.00144
Br11 -0.00001 0.00000 0.00118
Br12 0.00000 0.00006 0.00122
Rb1 0.00000 0.00000 -0.00155
Rb2 0.00022 0.00000 0.01385
Rb3 -0.00001 -0.00004 -0.00135
Rb4 -0.00005 0.00000 0.01422
Rb5 0.00000 -0.00004 -0.00157
Rb6 -0.00004 0.00004 -0.00189
Rb7 0.00000 0.00000 -0.00135
Rb8 -0.00002 0.00000 0.00689
Rb9 0.00000 0.00000 -0.00143
Rb10 0.00001 0.00000 -0.00085
Rb11 0.00006 0.00008 -0.00056
Rb12 0.00001 0.00000 -0.00084

Br2 moved by 0.00037 0.00000 -0.01500; energy -147812.719177
Cu1 -0.00017 -0.00007 0.00166
Cu2 0.00003 0.00002 0.00036
Cu3 0.00007 -0.00006 0.00013
Cu4 0.00000 -0.00017 0.00002
Cu5 -0.00009 0.00001 -0.00006
Cu6 0.00027 -0.00026 0.00018
Cu7 -0.00029 -0.00005 0.00037
Cu8 0.00003 -0.00025 0.00024
Se1 -0.00010 0.00008 -0.00046
Se2 -0.00009 0.00020 -0.00055
Se3 0.00011 0.00017 -0.00099
Se4 0.00005 0.00000 -0.00022
Br1 -0.00001 0.00001 -0.00224
Br2 0.00014 0.00000 0.03272
Br3 0.00009 0.00006 -0.00211
Br4 0.00001 0.00001 -0.00137
Br5 0.00001 0.00000 -0.00220
Br6 0.00009 0.00017 -0.00114
Br7 0.00004 0.00000 0.00215
Br8 -0.00003 0.00000 0.00219
Br9 0.00000 0.00005 -0.00144
Br10 0.00001 0.00000 -0.00147
Br11 -0.00001 0.00000 -0.00116
Br12 0.00002 0.00005 -0.00104
Rb1 -0.00001 0.00000 0.00151
Rb2 -0.00022 0.00000 -0.01436
Rb3 0.00000 -0.00004 0.00144
Rb4 0.00002 0.00000 -0.01378
Rb5 0.00001 -0.00004 0.00147
Rb6 -0.00006 0.00008 0.00052
Rb7 0.00000 0.00000 0.00140
Rb8 0.00003 0.00000 -0.00685
Rb9 -0.00001 0.00000 0.00138
Rb10 0.00001 0.00000 0.00088
Rb11 0.00004 0.00004 0.00193
Rb12 0.00000 0.00000 0.00089

Br3 moved by 0.01500 0.00000 0.00000; energy -147812.719281
Cu1 0.00202 0.00101 -0.00353
Cu2 0.00014 0.00013 0.00020
Cu3 0.00018 -0.00030 -0.00047
Cu4 0.00020 -0.00022 -0.00081
Cu5 0.00110 -0.00006 -0.00018
Cu6 0.00035 0.00024 0.00058
Cu7 -0.00042 -0.00036 0.00043
Cu8 -0.00049 -0.00042 0.00002
Se1 0.00010 -0.00138 0.00317
Se2 -0.00013 -0.00002 0.00000
Se3 0.00143 -0.00243 -0.00402
Se4 -0.00016 0.00015 0.00036
Br1 -0.00001 0.00001 -0.00012
Br2 0.00001 0.00000 -0.00010
Br3 -0.01882 0.00325 0.00110
Br4 0.00047 -0.00001 -0.00011
Br5 0.00001 0.00000 -0.00010
Br6 -0.00001 0.00014 0.00039
Br7 -0.00001 0.00000 -0.00007
Br8 -0.00001 0.00000 -0.00008
Br9 0.00053 0.00009 0.00029
Br10 0.00001 0.00000 -0.00009
Br11 -0.00001 0.00000 -0.00008
Br12 0.00001 0.00005 0.00001
Rb1 -0.00001 0.00000 0.00007
Rb2 0.00000 0.00000 0.00006
Rb3 0.01359 0.00008 0.00275
Rb4 -0.00001 0.00000 0.00008
Rb5 0.00001 -0.00004 0.00004
Rb6 -0.00005 0.00007 -0.00061
Rb7 0.00000 0.00000 0.00012
Rb8 0.00000 0.00000 0.00011
Rb9 0.00000 -0.00002 0.00008
Rb10 0.00001 0.00000 0.00010
Rb11 -0.00003 0.00003 0.00029
Rb12 0.00000 -0.00001 0.00011

Br3 moved by -0.01500 0.00000 0.00000; energy -147812.719281
Cu1 -0.00211 -0.00127 0.00504
Cu2 -0.00003 -0.00010 0.00022
Cu3 0.00018 0.00018 0.00024
Cu4 -0.00003 -0.00002 -0.00086
Cu5 -0.00122 0.00010 -0.00024
Cu6 -0.00012 -0.00074 -0.00064
Cu7 0.00007 0.00024 -0.00018
Cu8 0.00026 -0.00008 0.00004
Se1 -0.00015 0.00168 -0.00310
Se2 0.00014 0.00030 -0.00010
Se3 -0.00133 0.00260 0.00327
Se4 0.00010 0.00002 0.00039
Br1 -0.00001 0.00001 0.00006
Br2 0.00001 0.00000 0.00007
Br3 0.01882 -0.00302 -0.00129
Br4 -0.00044 0.00002 0.00015
Br5 0.00001 0.00000 0.00007
Br6 0.00001 0.00009 0.00063
Br7 -0.00001 0.00000 0.00010
Br8 -0.00001 0.00000 0.00009
Br9 -0.00054 0.00000 -0.00047
Br10 0.00000 0.00000 0.00006
Br11 -0.00001 0.00000 0.00010
Br12 0.00001 0.00005 0.00017
Rb1 -0.00001 0.00000 -0.00010
Rb2 0.00000 0.00000 -0.00011
Rb3 -0.01363 -0.00016 -0.00331
Rb4 -0.00001 0.00000 -0.00010
Rb5 0.00001 -0.00004 -0.00013
Rb6 -0.00004 0.00006 -0.00075
Rb7 0.00000 0.00000 -0.00006
Rb8 0.00000 0.00000 -0.00007
Rb9 0.00000 0.00001 -0.00012
Rb10 0.00001 0.00000 -0.00007
Rb11 0.00010 0.00008 0.00105
Rb12 0.00000 0.00000 -0.00006

Br3 moved by 0.00000 0.01500 0.00000; energy -147812.719217
Cu1 0.00109 0.00179 0.00357
Cu2 -0.00010 -0.00005 0.00026
Cu3 -0.00002 0.00051 -0.00049
Cu4 0.00001 -0.00013 -0.00093
Cu5 0.00068 0.00037 -0.00020
Cu6 -0.00009 0.00022 0.00024
Cu7 -0.00020 -0.00015 -0.00057
Cu8 -0.00019 -0.00008 0.00059
Se1 -0.00231 0.00171 -0.00632
Se2 0.00012 0.00016 0.00011
Se3 -0.00239 0.00239 0.00524
Se4 0.00010 0.00000 0.00014
Br1 -0.00001 0.00001 0.00003
Br2 0.00001 0.00000 0.00004
Br3 0.00304 -0.02742 -0.00271
Br4 0.00003 -0.00001 0.00013
Br5 0.00001 0.00000 0.00004
Br6 -0.00003 0.00014 0.00058
Br7 -0.00001 0.00000 0.00007
Br8 -0.00001 0.00000 0.00006
Br9 -0.00002 0.00213 -0.00018
Br10 0.00001 -0.00001 0.00003
Br11 -0.00001 0.00000 0.00007
Br12 0.00001 0.00005 0.00014
Rb1 -0.00001 0.00000 -0.00007
Rb2 0.00000 0.00000 -0.00008
Rb3 0.00011 0.00016 0.00007
Rb4 -0.00001 0.00000 -0.00006
Rb5 0.00001 -0.00004 -0.00010
Rb6 -0.00004 0.00009 -0.00073
Rb7 0.00000 0.00000 -0.00003
Rb8 0.00001 0.00000 -0.00003
Rb9 0.00000 -0.00013 -0.00003
Rb10 0.00001 0.00000 -0.00004
Rb11 0.00022 0.01831 0.00118
Rb12 0.00000 0.00000 -0.00003

Br3 moved by 0.00000 -0.01500 0.00000; energy -147812.719214
Cu1 -0.00123 -0.00207 -0.00207
Cu2 0.00022 0.00008 0.00016
Cu3 0.00038 -0.00063 0.00025
Cu4 0.00017 -0.00011 -0.00074
Cu5 -0.00080 -0.00033 -0.00024
Cu6 0.00032 -0.00071 -0.00029
Cu7 -0.00015 0.00003 0.00081
Cu8 -0.00004 -0.00042 -0.00054
Se1 0.00230 -0.00140 0.00643
Se2 -0.00011 0.00012 -0.00020
Se3 0.00244 -0.00223 -0.00596
Se4 -0.00016 0.00018 0.00062
Br1 -0.00001 0.00001 -0.00008
Br2 0.00001 0.00000 -0.00007
Br3 -0.00323 0.02753 0.00164
Br4 0.00000 0.00002 -0.00008
Br5 0.00001 0.00000 -0.00006
Br6 0.00002 0.00009 0.00044
Br7 -0.00001 0.00000 -0.00004
Br8 -0.00001 0.00000 -0.00004
Br9 0.00000 -0.00204 -0.00003
Br10 0.00001 0.00001 -0.00006
Br11 -0.00001 0.00000 -0.00005
Br12 0.00001 0.00005 0.00004
Rb1 -0.00001 0.00000 0.00004
Rb2 0.00000 0.00000 0.00003
Rb3 -0.00010 -0.00024 0.00011
Rb4 -0.00001 0.00000 0.00004
Rb5 0.00001 -0.00004 0.00001
Rb6 -0.00005 0.00004 -0.00064
Rb7 0.00000 0.00001 0.00009
Rb8 0.00000 0.00000 0.00007
Rb9 0.00000 0.00013 0.00000
Rb10 0.00001 0.00000 0.00007
Rb11 0.00004 -0.01806 0.00026
Rb12 0.00000 0.00000 0.00008

Br3 moved by -0.00037 0.00000 0.01500; energy -147812.718801
Cu1 -0.00609 0.00299 0.04430
Cu2 0.00019 0.00006 -0.00022
Cu3 0.00071 0.00104 -0.00111
Cu4 0.00029 -0.00015 -0.00140
Cu5 0.00064 -0.00004 0.00220
Cu6 -0.00048 -0.00132 0.00002
Cu7 -0.00065 0.00124 -0.00060
Cu8 -0.00002 -0.00151 -0.00068
Se1 0.00436 -0.00585 0.01059
Se2 0.00021 0.00021 0.00020
Se3 -0.00364 0.00566 0.00471
Se4 -0.00015 -0.00005 0.00077
Br1 -0.00001 0.00001 0.00159
Br2 0.00001 0.00000 0.00159
Br3 0.00196 -0.00225 -0.08288
Br4 0.00007 0.00001 0.00247
Br5 0.00001 0.00000 0.00158
Br6 -0.00013 0.00004 0.00249
Br7 -0.00002 0.00000 0.00162
Br8 -0.00001 0.00000 0.00161
Br9 0.00031 0.00013 -0.00245
Br10 0.00001 0.00000 0.00134
Br11 0.00000 0.00000 0.00166
Br12 0.00000 0.00006 0.00162
Rb1 0.00000 0.00000 -0.00159
Rb2 0.00000 0.00000 -0.00163
Rb3 0.00244 0.00004 0.01578
Rb4 -0.00001 0.00000 -0.00161
Rb5 -0.00001 -0.00003 -0.00165
Rb6 -0.00004 0.00003 -0.00207
Rb7 0.00000 0.00000 -0.00171
Rb8 0.00001 0.00000 -0.00158
Rb9 0.00000 0.00000 -0.00104
Rb10 0.00001 0.00000 -0.00159
Rb11 0.00002 -0.00030 0.00924
Rb12 0.00001 0.00000 -0.00157

Br3 moved by 0.00037 0.00000 -0.01500; energy -147812.718834
Cu1 0.00540 -0.00295 -0.03903
Cu2 -0.00007 -0.00003 0.00064
Cu3 -0.00034 -0.00115 0.00089
Cu4 -0.00011 -0.00009 -0.00026
Cu5 -0.00074 0.00009 -0.00255
Cu6 0.00070 0.00081 -0.00004
Cu7 0.00028 -0.00133 0.00083
Cu8 -0.00020 0.00098 0.00072
Se1 -0.00428 0.00598 -0.01023
Se2 -0.00020 0.00007 -0.00030
Se3 0.00363 -0.00538 -0.00536
Se4 0.00009 0.00022 -0.00002
Br1 -0.00002 0.00001 -0.00165
Br2 0.00001 0.00000 -0.00162
Br3 -0.00138 0.00225 0.07833
Br4 -0.00005 0.00001 -0.00245
Br5 0.00001 0.00000 -0.00161
Br6 0.00012 0.00018 -0.00147
Br7 -0.00001 0.00000 -0.00159
Br8 -0.00001 0.00000 -0.00160
Br9 -0.00033 -0.00003 0.00230
Br10 0.00001 0.00000 -0.00138
Br11 -0.00001 0.00000 -0.00165
Br12 0.00002 0.00005 -0.00145
Rb1 -0.00001 0.00000 0.00156
Rb2 0.00000 0.00000 0.00158
Rb3 -0.00253 -0.00011 -0.01619
Rb4 0.00000 0.00000 0.00160
Rb5 0.00002 -0.00004 0.00156
Rb6 -0.00005 0.00010 0.00071
Rb7 0.00000 0.00000 0.00178
Rb8 0.00000 0.00000 0.00163
Rb9 0.00000 0.00000 0.00100
Rb10 0.00001 0.00000 0.00163
Rb11 0.00006 0.00039 -0.00794
Rb12 0.00000 0.00000 0.00163

Br5 moved by 0.01500 0.00000 0.00000; energy -147812.719251
Cu1 -0.00009 -0.00012 0.00083
Cu2 0.00006 0.00002 0.00021
Cu3 0.00018 -0.00005 -0.00012
Cu4 0.00009 -0.00012 -0.00083
Cu5 -0.00006 0.00002 -0.00021
Cu6 0.00011 -0.00026 -0.00003
Cu7 -0.00018 -0.00006 0.00012
Cu8 -0.00012 -0.00025 0.00003
Se1 -0.00001 0.00014 0.00005
Se2 0.00001 0.00014 -0.00005
Se3 0.00003 0.00009 -0.00038
Se4 -0.00003 0.00009 0.00038
Br1 -0.00001 0.00001 -0.00003
Br2 0.00045 0.00000 -0.00001
Br3 0.00000 0.00011 -0.00051
Br4 0.00002 0.00001 0.00003
Br5 -0.02274 0.00000 0.00020
Br6 0.00000 0.00011 0.00051
Br7 -0.00001 0.00000 0.00002
Br8 0.00053 0.00000 -0.00002
Br9 0.00000 0.00005 -0.00009
Br10 0.00045 0.00000 -0.00003
Br11 0.00058 0.00000 0.00005
Br12 0.00001 0.00005 0.00009
Rb1 0.01020 0.00000 0.00006
Rb2 0.00000 0.00000 -0.00003
Rb3 -0.00001 -0.00004 0.00005
Rb4 0.01027 0.00000 -0.00030
Rb5 0.00001 -0.00004 -0.00005
Rb6 -0.00005 0.00006 -0.00069
Rb7 0.00001 0.00000 0.00003
Rb8 0.00001 0.00000 0.00001
Rb9 0.00000 0.00000 -0.00002
Rb10 0.00023 0.00000 0.00002
Rb11 0.00005 0.00006 0.00069
Rb12 0.00000 0.00000 0.00002

Br5 moved by -0.01500 0.00000 0.00000; energy -147812.719251
Cu1 -0.00009 -0.00012 0.00083
Cu2 0.00006 0.00002 0.00021
Cu3 0.00018 -0.00005 -0.00012
Cu4 0.00009 -0.00012 -0.00083
Cu5 -0.00006 0.00002 -0.00021
Cu6 0.00011 -0.00026 -0.00003
Cu7 -0.00018 -0.00006 0.00012
Cu8 -0.00012 -0.00025 0.00003
Se1 -0.00001 0.00014 0.00005
Se2 0.00001 0.00014 -0.00005
Se3 0.00003 0.00008 -0.00038
Se4 -0.00003 0.00009 0.00038
Br1 -0.00001 0.00001 -0.00002
Br2 -0.00044 0.00000 -0.00002
Br3 0.00000 0.00011 -0.00051
Br4 0.00001 0.00001 0.00002
Br5 0.02275 0.00000 -0.00022
Br6 0.00000 0.00011 0.00052
Br7 -0.00002 0.00000 0.00002
Br8 -0.00055 0.00000 0.00004
Br9 -0.00001 0.00005 -0.00009
Br10 -0.00043 0.00000 0.00000
Br11 -0.00059 0.00000 -0.00003
Br12 0.00001 0.00005 0.00009
Rb1 -0.01021 0.00000 0.00045
Rb2 0.00000 0.00000 -0.00003
Rb3 -0.00001 -0.00004 0.00005
Rb4 -0.01028 0.00000 -0.00027
Rb5 0.00001 -0.00004 -0.00005
Rb6 -0.00005 0.00006 -0.00069
Rb7 -0.00001 0.00000 0.00003
Rb8 0.00000 0.00000 0.00002
Rb9 -0.00001 0.00000 -0.00002
Rb10 -0.00022 0.00000 0.00001
Rb11 0.00005 0.00006 0.00069
Rb12 0.00000 -0.00001 0.00002

Br5 moved by 0.00000 0.01500 0.00000; energy -147812.719230
Cu1 -0.00009 -0.00012 0.00083
Cu2 0.00006 0.00002 0.00021
Cu3 0.00018 -0.00005 -0.00012
Cu4 0.00009 -0.00012 -0.00083
Cu5 -0.00006 0.00002 -0.00021
Cu6 0.00011 -0.00026 -0.00003
Cu7 -0.00018 -0.00006 0.00012
Cu8 -0.00012 -0.00025 0.00003
Se1 -0.00001 0.00014 0.00005
Se2 0.00001 0.00014 -0.00005
Se3 0.00003 0.00009 -0.00038
Se4 -0.00003 0.00009 0.00038
Br1 -0.00001 0.00001 -0.00003
Br2 0.00001 -0.00008 -0.00001
Br3 0.00000 0.00011 -0.00051
Br4 0.00001 0.00000 0.00003
Br5 0.00002 -0.02565 0.00000
Br6 0.00000 0.00011 0.00051
Br7 -0.00001 -0.00001 0.00001
Br8 -0.00001 0.00192 -0.00001
Br9 -0.00001 0.00005 -0.00009
Br10 0.00001 -0.00007 -0.00002
Br11 -0.00001 0.00205 0.00003
Br12 0.00001 0.00005 0.00009
Rb1 -0.00001 0.00127 -0.00005
Rb2 0.00000 -0.00001 -0.00003
Rb3 -0.00001 -0.00004 0.00005
Rb4 -0.00001 0.00126 0.00002
Rb5 0.00001 -0.00004 -0.00005
Rb6 -0.00005 0.00006 -0.00068
Rb7 0.00000 -0.00016 0.00002
Rb8 0.00000 -0.00015 0.00002
Rb9 0.00000 -0.00001 -0.00002
Rb10 0.00000 0.01965 0.00001
Rb11 0.00005 0.00006 0.00068
Rb12 0.00000 0.00000 0.00003

Br5 moved by 0.00000 -0.01500 0.00000; energy -147812.719230
Cu1 -0.00009 -0.00012 0.00083
Cu2 0.00006 0.00002 0.00021
Cu3 0.00018 -0.00006 -0.00012
Cu4 0.00009 -0.00012 -0.00083
Cu5 -0.00006 0.00002 -0.00021
Cu6 0.00011 -0.00026 -0.00003
Cu7 -0.00018 -0.00006 0.00012
Cu8 -0.00012 -0.00025 0.00003
Se1 -0.00001 0.00014 0.00005
Se2 0.00001 0.00014 -0.00005
Se3 0.00003 0.00009 -0.00038
Se4 -0.00003 0.00009 0.00038
Br1 -0.00001 0.00001 -0.00003
Br2 0.00001 0.00007 -0.00001
Br3 0.00000 0.00011 -0.00051
Br4 0.00001 0.00001 0.00003
Br5 0.00002 0.02565 0.00000
Br6 0.00000 0.00011 0.00051
Br7 -0.00001 0.00001 0.00001
Br8 -0.00001 -0.00192 0.00000
Br9 -0.00001 0.00005 -0.00009
Br10 0.00001 0.00007 -0.00002
Br11 -0.00001 -0.00205 0.00003
Br12 0.00001 0.00005 0.00009
Rb1 -0.00001 -0.00127 -0.00005
Rb2 0.00000 0.00001 -0.00003
Rb3 -0.00001 -0.00004 0.00005
Rb4 -0.00001 -0.00125 0.00002
Rb5 0.00001 -0.00004 -0.00005
Rb6 -0.00005 0.00006 -0.00068
Rb7 0.00000 0.00017 0.00002
Rb8 0.00000 0.00015 0.00002
Rb9 0.00000 0.00000 -0.00002
Rb10 0.00000 -0.01964 0.00001
Rb11 0.00005 0.00006 0.00068
Rb12 0.00000 -0.00001 0.00003

Br5 moved by -0.00037 0.00000 0.01500; energy -147812.719178
Cu1 0.00000 -0.00016 0.00000
Cu2 0.00008 0.00001 0.00006
Cu3 0.00029 -0.00005 -0.00037
Cu4 0.00017 -0.00007 -0.00167
Cu5 -0.00003 0.00003 -0.00036
Cu6 -0.00004 -0.00025 -0.00024
Cu7 -0.00006 -0.00006 -0.00013
Cu8 -0.00027 -0.00026 -0.00018
Se1 0.00008 0.00020 0.00055
Se2 0.00010 0.00008 0.00046
Se3 -0.00004 0.00000 0.00023
Se4 -0.00011 0.00017 0.00099
Br1 -0.00001 0.00001 0.00144
Br2 0.00000 0.00000 0.00218
Br3 -0.00008 0.00016 0.00108
Br4 0.00002 0.00001 0.00121
Br5 0.00078 0.00000 -0.03244
Br6 -0.00009 0.00006 0.00212
Br7 -0.00001 0.00000 0.00120
Br8 -0.00005 0.00000 -0.00212
Br9 -0.00002 0.00004 0.00131
Br10 -0.00001 0.00000 0.00218
Br11 0.00001 0.00000 -0.00220
Br12 0.00000 0.00006 0.00143
Rb1 -0.00048 0.00000 0.01408
Rb2 0.00000 0.00000 -0.00155
Rb3 -0.00001 -0.00004 -0.00132
Rb4 -0.00025 0.00000 0.01371
Rb5 0.00000 -0.00004 -0.00145
Rb6 -0.00004 0.00004 -0.00193
Rb7 0.00000 0.00000 -0.00083
Rb8 0.00001 0.00000 -0.00086
Rb9 0.00000 0.00000 -0.00155
Rb10 0.00001 0.00000 0.00689
Rb11 0.00006 0.00008 -0.00057
Rb12 0.00001 0.00000 -0.00135

Br5 moved by 0.00037 0.00000 -0.01500; energy -147812.719179
Cu1 -0.00017 -0.00007 0.00166
Cu2 0.00003 0.00003 0.00036
Cu3 0.00007 -0.00006 0.00013
Cu4 0.00000 -0.00017 0.00000
Cu5 -0.00009 0.00001 -0.00006
Cu6 0.00027 -0.00026 0.00018
Cu7 -0.00029 -0.00005 0.00037
Cu8 0.00004 -0.00025 0.00024
Se1 -0.00010 0.00008 -0.00046
Se2 -0.00008 0.00020 -0.00055
Se3 0.00011 0.00018 -0.00099
Se4 0.00004 0.00000 -0.00023
Br1 -0.00002 0.00001 -0.00149
Br2 0.00002 0.00000 -0.00221
Br3 0.00009 0.00006 -0.00210
Br4 0.00001 0.00001 -0.00116
Br5 -0.00075 0.00000 0.03242
Br6 0.00008 0.00017 -0.00109
Br7 -0.00001 0.00000 -0.00116
Br8 0.00003 0.00000 0.00216
Br9 0.00000 0.00005 -0.00149
Br10 0.00002 0.00000 -0.00221
Br11 -0.00003 0.00000 0.00220
Br12 0.00002 0.00005 -0.00125
Rb1 0.00043 0.00000 -0.01365
Rb2 0.00000 0.00000 0.00150
Rb3 0.00000 -0.00004 0.00142
Rb4 0.00027 0.00000 -0.01419
Rb5 0.00001 -0.00004 0.00136
Rb6 -0.00006 0.00008 0.00056
Rb7 0.00000 0.00000 0.00089
Rb8 0.00000 0.00000 0.00089
Rb9 -0.00001 0.00000 0.00150
Rb10 0.00001 0.00000 -0.00686
Rb11 0.00004 0.00004 0.00194
Rb12 0.00000 0.00000 0.00140

Br7 moved by 0.01500 0.00000 0.00000; energy -147812.719254
Cu1 -0.00009 -0.00012 0.00083
Cu2 0.00006 0.00002 0.00021
Cu3 0.00018 -0.00006 -0.00012
Cu4 0.00009 -0.00012 -0.00083
Cu5 -0.00006 0.00002 -0.00021
Cu6 0.00012 -0.00026 -0.00003
Cu7 -0.00018 -0.00006 0.00012
Cu8 -0.00012 -0.00025 0.00003
Se1 -0.00001 0.00014 0.00005
Se2 0.00001 0.00014 -0.00005
Se3 0.00003 0.00009 -0.00038
Se4 -0.00003 0.00009 0.00038
Br1 0.00060 0.00001 0.00007
Br2 0.00054 0.00000 -0.00005
Br3 0.00000 0.00011 -0.00051
Br4 0.00001 0.00001 0.00002
Br5 0.00001 0.00000 -0.00001
Br6 0.00000 0.00011 0.00051
Br7 -0.02236 0.00000 0.00143
Br8 0.00043 0.00000 0.00001
Br9 -0.00001 0.00005 -0.00009
Br10 0.00001 0.00000 -0.00002
Br11 -0.00001 0.00000 0.00001
Br12 0.00043 0.00005 0.00004
Rb1 -0.00001 0.00000 -0.00001
Rb2 0.00024 0.00000 -0.00001
Rb3 -0.00001 -0.00004 0.00005
Rb4 0.00000 0.00000 -0.00001
Rb5 0.00002 -0.00004 -0.00005
Rb6 -0.00004 0.00006 -0.00068
Rb7 0.00000 0.00000 0.00003
Rb8 0.01009 0.00000 -0.00024
Rb9 0.00000 0.00000 -0.00002
Rb10 0.00001 0.00000 0.00002
Rb11 0.00005 0.00006 0.00069
Rb12 0.00999 0.00000 -0.00116

Br7 moved by -0.01500 0.00000 0.00000; energy -147812.719254
Cu1 -0.00009 -0.00012 0.00083
Cu2 0.00006 0.00002 0.00021
Cu3 0.00018 -0.00005 -0.00012
Cu4 0.00009 -0.00012 -0.00083
Cu5 -0.00006 0.00002 -0.00021
Cu6 0.00011 -0.00026 -0.00003
Cu7 -0.00018 -0.00006 0.00012
Cu8 -0.00012 -0.00025 0.00003
Se1 -0.00001 0.00014 0.00005
Se2 0.00001 0.00014 -0.00005
Se3 0.00003 0.00009 -0.00038
Se4 -0.00003 0.00009 0.00038
Br1 -0.00062 0.00001 -0.00013
Br2 -0.00052 0.00000 0.00003
Br3 0.00000 0.00011 -0.00051
Br4 0.00001 0.00001 0.00003
Br5 0.00000 0.00000 -0.00001
Br6 -0.00001 0.00011 0.00051
Br7 0.02234 0.00000 -0.00141
Br8 -0.00045 0.00000 0.00001
Br9 -0.00001 0.00005 -0.00009
Br10 0.00001 0.00000 -0.00001
Br11 -0.00001 0.00000 0.00002
Br12 -0.00042 0.00005 0.00013
Rb1 -0.00001 0.00000 -0.00002
Rb2 -0.00025 0.00000 -0.00005
Rb3 -0.00001 -0.00004 0.00004
Rb4 -0.00001 0.00000 0.00000
Rb5 0.00000 -0.00004 -0.00005
Rb6 -0.00005 0.00006 -0.00069
Rb7 0.00000 0.00000 0.00002
Rb8 -0.01009 0.00000 0.00082
Rb9 0.00000 0.00000 -0.00003
Rb10 0.00000 0.00000 0.00001
Rb11 0.00005 0.00006 0.00068
Rb12 -0.00997 -0.00001 0.00068

Br7 moved by 0.00000 0.01500 0.00000; energy -147812.719229
Cu1 -0.00008 -0.00012 0.00083
Cu2 0.00006 0.00002 0.00021
Cu3 0.00018 -0.00005 -0.00012
Cu4 0.00009 -0.00012 -0.00083
Cu5 -0.00006 0.00002 -0.00021
Cu6 0.00011 -0.00026 -0.00003
Cu7 -0.00018 -0.00006 0.00012
Cu8 -0.00012 -0.00025 0.00003
Se1 -0.00001 0.00014 0.00005
Se2 0.00001 0.00014 -0.00005
Se3 0.00003 0.00009 -0.00038
Se4 -0.00003 0.00009 0.00038
Br1 -0.00001 0.00213 -0.00004
Br2 0.00001 0.00189 0.00000
Br3 0.00000 0.00011 -0.00051
Br4 0.00001 0.00001 0.00003
Br5 0.00001 -0.00001 -0.00001
Br6 0.00000 0.00011 0.00051
Br7 -0.00002 -0.02567 0.00001
Br8 -0.00001 -0.00008 0.00000
Br9 -0.00001 0.00005 -0.00009
Br10 0.00001 0.00000 -0.00001
Br11 -0.00001 0.00000 0.00001
Br12 0.00001 -0.00002 0.00009
Rb1 -0.00001 0.00000 -0.00002
Rb2 0.00002 0.01957 -0.00002
Rb3 -0.00001 -0.00004 0.00005
Rb4 0.00000 -0.00015 -0.00002
Rb5 0.00001 -0.00021 -0.00004
Rb6 -0.00005 0.00005 -0.00068
Rb7 0.00000 0.00000 0.00003
Rb8 0.00001 0.00127 -0.00001
Rb9 0.00000 0.00000 -0.00002
Rb10 0.00001 -0.00001 0.00002
Rb11 0.00005 0.00006 0.00068
Rb12 0.00000 0.00129 0.00006

Br7 moved by 0.00000 -0.01500 0.00000; energy -147812.719229
Cu1 -0.00009 -0.00012 0.00083
Cu2 0.00006 0.00002 0.00021
Cu3 0.00018 -0.00005 -0.00012
Cu4 0.00009 -0.00012 -0.00083
Cu5 -0.00006 0.00002 -0.00021
Cu6 0.00012 -0.00026 -0.00003
Cu7 -0.00018 -0.00006 0.00012
Cu8 -0.00012 -0.00025 0.00003
Se1 -0.00001 0.00014 0.00005
Se2 0.00001 0.00014 -0.00005
Se3 0.00003 0.00009 -0.00038
Se4 -0.00003 0.00009 0.00038
Br1 -0.00001 -0.00212 -0.00004
Br2 0.00001 -0.00190 0.00000
Br3 0.00000 0.00011 -0.00051
Br4 0.00001 0.00001 0.00003
Br5 0.00001 0.00000 -0.00001
Br6 0.00000 0.00012 0.00051
Br7 -0.00002 0.02567 0.00001
Br8 -0.00001 0.00007 0.00000
Br9 -0.00001 0.00005 -0.00009
Br10 0.00001 0.00000 -0.00001
Br11 -0.00001 0.00000 0.00001
Br12 0.00001 0.00012 0.00010
Rb1 -0.00001 0.00000 -0.00002
Rb2 0.00002 -0.01957 -0.00002
Rb3 -0.00001 -0.00004 0.00005
Rb4 -0.00001 0.00015 -0.00002
Rb5 0.00001 0.00014 -0.00004
Rb6 -0.00005 0.00007 -0.00069
Rb7 0.00000 0.00000 0.00003
Rb8 0.00001 -0.00127 -0.00001
Rb9 0.00000 0.00000 -0.00002
Rb10 0.00001 0.00001 0.00001
Rb11 0.00005 0.00006 0.00069
Rb12 0.00000 -0.00130 0.00006

Br7 moved by -0.00037 0.00000 0.01500; energy -147812.719181
Cu1 0.00000 -0.00017 0.00000
Cu2 0.00008 0.00001 0.00006
Cu3 0.00029 -0.00004 -0.00037
Cu4 0.00016 -0.00008 -0.00159
Cu5 -0.00003 0.00003 -0.00036
Cu6 -0.00004 -0.00026 -0.00024
Cu7 -0.00006 -0.00006 -0.00013
Cu8 -0.00027 -0.00027 -0.00018
Se1 0.00008 0.00020 0.00056
Se2 0.00009 0.00007 0.00045
Se3 -0.00004 0.00000 0.00023
Se4 -0.00010 0.00019 0.00100
Br1 0.00005 0.00001 -0.00222
Br2 -0.00006 0.00000 -0.00215
Br3 -0.00008 0.00016 0.00109
Br4 0.00002 0.00001 0.00144
Br5 0.00001 0.00000 0.00117
Br6 -0.00008 0.00007 0.00187
Br7 0.00195 0.00000 -0.03211
Br8 -0.00003 0.00000 0.00221
Br9 -0.00002 0.00004 0.00126
Br10 0.00001 0.00000 0.00137
Br11 -0.00001 0.00000 0.00146
Br12 -0.00002 0.00006 0.00224
Rb1 -0.00001 0.00000 -0.00139
Rb2 0.00003 0.00000 0.00688
Rb3 -0.00001 -0.00004 -0.00135
Rb4 -0.00001 0.00000 -0.00088
Rb5 0.00000 -0.00004 -0.00091
Rb6 -0.00004 0.00003 -0.00208
Rb7 0.00000 0.00000 -0.00138
Rb8 -0.00078 0.00000 0.01406
Rb9 0.00000 0.00000 -0.00142
Rb10 0.00001 0.00000 -0.00151
Rb11 0.00006 0.00008 -0.00056
Rb12 -0.00115 0.00000 0.01350

Br7 moved by 0.00037 0.00000 -0.01500; energy -147812.719180
Cu1 -0.00017 -0.00007 0.00167
Cu2 0.00003 0.00003 0.00036
Cu3 0.00006 -0.00007 0.00013
Cu4 0.00001 -0.00016 -0.00008
Cu5 -0.00008 0.00001 -0.00006
Cu6 0.00027 -0.00025 0.00018
Cu7 -0.00029 -0.00006 0.00037
Cu8 0.00004 -0.00024 0.00024
Se1 -0.00010 0.00008 -0.00046
Se2 -0.00008 0.00021 -0.00054
Se3 0.00011 0.00018 -0.00099
Se4 0.00004 -0.00002 -0.00024
Br1 -0.00008 0.00001 0.00220
Br2 0.00007 0.00000 0.00210
Br3 0.00009 0.00006 -0.00212
Br4 0.00001 0.00001 -0.00139
Br5 0.00001 0.00000 -0.00119
Br6 0.00007 0.00015 -0.00084
Br7 -0.00198 0.00000 0.03215
Br8 0.00002 0.00000 -0.00218
Br9 0.00000 0.00005 -0.00144
Br10 0.00001 0.00000 -0.00140
Br11 -0.00001 0.00000 -0.00144
Br12 0.00004 0.00005 -0.00206
Rb1 -0.00001 0.00000 0.00136
Rb2 -0.00004 0.00000 -0.00694
Rb3 0.00000 -0.00004 0.00145
Rb4 -0.00001 0.00000 0.00086
Rb5 0.00001 -0.00004 0.00080
Rb6 -0.00005 0.00009 0.00071
Rb7 0.00000 0.00000 0.00143
Rb8 0.00075 0.00000 -0.01357
Rb9 -0.00001 0.00000 0.00138
Rb10 0.00001 0.00000 0.00154
Rb11 0.00004 0.00004 0.00193
Rb12 0.00122 -0.00001 -0.01390

Br9 moved by 0.01500 0.00000 0.00000; energy -147812.719259
Cu1 -0.00003 -0.00011 0.00077
Cu2 0.00006 0.00002 0.00020
Cu3 0.00019 -0.00005 -0.00013
Cu4 0.00009 -0.00012 -0.00082
Cu5 -0.00005 0.00000 -0.00020
Cu6 0.00011 -0.00025 -0.00002
Cu7 -0.00017 -0.00004 0.00013
Cu8 -0.00012 -0.00026 0.00003
Se1 -0.00002 0.00015 0.00010
Se2 0.00002 0.00014 -0.00007
Se3 0.00013 0.00017 -0.00051
Se4 -0.00004 0.00008 0.00038
Br1 -0.00001 0.00001 -0.00004
Br2 0.00001 0.00000 -0.00002
Br3 0.00053 0.00010 -0.00018
Br4 0.00051 0.00001 -0.00008
Br5 0.00001 0.00000 -0.00002
Br6 0.00000 0.00011 0.00050
Br7 -0.00001 0.00000 0.00001
Br8 -0.00001 0.00000 0.00000
Br9 -0.02169 0.00007 0.00474
Br10 0.00043 0.00000 -0.00004
Br11 0.00000 0.00000 0.00000
Br12 0.00001 0.00005 0.00008
Rb1 0.00000 0.00000 0.00000
Rb2 0.00000 0.00000 -0.00002
Rb3 0.00039 -0.00004 0.00013
Rb4 -0.00001 0.00000 0.00000
Rb5 0.00001 -0.00004 -0.00004
Rb6 -0.00005 0.00006 -0.00068
Rb7 0.00001 0.00000 0.00001
Rb8 0.00001 0.00000 0.00003
Rb9 0.00971 0.00000 -0.00213
Rb10 0.00001 0.00000 0.00002
Rb11 0.00998 -0.00006 -0.00218
Rb12 0.00000 0.00000 0.00003

Br9 moved by -0.01500 0.00000 0.00000; energy -147812.719259
Cu1 -0.00014 -0.00012 0.00089
Cu2 0.00006 0.00002 0.00021
Cu3 0.00017 -0.00006 -0.00011
Cu4 0.00009 -0.00012 -0.00084
Cu5 -0.00007 0.00004 -0.00022
Cu6 0.00012 -0.00026 -0.00003
Cu7 -0.00018 -0.00008 0.00011
Cu8 -0.00011 -0.00025 0.00002
Se1 0.00001 0.00013 0.00000
Se2 0.00000 0.00015 -0.00003
Se3 -0.00007 0.00000 -0.00025
Se4 -0.00003 0.00009 0.00038
Br1 -0.00001 0.00001 -0.00001
Br2 0.00001 0.00000 0.00000
Br3 -0.00053 0.00012 -0.00084
Br4 -0.00048 0.00000 0.00013
Br5 0.00001 0.00000 0.00000
Br6 0.00000 0.00011 0.00052
Br7 -0.00001 0.00000 0.00003
Br8 -0.00001 0.00000 0.00002
Br9 0.02168 0.00003 -0.00493
Br10 -0.00042 0.00000 0.00001
Br11 -0.00001 0.00000 0.00002
Br12 0.00001 0.00005 0.00010
Rb1 -0.00001 0.00000 -0.00003
Rb2 0.00000 0.00000 -0.00004
Rb3 -0.00038 -0.00004 -0.00003
Rb4 -0.00001 0.00000 -0.00002
Rb5 0.00001 -0.00004 -0.00006
Rb6 -0.00005 0.00006 -0.00070
Rb7 -0.00001 0.00000 0.00004
Rb8 0.00000 0.00000 0.00001
Rb9 -0.00969 -0.00001 0.00156
Rb10 0.00001 0.00000 0.00000
Rb11 -0.00993 0.00017 0.00407
Rb12 0.00000 0.00000 0.00001

Br9 moved by 0.00000 0.01500 0.00000; energy -147812.719232
Cu1 -0.00004 -0.00002 0.00078
Cu2 0.00006 0.00002 0.00021
Cu3 0.00018 -0.00006 -0.00014
Cu4 0.00009 -0.00012 -0.00083
Cu5 -0.00005 0.00001 -0.00021
Cu6 0.00014 -0.00028 -0.00002
Cu7 -0.00020 -0.00005 0.00011
Cu8 -0.00013 -0.00025 0.00004
Se1 -0.00006 0.00017 -0.00008
Se2 -0.00001 0.00015 -0.00006
Se3 -0.00003 0.00015 -0.00029
Se4 -0.00004 0.00009 0.00038
Br1 -0.00001 0.00001 -0.00003
Br2 0.00001 0.00000 -0.00002
Br3 0.00005 0.00220 -0.00041
Br4 0.00001 0.00182 0.00001
Br5 0.00001 0.00000 -0.00001
Br6 0.00000 0.00011 0.00051
Br7 -0.00001 0.00000 0.00001
Br8 -0.00001 0.00000 0.00000
Br9 0.00005 -0.02535 0.00007
Br10 0.00001 -0.00007 -0.00001
Br11 -0.00001 -0.00001 0.00001
Br12 0.00001 0.00005 0.00008
Rb1 -0.00001 -0.00001 -0.00001
Rb2 0.00000 0.00000 -0.00002
Rb3 -0.00008 0.01884 0.00001
Rb4 -0.00001 0.00000 -0.00001
Rb5 0.00001 -0.00004 -0.00004
Rb6 -0.00005 0.00006 -0.00068
Rb7 0.00000 -0.00014 0.00004
Rb8 0.00001 0.00000 0.00002
Rb9 -0.00001 0.00126 0.00002
Rb10 0.00001 0.00000 0.00002
Rb11 0.00011 0.00147 0.00054
Rb12 0.00000 0.00000 0.00003

Br9 moved by 0.00000 -0.01500 0.00000; energy -147812.719231
Cu1 -0.00013 -0.00021 0.00087
Cu2 0.00006 0.00002 0.00021
Cu3 0.00018 -0.00005 -0.00010
Cu4 0.00009 -0.00012 -0.00083
Cu5 -0.00007 0.00003 -0.00021
Cu6 0.00009 -0.00024 -0.00003
Cu7 -0.00015 -0.00006 0.00013
Cu8 -0.00010 -0.00026 0.00002
Se1 0.00005 0.00011 0.00018
Se2 0.00002 0.00014 -0.00004
Se3 0.00010 0.00003 -0.00047
Se4 -0.00003 0.00008 0.00038
Br1 -0.00001 0.00001 -0.00002
Br2 0.00001 0.00000 -0.00001
Br3 -0.00004 -0.00197 -0.00058
Br4 0.00001 -0.00181 0.00002
Br5 0.00001 0.00000 0.00000
Br6 0.00000 0.00011 0.00052
Br7 -0.00001 0.00000 0.00002
Br8 -0.00001 0.00000 0.00002
Br9 0.00001 0.02544 -0.00022
Br10 0.00001 0.00007 -0.00001
Br11 -0.00001 0.00000 0.00001
Br12 0.00001 0.00005 0.00010
Rb1 -0.00001 0.00001 -0.00002
Rb2 0.00000 0.00000 -0.00003
Rb3 -0.00003 -0.01892 0.00004
Rb4 -0.00001 0.00000 -0.00002
Rb5 0.00001 -0.00004 -0.00005
Rb6 -0.00005 0.00006 -0.00069
Rb7 0.00000 0.00014 0.00003
Rb8 0.00001 0.00000 0.00001
Rb9 -0.00001 -0.00126 0.00000
Rb10 0.00001 0.00000 0.00001
Rb11 0.00000 -0.00135 0.00077
Rb12 0.00000 0.00000 0.00002

Br9 moved by -0.00037 0.00000 0.01500; energy -147812.719181
Cu1 -0.00020 0.00000 0.00134
Cu2 0.00007 0.00001 0.00009
Cu3 0.00029 -0.00014 -0.00030
Cu4 0.00016 -0.00008 -0.00166
Cu5 -0.00004 0.00009 -0.00041
Cu6 -0.00008 -0.00012 -0.00024
Cu7 -0.00002 -0.00021 -0.00013
Cu8 -0.00028 -0.00017 -0.00015
Se1 0.00005 0.00031 0.00032
Se2 0.00009 0.00007 0.00050
Se3 0.00002 -0.00030 0.00029
Se4 -0.00010 0.00019 0.00098
Br1 -0.00001 0.00001 0.00134
Br2 0.00001 0.00000 0.00134
Br3 0.00037 0.00003 -0.00290
Br4 -0.00015 0.00001 -0.00211
Br5 0.00001 0.00000 0.00139
Br6 -0.00008 0.00006 0.00204
Br7 -0.00001 0.00000 0.00137
Br8 -0.00001 0.00000 0.00135
Br9 0.00538 0.00019 -0.03195
Br10 -0.00005 0.00000 0.00213
Br11 -0.00001 0.00000 0.00114
Br12 0.00000 0.00006 0.00140
Rb1 0.00000 0.00000 -0.00150
Rb2 0.00000 0.00000 -0.00138
Rb3 0.00014 -0.00004 0.00722
Rb4 -0.00001 0.00000 -0.00137
Rb5 0.00000 -0.00004 -0.00140
Rb6 -0.00004 0.00005 -0.00189
Rb7 0.00000 0.00000 -0.00080
Rb8 0.00001 0.00000 -0.00133
Rb9 -0.00200 0.00000 0.01341
Rb10 0.00001 0.00000 -0.00131
Rb11 -0.00351 0.00004 0.01450
Rb12 0.00001 0.00000 -0.00133

Br9 moved by 0.00037 0.00000 -0.01500; energy -147812.719183
Cu1 0.00002 -0.00024 0.00033
Cu2 0.00005 0.00003 0.00033
Cu3 0.00007 0.00003 0.00006
Cu4 0.00002 -0.00016 0.00000
Cu5 -0.00007 -0.00005 -0.00001
Cu6 0.00031 -0.00039 0.00018
Cu7 -0.00034 0.00009 0.00037
Cu8 0.00005 -0.00033 0.00020
Se1 -0.00006 -0.00002 -0.00023
Se2 -0.00008 0.00022 -0.00059
Se3 0.00004 0.00047 -0.00105
Se4 0.00003 -0.00002 -0.00022
Br1 -0.00002 0.00001 -0.00139
Br2 0.00001 0.00000 -0.00137
Br3 -0.00036 0.00019 0.00185
Br4 0.00018 0.00001 0.00219
Br5 0.00001 0.00000 -0.00141
Br6 0.00008 0.00016 -0.00102
Br7 -0.00001 0.00000 -0.00134
Br8 -0.00001 0.00000 -0.00133
Br9 -0.00535 -0.00009 0.03176
Br10 0.00007 0.00000 -0.00217
Br11 -0.00001 0.00000 -0.00112
Br12 0.00002 0.00005 -0.00122
Rb1 -0.00001 0.00000 0.00146
Rb2 0.00000 0.00000 0.00133
Rb3 -0.00014 -0.00004 -0.00712
Rb4 0.00000 0.00000 0.00135
Rb5 0.00001 -0.00004 0.00130
Rb6 -0.00006 0.00007 0.00052
Rb7 0.00000 0.00000 0.00085
Rb8 0.00000 0.00000 0.00137
Rb9 0.00209 0.00000 -0.01391
Rb10 0.00001 0.00000 0.00134
Rb11 0.00346 0.00007 -0.01267
Rb12 0.00000 0.00000 0.00138

Rb1 moved by 0.01500 0.00000 0.00000; energy -147812.719255
Cu1 -0.00009 -0.00012 0.00083
Cu2 0.00006 0.00002 0.00021
Cu3 0.00018 -0.00005 -0.00012
Cu4 0.00009 -0.00012 -0.00083
Cu5 -0.00006 0.00002 -0.00021
Cu6 0.00011 -0.00026 -0.00003
Cu7 -0.00018 -0.00006 0.00012
Cu8 -0.00012 -0.00025 0.00003
Se1 -0.00001 0.00014 0.00005
Se2 0.00001 0.00014 -0.00005
Se3 0.00003 0.00008 -0.00038
Se4 -0.00003 0.00009 0.00038
Br1 -0.00001 0.00001 -0.00002
Br2 0.00001 0.00000 -0.00001
Br3 0.00000 0.00011 -0.00051
Br4 0.00002 0.00001 0.00003
Br5 0.01021 0.00000 -0.00048
Br6 0.00000 0.00011 0.00052
Br7 -0.00001 0.00000 0.00002
Br8 0.00000 0.00000 0.00001
Br9 0.00000 0.00005 -0.00009
Br10 0.01010 0.00000 -0.00027
Br11 0.00022 0.00000 0.00000
Br12 0.00001 0.00005 0.00009
Rb1 -0.02231 0.00000 0.00069
Rb2 0.00000 0.00000 -0.00003
Rb3 0.00000 -0.00004 0.00005
Rb4 -0.00008 0.00000 -0.00001
Rb5 0.00001 -0.00004 -0.00005
Rb6 -0.00005 0.00006 -0.00069
Rb7 0.00098 0.00000 0.00009
Rb8 0.00001 0.00000 0.00002
Rb9 -0.00007 0.00000 -0.00002
Rb10 0.00093 0.00000 -0.00003
Rb11 0.00005 0.00006 0.00068
Rb12 0.00000 0.00000 0.00002

Rb1 moved by -0.01500 0.00000 0.00000; energy -147812.719255
Cu1 -0.00009 -0.00012 0.00083
Cu2 0.00006 0.00002 0.00021
Cu3 0.00018 -0.00005 -0.00012
Cu4 0.00009 -0.00012 -0.00083
Cu5 -0.00006 0.00002 -0.00021
Cu6 0.00012 -0.00026 -0.00003
Cu7 -0.00018 -0.00006 0.00012
Cu8 -0.00012 -0.00025 0.00003
Se1 -0.00001 0.00014 0.00005
Se2 0.00001 0.00014 -0.00005
Se3 0.00003 0.00009 -0.00038
Se4 -0.00003 0.00009 0.00038
Br1 -0.00001 0.00001 -0.00003
Br2 0.00001 0.00000 -0.00001
Br3 0.00000 0.00011 -0.00052
Br4 0.00000 0.00001 0.00003
Br5 -0.01020 0.00000 -0.00007
Br6 0.00000 0.00011 0.00051
Br7 -0.00001 0.00000 0.00001
Br8 -0.00002 0.00000 0.00001
Br9 -0.00001 0.00005 -0.00009
Br10 -0.01008 0.00000 0.00076
Br11 -0.00023 0.00000 0.00003
Br12 0.00001 0.00005 0.00009
Rb1 0.02231 0.00000 -0.00072
Rb2 0.00000 0.00000 -0.00003
Rb3 -0.00001 -0.00004 0.00005
Rb4 0.00007 0.00000 -0.00001
Rb5 0.00001 -0.00004 -0.00005
Rb6 -0.00005 0.00006 -0.00068
Rb7 -0.00098 0.00000 -0.00002
Rb8 0.00001 0.00000 0.00002
Rb9 0.00007 0.00000 -0.00003
Rb10 -0.00092 0.00000 0.00004
Rb11 0.00005 0.00006 0.00069
Rb12 0.00000 0.00000 0.00003

Rb1 moved by 0.00000 0.01500 0.00000; energy -147812.719216
Cu1 -0.00009 -0.00012 0.00083
Cu2 0.00006 0.00002 0.00021
Cu3 0.00018 -0.00005 -0.00012
Cu4 0.00009 -0.00012 -0.00083
Cu5 -0.00006 0.00002 -0.00021
Cu6 0.00012 -0.00026 -0.00003
Cu7 -0.00018 -0.00006 0.00012
Cu8 -0.00012 -0.00025 0.00003
Se1 -0.00001 0.00014 0.00005
Se2 0.00001 0.00014 -0.00005
Se3 0.00003 0.00009 -0.00038
Se4 -0.00003 0.00009 0.00038
Br1 -0.00001 0.00001 -0.00002
Br2 0.00001 -0.00001 -0.00001
Br3 0.00000 0.00011 -0.00051
Br4 0.00001 -0.00016 0.00002
Br5 0.00001 0.00127 0.00002
Br6 0.00000 0.00011 0.00051
Br7 -0.00001 0.00000 0.00002
Br8 -0.00001 -0.00015 0.00002
Br9 -0.00001 0.00004 -0.00009
Br10 0.00001 0.00127 -0.00005
Br11 -0.00002 0.01962 0.00000
Br12 0.00001 0.00005 0.00009
Rb1 0.00000 -0.02749 -0.00001
Rb2 0.00000 0.00000 -0.00003
Rb3 -0.00001 -0.00005 0.00005
Rb4 -0.00001 -0.00017 -0.00001
Rb5 0.00001 -0.00004 -0.00005
Rb6 -0.00005 0.00006 -0.00069
Rb7 0.00000 0.00309 0.00005
Rb8 0.00000 -0.00001 0.00002
Rb9 0.00000 -0.00017 -0.00003
Rb10 0.00001 0.00291 -0.00001
Rb11 0.00005 0.00006 0.00069
Rb12 0.00000 0.00000 0.00002

Rb1 moved by 0.00000 -0.01500 0.00000; energy -147812.719216
Cu1 -0.00009 -0.00012 0.00083
Cu2 0.00006 0.00002 0.00021
Cu3 0.00018 -0.00005 -0.00012
Cu4 0.00009 -0.00012 -0.00083
Cu5 -0.00006 0.00002 -0.00021
Cu6 0.00011 -0.00026 -0.00003
Cu7 -0.00018 -0.00006 0.00012
Cu8 -0.00012 -0.00025 0.00003
Se1 -0.00001 0.00014 0.00005
Se2 0.00001 0.00014 -0.00005
Se3 0.00003 0.00009 -0.00038
Se4 -0.00003 0.00009 0.00038
Br1 -0.00001 0.00001 -0.00003
Br2 0.00001 0.00000 -0.00001
Br3 0.00000 0.00011 -0.00051
Br4 0.00001 0.00017 0.00002
Br5 0.00001 -0.00127 0.00002
Br6 0.00000 0.00011 0.00051
Br7 -0.00001 0.00000 0.00002
Br8 -0.00001 0.00015 0.00002
Br9 -0.00001 0.00006 -0.00009
Br10 0.00001 -0.00127 -0.00005
Br11 -0.00002 -0.01963 0.00000
Br12 0.00001 0.00005 0.00009
Rb1 0.00000 0.02749 -0.00001
Rb2 0.00000 0.00000 -0.00003
Rb3 -0.00001 -0.00003 0.00005
Rb4 -0.00001 0.00017 -0.00001
Rb5 0.00001 -0.00004 -0.00005
Rb6 -0.00005 0.00006 -0.00068
Rb7 0.00000 -0.00309 0.00005
Rb8 0.00001 0.00001 0.00002
Rb9 0.00000 0.00016 -0.00003
Rb10 0.00001 -0.00291 -0.00001
Rb11 0.00005 0.00006 0.00068
Rb12 0.00000 0.00000 0.00002

Rb1 moved by -0.00037 0.00000 0.01500; energy -147812.719163
Cu1 -0.00017 -0.00007 0.00165
Cu2 0.00003 0.00003 0.00036
Cu3 0.00007 -0.00006 0.00013
Cu4 0.00000 -0.00017 0.00000
Cu5 -0.00008 0.00001 -0.00006
Cu6 0.00027 -0.00026 0.00018
Cu7 -0.00029 -0.00005 0.00037
Cu8 0.00004 -0.00025 0.00024
Se1 -0.00010 0.00008 -0.00046
Se2 -0.00008 0.00020 -0.00055
Se3 0.00011 0.00018 -0.00099
Se4 0.00004 0.00000 -0.00023
Br1 -0.00002 0.00001 -0.00145
Br2 0.00001 0.00000 -0.00154
Br3 0.00009 0.00006 -0.00208
Br4 0.00002 0.00001 -0.00084
Br5 -0.00042 0.00000 0.01362
Br6 0.00008 0.00017 -0.00110
Br7 -0.00001 0.00000 -0.00136
Br8 -0.00001 0.00000 -0.00086
Br9 0.00001 0.00005 -0.00157
Br10 -0.00079 0.00000 0.01404
Br11 -0.00002 0.00000 0.00688
Br12 0.00002 0.00005 -0.00127
Rb1 0.00126 0.00000 -0.03444
Rb2 0.00000 0.00000 0.00139
Rb3 0.00001 -0.00004 0.00136
Rb4 0.00000 0.00000 0.00287
Rb5 0.00001 -0.00004 0.00135
Rb6 -0.00006 0.00008 0.00056
Rb7 0.00002 0.00000 -0.00199
Rb8 0.00000 0.00000 0.00133
Rb9 -0.00001 0.00000 0.00287
Rb10 -0.00005 0.00000 -0.00179
Rb11 0.00004 0.00004 0.00195
Rb12 0.00000 0.00000 0.00142

Rb1 moved by 0.00037 0.00000 -0.01500; energy -147812.719164
Cu1 0.00000 -0.00016 0.00001
Cu2 0.00009 0.00001 0.00006
Cu3 0.00029 -0.00005 -0.00037
Cu4 0.00017 -0.00007 -0.00167
Cu5 -0.00003 0.00003 -0.00036
Cu6 -0.00004 -0.00025 -0.00024
Cu7 -0.00006 -0.00006 -0.00013
Cu8 -0.00027 -0.00026 -0.00018
Se1 0.00008 0.00021 0.00055
Se2 0.00010 0.00008 0.00046
Se3 -0.00004 -0.00001 0.00023
Se4 -0.00011 0.00018 0.00099
Br1 -0.00001 0.00001 0.00140
Br2 0.00001 0.00000 0.00152
Br3 -0.00008 0.00016 0.00106
Br4 0.00000 0.00001 0.00090
Br5 0.00047 0.00000 -0.01411
Br6 -0.00009 0.00006 0.00212
Br7 -0.00001 0.00000 0.00139
Br8 -0.00001 0.00000 0.00088
Br9 -0.00002 0.00004 0.00139
Br10 0.00076 0.00000 -0.01360
Br11 0.00000 0.00000 -0.00685
Br12 0.00000 0.00006 0.00144
Rb1 -0.00126 0.00000 0.03441
Rb2 0.00000 0.00000 -0.00145
Rb3 -0.00002 -0.00004 -0.00126
Rb4 -0.00001 0.00000 -0.00292
Rb5 0.00000 -0.00004 -0.00145
Rb6 -0.00004 0.00004 -0.00193
Rb7 -0.00002 0.00000 0.00201
Rb8 0.00001 0.00000 -0.00130
Rb9 0.00000 0.00000 -0.00289
Rb10 0.00007 0.00000 0.00184
Rb11 0.00006 0.00008 -0.00058
Rb12 0.00001 0.00000 -0.00137

Rb2 moved by 0.01500 0.00000 0.00000; energy -147812.719249
Cu1 -0.00009 -0.00012 0.00083
Cu2 0.00006 0.00002 0.00021
Cu3 0.00018 -0.00006 -0.00012
Cu4 0.00009 -0.00012 -0.00083
Cu5 -0.00006 0.00002 -0.00021
Cu6 0.00012 -0.00026 -0.00003
Cu7 -0.00018 -0.00006 0.00012
Cu8 -0.00012 -0.00025 0.00003
Se1 -0.00001 0.00014 0.00005
Se2 0.00001 0.00014 -0.00005
Se3 0.00003 0.00009 -0.00038
Se4 -0.00003 0.00009 0.00038
Br1 0.01060 0.00001 0.00066
Br2 0.01046 0.00000 0.00073
Br3 0.00000 0.00011 -0.00052
Br4 0.00001 0.00001 0.00002
Br5 0.00001 0.00000 -0.00001
Br6 0.00000 0.00011 0.00051
Br7 0.00024 0.00000 0.00006
Br8 0.00000 0.00000 0.00001
Br9 -0.00001 0.00005 -0.00009
Br10 0.00001 0.00000 -0.00002
Br11 -0.00001 0.00000 0.00001
Br12 0.00001 0.00005 0.00009
Rb1 -0.00001 0.00000 -0.00001
Rb2 -0.02307 0.00000 -0.00145
Rb3 -0.00001 -0.00004 0.00005
Rb4 -0.00008 0.00000 -0.00001
Rb5 -0.00007 -0.00004 -0.00005
Rb6 -0.00005 0.00006 -0.00068
Rb7 0.00000 0.00000 0.00003
Rb8 0.00098 0.00000 0.00007
Rb9 0.00000 0.00000 -0.00002
Rb10 0.00001 0.00000 0.00002
Rb11 0.00005 0.00006 0.00069
Rb12 0.00091 0.00000 -0.00008

Rb2 moved by -0.01500 0.00000 0.00000; energy -147812.719249
Cu1 -0.00009 -0.00012 0.00083
Cu2 0.00006 0.00002 0.00021
Cu3 0.00018 -0.00005 -0.00012
Cu4 0.00009 -0.00012 -0.00084
Cu5 -0.00006 0.00002 -0.00021
Cu6 0.00011 -0.00026 -0.00003
Cu7 -0.00018 -0.00006 0.00012
Cu8 -0.00012 -0.00025 0.00003
Se1 -0.00001 0.00014 0.00005
Se2 0.00001 0.00014 -0.00005
Se3 0.00003 0.00008 -0.00038
Se4 -0.00003 0.00009 0.00038
Br1 -0.01063 0.00001 -0.00126
Br2 -0.01044 0.00000 -0.00022
Br3 0.00000 0.00011 -0.00051
Br4 0.00001 0.00001 0.00003
Br5 0.00000 0.00000 -0.00001
Br6 -0.00001 0.00011 0.00052
Br7 -0.00025 0.00000 -0.00003
Br8 -0.00002 0.00000 0.00001
Br9 -0.00001 0.00005 -0.00009
Br10 0.00001 0.00000 -0.00001
Br11 -0.00001 0.00000 0.00001
Br12 0.00000 0.00005 0.00009
Rb1 -0.00001 0.00000 -0.00002
Rb2 0.02307 0.00000 0.00140
Rb3 -0.00001 -0.00004 0.00004
Rb4 0.00007 0.00000 -0.00002
Rb5 0.00008 -0.00004 -0.00004
Rb6 -0.00005 0.00006 -0.00069
Rb7 0.00000 0.00000 0.00002
Rb8 -0.00098 0.00000 -0.00002
Rb9 0.00000 0.00000 -0.00003
Rb10 0.00001 0.00000 0.00001
Rb11 0.00005 0.00006 0.00068
Rb12 -0.00090 0.00000 0.00011

Rb2 moved by 0.00000 0.01500 0.00000; energy -147812.719217
Cu1 -0.00008 -0.00012 0.00083
Cu2 0.00006 0.00002 0.00021
Cu3 0.00018 -0.00005 -0.00012
Cu4 0.00009 -0.00012 -0.00083
Cu5 -0.00006 0.00002 -0.00021
Cu6 0.00011 -0.00026 -0.00003
Cu7 -0.00018 -0.00006 0.00012
Cu8 -0.00012 -0.00025 0.00003
Se1 -0.00001 0.00014 0.00005
Se2 0.00001 0.00014 -0.00005
Se3 0.00003 0.00008 -0.00038
Se4 -0.00003 0.00009 0.00038
Br1 -0.00001 0.00122 0.00001
Br2 0.00001 0.00122 -0.00005
Br3 0.00000 0.00011 -0.00051
Br4 0.00001 0.00001 0.00003
Br5 0.00001 -0.00001 -0.00001
Br6 0.00000 0.00011 0.00051
Br7 -0.00003 0.01957 0.00001
Br8 -0.00001 -0.00017 0.00000
Br9 -0.00001 0.00005 -0.00009
Br10 0.00001 0.00000 -0.00001
Br11 -0.00001 0.00000 0.00001
Br12 0.00001 -0.00009 0.00009
Rb1 -0.00001 0.00000 -0.00002
Rb2 0.00001 -0.02727 -0.00002
Rb3 -0.00001 -0.00004 0.00005
Rb4 -0.00001 -0.00017 -0.00002
Rb5 0.00001 -0.00022 -0.00004
Rb6 -0.00005 0.00005 -0.00069
Rb7 0.00000 0.00000 0.00003
Rb8 0.00001 0.00309 0.00004
Rb9 0.00000 0.00000 -0.00002
Rb10 0.00001 -0.00001 0.00002
Rb11 0.00005 0.00006 0.00068
Rb12 0.00000 0.00285 0.00000

Rb2 moved by 0.00000 -0.01500 0.00000; energy -147812.719217
Cu1 -0.00009 -0.00012 0.00083
Cu2 0.00006 0.00002 0.00021
Cu3 0.00018 -0.00005 -0.00012
Cu4 0.00009 -0.00012 -0.00083
Cu5 -0.00006 0.00002 -0.00021
Cu6 0.00012 -0.00026 -0.00003
Cu7 -0.00018 -0.00006 0.00012
Cu8 -0.00012 -0.00025 0.00003
Se1 -0.00001 0.00014 0.00005
Se2 0.00001 0.00014 -0.00005
Se3 0.00003 0.00009 -0.00038
Se4 -0.00003 0.00009 0.00038
Br1 -0.00001 -0.00121 0.00001
Br2 0.00001 -0.00123 -0.00005
Br3 0.00000 0.00011 -0.00051
Br4 0.00001 0.00001 0.00003
Br5 0.00001 0.00000 -0.00001
Br6 0.00000 0.00012 0.00051
Br7 -0.00003 -0.01957 0.00001
Br8 -0.00001 0.00016 0.00000
Br9 -0.00001 0.00005 -0.00009
Br10 0.00001 0.00000 -0.00002
Br11 -0.00001 0.00000 0.00001
Br12 0.00001 0.00019 0.00010
Rb1 -0.00001 0.00000 -0.00002
Rb2 0.00001 0.02727 -0.00002
Rb3 -0.00001 -0.00004 0.00005
Rb4 0.00000 0.00017 -0.00002
Rb5 0.00001 0.00014 -0.00004
Rb6 -0.00005 0.00007 -0.00069
Rb7 0.00000 0.00000 0.00003
Rb8 0.00001 -0.00309 0.00004
Rb9 0.00000 0.00000 -0.00002
Rb10 0.00001 0.00001 0.00002
Rb11 0.00005 0.00006 0.00069
Rb12 0.00000 -0.00285 0.00000

Rb2 moved by -0.00037 0.00000 0.01500; energy -147812.719158
Cu1 -0.00017 -0.00007 0.00166
Cu2 0.00003 0.00002 0.00036
Cu3 0.00007 -0.00006 0.00013
Cu4 0.00000 -0.00017 0.00004
Cu5 -0.00009 0.00001 -0.00006
Cu6 0.00027 -0.00026 0.00018
Cu7 -0.00029 -0.00005 0.00037
Cu8 0.00003 -0.00025 0.00024
Se1 -0.00010 0.00008 -0.00046
Se2 -0.00009 0.00020 -0.00055
Se3 0.00011 0.00017 -0.00099
Se4 0.00005 0.00001 -0.00022
Br1 0.00070 0.00001 0.01393
Br2 0.00021 0.00000 0.01433
Br3 0.00009 0.00006 -0.00211
Br4 0.00001 0.00001 -0.00138
Br5 0.00001 0.00000 -0.00154
Br6 0.00009 0.00017 -0.00123
Br7 0.00000 0.00000 0.00693
Br8 -0.00001 0.00000 -0.00085
Br9 0.00000 0.00005 -0.00144
Br10 0.00001 0.00000 -0.00142
Br11 -0.00001 0.00000 -0.00136
Br12 -0.00001 0.00005 -0.00074
Rb1 -0.00001 0.00000 0.00140
Rb2 -0.00085 0.00000 -0.03523
Rb3 0.00000 -0.00004 0.00144
Rb4 -0.00001 0.00000 0.00291
Rb5 0.00002 -0.00004 0.00287
Rb6 -0.00006 0.00007 0.00046
Rb7 0.00000 0.00000 0.00142
Rb8 0.00004 0.00000 -0.00199
Rb9 -0.00001 0.00000 0.00137
Rb10 0.00001 0.00000 0.00132
Rb11 0.00004 0.00004 0.00193
Rb12 -0.00009 -0.00001 -0.00172

Rb2 moved by 0.00037 0.00000 -0.01500; energy -147812.719158
Cu1 0.00000 -0.00016 0.00000
Cu2 0.00009 0.00001 0.00006
Cu3 0.00029 -0.00005 -0.00037
Cu4 0.00018 -0.00007 -0.00171
Cu5 -0.00003 0.00003 -0.00036
Cu6 -0.00004 -0.00025 -0.00024
Cu7 -0.00007 -0.00007 -0.00013
Cu8 -0.00027 -0.00025 -0.00018
Se1 0.00008 0.00020 0.00055
Se2 0.00010 0.00009 0.00046
Se3 -0.00004 0.00000 0.00023
Se4 -0.00011 0.00016 0.00098
Br1 -0.00074 0.00001 -0.01446
Br2 -0.00020 0.00000 -0.01388
Br3 -0.00008 0.00016 0.00109
Br4 0.00002 0.00001 0.00144
Br5 0.00001 0.00000 0.00152
Br6 -0.00009 0.00005 0.00226
Br7 -0.00002 0.00000 -0.00689
Br8 -0.00001 0.00000 0.00087
Br9 -0.00002 0.00004 0.00126
Br10 0.00001 0.00000 0.00139
Br11 -0.00001 0.00000 0.00138
Br12 0.00002 0.00006 0.00092
Rb1 0.00000 0.00000 -0.00144
Rb2 0.00086 0.00000 0.03518
Rb3 -0.00001 -0.00004 -0.00135
Rb4 -0.00001 0.00000 -0.00291
Rb5 -0.00001 -0.00004 -0.00299
Rb6 -0.00003 0.00005 -0.00183
Rb7 0.00000 0.00000 -0.00137
Rb8 -0.00003 0.00000 0.00200
Rb9 0.00000 0.00000 -0.00142
Rb10 0.00000 0.00000 -0.00130
Rb11 0.00006 0.00008 -0.00056
Rb12 0.00010 0.00000 0.00179

Rb3 moved by 0.01500 0.00000 0.00000; energy -147812.719222
Cu1 0.00002 -0.00011 0.00093
Cu2 0.00006 0.00002 0.00021
Cu3 0.00018 -0.00006 -0.00013
Cu4 0.00009 -0.00012 -0.00083
Cu5 -0.00004 0.00002 -0.00021
Cu6 0.00012 -0.00025 -0.00001
Cu7 -0.00018 -0.00006 0.00013
Cu8 -0.00012 -0.00026 0.00002
Se1 0.00000 0.00012 0.00010
Se2 0.00000 0.00014 -0.00005
Se3 0.00004 0.00006 -0.00042
Se4 -0.00004 0.00009 0.00038
Br1 -0.00001 0.00001 -0.00003
Br2 0.00001 0.00000 -0.00002
Br3 0.01363 0.00021 0.00264
Br4 0.01086 0.00001 0.00137
Br5 0.00001 0.00000 -0.00002
Br6 0.00000 0.00011 0.00050
Br7 -0.00001 0.00000 0.00001
Br8 -0.00001 0.00000 0.00000
Br9 0.00037 0.00002 0.00006
Br10 0.00002 0.00000 -0.00002
Br11 0.00000 0.00000 0.00000
Br12 0.00001 0.00005 0.00008
Rb1 -0.00001 0.00000 -0.00001
Rb2 0.00000 0.00000 -0.00002
Rb3 -0.02671 -0.00006 -0.00458
Rb4 -0.00001 0.00000 0.00000
Rb5 0.00001 -0.00004 -0.00004
Rb6 -0.00005 0.00006 -0.00068
Rb7 -0.00007 0.00000 0.00004
Rb8 0.00000 0.00000 0.00003
Rb9 0.00099 0.00000 0.00010
Rb10 0.00001 0.00000 0.00002
Rb11 0.00081 0.00005 0.00040
Rb12 0.00000 0.00000 0.00003

Rb3 moved by -0.01500 0.00000 0.00000; energy -147812.719222
Cu1 -0.00019 -0.00013 0.00073
Cu2 0.00006 0.00002 0.00021
Cu3 0.00018 -0.00004 -0.00011
Cu4 0.00009 -0.00012 -0.00084
Cu5 -0.00008 0.00002 -0.00021
Cu6 0.00011 -0.00026 -0.00004
Cu7 -0.00017 -0.00005 0.00012
Cu8 -0.00011 -0.00025 0.00003
Se1 -0.00002 0.00017 -0.00001
Se2 0.00001 0.00014 -0.00005
Se3 0.00002 0.00011 -0.00034
Se4 -0.00003 0.00008 0.00038
Br1 -0.00001 0.00001 -0.00002
Br2 0.00001 0.00000 0.00000
Br3 -0.01359 0.00001 -0.00300
Br4 -0.01085 0.00000 -0.00188
Br5 0.00001 0.00000 0.00000
Br6 0.00000 0.00011 0.00052
Br7 -0.00001 0.00000 0.00002
Br8 -0.00001 0.00000 0.00002
Br9 -0.00040 0.00008 -0.00024
Br10 0.00000 0.00000 -0.00001
Br11 -0.00001 0.00000 0.00002
Br12 0.00001 0.00005 0.00010
Rb1 -0.00001 0.00000 -0.00003
Rb2 0.00000 0.00000 -0.00004
Rb3 0.02667 -0.00002 0.00457
Rb4 -0.00001 0.00000 -0.00002
Rb5 0.00001 -0.00004 -0.00006
Rb6 -0.00005 0.00006 -0.00069
Rb7 0.00007 0.00000 0.00002
Rb8 0.00000 0.00000 0.00001
Rb9 -0.00099 -0.00001 -0.00016
Rb10 0.00001 0.00000 0.00001
Rb11 -0.00071 0.00007 0.00098
Rb12 0.00000 0.00000 0.00002

Rb3 moved by 0.00000 0.01500 0.00000; energy -147812.719226
Cu1 -0.00004 0.00002 0.00077
Cu2 0.00006 0.00002 0.00021
Cu3 0.00019 -0.00006 -0.00014
Cu4 0.00009 -0.00012 -0.00083
Cu5 -0.00004 0.00000 -0.00021
Cu6 0.00013 -0.00028 -0.00002
Cu7 -0.00020 -0.00005 0.00012
Cu8 -0.00013 -0.00025 0.00003
Se1 -0.00007 0.00020 -0.00001
Se2 -0.00001 0.00015 -0.00006
Se3 -0.00004 0.00016 -0.00038
Se4 -0.00004 0.00009 0.00039
Br1 -0.00001 0.00001 -0.00003
Br2 0.00001 0.00000 -0.00001
Br3 0.00011 0.00031 -0.00048
Br4 0.00001 0.00112 0.00005
Br5 0.00001 0.00000 -0.00001
Br6 0.00000 0.00011 0.00051
Br7 -0.00001 0.00000 0.00001
Br8 -0.00001 0.00000 0.00001
Br9 0.00005 0.01893 -0.00007
Br10 0.00001 -0.00017 -0.00001
Br11 -0.00001 -0.00001 0.00001
Br12 0.00001 0.00005 0.00009
Rb1 -0.00001 -0.00001 -0.00001
Rb2 0.00000 0.00000 -0.00002
Rb3 -0.00007 -0.02602 -0.00001
Rb4 -0.00001 0.00000 -0.00001
Rb5 0.00001 -0.00004 -0.00005
Rb6 -0.00005 0.00006 -0.00068
Rb7 0.00000 -0.00018 0.00004
Rb8 0.00000 0.00000 0.00002
Rb9 -0.00001 0.00319 -0.00005
Rb10 0.00001 0.00000 0.00002
Rb11 0.00005 0.00278 0.00080
Rb12 0.00000 0.00000 0.00003

Rb3 moved by 0.00000 -0.01500 0.00000; energy -147812.719228
Cu1 -0.00013 -0.00026 0.00087
Cu2 0.00006 0.00002 0.00021
Cu3 0.00017 -0.00004 -0.00010
Cu4 0.00009 -0.00012 -0.00083
Cu5 -0.00007 0.00003 -0.00021
Cu6 0.00010 -0.00024 -0.00004
Cu7 -0.00016 -0.00006 0.00012
Cu8 -0.00011 -0.00026 0.00002
Se1 0.00005 0.00009 0.00010
Se2 0.00002 0.00014 -0.00004
Se3 0.00010 0.00001 -0.00038
Se4 -0.00003 0.00008 0.00037
Br1 -0.00001 0.00001 -0.00002
Br2 0.00001 0.00000 -0.00001
Br3 -0.00013 -0.00009 -0.00063
Br4 0.00002 -0.00110 0.00007
Br5 0.00001 0.00000 -0.00001
Br6 0.00000 0.00011 0.00052
Br7 -0.00001 0.00000 0.00002
Br8 -0.00001 0.00000 0.00001
Br9 0.00005 -0.01883 -0.00007
Br10 0.00001 0.00017 -0.00001
Br11 -0.00001 0.00000 0.00001
Br12 0.00001 0.00005 0.00009
Rb1 -0.00001 0.00001 -0.00002
Rb2 0.00000 0.00000 -0.00003
Rb3 -0.00003 0.02595 0.00008
Rb4 -0.00001 0.00000 -0.00002
Rb5 0.00001 -0.00004 -0.00005
Rb6 -0.00005 0.00006 -0.00069
Rb7 0.00000 0.00018 0.00003
Rb8 0.00000 0.00000 0.00001
Rb9 0.00000 -0.00319 -0.00005
Rb10 0.00001 0.00000 0.00001
Rb11 0.00004 -0.00267 0.00063
Rb12 0.00000 0.00000 0.00002

Rb3 moved by -0.00037 0.00000 0.01500; energy -147812.719149
Cu1 -0.00015 -0.00005 0.00209
Cu2 0.00003 0.00002 0.00036
Cu3 0.00009 -0.00004 0.00012
Cu4 0.00000 -0.00017 -0.00001
Cu5 -0.00006 0.00004 0.00003
Cu6 0.00024 -0.00028 0.00017
Cu7 -0.00030 -0.00009 0.00037
Cu8 0.00004 -0.00024 0.00024
Se1 0.00000 0.00004 -0.00033
Se2 -0.00010 0.00021 -0.00053
Se3 0.00004 0.00012 -0.00087
Se4 0.00005 0.00000 -0.00023
Br1 -0.00002 0.00001 -0.00143
Br2 0.00001 0.00000 -0.00141
Br3 0.00274 0.00009 0.01574
Br4 0.00132 0.00001 0.01422
Br5 0.00001 0.00000 -0.00138
Br6 0.00009 0.00017 -0.00109
Br7 -0.00001 0.00000 -0.00138
Br8 -0.00001 0.00000 -0.00139
Br9 0.00006 0.00004 0.00707
Br10 0.00001 0.00000 -0.00087
Br11 -0.00001 0.00000 -0.00151
Br12 0.00002 0.00005 -0.00126
Rb1 -0.00001 0.00000 0.00129
Rb2 0.00000 0.00000 0.00137
Rb3 -0.00394 -0.00008 -0.03659
Rb4 0.00000 0.00000 0.00138
Rb5 0.00001 -0.00004 0.00134
Rb6 -0.00006 0.00008 0.00055
Rb7 0.00000 0.00000 0.00294
Rb8 0.00000 0.00000 0.00142
Rb9 0.00015 0.00000 -0.00215
Rb10 0.00001 0.00000 0.00143
Rb11 -0.00024 0.00015 -0.00111
Rb12 0.00000 0.00000 0.00142

Rb3 moved by 0.00037 0.00000 -0.01500; energy -147812.719147
Cu1 -0.00002 -0.00019 -0.00043
Cu2 0.00009 0.00001 0.00006
Cu3 0.00027 -0.00007 -0.00036
Cu4 0.00017 -0.00007 -0.00166
Cu5 -0.00005 0.00000 -0.00045
Cu6 -0.00001 -0.00024 -0.00022
Cu7 -0.00006 -0.00002 -0.00013
Cu8 -0.00027 -0.00027 -0.00019
Se1 -0.00001 0.00025 0.00043
Se2 0.00011 0.00008 0.00044
Se3 0.00002 0.00005 0.00011
Se4 -0.00011 0.00017 0.00099
Br1 -0.00001 0.00001 0.00138
Br2 0.00001 0.00000 0.00138
Br3 -0.00265 0.00013 -0.01625
Br4 -0.00133 0.00001 -0.01464
Br5 0.00001 0.00000 0.00136
Br6 -0.00009 0.00006 0.00212
Br7 -0.00001 0.00000 0.00141
Br8 -0.00001 0.00000 0.00141
Br9 -0.00008 0.00006 -0.00726
Br10 0.00001 0.00000 0.00084
Br11 -0.00001 0.00000 0.00153
Br12 0.00000 0.00006 0.00144
Rb1 -0.00001 0.00000 -0.00132
Rb2 0.00000 0.00000 -0.00142
Rb3 0.00389 0.00000 0.03668
Rb4 -0.00001 0.00000 -0.00140
Rb5 0.00000 -0.00004 -0.00144
Rb6 -0.00004 0.00004 -0.00193
Rb7 0.00000 0.00000 -0.00292
Rb8 0.00001 0.00000 -0.00138
Rb9 -0.00015 -0.00001 0.00213
Rb10 0.00000 0.00000 -0.00140
Rb11 0.00033 -0.00003 0.00246
Rb12 0.00001 0.00000 -0.00137

Rb4 moved by 0.01500 0.00000 0.00000; energy -147812.719252
Cu1 -0.00009 -0.00012 0.00083
Cu2 0.00006 0.00002 0.00021
Cu3 0.00018 -0.00005 -0.00012
Cu4 0.00009 -0.00012 -0.00083
Cu5 -0.00006 0.00002 -0.00021
Cu6 0.00011 -0.00026 -0.00003
Cu7 -0.00018 -0.00006 0.00012
Cu8 -0.00012 -0.00025 0.00003
Se1 -0.00001 0.00014 0.00005
Se2 0.00001 0.00014 -0.00005
Se3 0.00003 0.00009 -0.00038
Se4 -0.00003 0.00009 0.00038
Br1 -0.00001 0.00001 -0.00003
Br2 0.01038 0.00000 -0.00006
Br3 0.00000 0.00011 -0.00051
Br4 0.00001 0.00001 0.00003
Br5 0.01028 0.00000 0.00025
Br6 0.00000 0.00011 0.00051
Br7 0.00000 0.00000 0.00002
Br8 0.00022 0.00000 0.00002
Br9 -0.00001 0.00005 -0.00009
Br10 0.00001 0.00000 -0.00002
Br11 0.00000 0.00000 0.00001
Br12 0.00001 0.00005 0.00009
Rb1 -0.00008 0.00000 -0.00002
Rb2 -0.00007 0.00000 -0.00003
Rb3 -0.00001 -0.00004 0.00005
Rb4 -0.02265 0.00000 -0.00022
Rb5 0.00001 -0.00004 -0.00005
Rb6 -0.00005 0.00006 -0.00069
Rb7 0.00000 0.00000 0.00003
Rb8 0.00093 0.00000 -0.00003
Rb9 0.00000 0.00000 -0.00002
Rb10 0.00098 0.00000 0.00005
Rb11 0.00005 0.00006 0.00069
Rb12 0.00000 0.00000 0.00002

Rb4 moved by -0.01500 0.00000 0.00000; energy -147812.719252
Cu1 -0.00009 -0.00012 0.00083
Cu2 0.00006 0.00002 0.00021
Cu3 0.00018 -0.00005 -0.00012
Cu4 0.00009 -0.00012 -0.00083
Cu5 -0.00006 0.00002 -0.00021
Cu6 0.00011 -0.00026 -0.00003
Cu7 -0.00018 -0.00006 0.00012
Cu8 -0.00012 -0.00025 0.00003
Se1 -0.00001 0.00014 0.00005
Se2 0.00001 0.00014 -0.00005
Se3 0.00003 0.00009 -0.00038
Se4 -0.00003 0.00009 0.00038
Br1 -0.00001 0.00001 -0.00002
Br2 -0.01036 0.00000 -0.00050
Br3 0.00000 0.00011 -0.00051
Br4 0.00001 0.00001 0.00003
Br5 -0.01027 0.00000 0.00027
Br6 0.00000 0.00011 0.00051
Br7 -0.00002 0.00000 0.00002
Br8 -0.00023 0.00000 0.00000
Br9 -0.00001 0.00005 -0.00009
Br10 0.00001 0.00000 -0.00001
Br11 -0.00002 0.00000 0.00001
Br12 0.00001 0.00005 0.00009
Rb1 0.00006 0.00000 -0.00002
Rb2 0.00007 0.00000 -0.00002
Rb3 -0.00001 -0.00004 0.00005
Rb4 0.02265 0.00000 0.00020
Rb5 0.00001 -0.00004 -0.00005
Rb6 -0.00005 0.00006 -0.00069
Rb7 0.00000 0.00000 0.00003
Rb8 -0.00092 0.00000 0.00005
Rb9 0.00000 0.00000 -0.00002
Rb10 -0.00097 0.00000 -0.00001
Rb11 0.00005 0.00006 0.00068
Rb12 0.00000 -0.00001 0.00002

Rb4 moved by 0.00000 0.01500 0.00000; energy -147812.719216
Cu1 -0.00009 -0.00012 0.00083
Cu2 0.00006 0.00002 0.00021
Cu3 0.00018 -0.00005 -0.00012
Cu4 0.00009 -0.00012 -0.00083
Cu5 -0.00006 0.00002 -0.00021
Cu6 0.00011 -0.00026 -0.00003
Cu7 -0.00018 -0.00006 0.00012
Cu8 -0.00012 -0.00025 0.00003
Se1 -0.00001 0.00014 0.00005
Se2 0.00001 0.00014 -0.00005
Se3 0.00003 0.00009 -0.00038
Se4 -0.00003 0.00009 0.00038
Br1 -0.00001 0.00000 -0.00003
Br2 0.00001 0.00125 0.00002
Br3 0.00000 0.00011 -0.00051
Br4 0.00001 0.00001 0.00003
Br5 0.00001 0.00125 -0.00004
Br6 0.00000 0.00011 0.00051
Br7 -0.00001 -0.00015 0.00002
Br8 -0.00002 0.01964 0.00000
Br9 -0.00001 0.00005 -0.00009
Br10 0.00001 -0.00001 -0.00001
Br11 -0.00001 -0.00017 0.00001
Br12 0.00001 0.00005 0.00009
Rb1 -0.00001 -0.00017 -0.00002
Rb2 0.00000 -0.00017 -0.00002
Rb3 -0.00001 -0.00004 0.00005
Rb4 0.00000 -0.02744 -0.00001
Rb5 0.00001 -0.00004 -0.00005
Rb6 -0.00005 0.00006 -0.00068
Rb7 0.00000 -0.00001 0.00003
Rb8 0.00001 0.00291 -0.00001
Rb9 0.00000 0.00000 -0.00002
Rb10 0.00001 0.00306 0.00004
Rb11 0.00005 0.00006 0.00068
Rb12 0.00000 -0.00001 0.00002

Rb4 moved by 0.00000 -0.01500 0.00000; energy -147812.719216
Cu1 -0.00009 -0.00012 0.00083
Cu2 0.00006 0.00002 0.00021
Cu3 0.00018 -0.00005 -0.00012
Cu4 0.00009 -0.00012 -0.00083
Cu5 -0.00006 0.00002 -0.00021
Cu6 0.00011 -0.00026 -0.00003
Cu7 -0.00018 -0.00006 0.00012
Cu8 -0.00012 -0.00025 0.00003
Se1 -0.00001 0.00014 0.00005
Se2 0.00001 0.00014 -0.00005
Se3 0.00003 0.00009 -0.00038
Se4 -0.00003 0.00009 0.00038
Br1 -0.00001 0.00001 -0.00003
Br2 0.00001 -0.00125 0.00002
Br3 0.00000 0.00011 -0.00051
Br4 0.00001 0.00001 0.00003
Br5 0.00001 -0.00126 -0.00004
Br6 0.00000 0.00011 0.00051
Br7 -0.00001 0.00015 0.00002
Br8 -0.00002 -0.01965 0.00000
Br9 -0.00001 0.00005 -0.00009
Br10 0.00001 0.00001 -0.00001
Br11 -0.00001 0.00016 0.00001
Br12 0.00001 0.00005 0.00009
Rb1 -0.00001 0.00017 -0.00002
Rb2 0.00000 0.00017 -0.00002
Rb3 -0.00001 -0.00004 0.00005
Rb4 0.00000 0.02744 -0.00001
Rb5 0.00001 -0.00004 -0.00005
Rb6 -0.00005 0.00006 -0.00068
Rb7 0.00000 0.00001 0.00003
Rb8 0.00001 -0.00291 -0.00001
Rb9 0.00000 0.00000 -0.00002
Rb10 0.00001 -0.00306 0.00004
Rb11 0.00005 0.00006 0.00068
Rb12 0.00000 0.00000 0.00002

Rb4 moved by -0.00037 0.00000 0.01500; energy -147812.719161
Cu1 -0.00017 -0.00007 0.00166
Cu2 0.00003 0.00003 0.00036
Cu3 0.00007 -0.00006 0.00013
Cu4 0.00000 -0.00017 0.00000
Cu5 -0.00008 0.00001 -0.00006
Cu6 0.00027 -0.00026 0.00018
Cu7 -0.00029 -0.00005 0.00037
Cu8 0.00004 -0.00025 0.00024
Se1 -0.00010 0.00008 -0.00046
Se2 -0.00008 0.00020 -0.00055
Se3 0.00011 0.00017 -0.00099
Se4 0.00004 0.00000 -0.00023
Br1 -0.00002 0.00001 -0.00157
Br2 -0.00001 0.00000 0.01375
Br3 0.00009 0.00006 -0.00211
Br4 0.00001 0.00001 -0.00136
Br5 -0.00027 0.00000 0.01418
Br6 0.00008 0.00017 -0.00110
Br7 -0.00002 0.00000 -0.00086
Br8 -0.00001 0.00000 0.00689
Br9 0.00000 0.00005 -0.00145
Br10 0.00001 0.00000 -0.00154
Br11 0.00000 0.00000 -0.00085
Br12 0.00002 0.00005 -0.00124
Rb1 -0.00001 0.00000 0.00289
Rb2 0.00001 0.00000 0.00287
Rb3 0.00000 -0.00004 0.00144
Rb4 0.00035 0.00000 -0.03477
Rb5 0.00001 -0.00004 0.00137
Rb6 -0.00006 0.00008 0.00055
Rb7 0.00000 0.00000 0.00134
Rb8 -0.00005 0.00000 -0.00178
Rb9 -0.00001 0.00000 0.00140
Rb10 0.00001 0.00000 -0.00197
Rb11 0.00004 0.00004 0.00193
Rb12 0.00000 0.00000 0.00133

Rb4 moved by 0.00037 0.00000 -0.01500; energy -147812.719161
Cu1 0.00000 -0.00016 0.00000
Cu2 0.00009 0.00001 0.00006
Cu3 0.00029 -0.00005 -0.00037
Cu4 0.00017 -0.00007 -0.00167
Cu5 -0.00003 0.00003 -0.00036
Cu6 -0.00004 -0.00025 -0.00024
Cu7 -0.00007 -0.00006 -0.00013
Cu8 -0.00027 -0.00026 -0.00018
Se1 0.00008 0.00020 0.00055
Se2 0.00010 0.00008 0.00046
Se3 -0.00004 0.00000 0.00023
Se4 -0.00011 0.00017 0.00099
Br1 0.00000 0.00001 0.00152
Br2 0.00004 0.00000 -0.01425
Br3 -0.00009 0.00016 0.00109
Br4 0.00002 0.00001 0.00141
Br5 0.00026 0.00000 -0.01373
Br6 -0.00009 0.00006 0.00212
Br7 -0.00001 0.00000 0.00089
Br8 -0.00001 0.00000 -0.00687
Br9 -0.00002 0.00004 0.00127
Br10 0.00000 0.00000 0.00151
Br11 -0.00001 0.00000 0.00087
Br12 0.00000 0.00006 0.00141
Rb1 0.00000 0.00000 -0.00290
Rb2 -0.00001 0.00000 -0.00295
Rb3 -0.00001 -0.00004 -0.00135
Rb4 -0.00035 0.00000 0.03475
Rb5 0.00000 -0.00004 -0.00146
Rb6 -0.00004 0.00004 -0.00192
Rb7 0.00000 0.00000 -0.00128
Rb8 0.00006 0.00000 0.00184
Rb9 0.00000 0.00000 -0.00144
Rb10 0.00000 0.00000 0.00197
Rb11 0.00006 0.00008 -0.00056
Rb12 0.00001 0.00000 -0.00129

Rb6 moved by 0.01500 0.00000 0.00000; energy -147812.719316
Cu1 -0.00010 -0.00013 0.00084
Cu2 0.00012 0.00006 0.00019
Cu3 0.00017 -0.00008 -0.00009
Cu4 -0.00009 -0.00013 -0.00096
Cu5 -0.00008 0.00003 -0.00018
Cu6 0.00021 -0.00029 -0.00007
Cu7 -0.00024 -0.00007 0.00007
Cu8 -0.00019 -0.00029 -0.00004
Se1 -0.00001 0.00013 0.00003
Se2 -0.00041 -0.00115 0.00251
Se3 0.00010 0.00010 -0.00038
Se4 0.00397 -0.00228 -0.00471
Br1 0.00000 0.00001 -0.00002
Br2 0.00001 0.00000 0.00000
Br3 0.00000 0.00011 -0.00050
Br4 0.00001 0.00001 0.00004
Br5 0.00001 0.00000 0.00000
Br6 -0.00008 0.00003 0.00049
Br7 -0.00001 0.00000 0.00002
Br8 -0.00001 0.00000 0.00002
Br9 -0.00001 0.00005 -0.00008
Br10 0.00001 0.00000 0.00000
Br11 -0.00001 0.00000 0.00002
Br12 0.00995 0.00000 -0.00289
Rb1 -0.00001 0.00000 -0.00003
Rb2 0.00000 0.00000 -0.00004
Rb3 -0.00001 -0.00004 0.00004
Rb4 -0.00001 0.00000 -0.00002
Rb5 0.00077 -0.00004 -0.00030
Rb6 -0.01407 0.00392 0.00537
Rb7 0.00000 0.00000 0.00002
Rb8 0.00001 0.00000 0.00001
Rb9 0.00000 0.00000 -0.00003
Rb10 0.00001 0.00000 0.00000
Rb11 0.00005 0.00006 0.00067
Rb12 -0.00006 0.00000 0.00002

Rb6 moved by -0.01500 0.00000 0.00000; energy -147812.719317
Cu1 -0.00008 -0.00011 0.00082
Cu2 0.00000 -0.00002 0.00023
Cu3 0.00019 -0.00003 -0.00015
Cu4 0.00026 -0.00010 -0.00070
Cu5 -0.00004 0.00001 -0.00024
Cu6 0.00002 -0.00022 0.00001
Cu7 -0.00012 -0.00004 0.00017
Cu8 -0.00005 -0.00022 0.00009
Se1 0.00000 0.00016 0.00006
Se2 0.00045 0.00142 -0.00257
Se3 -0.00003 0.00007 -0.00038
Se4 -0.00401 0.00237 0.00528
Br1 -0.00002 0.00001 -0.00004
Br2 0.00001 0.00000 -0.00002
Br3 0.00000 0.00011 -0.00052
Br4 0.00001 0.00001 0.00002
Br5 0.00001 0.00000 -0.00002
Br6 0.00005 0.00021 0.00053
Br7 -0.00001 0.00000 0.00001
Br8 -0.00001 0.00000 0.00000
Br9 -0.00001 0.00005 -0.00010
Br10 0.00001 0.00000 -0.00003
Br11 -0.00001 0.00000 0.00000
Br12 -0.00997 0.00011 0.00359
Rb1 -0.00001 0.00000 -0.00001
Rb2 0.00000 0.00000 -0.00001
Rb3 -0.00001 -0.00004 0.00006
Rb4 -0.00001 0.00000 0.00000
Rb5 -0.00075 -0.00004 0.00022
Rb6 0.01398 -0.00373 -0.00711
Rb7 0.00000 0.00000 0.00004
Rb8 0.00001 0.00000 0.00003
Rb9 0.00000 0.00000 -0.00001
Rb10 0.00001 0.00000 0.00003
Rb11 0.00005 0.00006 0.00070
Rb12 0.00007 -0.00001 0.00003

Rb6 moved by 0.00000 0.01500 0.00000; energy -147812.719222
Cu1 -0.00001 -0.00015 0.00087
Cu2 -0.00012 0.00053 0.00023
Cu3 0.00001 -0.00024 0.00012
Cu4 -0.00006 0.00145 -0.00040
Cu5 0.00007 -0.00006 -0.00027
Cu6 0.00003 -0.00035 -0.00024
Cu7 0.00000 0.00041 -0.00004
Cu8 0.00012 0.00016 0.00024
Se1 -0.00016 0.00010 -0.00014
Se2 -0.00150 0.00210 -0.00562
Se3 -0.00010 0.00001 -0.00010
Se4 -0.00227 0.00039 0.00281
Br1 -0.00001 -0.00012 -0.00002
Br2 0.00001 0.00000 -0.00003
Br3 0.00001 0.00014 -0.00054
Br4 0.00001 0.00001 0.00001
Br5 0.00001 0.00000 -0.00003
Br6 0.00011 0.01823 0.00090
Br7 -0.00001 -0.00001 -0.00001
Br8 -0.00001 0.00000 -0.00001
Br9 -0.00001 0.00005 -0.00010
Br10 0.00001 0.00000 -0.00003
Br11 -0.00001 0.00000 -0.00001
Br12 0.00013 0.00146 0.00008
Rb1 -0.00001 0.00000 0.00000
Rb2 0.00000 -0.00001 -0.00001
Rb3 -0.00001 -0.00004 0.00006
Rb4 -0.00001 0.00000 0.00000
Rb5 0.00002 0.00268 -0.00011
Rb6 0.00369 -0.02666 0.00151
Rb7 0.00000 0.00000 0.00004
Rb8 0.00001 0.00000 0.00004
Rb9 0.00000 0.00000 -0.00001
Rb10 0.00001 0.00000 0.00003
Rb11 0.00005 0.00009 0.00070
Rb12 0.00000 -0.00016 0.00006

Rb6 moved by 0.00000 -0.01500 0.00000; energy -147812.719220
Cu1 -0.00016 -0.00008 0.00079
Cu2 0.00024 -0.00049 0.00019
Cu3 0.00035 0.00012 -0.00036
Cu4 0.00025 -0.00171 -0.00132
Cu5 -0.00018 0.00009 -0.00016
Cu6 0.00020 -0.00016 0.00018
Cu7 -0.00036 -0.00052 0.00028
Cu8 -0.00035 -0.00066 -0.00018
Se1 0.00015 0.00019 0.00023
Se2 0.00149 -0.00181 0.00540
Se3 0.00016 0.00016 -0.00066
Se4 0.00221 -0.00021 -0.00208
Br1 -0.00001 0.00013 -0.00004
Br2 0.00001 0.00000 0.00001
Br3 0.00000 0.00009 -0.00048
Br4 0.00001 0.00001 0.00005
Br5 0.00001 0.00000 0.00001
Br6 0.00006 -0.01814 0.00021
Br7 -0.00001 0.00001 0.00004
Br8 -0.00001 0.00000 0.00003
Br9 -0.00001 0.00005 -0.00007
Br10 0.00001 0.00000 0.00000
Br11 -0.00001 0.00000 0.00003
Br12 -0.00010 -0.00136 0.00004
Rb1 -0.00001 0.00000 -0.00004
Rb2 0.00000 0.00001 -0.00004
Rb3 -0.00001 -0.00004 0.00003
Rb4 -0.00001 0.00000 -0.00003
Rb5 -0.00001 -0.00276 0.00007
Rb6 -0.00396 0.02692 -0.00272
Rb7 0.00000 0.00000 0.00001
Rb8 0.00000 0.00000 0.00000
Rb9 0.00000 0.00000 -0.00004
Rb10 0.00001 0.00000 0.00000
Rb11 0.00005 0.00003 0.00067
Rb12 0.00000 0.00015 -0.00002

Rb6 moved by -0.00037 0.00000 0.01500; energy -147812.719140
Cu1 -0.00013 -0.00007 0.00163
Cu2 0.00005 -0.00004 0.00086
Cu3 0.00000 -0.00010 0.00012
Cu4 0.00034 0.00114 -0.00610
Cu5 -0.00006 0.00001 -0.00009
Cu6 0.00018 -0.00019 0.00024
Cu7 -0.00015 -0.00042 0.00035
Cu8 -0.00015 0.00016 0.00045
Se1 -0.00011 0.00007 -0.00033
Se2 0.00243 -0.00552 0.00999
Se3 0.00006 0.00025 -0.00098
Se4 -0.00500 0.00284 0.00768
Br1 -0.00001 0.00002 -0.00065
Br2 0.00001 0.00000 -0.00122
Br3 0.00007 0.00007 -0.00190
Br4 0.00001 0.00001 -0.00123
Br5 0.00001 0.00000 -0.00125
Br6 -0.00039 -0.00034 0.00908
Br7 -0.00001 0.00000 -0.00138
Br8 -0.00001 0.00000 -0.00124
Br9 0.00000 0.00005 -0.00130
Br10 0.00001 0.00000 -0.00126
Br11 -0.00001 0.00000 -0.00123
Br12 -0.00344 0.00017 0.01392
Rb1 -0.00001 0.00000 0.00123
Rb2 0.00000 0.00000 0.00112
Rb3 0.00000 -0.00004 0.00129
Rb4 -0.00001 0.00000 0.00123
Rb5 -0.00031 -0.00012 -0.00185
Rb6 0.00657 0.00201 -0.03680
Rb7 0.00000 0.00000 0.00127
Rb8 0.00000 0.00000 0.00129
Rb9 -0.00001 0.00000 0.00122
Rb10 0.00001 0.00000 0.00126
Rb11 0.00003 0.00004 0.00180
Rb12 0.00001 0.00001 0.00279

Rb6 moved by 0.00037 0.00000 -0.01500; energy -147812.719159
Cu1 -0.00004 -0.00017 0.00003
Cu2 0.00007 0.00008 -0.00046
Cu3 0.00036 -0.00001 -0.00036
Cu4 -0.00016 -0.00139 0.00446
Cu5 -0.00005 0.00002 -0.00033
Cu6 0.00005 -0.00031 -0.00030
Cu7 -0.00021 0.00031 -0.00011
Cu8 -0.00008 -0.00067 -0.00041
Se1 0.00011 0.00022 0.00042
Se2 -0.00252 0.00609 -0.01048
Se3 0.00001 -0.00008 0.00021
Se4 0.00513 -0.00283 -0.00717
Br1 -0.00001 0.00000 0.00060
Br2 0.00001 0.00000 0.00120
Br3 -0.00007 0.00015 0.00087
Br4 0.00002 0.00001 0.00128
Br5 0.00001 0.00000 0.00123
Br6 0.00037 0.00057 -0.00809
Br7 -0.00001 0.00000 0.00141
Br8 -0.00001 0.00000 0.00126
Br9 -0.00002 0.00004 0.00112
Br10 0.00001 0.00000 0.00123
Br11 -0.00001 0.00000 0.00126
Br12 0.00330 -0.00006 -0.01326
Rb1 0.00000 0.00000 -0.00126
Rb2 0.00000 0.00000 -0.00117
Rb3 -0.00001 -0.00004 -0.00119
Rb4 -0.00001 0.00000 -0.00125
Rb5 0.00031 0.00004 0.00173
Rb6 -0.00660 -0.00203 0.03564
Rb7 0.00000 0.00000 -0.00122
Rb8 0.00001 0.00000 -0.00125
Rb9 0.00000 0.00000 -0.00126
Rb10 0.00001 0.00000 -0.00123
Rb11 0.00006 0.00007 -0.00042
Rb12 0.00000 -0.00002 -0.00272

Rb9 moved by 0.01500 0.00000 0.00000; energy -147812.719259
Cu1 -0.00008 -0.00012 0.00083
Cu2 0.00006 0.00002 0.00021
Cu3 0.00018 -0.00005 -0.00012
Cu4 0.00009 -0.00012 -0.00084
Cu5 -0.00006 0.00002 -0.00021
Cu6 0.00011 -0.00026 -0.00003
Cu7 -0.00018 -0.00006 0.00012
Cu8 -0.00012 -0.00025 0.00003
Se1 -0.00001 0.00014 0.00005
Se2 0.00001 0.00014 -0.00005
Se3 0.00003 0.00008 -0.00038
Se4 -0.00003 0.00009 0.00038
Br1 -0.00001 0.00001 -0.00002
Br2 0.00001 0.00000 0.00000
Br3 0.00000 0.00011 -0.00051
Br4 0.00027 0.00001 -0.00003
Br5 0.00001 0.00000 0.00000
Br6 0.00000 0.00011 0.00052
Br7 -0.00001 0.00000 0.00002
Br8 -0.00001 0.00000 0.00002
Br9 0.00968 0.00005 -0.00164
Br10 0.00999 0.00000 -0.00122
Br11 0.00000 0.00000 0.00001
Br12 0.00001 0.00005 0.00010
Rb1 -0.00008 0.00000 -0.00002
Rb2 0.00000 0.00000 -0.00004
Rb3 0.00098 -0.00004 0.00023
Rb4 -0.00001 0.00000 -0.00002
Rb5 0.00001 -0.00004 -0.00006
Rb6 -0.00005 0.00006 -0.00069
Rb7 0.00090 0.00000 -0.00005
Rb8 0.00001 0.00000 0.00001
Rb9 -0.02171 0.00000 0.00269
Rb10 0.00001 0.00000 0.00001
Rb11 -0.00002 0.00006 0.00069
Rb12 0.00000 0.00000 0.00002

Rb9 moved by -0.01500 0.00000 0.00000; energy -147812.719259
Cu1 -0.00009 -0.00012 0.00083
Cu2 0.00006 0.00002 0.00021
Cu3 0.00018 -0.00005 -0.00012
Cu4 0.00009 -0.00012 -0.00083
Cu5 -0.00006 0.00002 -0.00021
Cu6 0.00012 -0.00026 -0.00003
Cu7 -0.00018 -0.00006 0.00012
Cu8 -0.00012 -0.00025 0.00003
Se1 -0.00001 0.00014 0.00004
Se2 0.00001 0.00014 -0.00005
Se3 0.00003 0.00009 -0.00038
Se4 -0.00003 0.00009 0.00038
Br1 -0.00001 0.00001 -0.00003
Br2 0.00001 0.00000 -0.00002
Br3 0.00000 0.00011 -0.00051
Br4 -0.00024 0.00001 0.00008
Br5 0.00001 0.00000 -0.00002
Br6 0.00000 0.00011 0.00050
Br7 -0.00001 0.00000 0.00001
Br8 -0.00001 0.00000 0.00000
Br9 -0.00972 0.00005 0.00197
Br10 -0.00997 0.00000 0.00067
Br11 -0.00001 0.00000 0.00001
Br12 0.00001 0.00005 0.00008
Rb1 0.00006 0.00000 -0.00001
Rb2 0.00000 0.00000 -0.00002
Rb3 -0.00100 -0.00004 -0.00012
Rb4 -0.00001 0.00000 -0.00001
Rb5 0.00001 -0.00004 -0.00004
Rb6 -0.00005 0.00006 -0.00068
Rb7 -0.00090 0.00000 0.00009
Rb8 0.00000 0.00000 0.00003
Rb9 0.02171 0.00000 -0.00273
Rb10 0.00001 0.00000 0.00002
Rb11 0.00011 0.00006 0.00068
Rb12 0.00000 0.00000 0.00003

Rb9 moved by 0.00000 0.01500 0.00000; energy -147812.719217
Cu1 -0.00009 -0.00014 0.00084
Cu2 0.00006 0.00002 0.00021
Cu3 0.00018 -0.00006 -0.00012
Cu4 0.00009 -0.00012 -0.00083
Cu5 -0.00006 0.00002 -0.00021
Cu6 0.00012 -0.00026 -0.00003
Cu7 -0.00018 -0.00006 0.00012
Cu8 -0.00012 -0.00025 0.00003
Se1 0.00000 0.00014 0.00006
Se2 0.00001 0.00014 -0.00005
Se3 0.00004 0.00008 -0.00039
Se4 -0.00003 0.00009 0.00038
Br1 -0.00001 0.00001 -0.00003
Br2 0.00001 0.00000 -0.00001
Br3 -0.00001 -0.00002 -0.00052
Br4 -0.00002 0.01937 0.00001
Br5 0.00001 -0.00001 -0.00001
Br6 0.00000 0.00011 0.00051
Br7 -0.00001 0.00000 0.00002
Br8 -0.00001 0.00000 0.00001
Br9 0.00000 0.00131 -0.00012
Br10 0.00001 0.00129 0.00002
Br11 -0.00001 -0.00015 0.00002
Br12 0.00001 0.00005 0.00009
Rb1 -0.00001 -0.00016 -0.00001
Rb2 0.00000 0.00000 -0.00003
Rb3 0.00000 0.00315 0.00008
Rb4 0.00000 0.00000 -0.00001
Rb5 0.00001 -0.00004 -0.00005
Rb6 -0.00005 0.00006 -0.00068
Rb7 0.00000 0.00285 0.00000
Rb8 0.00001 0.00000 0.00002
Rb9 0.00002 -0.02732 -0.00001
Rb10 0.00001 -0.00001 0.00001
Rb11 0.00005 -0.00009 0.00067
Rb12 0.00000 0.00000 0.00003

Rb9 moved by 0.00000 -0.01500 0.00000; energy -147812.719217
Cu1 -0.00008 -0.00010 0.00083
Cu2 0.00006 0.00002 0.00021
Cu3 0.00018 -0.00005 -0.00012
Cu4 0.00009 -0.00012 -0.00083
Cu5 -0.00006 0.00002 -0.00021
Cu6 0.00011 -0.00025 -0.00003
Cu7 -0.00018 -0.00006 0.00012
Cu8 -0.00012 -0.00025 0.00003
Se1 -0.00001 0.00015 0.00003
Se2 0.00001 0.00014 -0.00005
Se3 0.00003 0.00009 -0.00037
Se4 -0.00003 0.00009 0.00038
Br1 -0.00001 0.00001 -0.00003
Br2 0.00001 0.00000 -0.00001
Br3 0.00001 0.00024 -0.00052
Br4 -0.00002 -0.01935 0.00001
Br5 0.00001 0.00000 -0.00001
Br6 0.00000 0.00011 0.00051
Br7 -0.00001 0.00000 0.00002
Br8 -0.00001 0.00000 0.00001
Br9 0.00000 -0.00121 -0.00012
Br10 0.00001 -0.00129 0.00002
Br11 -0.00001 0.00014 0.00002
Br12 0.00001 0.00005 0.00009
Rb1 -0.00001 0.00016 -0.00001
Rb2 0.00000 0.00000 -0.00003
Rb3 -0.00001 -0.00323 0.00007
Rb4 -0.00001 0.00000 -0.00001
Rb5 0.00001 -0.00004 -0.00005
Rb6 -0.00005 0.00006 -0.00068
Rb7 0.00000 -0.00285 0.00000
Rb8 0.00001 0.00000 0.00002
Rb9 0.00002 0.02731 -0.00001
Rb10 0.00001 0.00001 0.00001
Rb11 0.00005 0.00021 0.00069
Rb12 0.00000 0.00000 0.00003

Rb9 moved by -0.00037 0.00000 0.01500; energy -147812.719166
Cu1 -0.00014 -0.00010 0.00146
Cu2 0.00003 0.00003 0.00035
Cu3 0.00007 -0.00005 0.00012
Cu4 0.00000 -0.00017 0.00000
Cu5 -0.00008 0.00000 -0.00006
Cu6 0.00027 -0.00028 0.00018
Cu7 -0.00029 -0.00003 0.00037
Cu8 0.00004 -0.00027 0.00023
Se1 -0.00009 0.00004 -0.00046
Se2 -0.00008 0.00020 -0.00056
Se3 0.00010 0.00023 -0.00103
Se4 0.00004 -0.00001 -0.00023
Br1 -0.00002 0.00001 -0.00144
Br2 0.00001 0.00000 -0.00142
Br3 0.00010 0.00010 -0.00153
Br4 -0.00001 0.00001 0.00690
Br5 0.00001 0.00000 -0.00154
Br6 0.00008 0.00016 -0.00109
Br7 -0.00001 0.00000 -0.00138
Br8 -0.00001 0.00000 -0.00136
Br9 -0.00214 0.00006 0.01381
Br10 -0.00112 0.00000 0.01345
Br11 -0.00001 0.00000 -0.00085
Br12 0.00002 0.00005 -0.00126
Rb1 0.00000 0.00000 0.00285
Rb2 0.00000 0.00000 0.00137
Rb3 0.00010 -0.00004 -0.00211
Rb4 -0.00001 0.00000 0.00141
Rb5 0.00001 -0.00004 0.00135
Rb6 -0.00006 0.00008 0.00056
Rb7 -0.00012 0.00000 -0.00172
Rb8 0.00000 0.00000 0.00141
Rb9 0.00325 0.00000 -0.03400
Rb10 0.00001 0.00000 0.00132
Rb11 0.00005 0.00002 0.00345
Rb12 0.00000 0.00000 0.00142

Rb9 moved by 0.00037 0.00000 -0.01500; energy -147812.719167
Cu1 -0.00003 -0.00014 0.00021
Cu2 0.00008 0.00001 0.00007
Cu3 0.00029 -0.00006 -0.00036
Cu4 0.00017 -0.00007 -0.00167
Cu5 -0.00004 0.00003 -0.00037
Cu6 -0.00004 -0.00023 -0.00024
Cu7 -0.00006 -0.00008 -0.00013
Cu8 -0.00027 -0.00024 -0.00018
Se1 0.00008 0.00024 0.00055
Se2 0.00009 0.00008 0.00047
Se3 -0.00004 -0.00006 0.00027
Se4 -0.00011 0.00018 0.00099
Br1 -0.00001 0.00001 0.00138
Br2 0.00001 0.00000 0.00139
Br3 -0.00010 0.00013 0.00051
Br4 0.00003 0.00001 -0.00684
Br5 0.00001 0.00000 0.00152
Br6 -0.00009 0.00006 0.00211
Br7 -0.00001 0.00000 0.00141
Br8 -0.00001 0.00000 0.00138
Br9 0.00203 0.00004 -0.01351
Br10 0.00121 0.00000 -0.01395
Br11 -0.00001 0.00000 0.00088
Br12 0.00000 0.00006 0.00144
Rb1 -0.00001 0.00000 -0.00291
Rb2 0.00000 0.00000 -0.00142
Rb3 -0.00011 -0.00004 0.00218
Rb4 -0.00001 0.00000 -0.00143
Rb5 0.00000 -0.00003 -0.00144
Rb6 -0.00004 0.00004 -0.00193
Rb7 0.00012 0.00000 0.00179
Rb8 0.00001 0.00000 -0.00138
Rb9 -0.00323 -0.00001 0.03395
Rb10 0.00001 0.00000 -0.00130
Rb11 0.00005 0.00010 -0.00206
Rb12 0.00001 0.00000 -0.00137
```

The force constants are Φ(iα, jβ) = −ΔF(jβ)/Δu(iα), with the forces at rest taken off. In the first cell the force on Cu1 changes by -0.06646 eV/Å along its shift, so its spring that way is 0.06646/0.015 = 4.431 eV/Å² from this one sense. The two senses are averaged, and symmetry supplies the other atoms.

An exact Φ is symmetric, and each row sums to zero over the atoms, since moving the whole crystal costs nothing. The raw one is asymmetric by 0.00016 eV/Å² in root mean square and 0.0033 at most, and its sums miss zero by up to 0.00029. Both faults were taken out. That repair, weighted by the masses and applied to a mode's eigenvector, measures the mode's noise, which is taken as no less than the root-mean-square asymmetry divided by the mode's mean mass, weighted by the squared displacements. For the lowest mode its size is 2.12e-06 eV/Å²/amu, which is worth 521.47 × √2.12e-06 = 0.8 cm⁻¹. A mode whose frequency is under its own noise can't be told from zero.

Each site's own block of Φ gives the springs that hold it when all other atoms stand still, and the frequencies at which it would rattle alone:

| Site | Atoms | Principal springs (eV/Å²) | Lone frequencies (cm⁻¹) |
| --- | --- | --- | --- |
| Cu1 | 2 | 2.31 7.28 9.04 | 100 176 197 |
| Cu2 | 2 | 1.84 2.43 11.22 | 89 102 219 |
| Cu3 | 2 | 2.14 3.95 11.23 | 96 130 219 |
| Cu6 | 2 | 2.13 4.26 13.07 | 95 135 236 |
| Se1 | 2 | 5.17 8.51 12.31 | 133 171 206 |
| Se3 | 2 | 5.33 7.42 11.63 | 135 160 200 |
| Br1 | 2 | 1.54 1.68 2.27 | 72 76 88 |
| Br2 | 2 | 1.54 1.70 2.19 | 72 76 86 |
| Br3 | 2 | 1.19 1.89 5.38 | 64 80 135 |
| Br5 | 2 | 1.52 1.71 2.16 | 72 76 86 |
| Br7 | 2 | 1.48 1.71 2.15 | 71 76 86 |
| Br9 | 2 | 1.32 1.69 2.25 | 67 76 87 |
| Rb1 | 2 | 1.48 1.83 2.30 | 69 76 85 |
| Rb2 | 2 | 1.53 1.82 2.36 | 70 76 87 |
| Rb3 | 2 | 1.66 1.73 2.57 | 73 74 90 |
| Rb4 | 2 | 1.51 1.83 2.32 | 69 76 86 |
| Rb6 | 2 | 0.75 1.86 2.52 | 49 77 90 |
| Rb9 | 2 | 1.41 1.82 2.30 | 67 76 86 |

### The modes

Dividing Φ by the square roots of the two masses gives the dynamical matrix, whose eigenvalues are the squared frequencies. Three are the crystal's rigid translations, which leaves 105 optical modes. The matrix was first split by the point group's representations, so that each mode has a label however close two frequencies lie. By symmetry the optical modes are 53A + 52B, allowed in both Raman and infrared spectra.

For the highest mode the eigenvalue is 0.3379 eV/Å²/amu, and 521.47 × √0.3379 = 303.1 cm⁻¹. These are transverse frequencies, without the field of a long polar wave. The number of atoms that take part is the inverse of the sum of the squares of their shares of the kinetic energy.

| Mode | cm⁻¹ | THz | Symmetry | Allowed in | Atoms taking part | Kinetic energy and motion |
| --- | --- | --- | --- | --- | --- | --- |
| 1 | 9.3 | 0.28 | A | Raman and infrared | 24.9 | Rb 32%, Br 30%, Cu 24% |
| 2 | 12.1 | 0.36 | B | Raman and infrared | 17.8 | Rb 51%, Br 47% |
| 3 | 15.0 | 0.45 | B | Raman and infrared | 23.6 | Cu 40%, Se 22%, Rb 20% |
| 4 | 15.4 | 0.46 | A | Raman and infrared | 15.1 | Rb 54%, Br 39% |
| 5 | 20.1 | 0.60 | A | Raman and infrared | 22.7 | Br 43%, Rb 42% |
| 6 | 22.7 | 0.68 | B | Raman and infrared | 17.2 | Rb 54%, Br 45% |
| 7 | 23.3 | 0.70 | B | Raman and infrared | 25.6 | Rb 33%, Br 32%, Cu 22% |
| 8 | 25.4 | 0.76 | A | Raman and infrared | 19.6 | Rb 49%, Br 47% |
| 9 | 28.6 | 0.86 | B | Raman and infrared | 14.2 | Rb 56%, Br 39% |
| 10 | 29.2 | 0.87 | A | Raman and infrared | 18.7 | Rb 50%, Br 47% |
| 11 | 30.9 | 0.93 | B | Raman and infrared | 13.5 | Br 51%, Rb 43% |
| 12 | 31.4 | 0.94 | A | Raman and infrared | 20.6 | Rb 48%, Br 46% |
| 13 | 35.3 | 1.06 | B | Raman and infrared | 25.9 | Rb 43%, Br 42% |
| 14 | 35.5 | 1.06 | A | Raman and infrared | 20.0 | Rb 51%, Br 48% |
| 15 | 35.7 | 1.07 | A | Raman and infrared | 21.9 | Rb 51%, Br 45% |
| 16 | 39.9 | 1.20 | A | Raman and infrared | 16.4 | Br 47%, Rb 44% |
| 17 | 42.5 | 1.27 | B | Raman and infrared | 27.3 | Cu 28%, Rb 27%, Br 26% |
| 18 | 42.5 | 1.27 | A | Raman and infrared | 27.0 | Rb 36%, Br 35%, Cu 20% |
| 19 | 43.2 | 1.30 | B | Raman and infrared | 20.1 | Rb 54%, Br 43% |
| 20 | 45.5 | 1.36 | B | Raman and infrared | 14.1 | Br 49%, Rb 48% |
| 21 | 45.9 | 1.38 | A | Raman and infrared | 24.5 | Rb 37%, Br 37% |
| 22 | 48.7 | 1.46 | B | Raman and infrared | 22.6 | Br 40%, Rb 37%, Cu 18% |
| 23 | 49.6 | 1.49 | B | Raman and infrared | 25.0 | Rb 41%, Br 40%, Cu 16% |
| 24 | 51.1 | 1.53 | A | Raman and infrared | 29.2 | Rb 44%, Br 35% |
| 25 | 51.8 | 1.55 | B | Raman and infrared | 22.0 | Rb 51%, Br 43% |
| 26 | 52.9 | 1.58 | B | Raman and infrared | 25.1 | Rb 45%, Br 40% |
| 27 | 54.2 | 1.63 | A | Raman and infrared | 17.8 | Rb 50%, Br 48% |
| 28 | 54.8 | 1.64 | A | Raman and infrared | 21.6 | Cu 38%, Rb 25%, Br 24% |
| 29 | 56.4 | 1.69 | B | Raman and infrared | 16.3 | Br 52%, Rb 47% |
| 30 | 56.8 | 1.70 | A | Raman and infrared | 19.1 | Br 32%, Cu 32%, Rb 32% |
| 31 | 57.9 | 1.74 | A | Raman and infrared | 14.5 | Rb 57%, Br 34% |
| 32 | 60.5 | 1.81 | A | Raman and infrared | 15.4 | Rb 49%, Br 44% |
| 33 | 60.8 | 1.82 | B | Raman and infrared | 26.8 | Rb 40%, Br 23%, Cu 20% |
| 34 | 61.7 | 1.85 | A | Raman and infrared | 22.3 | Rb 57%, Br 30% |
| 35 | 66.4 | 1.99 | B | Raman and infrared | 22.4 | Rb 51%, Se 22%, Cu 18% |
| 36 | 69.2 | 2.07 | B | Raman and infrared | 12.0 | Br 52%, Rb 43% |
| 37 | 69.8 | 2.09 | A | Raman and infrared | 11.7 | Cu 62%, Rb 20% |
| 38 | 72.5 | 2.17 | B | Raman and infrared | 17.6 | Br 77%, Rb 17% |
| 39 | 73.5 | 2.20 | B | Raman and infrared | 15.3 | Rb 49%, Br 46% |
| 40 | 73.8 | 2.21 | A | Raman and infrared | 16.7 | Br 80% |
| 41 | 77.3 | 2.32 | A | Raman and infrared | 19.4 | Rb 40%, Br 33%, Cu 25% |
| 42 | 78.4 | 2.35 | B | Raman and infrared | 10.2 | Cu 69%, Se 16% |
| 43 | 78.9 | 2.37 | A | Raman and infrared | 17.0 | Br 55%, Rb 37% |
| 44 | 79.7 | 2.39 | B | Raman and infrared | 22.6 | Br 43%, Rb 33%, Cu 21% |
| 45 | 81.4 | 2.44 | A | Raman and infrared | 11.0 | Cu 53%, Br 22%, Rb 21% |
| 46 | 82.3 | 2.47 | B | Raman and infrared | 13.9 | Cu 56%, Br 18% |
| 47 | 83.4 | 2.50 | A | Raman and infrared | 21.3 | Rb 54%, Br 33% |
| 48 | 84.7 | 2.54 | B | Raman and infrared | 18.0 | Br 48%, Rb 41% |
| 49 | 87.0 | 2.61 | A | Raman and infrared | 17.7 | Rb 60%, Br 35% |
| 50 | 87.8 | 2.63 | B | Raman and infrared | 17.8 | Rb 62%, Br 35% |
| 51 | 89.7 | 2.69 | A | Raman and infrared | 12.9 | Br 52%, Rb 47% |
| 52 | 90.7 | 2.72 | B | Raman and infrared | 15.7 | Rb 65%, Br 33% |
| 53 | 93.0 | 2.79 | A | Raman and infrared | 20.4 | Rb 50%, Br 43% |
| 54 | 93.3 | 2.80 | B | Raman and infrared | 13.6 | Rb 51%, Br 48% |
| 55 | 94.7 | 2.84 | B | Raman and infrared | 15.0 | Br 50%, Rb 47% |
| 56 | 94.7 | 2.84 | A | Raman and infrared | 18.0 | Br 28%, Rb 27%, Cu 24% |
| 57 | 95.4 | 2.86 | A | Raman and infrared | 17.9 | Br 53%, Rb 43% |
| 58 | 96.2 | 2.88 | B | Raman and infrared | 17.4 | Br 50%, Rb 43% |
| 59 | 96.7 | 2.90 | B | Raman and infrared | 13.4 | Br 52%, Rb 45% |
| 60 | 97.6 | 2.93 | A | Raman and infrared | 17.8 | Br 49%, Rb 45% |
| 61 | 98.0 | 2.94 | A | Raman and infrared | 19.0 | Rb 49%, Br 49% |
| 62 | 98.3 | 2.95 | A | Raman and infrared | 13.1 | Br 50%, Rb 47% |
| 63 | 98.4 | 2.95 | B | Raman and infrared | 15.8 | Br 51%, Rb 48% |
| 64 | 99.6 | 2.99 | B | Raman and infrared | 17.9 | Br 51%, Rb 47% |
| 65 | 99.6 | 2.99 | A | Raman and infrared | 15.6 | Br 48%, Rb 47% |
| 66 | 100.2 | 3.00 | A | Raman and infrared | 13.6 | Br 46%, Rb 42% |
| 67 | 100.7 | 3.02 | B | Raman and infrared | 17.8 | Br 49%, Rb 40% |
| 68 | 100.9 | 3.02 | B | Raman and infrared | 21.5 | Br 50%, Rb 47% |
| 69 | 101.2 | 3.03 | A | Raman and infrared | 15.6 | Rb 49%, Br 48% |
| 70 | 101.7 | 3.05 | A | Raman and infrared | 25.1 | Br 41%, Rb 35% |
| 71 | 102.0 | 3.06 | B | Raman and infrared | 15.2 | Rb 51%, Br 48% |
| 72 | 102.5 | 3.07 | A | Raman and infrared | 12.6 | Rb 52%, Br 48% |
| 73 | 103.0 | 3.09 | B | Raman and infrared | 11.4 | Rb 53%, Br 47% |
| 74 | 103.4 | 3.10 | B | Raman and infrared | 12.6 | Br 51%, Rb 44% |
| 75 | 103.9 | 3.12 | A | Raman and infrared | 16.4 | Br 32%, Rb 28%, Cu 24% |
| 76 | 107.1 | 3.21 | A | Raman and infrared | 18.1 | Rb 28%, Br 25%, Cu 24% |
| 77 | 107.6 | 3.23 | B | Raman and infrared | 18.1 | Cu 35%, Rb 33%, Br 29% |
| 78 | 108.7 | 3.26 | A | Raman and infrared | 22.7 | Br 37%, Cu 26%, Rb 24% |
| 79 | 110.5 | 3.31 | B | Raman and infrared | 18.3 | Rb 38%, Br 35%, Cu 24% |
| 80 | 114.2 | 3.42 | A | Raman and infrared | 17.2 | Cu 47%, Se 32% |
| 81 | 115.0 | 3.45 | B | Raman and infrared | 13.3 | Cu 61%, Br 17% |
| 82 | 120.8 | 3.62 | A | Raman and infrared | 25.0 | Br 32%, Rb 31%, Cu 30% |
| 83 | 122.0 | 3.66 | A | Raman and infrared | 11.4 | Cu 73%, Se 19% |
| 84 | 124.0 | 3.72 | B | Raman and infrared | 16.6 | Br 43%, Rb 41%, Cu 15% |
| 85 | 128.0 | 3.84 | B | Raman and infrared | 9.0 | Cu 81% |
| 86 | 128.5 | 3.85 | A | Raman and infrared | 20.6 | Br 40%, Rb 39%, Cu 19% |
| 87 | 134.3 | 4.03 | B | Raman and infrared | 9.6 | Cu 63%, Se 26% |
| 88 | 135.7 | 4.07 | A | Raman and infrared | 13.4 | Cu 46%, Br 20%, Se 19% |
| 89 | 142.4 | 4.27 | B | Raman and infrared | 8.5 | Cu 55%, Br 32% |
| 90 | 151.0 | 4.53 | A | Raman and infrared | 6.8 | Cu 93% |
| 91 | 161.3 | 4.84 | A | Raman and infrared | 7.1 | Se 72%, Cu 25%; stretches Cu–Se |
| 92 | 164.9 | 4.94 | B | Raman and infrared | 6.8 | Se 72%, Cu 26% |
| 93 | 180.2 | 5.40 | B | Raman and infrared | 7.5 | Se 68%, Cu 32%; stretches Cu–Se |
| 94 | 184.9 | 5.54 | B | Raman and infrared | 8.0 | Se 65%, Cu 31%; stretches Cu–Se |
| 95 | 188.1 | 5.64 | B | Raman and infrared | 9.4 | Cu 65%, Se 34%; stretches Cu–Se |
| 96 | 192.4 | 5.77 | A | Raman and infrared | 5.5 | Cu 61%, Br 25% |
| 97 | 200.6 | 6.01 | B | Raman and infrared | 4.2 | Cu 80% |
| 98 | 216.6 | 6.49 | A | Raman and infrared | 4.7 | Se 92%; stretches Cu–Se |
| 99 | 222.7 | 6.68 | A | Raman and infrared | 6.4 | Cu 68%, Se 31%; stretches Cu–Se |
| 100 | 246.2 | 7.38 | A | Raman and infrared | 8.5 | Cu 76%, Se 24%; stretches Cu–Se |
| 101 | 256.9 | 7.70 | B | Raman and infrared | 8.9 | Cu 69%, Se 31%; stretches Cu–Se |
| 102 | 257.1 | 7.71 | A | Raman and infrared | 9.8 | Cu 72%, Se 28%; stretches Cu–Se |
| 103 | 273.3 | 8.19 | B | Raman and infrared | 6.0 | Cu 62%, Se 38%; stretches Cu–Se |
| 104 | 297.8 | 8.93 | B | Raman and infrared | 6.7 | Cu 66%, Se 34%; stretches Cu–Se |
| 105 | 303.1 | 9.09 | A | Raman and infrared | 9.6 | Cu 65%, Se 35%; stretches Cu–Se |

The eigenvectors of the lowest and highest modes follow, weighted by mass and of unit length, with one partner of any degenerate set:

| Atom | 9 cm⁻¹ (A) | 12 cm⁻¹ (B) | 15 cm⁻¹ (B) | 298 cm⁻¹ (B) | 303 cm⁻¹ (A) |
| --- | --- | --- | --- | --- | --- |
| Cu1 | -0.009 0.159 0.001 | 0.034 0.020 0.004 | 0.198 -0.008 0.025 | -0.024 0.051 0.099 | 0.074 -0.139 -0.018 |
| Cu2 | 0.005 0.172 -0.003 | 0.036 -0.010 0.005 | 0.206 0.002 0.024 | -0.008 0.028 -0.020 | 0.137 -0.222 -0.020 |
| Cu3 | 0.001 0.179 0.012 | 0.026 0.000 0.005 | 0.239 0.009 0.038 | 0.184 -0.003 -0.237 | 0.161 -0.003 -0.209 |
| Cu4 | 0.009 0.159 -0.001 | 0.034 -0.020 0.004 | 0.198 0.008 0.025 | -0.024 -0.051 0.099 | -0.074 -0.139 0.018 |
| Cu5 | -0.005 0.172 0.003 | 0.036 0.010 0.005 | 0.206 -0.002 0.024 | -0.008 -0.028 -0.020 | -0.137 -0.222 0.020 |
| Cu6 | -0.004 0.176 -0.011 | 0.025 0.002 0.006 | 0.237 0.009 0.005 | -0.266 -0.015 -0.395 | 0.225 0.005 0.337 |
| Cu7 | -0.001 0.179 -0.012 | 0.026 0.000 0.005 | 0.239 -0.008 0.038 | 0.184 0.003 -0.237 | -0.161 -0.003 0.209 |
| Cu8 | 0.004 0.176 0.011 | 0.025 -0.002 0.006 | 0.237 -0.009 0.005 | -0.266 0.015 -0.395 | -0.225 0.005 -0.337 |
| Se1 | -0.002 0.186 0.015 | 0.033 0.019 0.001 | 0.240 0.001 0.009 | 0.024 0.092 0.303 | 0.036 0.164 0.264 |
| Se2 | 0.002 0.186 -0.015 | 0.033 -0.019 0.001 | 0.240 -0.001 0.009 | 0.024 -0.092 0.303 | -0.036 0.164 -0.264 |
| Se3 | -0.004 0.184 -0.015 | 0.031 0.019 0.010 | 0.229 0.000 0.040 | 0.076 -0.091 0.231 | -0.035 0.153 -0.224 |
| Se4 | 0.004 0.184 0.015 | 0.031 -0.019 0.010 | 0.229 0.000 0.040 | 0.076 0.091 0.231 | 0.035 0.153 0.224 |
| Br1 | -0.006 -0.050 -0.003 | 0.003 -0.267 0.002 | -0.084 0.037 -0.003 | 0.000 0.000 -0.002 | 0.000 0.000 0.000 |
| Br2 | -0.003 -0.211 -0.001 | -0.012 -0.188 0.001 | -0.158 0.037 -0.011 | 0.000 0.000 -0.002 | 0.000 0.000 0.000 |
| Br3 | -0.004 0.132 0.006 | 0.034 0.103 -0.001 | 0.011 -0.002 0.005 | 0.001 0.002 -0.028 | -0.004 0.009 -0.001 |
| Br4 | 0.006 -0.050 0.003 | 0.003 0.267 0.002 | -0.084 -0.037 -0.003 | 0.000 0.000 -0.002 | 0.000 0.000 0.000 |
| Br5 | 0.005 -0.249 0.001 | -0.019 0.069 0.000 | -0.177 -0.014 -0.015 | 0.000 0.000 -0.002 | 0.000 0.000 0.000 |
| Br6 | 0.004 0.132 -0.006 | 0.034 -0.103 -0.001 | 0.011 0.002 0.005 | 0.001 -0.002 -0.028 | 0.004 0.009 0.001 |
| Br7 | -0.018 -0.141 -0.004 | -0.024 -0.261 -0.001 | -0.137 0.046 -0.017 | 0.000 0.000 -0.002 | 0.000 0.000 0.000 |
| Br8 | -0.005 -0.249 -0.001 | -0.019 -0.069 0.000 | -0.177 0.014 -0.015 | 0.000 0.000 -0.002 | 0.000 0.000 0.000 |
| Br9 | 0.038 0.050 0.008 | -0.037 0.205 -0.005 | -0.055 -0.014 -0.014 | 0.000 0.000 -0.003 | 0.000 0.000 0.001 |
| Br10 | 0.018 -0.141 0.004 | -0.024 0.261 -0.001 | -0.137 -0.046 -0.017 | 0.000 0.000 -0.002 | 0.000 0.000 0.000 |
| Br11 | 0.003 -0.211 0.001 | -0.012 0.188 0.001 | -0.158 -0.037 -0.011 | 0.000 0.000 -0.002 | 0.000 0.000 0.000 |
| Br12 | -0.038 0.050 -0.008 | -0.037 -0.205 -0.005 | -0.055 0.014 -0.014 | 0.000 0.000 -0.003 | 0.000 0.000 -0.001 |
| Rb1 | 0.011 -0.218 0.002 | -0.022 0.195 -0.002 | -0.170 -0.039 -0.019 | 0.000 0.000 0.002 | 0.000 0.000 0.000 |
| Rb2 | -0.006 -0.146 -0.002 | -0.006 -0.269 0.000 | -0.132 0.047 -0.009 | 0.000 0.000 0.002 | 0.000 0.000 0.000 |
| Rb3 | 0.004 0.048 0.004 | 0.017 0.215 0.001 | -0.034 -0.014 0.000 | 0.000 0.000 0.003 | 0.000 0.000 0.000 |
| Rb4 | 0.000 -0.258 0.000 | -0.017 -0.071 -0.001 | -0.182 0.015 -0.016 | 0.000 0.000 0.002 | 0.000 0.000 0.000 |
| Rb5 | -0.004 0.048 -0.004 | 0.017 -0.215 0.001 | -0.034 0.014 0.000 | 0.000 0.000 0.003 | 0.000 0.000 0.000 |
| Rb6 | -0.058 0.131 -0.017 | -0.058 -0.122 -0.016 | -0.009 -0.034 -0.013 | 0.001 0.004 -0.010 | 0.005 -0.004 0.006 |
| Rb7 | 0.006 -0.146 0.002 | -0.006 0.269 0.000 | -0.132 -0.047 -0.009 | 0.000 0.000 0.002 | 0.000 0.000 0.000 |
| Rb8 | -0.011 -0.218 -0.002 | -0.022 -0.195 -0.002 | -0.170 0.039 -0.019 | 0.000 0.000 0.002 | 0.000 0.000 0.000 |
| Rb9 | 0.027 -0.051 0.006 | -0.029 0.275 -0.004 | -0.103 -0.038 -0.018 | 0.000 0.000 0.003 | 0.000 0.000 0.000 |
| Rb10 | 0.000 -0.258 0.000 | -0.017 0.071 -0.001 | -0.182 -0.015 -0.016 | 0.000 0.000 0.002 | 0.000 0.000 0.000 |
| Rb11 | 0.058 0.131 0.017 | -0.058 0.122 -0.016 | -0.009 0.034 -0.013 | 0.001 -0.004 -0.010 | -0.005 -0.004 -0.006 |
| Rb12 | -0.027 -0.051 -0.006 | -0.028 -0.275 -0.004 | -0.103 0.038 -0.018 | 0.000 0.000 0.003 | 0.000 0.000 0.000 |

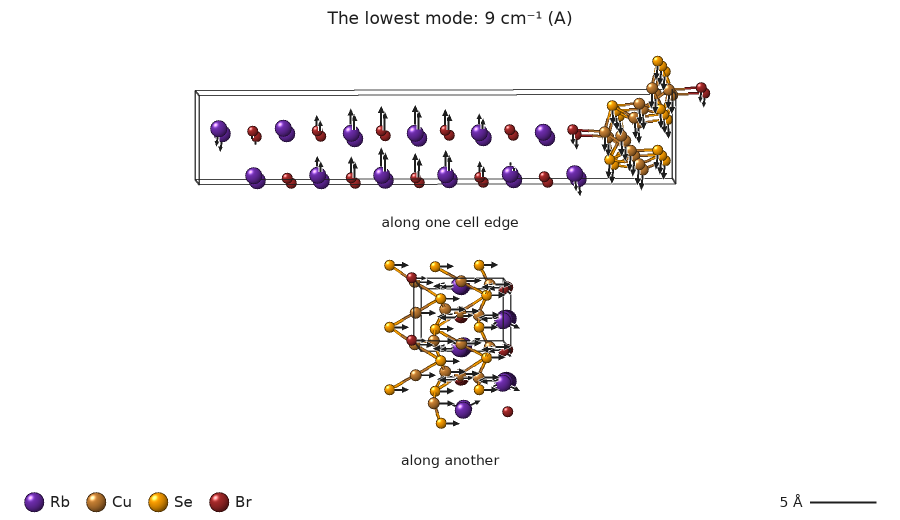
The lowest mode of polymorph S1 of Rb3Cu2SeBr3, at 9 cm⁻¹ (A). Its kinetic energy and motion: Rb 32%, Br 30%, Cu 24%. The arrows give the atoms' displacements, much enlarged and seen along two edges of the cell. Those under 15% of the largest are left out.

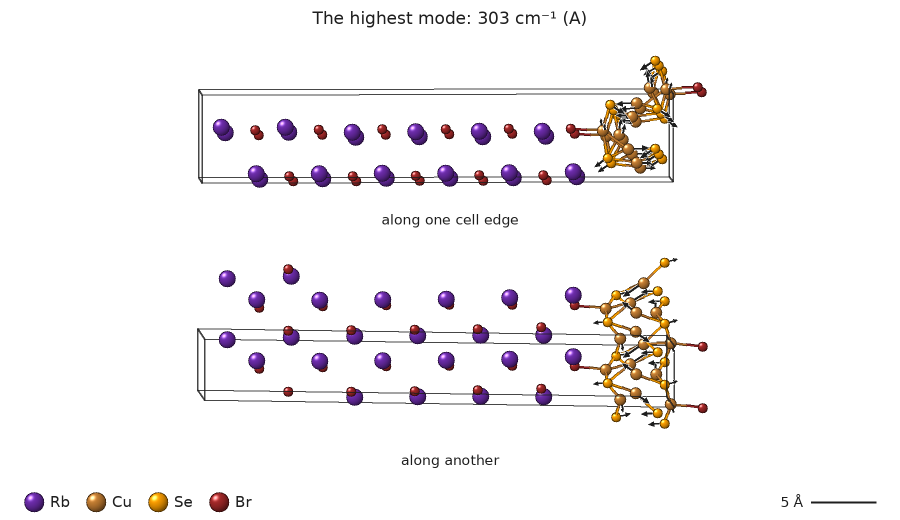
The highest mode of polymorph S1 of Rb3Cu2SeBr3, at 303 cm⁻¹ (A). Its kinetic energy and motion: Cu 65%, Se 35%; stretches Cu–Se. The arrows give the atoms' displacements, much enlarged and seen along two edges of the cell. Those under 15% of the largest are left out.

### Convergence and error bars

To test the settings, a mode was frozen in, by 0.03 Å for the atom that moves most, in both senses. The table has its normal coordinate Q in Å √amu, and the returned forces projected on it, in eV/(Å √amu). The frequency is 521.47 times the root of (F₋ − F₊)/2Q.

| Mode | k-mesh | Cutoff (eV) | Q | F₊ | F₋ | cm⁻¹ |
| --- | --- | --- | --- | --- | --- | --- |
| 98 cm⁻¹ (A) | 6×4×1 | 500 | 0.96186 | -0.033873 | 0.033910 | 97.89 |
| 98 cm⁻¹ (A) | 9×7×2 | 500 | 0.96186 | -0.033868 | 0.033919 | 97.89 |
| 98 cm⁻¹ (A) | 6×4×1 | 650 | 0.96186 | -0.033866 | 0.033916 | 97.89 |
| 303 cm⁻¹ (A) | 6×4×1 | 500 | 0.58982 | -0.198555 | 0.201538 | 303.69 |
| 303 cm⁻¹ (A) | 9×7×2 | 500 | 0.58982 | -0.198562 | 0.201527 | 303.69 |
| 303 cm⁻¹ (A) | 6×4×1 | 650 | 0.58982 | -0.198455 | 0.201496 | 303.64 |

So the mode at 98 cm⁻¹ (A) moves by 0.00 for the finer mesh, 0.00 for the higher cutoff, 0.29 for freezing the mode in place of single atoms and 0.01 for the noise in the force constants, which add in quadrature to ±0.3 cm⁻¹.

So the mode at 303 cm⁻¹ (A) moves by 0.00 for the finer mesh, 0.05 for the higher cutoff, 0.57 for freezing the mode in place of single atoms and 0.01 for the noise in the force constants, which add in quadrature to ±0.6 cm⁻¹.

The error bars are numerical, and rounded up. They leave out the functional's own error, which is usually the larger, and all effects of temperature.

### Against the learned potential

The search for structures calculated the same modes in its learned interatomic potential, which is neither PET-MAD nor PET-OMat, and returned the frequencies in the last column.

| Place | DFT (cm⁻¹) | Potential (cm⁻¹) |
| --- | --- | --- |
| 1 | 9 | 9 |
| 2 | 12 | 12 |
| 3 | 15 | 13 |
| 4 | 15 | 14 |
| 5 | 20 | 20 |
| 6 | 23 | 23 |
| 7 | 23 | 23 |
| 8 | 25 | 26 |
| 9 | 29 | 28 |
| 10 | 29 | 29 |
| 11 | 31 | 32 |
| 12 | 31 | 34 |
| 13 | 35 | 35 |
| 14 | 36 | 35 |
| 15 | 36 | 37 |
| 16 | 40 | 40 |
| 17 | 42 | 41 |
| 18 | 43 | 42 |
| 19 | 43 | 44 |
| 20 | 45 | 45 |
| 21 | 46 | 46 |
| 22 | 49 | 47 |
| 23 | 50 | 49 |
| 24 | 51 | 50 |
| 25 | 52 | 51 |
| 26 | 53 | 53 |
| 27 | 54 | 53 |
| 28 | 55 | 55 |
| 29 | 56 | 56 |
| 30 | 57 | 57 |
| 31 | 58 | 58 |
| 32 | 61 | 59 |
| 33 | 61 | 60 |
| 34 | 62 | 61 |
| 35 | 66 | 64 |
| 36 | 69 | 65 |
| 37 | 70 | 67 |
| 38 | 72 | 70 |
| 39 | 74 | 71 |
| 40 | 74 | 72 |
| 41 | 77 | 73 |
| 42 | 78 | 74 |
| 43 | 79 | 75 |
| 44 | 80 | 77 |
| 45 | 81 | 80 |
| 46 | 82 | 80 |
| 47 | 83 | 82 |
| 48 | 85 | 85 |
| 49 | 87 | 86 |
| 50 | 88 | 86 |
| 51 | 90 | 90 |
| 52 | 91 | 90 |
| 53 | 93 | 90 |
| 54 | 93 | 91 |
| 55 | 95 | 92 |
| 56 | 95 | 93 |
| 57 | 95 | 93 |
| 58 | 96 | 95 |
| 59 | 97 | 95 |
| 60 | 98 | 96 |
| 61 | 98 | 97 |
| 62 | 98 | 98 |
| 63 | 98 | 98 |
| 64 | 100 | 99 |
| 65 | 100 | 100 |
| 66 | 100 | 100 |
| 67 | 101 | 100 |
| 68 | 101 | 100 |
| 69 | 101 | 101 |
| 70 | 102 | 102 |
| 71 | 102 | 102 |
| 72 | 103 | 103 |
| 73 | 103 | 103 |
| 74 | 103 | 104 |
| 75 | 104 | 104 |
| 76 | 107 | 104 |
| 77 | 108 | 105 |
| 78 | 109 | 105 |
| 79 | 110 | 106 |
| 80 | 114 | 108 |
| 81 | 115 | 108 |
| 82 | 121 | 113 |
| 83 | 122 | 119 |
| 84 | 124 | 121 |
| 85 | 128 | 126 |
| 86 | 129 | 129 |
| 87 | 134 | 129 |
| 88 | 136 | 130 |
| 89 | 142 | 136 |
| 90 | 151 | 145 |
| 91 | 161 | 168 |
| 92 | 165 | 170 |
| 93 | 180 | 183 |
| 94 | 185 | 184 |
| 95 | 188 | 186 |
| 96 | 192 | 191 |
| 97 | 201 | 197 |
| 98 | 217 | 213 |
| 99 | 223 | 225 |
| 100 | 246 | 252 |
| 101 | 257 | 259 |
| 102 | 257 | 271 |
| 103 | 273 | 286 |
| 104 | 298 | 303 |
| 105 | 303 | 308 |

Paired in order of frequency, the learned potential's 105 optical modes differ from DFT's by 3 cm⁻¹ in root mean square, and by 13 at most. Above 100 cm⁻¹ the potential is 0.4% lower at the median. Its lowest is 9 cm⁻¹ and its highest 308. Each method is on its own relaxed cell.

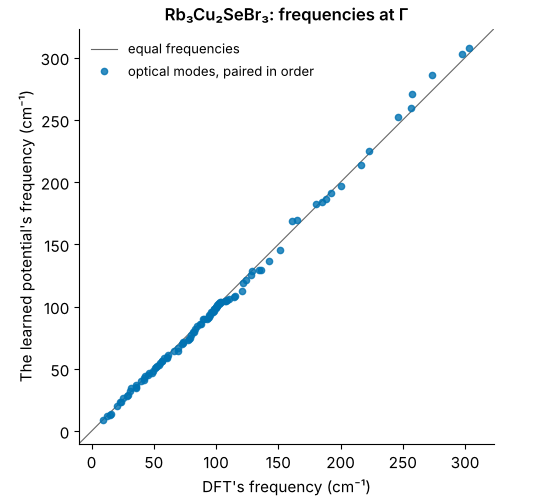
The optical frequencies at Γ of polymorph S1 of Rb3Cu2SeBr3, in the learned potential against DFT, paired in order of frequency and not by symmetry. An imaginary frequency is drawn as negative.


```
Our DFT code, r²SCAN+rVV10, a relaxation of the cell and the atoms: 36 atoms (P2_1 at rest), 6×4×1 k-points, 500 eV, 9 s on one NVIDIA H100 GPU
Our DFT code, r²SCAN+rVV10, the forces and stress at rest: 36 atoms (P2_1 at rest), 6×4×1 k-points, 500 eV, 4 s on one NVIDIA H100 GPU
Our DFT code, r²SCAN+rVV10, the forces of a displaced cell: 36 atoms (P2_1 at rest), 6×4×1 k-points, 500 eV, 4 s (median of 108 runs) on one NVIDIA H100 GPU
Our DFT code, r²SCAN+rVV10, the forces of a frozen mode: 36 atoms (P2_1 at rest), 6×4×1 k-points, 500 eV, 4 s (median of 4 runs) on one NVIDIA H100 GPU
Our DFT code, r²SCAN+rVV10, the forces of a frozen mode: 36 atoms (P2_1 at rest), 9×7×2 k-points, 500 eV, 7 s (median of 4 runs) on one NVIDIA H100 GPU
Our DFT code, r²SCAN+rVV10, the forces of a frozen mode: 36 atoms (P2_1 at rest), 6×4×1 k-points, 650 eV, 5 s (median of 4 runs) on one NVIDIA H100 GPU
```

### Limits

Only Γ was calculated, so these modes say nothing of distortions that enlarge the cell. They are harmonic, at 0 K.

## The vibrations under pressure: polymorph S1 of Rb3Cu2SeBr3

The modes are from r²SCAN+rVV10, in our DFT code.

Pressure shortens bonds and usually raises their frequencies, and a mode that falls instead may point to a coming distortion. The elastic constants and the atoms' shifts under strain, from strained cells, gave the cell and the atoms for a small pressure of each sign. Each of those cells then had its force constants calculated as the relaxed one had, by displacements of 0.015 Å in r²SCAN+rVV10, in our DFT code.

### The squeezed cell

Its vectors, as rows in Å, are:

```
 4.7364   0.0001  -0.0061
-0.0001   6.7968   0.0001
-0.9333  -0.0003  36.2396
```

It returned this stress in GPa, positive in tension:

```
-0.2140   0.0000  -0.0016
 0.0000  -0.2114   0.0000
-0.0016   0.0000  -0.2127
```

So its pressure is +0.2130 GPa from the relaxed cell's -0.0003, at a volume -1.20% from it. The largest force left on an atom is 3.4 meV/Å. Its displaced cells returned these forces in eV/Å, with the shifts in Å:

```
at rest
Cu1 -0.00025 -0.00030 0.00074
Cu2 -0.00024 0.00061 0.00049
Cu3 0.00126 0.00013 -0.00090
Cu4 0.00025 -0.00030 -0.00074
Cu5 0.00024 0.00061 -0.00049
Cu6 0.00008 0.00035 -0.00032
Cu7 -0.00126 0.00013 0.00090
Cu8 -0.00008 0.00035 0.00032
Se1 -0.00053 0.00067 0.00045
Se2 0.00053 0.00067 -0.00045
Se3 0.00236 -0.00236 0.00086
Se4 -0.00236 -0.00236 -0.00086
Br1 0.00022 0.00001 0.00008
Br2 0.00015 0.00000 0.00005
Br3 0.00029 -0.00003 0.00102
Br4 -0.00022 0.00001 -0.00008
Br5 0.00013 0.00000 0.00004
Br6 -0.00029 -0.00003 -0.00102
Br7 -0.00018 0.00000 -0.00004
Br8 -0.00013 0.00000 -0.00004
Br9 0.00011 0.00004 -0.00001
Br10 0.00018 0.00000 0.00004
Br11 -0.00015 0.00000 -0.00005
Br12 -0.00011 0.00004 0.00001
Rb1 0.00013 0.00000 0.00003
Rb2 0.00018 0.00000 0.00003
Rb3 -0.00027 -0.00003 0.00007
Rb4 0.00011 0.00000 0.00003
Rb5 0.00027 -0.00003 -0.00007
Rb6 0.00208 0.00092 -0.00034
Rb7 -0.00018 0.00000 -0.00003
Rb8 -0.00013 0.00000 -0.00003
Rb9 0.00021 0.00000 0.00000
Rb10 -0.00011 0.00000 -0.00003
Rb11 -0.00208 0.00092 0.00034
Rb12 -0.00021 0.00000 0.00000

Cu1 moved by 0.01500 0.00000 -0.00002
Cu1 -0.06733 0.04625 0.00140
Cu2 -0.00007 0.00038 0.00045
Cu3 0.00021 0.00097 -0.00039
Cu4 0.00012 -0.00017 -0.00076
Cu5 0.02781 0.00548 -0.00252
Cu6 -0.00224 0.00111 -0.00054
Cu7 0.00010 -0.00013 0.00068
Cu8 0.00107 0.00046 0.00065
Se1 0.01968 -0.02868 0.00825
Se2 0.00045 0.00142 0.00088
Se3 0.02057 -0.02837 -0.00025
Se4 -0.00263 -0.00203 -0.00159
Br1 0.00022 0.00001 0.00017
Br2 0.00015 0.00000 0.00014
Br3 0.00237 0.00102 -0.00553
Br4 -0.00019 0.00000 0.00007
Br5 0.00013 0.00000 0.00013
Br6 -0.00017 0.00005 -0.00080
Br7 -0.00018 0.00000 0.00005
Br8 -0.00013 0.00000 0.00005
Br9 0.00017 0.00009 -0.00013
Br10 0.00018 0.00000 0.00012
Br11 -0.00015 0.00000 0.00005
Br12 -0.00011 0.00004 0.00009
Rb1 0.00013 0.00000 -0.00006
Rb2 0.00018 0.00000 -0.00006
Rb3 -0.00015 0.00001 0.00000
Rb4 0.00011 0.00000 -0.00006
Rb5 0.00027 -0.00003 -0.00016
Rb6 0.00207 0.00100 -0.00039
Rb7 -0.00018 0.00000 -0.00013
Rb8 -0.00013 0.00000 -0.00012
Rb9 0.00021 -0.00001 -0.00006
Rb10 -0.00011 0.00000 -0.00012
Rb11 -0.00222 0.00113 0.00060
Rb12 -0.00021 -0.00001 -0.00009

Cu1 moved by -0.01500 0.00000 0.00002
Cu1 0.06711 -0.04684 -0.00173
Cu2 -0.00040 0.00084 0.00054
Cu3 0.00239 -0.00073 -0.00152
Cu4 0.00039 -0.00043 -0.00071
Cu5 -0.02757 -0.00416 0.00268
Cu6 0.00232 -0.00046 -0.00028
Cu7 -0.00263 0.00043 0.00108
Cu8 -0.00120 0.00020 -0.00003
Se1 -0.02035 0.02880 -0.00675
Se2 0.00061 -0.00011 -0.00178
Se3 -0.01619 0.02481 0.00229
Se4 -0.00210 -0.00267 -0.00013
Br1 0.00022 0.00001 -0.00002
Br2 0.00015 0.00000 -0.00005
Br3 -0.00189 -0.00107 0.00769
Br4 -0.00025 0.00001 -0.00023
Br5 0.00013 0.00000 -0.00006
Br6 -0.00040 -0.00011 -0.00125
Br7 -0.00018 0.00000 -0.00013
Br8 -0.00013 0.00000 -0.00014
Br9 0.00005 -0.00001 0.00011
Br10 0.00018 0.00000 -0.00005
Br11 -0.00015 0.00000 -0.00015
Br12 -0.00011 0.00005 -0.00007
Rb1 0.00013 0.00000 0.00012
Rb2 0.00018 0.00000 0.00013
Rb3 -0.00039 -0.00008 0.00014
Rb4 0.00011 0.00000 0.00013
Rb5 0.00027 -0.00003 0.00003
Rb6 0.00209 0.00085 -0.00029
Rb7 -0.00018 0.00000 0.00007
Rb8 -0.00013 0.00000 0.00007
Rb9 0.00021 0.00000 0.00007
Rb10 -0.00011 0.00000 0.00007
Rb11 -0.00194 0.00072 0.00005
Rb12 -0.00021 0.00000 0.00010

Cu1 moved by 0.00000 0.01500 0.00000
Cu1 0.04630 -0.10371 -0.00600
Cu2 -0.00031 0.00050 0.00029
Cu3 0.00535 0.00180 -0.01329
Cu4 0.00012 -0.00009 -0.00042
Cu5 -0.00713 -0.00396 0.00069
Cu6 0.00567 0.01035 0.02108
Cu7 -0.00106 0.00090 0.00301
Cu8 0.00105 -0.00025 -0.00235
Se1 -0.02605 0.04550 -0.00403
Se2 0.00025 0.00175 0.00009
Se3 -0.02225 0.04338 -0.00075
Se4 -0.00315 -0.00176 -0.00067
Br1 0.00022 0.00001 0.00002
Br2 0.00015 0.00000 -0.00001
Br3 0.00132 0.00190 0.00459
Br4 -0.00022 -0.00001 -0.00017
Br5 0.00013 0.00000 -0.00001
Br6 -0.00019 -0.00003 -0.00099
Br7 -0.00018 0.00000 -0.00009
Br8 -0.00013 0.00000 -0.00009
Br9 0.00011 0.00014 0.00013
Br10 0.00018 0.00000 0.00000
Br11 -0.00015 0.00000 -0.00010
Br12 -0.00011 0.00004 -0.00003
Rb1 0.00013 0.00000 0.00008
Rb2 0.00018 0.00000 0.00009
Rb3 -0.00025 0.00011 0.00015
Rb4 0.00011 0.00000 0.00009
Rb5 0.00027 -0.00003 -0.00001
Rb6 0.00207 0.00089 -0.00028
Rb7 -0.00018 0.00000 0.00002
Rb8 -0.00013 0.00000 0.00003
Rb9 0.00021 -0.00003 0.00002
Rb10 -0.00011 0.00000 0.00002
Rb11 -0.00201 0.00261 -0.00112
Rb12 -0.00021 0.00000 0.00005

Cu1 moved by 0.00000 -0.01500 0.00000
Cu1 -0.04684 0.10241 0.00457
Cu2 -0.00016 0.00072 0.00073
Cu3 -0.00291 -0.00161 0.01185
Cu4 0.00039 -0.00052 -0.00107
Cu5 0.00762 0.00515 -0.00178
Cu6 -0.00533 -0.00927 -0.02085
Cu7 -0.00148 -0.00062 -0.00126
Cu8 -0.00119 0.00092 0.00297
Se1 0.02699 -0.04644 0.00603
Se2 0.00078 -0.00044 -0.00097
Se3 0.02494 -0.04550 0.00304
Se4 -0.00157 -0.00294 -0.00105
Br1 0.00022 0.00001 0.00012
Br2 0.00015 0.00000 0.00009
Br3 -0.00079 -0.00191 -0.00235
Br4 -0.00022 0.00003 0.00002
Br5 0.00013 0.00000 0.00009
Br6 -0.00038 -0.00002 -0.00106
Br7 -0.00018 0.00000 0.00001
Br8 -0.00013 0.00000 0.00001
Br9 0.00010 -0.00005 -0.00015
Br10 0.00018 0.00000 0.00008
Br11 -0.00015 0.00000 0.00001
Br12 -0.00011 0.00005 0.00006
Rb1 0.00013 0.00000 -0.00002
Rb2 0.00018 0.00000 -0.00001
Rb3 -0.00029 -0.00018 -0.00001
Rb4 0.00011 0.00000 -0.00001
Rb5 0.00027 -0.00003 -0.00012
Rb6 0.00209 0.00096 -0.00039
Rb7 -0.00018 0.00000 -0.00009
Rb8 -0.00013 0.00000 -0.00008
Rb9 0.00021 0.00002 -0.00002
Rb10 -0.00011 0.00000 -0.00008
Rb11 -0.00213 -0.00073 0.00174
Rb12 -0.00021 0.00000 -0.00005

Cu1 moved by -0.00039 0.00000 0.01500
Cu1 0.00258 -0.00670 -0.11105
Cu2 -0.00024 0.00048 0.00075
Cu3 -0.00413 -0.00975 0.02628
Cu4 0.00023 -0.00063 -0.00002
Cu5 -0.00274 0.00151 0.00653
Cu6 0.00544 0.01948 0.02740
Cu7 -0.00181 0.00143 0.00059
Cu8 0.00018 -0.00101 0.00089
Se1 0.00654 -0.00944 0.00444
Se2 0.00142 0.00201 0.00099
Se3 -0.00036 0.00145 0.00615
Se4 -0.00225 -0.00326 -0.00060
Br1 0.00021 0.00001 -0.00076
Br2 0.00015 0.00000 -0.00079
Br3 -0.00449 0.00307 0.04239
Br4 -0.00022 0.00001 -0.00125
Br5 0.00013 0.00000 -0.00079
Br6 -0.00026 0.00008 -0.00159
Br7 -0.00018 0.00000 -0.00088
Br8 -0.00013 0.00000 -0.00088
Br9 0.00004 0.00000 0.00050
Br10 0.00018 0.00000 -0.00072
Br11 -0.00015 0.00000 -0.00090
Br12 -0.00010 0.00004 -0.00083
Rb1 0.00013 0.00000 0.00085
Rb2 0.00018 0.00000 0.00087
Rb3 -0.00016 -0.00009 0.00133
Rb4 0.00011 0.00000 0.00087
Rb5 0.00028 -0.00003 0.00077
Rb6 0.00209 0.00097 0.00046
Rb7 -0.00017 0.00000 0.00084
Rb8 -0.00013 0.00000 0.00081
Rb9 0.00021 0.00000 0.00063
Rb10 -0.00011 0.00000 0.00081
Rb11 -0.00225 0.00040 -0.00494
Rb12 -0.00022 -0.00001 0.00084

Cu1 moved by 0.00039 0.00000 -0.01500
Cu1 -0.00374 0.00627 0.11242
Cu2 -0.00023 0.00074 0.00026
Cu3 0.00645 0.00897 -0.02632
Cu4 0.00028 0.00003 -0.00145
Cu5 0.00306 -0.00026 -0.00752
Cu6 -0.00505 -0.01736 -0.02665
Cu7 -0.00075 -0.00112 0.00116
Cu8 -0.00029 0.00166 -0.00029
Se1 -0.00749 0.01077 -0.00331
Se2 -0.00035 -0.00068 -0.00184
Se3 0.00518 -0.00640 -0.00418
Se4 -0.00248 -0.00146 -0.00108
Br1 0.00022 0.00001 0.00090
Br2 0.00015 0.00000 0.00087
Br3 0.00563 -0.00347 -0.04387
Br4 -0.00022 0.00000 0.00109
Br5 0.00013 0.00000 0.00086
Br6 -0.00031 -0.00013 -0.00046
Br7 -0.00018 0.00000 0.00079
Br8 -0.00013 0.00000 0.00079
Br9 0.00017 0.00009 -0.00051
Br10 0.00018 0.00000 0.00079
Br11 -0.00015 0.00000 0.00080
Br12 -0.00012 0.00004 0.00084
Rb1 0.00013 0.00000 -0.00079
Rb2 0.00017 0.00000 -0.00079
Rb3 -0.00039 0.00002 -0.00119
Rb4 0.00011 0.00000 -0.00079
Rb5 0.00026 -0.00003 -0.00089
Rb6 0.00207 0.00088 -0.00113
Rb7 -0.00018 0.00000 -0.00090
Rb8 -0.00013 0.00000 -0.00085
Rb9 0.00022 -0.00001 -0.00062
Rb10 -0.00011 0.00000 -0.00086
Rb11 -0.00192 0.00146 0.00557
Rb12 -0.00021 0.00000 -0.00083

Cu2 moved by 0.01500 0.00000 -0.00002
Cu1 -0.00009 -0.00038 0.00073
Cu2 -0.07213 0.05755 0.00489
Cu3 0.00078 -0.00353 0.00273
Cu4 0.02783 0.00703 -0.00231
Cu5 0.00089 0.00042 -0.00021
Cu6 -0.00064 -0.00291 -0.00406
Cu7 0.00415 0.00366 0.00238
Cu8 0.00595 0.00456 -0.00006
Se1 -0.00067 0.00159 -0.00011
Se2 0.01797 -0.03463 0.00978
Se3 0.00228 -0.00161 0.00077
Se4 0.01237 -0.03229 -0.01548
Br1 0.00022 0.00001 0.00011
Br2 0.00015 0.00000 0.00008
Br3 0.00037 -0.00019 0.00117
Br4 -0.00022 0.00001 -0.00004
Br5 0.00013 0.00000 0.00007
Br6 0.00087 -0.00079 -0.00020
Br7 -0.00018 0.00000 -0.00001
Br8 -0.00013 0.00000 -0.00001
Br9 0.00011 0.00004 0.00000
Br10 0.00018 0.00000 0.00007
Br11 -0.00015 0.00000 -0.00002
Br12 -0.00010 0.00003 0.00003
Rb1 0.00013 0.00000 0.00000
Rb2 0.00018 0.00000 0.00000
Rb3 -0.00027 -0.00003 0.00003
Rb4 0.00011 0.00000 0.00000
Rb5 0.00030 -0.00005 -0.00007
Rb6 0.00213 0.00074 -0.00036
Rb7 -0.00018 0.00000 -0.00007
Rb8 -0.00013 0.00000 -0.00006
Rb9 0.00021 0.00000 -0.00003
Rb10 -0.00011 0.00000 -0.00006
Rb11 -0.00210 0.00079 0.00033
Rb12 -0.00021 0.00000 -0.00002

Cu2 moved by -0.01500 0.00000 0.00002
Cu1 -0.00042 -0.00022 0.00074
Cu2 0.07183 -0.05607 -0.00540
Cu3 0.00182 0.00372 -0.00444
Cu4 -0.02756 -0.00773 0.00209
Cu5 -0.00041 0.00081 -0.00077
Cu6 0.00073 0.00368 0.00353
Cu7 -0.00723 -0.00378 -0.00100
Cu8 -0.00558 -0.00341 0.00037
Se1 -0.00042 -0.00024 0.00101
Se2 -0.01684 0.03469 -0.01036
Se3 0.00247 -0.00310 0.00094
Se4 -0.01707 0.02861 0.01424
Br1 0.00021 0.00000 0.00004
Br2 0.00015 0.00000 0.00001
Br3 0.00020 0.00013 0.00087
Br4 -0.00022 0.00001 -0.00011
Br5 0.00013 0.00000 0.00001
Br6 -0.00144 0.00073 -0.00184
Br7 -0.00018 0.00000 -0.00007
Br8 -0.00013 0.00000 -0.00007
Br9 0.00010 0.00004 -0.00002
Br10 0.00018 0.00000 0.00001
Br11 -0.00015 0.00000 -0.00008
Br12 -0.00012 0.00006 0.00000
Rb1 0.00013 0.00000 0.00006
Rb2 0.00018 0.00000 0.00007
Rb3 -0.00027 -0.00004 0.00010
Rb4 0.00011 0.00000 0.00006
Rb5 0.00025 -0.00002 -0.00006
Rb6 0.00203 0.00111 -0.00033
Rb7 -0.00018 0.00000 0.00000
Rb8 -0.00013 0.00000 0.00000
Rb9 0.00021 -0.00001 0.00003
Rb10 -0.00011 0.00000 0.00000
Rb11 -0.00206 0.00105 0.00034
Rb12 -0.00021 -0.00001 0.00003

Cu2 moved by 0.00000 0.01500 0.00000
Cu1 -0.00048 -0.00041 0.00060
Cu2 0.05638 -0.13417 -0.00830
Cu3 0.00172 0.01429 -0.01241
Cu4 -0.00456 -0.00484 -0.00180
Cu5 0.00043 0.00110 -0.00024
Cu6 0.00070 0.01086 0.01123
Cu7 -0.00110 0.00055 0.00356
Cu8 0.00074 0.00203 -0.00210
Se1 0.00010 0.00069 -0.00173
Se2 -0.02804 0.05849 -0.01898
Se3 0.00314 -0.00190 0.00230
Se4 -0.02930 0.05084 0.02790
Br1 0.00022 0.00001 0.00008
Br2 0.00015 0.00000 0.00004
Br3 0.00040 -0.00010 0.00107
Br4 -0.00022 0.00001 -0.00008
Br5 0.00013 0.00000 0.00003
Br6 -0.00021 0.00031 -0.00095
Br7 -0.00018 0.00000 -0.00005
Br8 -0.00013 0.00000 -0.00005
Br9 0.00011 0.00004 -0.00003
Br10 0.00018 0.00000 0.00003
Br11 -0.00015 0.00000 -0.00005
Br12 -0.00009 0.00004 -0.00006
Rb1 0.00013 0.00000 0.00004
Rb2 0.00018 0.00000 0.00004
Rb3 -0.00027 -0.00004 0.00007
Rb4 0.00011 0.00000 0.00004
Rb5 0.00027 -0.00005 -0.00009
Rb6 0.00215 0.00143 -0.00041
Rb7 -0.00018 0.00000 -0.00003
Rb8 -0.00013 0.00000 -0.00002
Rb9 0.00021 0.00000 0.00001
Rb10 -0.00011 0.00000 -0.00002
Rb11 -0.00209 0.00085 0.00035
Rb12 -0.00021 -0.00001 0.00002

Cu2 moved by 0.00000 -0.01500 0.00000
Cu1 -0.00002 -0.00019 0.00087
Cu2 -0.05732 0.13572 0.00820
Cu3 0.00069 -0.01303 0.00987
Cu4 0.00508 0.00427 0.00022
Cu5 0.00004 0.00012 -0.00076
Cu6 -0.00048 -0.01084 -0.01258
Cu7 -0.00158 -0.00036 -0.00186
Cu8 -0.00068 -0.00121 0.00265
Se1 -0.00115 0.00063 0.00261
Se2 0.03155 -0.06069 0.01925
Se3 0.00158 -0.00280 -0.00061
Se4 0.02255 -0.05276 -0.02789
Br1 0.00022 0.00001 0.00007
Br2 0.00015 0.00000 0.00005
Br3 0.00017 0.00004 0.00097
Br4 -0.00022 0.00001 -0.00007
Br5 0.00013 0.00000 0.00005
Br6 -0.00035 -0.00036 -0.00109
Br7 -0.00018 0.00000 -0.00003
Br8 -0.00013 0.00000 -0.00003
Br9 0.00010 0.00004 0.00000
Br10 0.00018 0.00000 0.00005
Br11 -0.00015 0.00000 -0.00004
Br12 -0.00013 0.00005 0.00009
Rb1 0.00013 0.00000 0.00002
Rb2 0.00018 0.00000 0.00003
Rb3 -0.00027 -0.00003 0.00006
Rb4 0.00011 0.00000 0.00003
Rb5 0.00027 -0.00002 -0.00005
Rb6 0.00201 0.00042 -0.00028
Rb7 -0.00018 0.00000 -0.00004
Rb8 -0.00013 0.00000 -0.00004
Rb9 0.00021 -0.00001 -0.00001
Rb10 -0.00011 0.00000 -0.00004
Rb11 -0.00207 0.00100 0.00033
Rb12 -0.00021 0.00000 -0.00002

Cu2 moved by -0.00039 0.00000 0.01500
Cu1 -0.00031 -0.00052 0.00097
Cu2 0.00698 -0.00930 -0.02854
Cu3 0.00207 -0.00415 0.00121
Cu4 -0.00311 -0.00173 0.00628
Cu5 0.00050 0.00036 -0.00172
Cu6 -0.00042 0.00520 0.00393
Cu7 0.00260 0.00014 0.00138
Cu8 -0.00500 0.00031 -0.00001
Se1 0.00075 -0.00009 0.00189
Se2 0.00285 -0.00863 0.00155
Se3 0.00261 -0.00169 0.00245
Se4 -0.00955 0.01814 0.00773
Br1 0.00022 0.00001 -0.00007
Br2 0.00015 0.00000 -0.00011
Br3 0.00027 0.00004 0.00058
Br4 -0.00022 0.00001 -0.00024
Br5 0.00013 0.00000 -0.00011
Br6 -0.00028 -0.00003 0.00143
Br7 -0.00018 0.00000 -0.00019
Br8 -0.00013 0.00000 -0.00019
Br9 0.00010 0.00004 -0.00014
Br10 0.00018 0.00000 -0.00011
Br11 -0.00015 0.00000 -0.00020
Br12 -0.00010 0.00005 -0.00020
Rb1 0.00013 0.00000 0.00018
Rb2 0.00018 0.00000 0.00018
Rb3 -0.00027 -0.00004 0.00022
Rb4 0.00011 0.00000 0.00019
Rb5 0.00028 -0.00003 0.00018
Rb6 0.00206 0.00096 0.00033
Rb7 -0.00018 0.00000 0.00012
Rb8 -0.00013 0.00000 0.00013
Rb9 0.00021 -0.00001 0.00015
Rb10 -0.00011 0.00000 0.00012
Rb11 -0.00205 0.00099 0.00047
Rb12 -0.00021 -0.00001 0.00016

Cu2 moved by 0.00039 0.00000 -0.01500
Cu1 -0.00020 -0.00008 0.00049
Cu2 -0.00693 0.01012 0.02990
Cu3 0.00037 0.00476 -0.00309
Cu4 0.00349 0.00111 -0.00775
Cu5 -0.00002 0.00087 0.00076
Cu6 0.00065 -0.00496 -0.00481
Cu7 -0.00529 0.00005 0.00040
Cu8 0.00497 0.00044 0.00069
Se1 -0.00186 0.00138 -0.00097
Se2 -0.00189 0.01015 -0.00256
Se3 0.00214 -0.00303 -0.00073
Se4 0.00460 -0.02245 -0.00949
Br1 0.00022 0.00001 0.00022
Br2 0.00015 0.00000 0.00020
Br3 0.00030 -0.00010 0.00146
Br4 -0.00022 0.00001 0.00009
Br5 0.00013 0.00000 0.00019
Br6 -0.00029 -0.00003 -0.00343
Br7 -0.00018 0.00000 0.00012
Br8 -0.00013 0.00000 0.00012
Br9 0.00011 0.00004 0.00012
Br10 0.00018 0.00000 0.00019
Br11 -0.00015 0.00000 0.00011
Br12 -0.00012 0.00004 0.00023
Rb1 0.00013 0.00000 -0.00013
Rb2 0.00018 0.00000 -0.00012
Rb3 -0.00027 -0.00003 -0.00009
Rb4 0.00011 0.00000 -0.00012
Rb5 0.00027 -0.00003 -0.00031
Rb6 0.00209 0.00089 -0.00102
Rb7 -0.00018 0.00000 -0.00019
Rb8 -0.00013 0.00000 -0.00018
Rb9 0.00021 0.00000 -0.00015
Rb10 -0.00011 0.00000 -0.00019
Rb11 -0.00211 0.00085 0.00021
Rb12 -0.00021 0.00000 -0.00016

Cu3 moved by 0.01500 0.00000 -0.00002
Cu1 -0.00138 0.00380 -0.00454
Cu2 -0.00081 0.00117 0.00133
Cu3 -0.08392 0.00912 0.05535
Cu4 0.00162 -0.00051 -0.00123
Cu5 0.00565 0.00057 0.00344
Cu6 0.00119 0.00286 -0.00024
Cu7 -0.00119 -0.00049 0.00133
Cu8 0.04052 0.00142 0.00590
Se1 0.02873 -0.01732 -0.03601
Se2 0.00057 -0.00075 -0.00001
Se3 0.00164 -0.00306 0.00125
Se4 0.00767 0.00186 -0.02648
Br1 0.00022 0.00001 0.00017
Br2 0.00015 0.00000 0.00015
Br3 0.00027 -0.00023 0.00153
Br4 -0.00022 0.00001 0.00003
Br5 0.00013 0.00000 0.00015
Br6 -0.00053 -0.00002 -0.00152
Br7 -0.00018 0.00000 0.00007
Br8 -0.00013 0.00000 0.00007
Br9 0.00012 0.00004 0.00009
Br10 0.00018 0.00000 0.00015
Br11 -0.00015 0.00000 0.00006
Br12 -0.00010 0.00007 0.00017
Rb1 0.00013 0.00000 -0.00008
Rb2 0.00018 0.00000 -0.00007
Rb3 -0.00027 -0.00003 -0.00002
Rb4 0.00011 0.00000 -0.00007
Rb5 0.00026 -0.00001 -0.00018
Rb6 0.00207 0.00074 -0.00053
Rb7 -0.00018 0.00000 -0.00014
Rb8 -0.00013 0.00000 -0.00014
Rb9 0.00021 0.00000 -0.00011
Rb10 -0.00011 0.00000 -0.00014
Rb11 -0.00214 0.00076 0.00038
Rb12 -0.00021 0.00000 -0.00011

Cu3 moved by -0.01500 0.00000 0.00002
Cu1 0.00081 -0.00450 0.00616
Cu2 0.00024 0.00010 -0.00034
Cu3 0.08617 -0.00686 -0.05644
Cu4 -0.00111 -0.00010 -0.00024
Cu5 -0.00573 0.00104 -0.00476
Cu6 -0.00107 -0.00219 -0.00041
Cu7 -0.00131 0.00073 0.00047
Cu8 -0.04106 -0.00196 -0.00440
Se1 -0.02871 0.01774 0.03499
Se2 0.00045 0.00207 -0.00088
Se3 0.00312 -0.00165 0.00049
Se4 -0.01211 -0.00670 0.02524
Br1 0.00022 0.00001 -0.00002
Br2 0.00015 0.00000 -0.00006
Br3 0.00030 0.00017 0.00051
Br4 -0.00022 0.00001 -0.00018
Br5 0.00013 0.00000 -0.00007
Br6 -0.00005 -0.00005 -0.00051
Br7 -0.00018 0.00000 -0.00015
Br8 -0.00013 0.00000 -0.00015
Br9 0.00010 0.00004 -0.00011
Br10 0.00018 0.00000 -0.00007
Br11 -0.00015 0.00000 -0.00015
Br12 -0.00011 0.00002 -0.00015
Rb1 0.00013 0.00000 0.00013
Rb2 0.00018 0.00000 0.00014
Rb3 -0.00028 -0.00004 0.00015
Rb4 0.00011 0.00000 0.00014
Rb5 0.00028 -0.00005 0.00005
Rb6 0.00209 0.00110 -0.00015
Rb7 -0.00018 0.00000 0.00007
Rb8 -0.00013 0.00000 0.00008
Rb9 0.00021 -0.00001 0.00011
Rb10 -0.00011 0.00000 0.00008
Rb11 -0.00202 0.00109 0.00030
Rb12 -0.00021 -0.00001 0.00012

Cu3 moved by 0.00000 0.01500 0.00000
Cu1 0.00062 0.00140 -0.00872
Cu2 -0.00379 0.01377 -0.00373
Cu3 0.00888 -0.04861 0.01270
Cu4 0.00053 0.00048 -0.00200
Cu5 -0.00359 0.00109 -0.00067
Cu6 0.00245 0.01671 -0.00166
Cu7 -0.00061 0.00049 0.00118
Cu8 0.00409 0.00469 -0.00477
Se1 -0.00974 0.00584 0.01702
Se2 -0.00104 0.00167 -0.00096
Se3 0.00075 0.00182 -0.00045
Se4 0.00150 -0.00187 -0.00812
Br1 0.00022 0.00001 0.00004
Br2 0.00015 0.00000 0.00005
Br3 0.00001 0.00054 0.00207
Br4 -0.00022 0.00001 -0.00005
Br5 0.00013 0.00000 0.00004
Br6 0.00001 -0.00015 -0.00232
Br7 -0.00018 0.00000 -0.00003
Br8 -0.00013 0.00000 -0.00003
Br9 0.00011 0.00004 -0.00009
Br10 0.00018 0.00000 0.00004
Br11 -0.00015 0.00000 -0.00004
Br12 -0.00013 0.00005 0.00017
Rb1 0.00013 0.00000 0.00002
Rb2 0.00018 0.00000 0.00004
Rb3 -0.00028 -0.00004 0.00008
Rb4 0.00011 0.00000 0.00003
Rb5 0.00028 -0.00003 -0.00003
Rb6 0.00204 0.00073 -0.00038
Rb7 -0.00018 0.00000 -0.00004
Rb8 -0.00013 0.00000 -0.00003
Rb9 0.00021 -0.00001 0.00001
Rb10 -0.00011 0.00000 -0.00004
Rb11 -0.00206 0.00140 0.00069
Rb12 -0.00021 0.00000 -0.00002

Cu3 moved by 0.00000 -0.01500 0.00000
Cu1 -0.00105 -0.00201 0.00994
Cu2 0.00347 -0.01354 0.00538
Cu3 -0.00711 0.04827 -0.01404
Cu4 -0.00003 -0.00104 0.00055
Cu5 0.00385 0.00017 -0.00039
Cu6 -0.00196 -0.01446 0.00080
Cu7 -0.00184 -0.00022 0.00063
Cu8 -0.00425 -0.00388 0.00546
Se1 0.00902 -0.00448 -0.01645
Se2 0.00207 -0.00044 0.00012
Se3 0.00396 -0.00657 0.00212
Se4 -0.00614 -0.00286 0.00608
Br1 0.00022 0.00001 0.00010
Br2 0.00015 0.00000 0.00004
Br3 0.00056 -0.00060 -0.00004
Br4 -0.00022 0.00001 -0.00010
Br5 0.00013 0.00000 0.00003
Br6 -0.00059 0.00008 0.00028
Br7 -0.00018 0.00000 -0.00005
Br8 -0.00013 0.00000 -0.00004
Br9 0.00010 0.00005 0.00007
Br10 0.00018 0.00000 0.00004
Br11 -0.00015 0.00000 -0.00005
Br12 -0.00009 0.00004 -0.00014
Rb1 0.00013 0.00000 0.00003
Rb2 0.00018 0.00000 0.00004
Rb3 -0.00026 -0.00003 0.00005
Rb4 0.00011 0.00000 0.00004
Rb5 0.00027 -0.00004 -0.00011
Rb6 0.00212 0.00111 -0.00030
Rb7 -0.00018 0.00000 -0.00003
Rb8 -0.00013 0.00000 -0.00002
Rb9 0.00021 0.00000 -0.00001
Rb10 -0.00011 0.00000 -0.00003
Rb11 -0.00209 0.00046 -0.00001
Rb12 -0.00021 -0.00001 0.00003

Cu3 moved by -0.00039 0.00000 0.01500
Cu1 0.00045 -0.01251 0.02633
Cu2 0.00339 -0.01072 0.00275
Cu3 0.05909 0.01395 -0.13101
Cu4 0.00002 -0.00242 -0.00101
Cu5 0.00171 -0.00204 -0.00008
Cu6 -0.00074 -0.00263 -0.00223
Cu7 -0.00083 -0.00012 -0.00015
Cu8 -0.01048 -0.00481 -0.00433
Se1 -0.03300 0.02560 0.03853
Se2 0.00029 0.00027 0.00112
Se3 0.00336 -0.00418 0.00253
Se4 -0.02325 -0.00285 0.06881
Br1 0.00022 0.00001 -0.00018
Br2 0.00015 0.00000 -0.00021
Br3 -0.00003 -0.00041 -0.00009
Br4 -0.00022 0.00001 -0.00036
Br5 0.00013 0.00000 -0.00022
Br6 0.00003 0.00065 -0.00169
Br7 -0.00018 0.00000 -0.00030
Br8 -0.00013 0.00000 -0.00030
Br9 0.00010 0.00002 -0.00019
Br10 0.00018 0.00000 -0.00021
Br11 -0.00015 0.00000 -0.00031
Br12 -0.00010 0.00005 -0.00025
Rb1 0.00013 0.00000 0.00028
Rb2 0.00018 0.00000 0.00029
Rb3 -0.00028 -0.00005 0.00032
Rb4 0.00011 0.00000 0.00029
Rb5 0.00028 -0.00003 0.00019
Rb6 0.00213 0.00116 -0.00008
Rb7 -0.00018 0.00000 0.00023
Rb8 -0.00013 0.00000 0.00023
Rb9 0.00021 0.00000 0.00025
Rb10 -0.00011 0.00000 0.00023
Rb11 -0.00213 0.00109 0.00056
Rb12 -0.00021 -0.00001 0.00026

Cu3 moved by 0.00039 0.00000 -0.01500
Cu1 -0.00080 0.01286 -0.02658
Cu2 -0.00380 0.01156 -0.00169
Cu3 -0.05678 -0.01239 0.12794
Cu4 0.00048 0.00183 -0.00046
Cu5 -0.00137 0.00336 -0.00094
Cu6 0.00090 0.00328 0.00160
Cu7 -0.00168 0.00039 0.00195
Cu8 0.01034 0.00553 0.00483
Se1 0.03405 -0.02548 -0.03913
Se2 0.00075 0.00103 -0.00202
Se3 0.00136 -0.00053 -0.00077
Se4 0.01657 -0.00258 -0.06598
Br1 0.00022 0.00001 0.00033
Br2 0.00015 0.00000 0.00030
Br3 0.00061 0.00036 0.00209
Br4 -0.00022 0.00001 0.00021
Br5 0.00013 0.00000 0.00030
Br6 -0.00061 -0.00072 -0.00034
Br7 -0.00018 0.00000 0.00022
Br8 -0.00013 0.00000 0.00022
Br9 0.00011 0.00006 0.00017
Br10 0.00018 0.00000 0.00029
Br11 -0.00015 0.00000 0.00021
Br12 -0.00012 0.00004 0.00027
Rb1 0.00013 0.00000 -0.00023
Rb2 0.00018 0.00000 -0.00022
Rb3 -0.00027 -0.00002 -0.00018
Rb4 0.00011 0.00000 -0.00022
Rb5 0.00026 -0.00003 -0.00032
Rb6 0.00203 0.00068 -0.00059
Rb7 -0.00018 0.00000 -0.00029
Rb8 -0.00013 0.00000 -0.00028
Rb9 0.00021 -0.00001 -0.00025
Rb10 -0.00011 0.00000 -0.00029
Rb11 -0.00202 0.00077 0.00012
Rb12 -0.00021 0.00000 -0.00026

Cu6 moved by 0.01500 0.00000 -0.00002
Cu1 -0.00248 0.00525 0.00597
Cu2 -0.00087 0.00116 -0.00006
Cu3 0.00241 0.00233 -0.00169
Cu4 0.00139 -0.00142 -0.00047
Cu5 0.00627 -0.00034 -0.00544
Cu6 -0.09175 0.00934 -0.06725
Cu7 0.03932 -0.00342 -0.00805
Cu8 0.00040 0.00010 -0.00014
Se1 -0.00180 0.00037 0.00009
Se2 0.01548 0.00332 0.03827
Se3 0.03426 -0.01544 0.04027
Se4 -0.00249 -0.00271 -0.00093
Br1 0.00022 0.00001 -0.00007
Br2 0.00015 0.00000 -0.00011
Br3 0.00054 -0.00023 0.00044
Br4 -0.00022 0.00001 -0.00022
Br5 0.00013 0.00000 -0.00011
Br6 -0.00066 0.00006 -0.00094
Br7 -0.00018 0.00000 -0.00019
Br8 -0.00013 0.00000 -0.00019
Br9 0.00010 0.00007 -0.00022
Br10 0.00018 0.00000 -0.00011
Br11 -0.00015 0.00000 -0.00020
Br12 -0.00012 0.00006 -0.00015
Rb1 0.00013 0.00000 0.00018
Rb2 0.00018 0.00000 0.00018
Rb3 -0.00026 -0.00002 0.00019
Rb4 0.00011 0.00000 0.00019
Rb5 0.00026 -0.00002 0.00008
Rb6 0.00218 0.00085 -0.00027
Rb7 -0.00018 0.00000 0.00011
Rb8 -0.00013 0.00000 0.00013
Rb9 0.00021 0.00000 0.00015
Rb10 -0.00011 0.00000 0.00012
Rb11 -0.00216 0.00069 0.00027
Rb12 -0.00021 -0.00001 0.00016

Cu6 moved by -0.01500 0.00000 0.00002
Cu1 0.00206 -0.00569 -0.00433
Cu2 0.00049 0.00001 0.00105
Cu3 0.00015 -0.00207 -0.00012
Cu4 -0.00088 0.00083 -0.00099
Cu5 -0.00525 0.00109 0.00423
Cu6 0.09311 -0.01030 0.06715
Cu7 -0.04222 0.00494 0.01067
Cu8 -0.00058 0.00061 0.00079
Se1 0.00071 0.00096 0.00081
Se2 -0.01470 -0.00194 -0.03833
Se3 -0.03079 0.01139 -0.04075
Se4 -0.00222 -0.00200 -0.00079
Br1 0.00022 0.00001 0.00022
Br2 0.00015 0.00000 0.00020
Br3 0.00003 0.00017 0.00160
Br4 -0.00022 0.00001 0.00007
Br5 0.00013 0.00000 0.00019
Br6 0.00009 -0.00010 -0.00108
Br7 -0.00018 0.00000 0.00011
Br8 -0.00013 0.00000 0.00011
Br9 0.00011 0.00002 0.00019
Br10 0.00018 0.00000 0.00019
Br11 -0.00015 0.00000 0.00010
Br12 -0.00010 0.00003 0.00018
Rb1 0.00013 0.00000 -0.00013
Rb2 0.00018 0.00000 -0.00012
Rb3 -0.00028 -0.00005 -0.00005
Rb4 0.00011 0.00000 -0.00012
Rb5 0.00028 -0.00004 -0.00022
Rb6 0.00198 0.00101 -0.00040
Rb7 -0.00018 0.00000 -0.00018
Rb8 -0.00013 0.00000 -0.00018
Rb9 0.00021 -0.00001 -0.00015
Rb10 -0.00011 0.00000 -0.00018
Rb11 -0.00200 0.00115 0.00041
Rb12 -0.00021 -0.00001 -0.00015

Cu6 moved by 0.00000 0.01500 0.00000
Cu1 0.00048 0.00937 0.01878
Cu2 -0.00356 0.01180 0.00582
Cu3 0.00363 0.01493 -0.00368
Cu4 0.00014 -0.00090 0.00060
Cu5 -0.00361 0.00219 -0.00056
Cu6 0.01020 -0.05021 -0.01581
Cu7 -0.00299 0.00434 0.00605
Cu8 0.00015 0.00186 0.00024
Se1 -0.00191 0.00567 0.00122
Se2 0.00281 -0.00028 -0.00153
Se3 -0.00397 -0.00105 -0.01116
Se4 -0.00210 -0.00049 0.00012
Br1 0.00022 0.00001 0.00010
Br2 0.00015 0.00000 0.00005
Br3 0.00082 0.00043 0.00000
Br4 -0.00022 0.00001 -0.00010
Br5 0.00013 0.00000 0.00004
Br6 -0.00013 0.00018 0.00025
Br7 -0.00018 0.00000 -0.00004
Br8 -0.00013 0.00000 -0.00003
Br9 0.00011 0.00002 0.00013
Br10 0.00018 0.00000 0.00005
Br11 -0.00015 0.00000 -0.00004
Br12 -0.00010 0.00005 -0.00006
Rb1 0.00013 0.00000 0.00002
Rb2 0.00018 0.00000 0.00003
Rb3 -0.00026 -0.00005 0.00005
Rb4 0.00011 0.00000 0.00003
Rb5 0.00028 -0.00002 -0.00008
Rb6 0.00204 0.00084 -0.00029
Rb7 -0.00018 0.00000 -0.00004
Rb8 -0.00013 0.00000 -0.00003
Rb9 0.00021 -0.00001 -0.00002
Rb10 -0.00011 0.00000 -0.00004
Rb11 -0.00203 0.00133 -0.00007
Rb12 -0.00021 -0.00001 0.00001

Cu6 moved by 0.00000 -0.01500 0.00000
Cu1 -0.00114 -0.01025 -0.01810
Cu2 0.00301 -0.00991 -0.00418
Cu3 -0.00142 -0.01624 0.00210
Cu4 0.00039 0.00027 -0.00206
Cu5 0.00436 -0.00105 -0.00049
Cu6 -0.00938 0.05238 0.01563
Cu7 0.00038 -0.00423 -0.00421
Cu8 -0.00035 -0.00115 0.00042
Se1 0.00085 -0.00437 -0.00039
Se2 -0.00190 0.00168 0.00014
Se3 0.00855 -0.00379 0.01284
Se4 -0.00263 -0.00421 -0.00180
Br1 0.00022 0.00001 0.00005
Br2 0.00015 0.00000 0.00004
Br3 -0.00024 -0.00049 0.00204
Br4 -0.00022 0.00001 -0.00004
Br5 0.00013 0.00000 0.00003
Br6 -0.00044 -0.00021 -0.00227
Br7 -0.00018 0.00000 -0.00004
Br8 -0.00013 0.00000 -0.00004
Br9 0.00011 0.00006 -0.00016
Br10 0.00018 0.00000 0.00003
Br11 -0.00015 0.00000 -0.00005
Br12 -0.00011 0.00004 0.00009
Rb1 0.00013 0.00000 0.00003
Rb2 0.00018 0.00000 0.00004
Rb3 -0.00028 -0.00001 0.00009
Rb4 0.00011 0.00000 0.00004
Rb5 0.00027 -0.00004 -0.00006
Rb6 0.00212 0.00101 -0.00039
Rb7 -0.00018 0.00000 -0.00003
Rb8 -0.00013 0.00000 -0.00002
Rb9 0.00021 0.00000 0.00003
Rb10 -0.00011 0.00000 -0.00003
Rb11 -0.00213 0.00051 0.00075
Rb12 -0.00021 0.00000 -0.00001

Cu6 moved by -0.00039 0.00000 0.01500
Cu1 -0.00039 0.01989 0.02694
Cu2 -0.00404 0.01275 0.00490
Cu3 0.00132 -0.00114 -0.00281
Cu4 0.00057 0.00238 -0.00014
Cu5 -0.00008 0.00298 -0.00071
Cu6 -0.06504 -0.01568 -0.15399
Cu7 0.00279 0.00533 -0.00340
Cu8 -0.00056 0.00045 -0.00057
Se1 -0.00158 0.00190 0.00096
Se2 0.03171 -0.00615 0.08351
Se3 0.03737 -0.02127 0.04415
Se4 -0.00258 -0.00255 0.00100
Br1 0.00022 0.00001 -0.00014
Br2 0.00015 0.00000 -0.00016
Br3 0.00088 0.00024 0.00114
Br4 -0.00022 0.00001 -0.00028
Br5 0.00013 0.00000 -0.00017
Br6 -0.00027 -0.00057 -0.00170
Br7 -0.00018 0.00000 -0.00024
Br8 -0.00013 0.00000 -0.00024
Br9 0.00011 0.00005 -0.00022
Br10 0.00018 0.00000 -0.00017
Br11 -0.00015 0.00000 -0.00025
Br12 -0.00010 0.00004 -0.00016
Rb1 0.00013 0.00000 0.00023
Rb2 0.00018 0.00000 0.00024
Rb3 -0.00026 -0.00003 0.00025
Rb4 0.00011 0.00000 0.00024
Rb5 0.00027 -0.00004 0.00014
Rb6 0.00203 0.00072 -0.00006
Rb7 -0.00018 0.00000 0.00017
Rb8 -0.00013 0.00000 0.00018
Rb9 0.00021 -0.00001 0.00021
Rb10 -0.00011 0.00000 0.00017
Rb11 -0.00216 0.00072 0.00078
Rb12 -0.00021 0.00000 0.00020

Cu6 moved by 0.00039 0.00000 -0.01500
Cu1 -0.00032 -0.02176 -0.02684
Cu2 0.00350 -0.01101 -0.00367
Cu3 0.00121 0.00143 0.00097
Cu4 -0.00005 -0.00300 -0.00132
Cu5 0.00064 -0.00181 -0.00025
Cu6 0.06502 0.01624 0.15117
Cu7 -0.00540 -0.00512 0.00502
Cu8 0.00039 0.00025 0.00122
Se1 0.00053 -0.00056 -0.00003
Se2 -0.02795 0.00755 -0.07928
Se3 -0.03494 0.01743 -0.04410
Se4 -0.00213 -0.00214 -0.00271
Br1 0.00022 0.00001 0.00029
Br2 0.00015 0.00000 0.00025
Br3 -0.00031 -0.00032 0.00086
Br4 -0.00022 0.00001 0.00013
Br5 0.00013 0.00000 0.00024
Br6 -0.00030 0.00054 -0.00033
Br7 -0.00018 0.00000 0.00016
Br8 -0.00013 0.00000 0.00016
Br9 0.00010 0.00004 0.00019
Br10 0.00018 0.00000 0.00024
Br11 -0.00015 0.00000 0.00016
Br12 -0.00011 0.00005 0.00018
Rb1 0.00013 0.00000 -0.00018
Rb2 0.00018 0.00000 -0.00017
Rb3 -0.00029 -0.00004 -0.00012
Rb4 0.00011 0.00000 -0.00017
Rb5 0.00027 -0.00003 -0.00028
Rb6 0.00213 0.00113 -0.00061
Rb7 -0.00018 0.00000 -0.00024
Rb8 -0.00013 0.00000 -0.00023
Rb9 0.00021 0.00000 -0.00020
Rb10 -0.00011 0.00000 -0.00023
Rb11 -0.00200 0.00113 -0.00011
Rb12 -0.00021 -0.00001 -0.00020

Se1 moved by 0.01500 0.00000 -0.00002
Cu1 0.01959 -0.02626 0.00806
Cu2 -0.00035 0.00124 0.00179
Cu3 0.02950 -0.00886 -0.03288
Cu4 0.00017 -0.00003 0.00014
Cu5 0.01767 0.03088 0.00248
Cu6 -0.00115 -0.00103 -0.00142
Cu7 -0.00121 0.00168 0.00067
Cu8 0.01490 -0.00204 0.03075
Se1 -0.09002 0.01262 -0.02020
Se2 0.00083 0.00053 -0.00054
Se3 0.00934 -0.00412 0.00321
Se4 0.00136 -0.00515 0.00121
Br1 0.00022 0.00001 0.00017
Br2 0.00015 0.00000 0.00013
Br3 0.00034 -0.00233 0.00535
Br4 -0.00022 0.00001 0.00003
Br5 0.00013 0.00000 0.00013
Br6 -0.00042 -0.00014 -0.00081
Br7 -0.00018 0.00000 0.00005
Br8 -0.00013 0.00000 0.00005
Br9 0.00009 -0.00001 0.00005
Br10 0.00018 0.00000 0.00013
Br11 -0.00015 0.00000 0.00004
Br12 -0.00010 0.00006 0.00009
Rb1 0.00013 0.00000 -0.00006
Rb2 0.00018 0.00000 -0.00005
Rb3 -0.00026 -0.00009 0.00008
Rb4 0.00011 0.00000 -0.00005
Rb5 0.00027 -0.00002 -0.00017
Rb6 0.00208 0.00076 -0.00046
Rb7 -0.00018 0.00000 -0.00012
Rb8 -0.00013 0.00000 -0.00011
Rb9 0.00021 0.00000 -0.00008
Rb10 -0.00011 0.00000 -0.00012
Rb11 -0.00263 0.00231 0.00259
Rb12 -0.00021 0.00000 -0.00008

Se1 moved by -0.01500 0.00000 0.00002
Cu1 -0.02044 0.02674 -0.00700
Cu2 -0.00010 -0.00001 -0.00081
Cu3 -0.02796 0.00995 0.03279
Cu4 0.00033 -0.00056 -0.00162
Cu5 -0.01713 -0.02861 -0.00316
Cu6 0.00136 0.00172 0.00076
Cu7 -0.00132 -0.00142 0.00113
Cu8 -0.01525 0.00268 -0.02944
Se1 0.09026 -0.01435 0.01867
Se2 0.00023 0.00080 -0.00035
Se3 -0.00460 -0.00051 -0.00155
Se4 -0.00605 0.00047 -0.00270
Br1 0.00022 0.00001 -0.00002
Br2 0.00015 0.00000 -0.00004
Br3 0.00026 0.00228 -0.00335
Br4 -0.00022 0.00000 -0.00018
Br5 0.00013 0.00000 -0.00005
Br6 -0.00015 0.00009 -0.00124
Br7 -0.00018 0.00000 -0.00013
Br8 -0.00013 0.00000 -0.00013
Br9 0.00012 0.00010 -0.00007
Br10 0.00018 0.00000 -0.00005
Br11 -0.00015 0.00000 -0.00013
Br12 -0.00012 0.00003 -0.00007
Rb1 0.00013 0.00000 0.00011
Rb2 0.00018 0.00000 0.00012
Rb3 -0.00028 0.00003 0.00006
Rb4 0.00011 0.00000 0.00012
Rb5 0.00028 -0.00004 0.00004
Rb6 0.00208 0.00108 -0.00022
Rb7 -0.00018 0.00000 0.00005
Rb8 -0.00013 0.00000 0.00006
Rb9 0.00021 -0.00001 0.00008
Rb10 -0.00011 0.00000 0.00006
Rb11 -0.00150 -0.00043 -0.00186
Rb12 -0.00021 -0.00001 0.00009

Se1 moved by 0.00000 0.01500 0.00000
Cu1 -0.03000 0.04679 -0.01063
Cu2 0.00068 0.00065 -0.00024
Cu3 -0.01633 0.00520 0.02433
Cu4 -0.00052 0.00080 -0.00211
Cu5 0.03615 0.06197 0.01040
Cu6 -0.00021 0.00539 0.00089
Cu7 0.00014 0.00124 0.00131
Cu8 -0.00284 -0.00062 0.00683
Se1 0.01291 -0.13978 -0.03181
Se2 0.00067 0.00129 -0.00070
Se3 0.00006 0.01484 0.00002
Se4 -0.00052 -0.00332 0.00178
Br1 0.00022 0.00001 0.00013
Br2 0.00015 0.00000 0.00011
Br3 -0.00122 0.00150 -0.00500
Br4 -0.00022 0.00000 -0.00006
Br5 0.00013 0.00000 0.00010
Br6 -0.00011 0.00001 -0.00107
Br7 -0.00018 0.00000 0.00002
Br8 -0.00013 0.00000 0.00002
Br9 0.00011 0.00007 0.00014
Br10 0.00018 0.00000 0.00011
Br11 -0.00015 0.00000 0.00001
Br12 -0.00010 0.00005 0.00009
Rb1 0.00013 0.00000 -0.00004
Rb2 0.00018 0.00000 -0.00003
Rb3 -0.00030 0.00002 -0.00005
Rb4 0.00011 0.00000 -0.00003
Rb5 0.00027 -0.00003 -0.00013
Rb6 0.00207 0.00088 -0.00040
Rb7 -0.00018 0.00000 -0.00009
Rb8 -0.00013 0.00000 -0.00009
Rb9 0.00021 -0.00001 -0.00010
Rb10 -0.00011 0.00000 -0.00009
Rb11 -0.00091 0.00306 0.00640
Rb12 -0.00021 -0.00001 -0.00006

Se1 moved by 0.00000 -0.01500 0.00000
Cu1 0.02753 -0.04514 0.01109
Cu2 -0.00114 0.00059 0.00118
Cu3 0.01864 -0.00512 -0.02584
Cu4 0.00102 -0.00139 0.00063
Cu5 -0.03324 -0.05721 -0.01019
Cu6 0.00037 -0.00465 -0.00155
Cu7 -0.00267 -0.00087 0.00047
Cu8 0.00240 0.00134 -0.00674
Se1 -0.01396 0.13528 0.03308
Se2 0.00040 0.00003 -0.00013
Se3 0.00465 -0.01949 0.00161
Se4 -0.00417 -0.00144 -0.00352
Br1 0.00022 0.00001 0.00002
Br2 0.00015 0.00000 -0.00002
Br3 0.00178 -0.00155 0.00696
Br4 -0.00021 0.00001 -0.00009
Br5 0.00013 0.00000 -0.00002
Br6 -0.00046 -0.00006 -0.00096
Br7 -0.00018 0.00000 -0.00010
Br8 -0.00013 0.00000 -0.00010
Br9 0.00010 0.00001 -0.00017
Br10 0.00018 0.00000 -0.00003
Br11 -0.00015 0.00000 -0.00011
Br12 -0.00011 0.00004 -0.00006
Rb1 0.00013 0.00000 0.00009
Rb2 0.00018 0.00000 0.00009
Rb3 -0.00024 -0.00008 0.00018
Rb4 0.00011 0.00000 0.00010
Rb5 0.00027 -0.00004 0.00000
Rb6 0.00209 0.00097 -0.00028
Rb7 -0.00018 0.00000 0.00002
Rb8 -0.00013 0.00000 0.00003
Rb9 0.00021 0.00000 0.00010
Rb10 -0.00011 0.00000 0.00003
Rb11 -0.00327 -0.00121 -0.00583
Rb12 -0.00021 0.00000 0.00006

Se1 moved by -0.00039 0.00000 0.01500
Cu1 0.00670 -0.00462 0.00462
Cu2 -0.00080 -0.00160 0.00187
Cu3 -0.03591 0.01774 0.03858
Cu4 0.00161 -0.00085 0.00072
Cu5 0.00978 0.01882 0.00166
Cu6 -0.00024 0.00118 0.00017
Cu7 -0.00082 0.00063 0.00248
Cu8 0.03930 0.00121 0.08442
Se1 -0.01802 -0.03250 -0.16553
Se2 0.00043 0.00096 0.00066
Se3 -0.00082 -0.00181 -0.00152
Se4 -0.00665 0.00017 0.01100
Br1 0.00022 0.00001 0.00056
Br2 0.00015 0.00000 0.00054
Br3 0.00333 -0.00634 0.01172
Br4 -0.00021 0.00002 0.00046
Br5 0.00013 0.00000 0.00053
Br6 -0.00023 -0.00016 -0.00080
Br7 -0.00018 0.00000 0.00046
Br8 -0.00013 0.00000 0.00046
Br9 0.00015 -0.00009 0.00024
Br10 0.00018 0.00000 0.00053
Br11 -0.00015 0.00000 0.00045
Br12 -0.00013 0.00005 0.00055
Rb1 0.00013 0.00000 -0.00047
Rb2 0.00018 0.00000 -0.00046
Rb3 -0.00021 -0.00009 -0.00031
Rb4 0.00011 0.00000 -0.00046
Rb5 0.00027 -0.00002 -0.00054
Rb6 0.00205 0.00075 -0.00069
Rb7 -0.00018 0.00000 -0.00053
Rb8 -0.00013 0.00000 -0.00052
Rb9 0.00022 0.00001 -0.00049
Rb10 -0.00011 0.00000 -0.00053
Rb11 0.00021 0.00655 0.01068
Rb12 -0.00021 0.00000 -0.00050

Se1 moved by 0.00039 0.00000 -0.01500
Cu1 -0.00726 0.00405 -0.00313
Cu2 0.00031 0.00278 -0.00089
Cu3 0.03645 -0.01622 -0.03895
Cu4 -0.00107 0.00022 -0.00214
Cu5 -0.00947 -0.01783 -0.00282
Cu6 0.00041 -0.00051 -0.00085
Cu7 -0.00168 -0.00036 -0.00070
Cu8 -0.03677 -0.00058 -0.07879
Se1 0.01666 0.03306 0.16035
Se2 0.00063 0.00039 -0.00151
Se3 0.00551 -0.00294 0.00328
Se4 0.00192 -0.00487 -0.01236
Br1 0.00022 0.00001 -0.00041
Br2 0.00015 0.00000 -0.00045
Br3 -0.00283 0.00643 -0.00991
Br4 -0.00023 -0.00001 -0.00061
Br5 0.00013 0.00000 -0.00046
Br6 -0.00034 0.00011 -0.00124
Br7 -0.00018 0.00000 -0.00054
Br8 -0.00013 0.00000 -0.00054
Br9 0.00006 0.00018 -0.00027
Br10 0.00018 0.00000 -0.00045
Br11 -0.00015 0.00000 -0.00055
Br12 -0.00009 0.00004 -0.00054
Rb1 0.00013 0.00000 0.00053
Rb2 0.00018 0.00000 0.00053
Rb3 -0.00033 0.00002 0.00044
Rb4 0.00011 0.00000 0.00053
Rb5 0.00027 -0.00004 0.00041
Rb6 0.00211 0.00110 0.00002
Rb7 -0.00018 0.00000 0.00047
Rb8 -0.00013 0.00000 0.00047
Rb9 0.00021 -0.00002 0.00050
Rb10 -0.00011 0.00000 0.00047
Rb11 -0.00448 -0.00499 -0.01039
Rb12 -0.00021 -0.00001 0.00051

Se3 moved by 0.01500 0.00000 -0.00002
Cu1 0.01829 -0.02439 -0.00166
Cu2 -0.00034 0.00139 0.00072
Cu3 0.00049 -0.00147 0.00007
Cu4 -0.00001 0.00049 -0.00063
Cu5 0.01498 0.02614 -0.00700
Cu6 0.03319 -0.00622 0.03760
Cu7 0.00876 -0.00364 -0.01865
Cu8 -0.00021 0.00008 0.00009
Se1 0.00643 -0.00167 -0.00252
Se2 0.00422 -0.00118 -0.00456
Se3 -0.08969 0.01186 0.00618
Se4 -0.00241 -0.00250 -0.00107
Br1 0.00022 0.00001 0.00000
Br2 0.00015 0.00000 -0.00003
Br3 0.00173 -0.00248 -0.00258
Br4 -0.00022 0.00001 -0.00017
Br5 0.00013 0.00000 -0.00003
Br6 -0.00041 -0.00016 -0.00114
Br7 -0.00018 0.00000 -0.00011
Br8 -0.00013 0.00000 -0.00011
Br9 0.00022 -0.00002 -0.00001
Br10 0.00018 0.00000 -0.00003
Br11 -0.00015 0.00000 -0.00012
Br12 -0.00011 0.00005 -0.00005
Rb1 0.00013 0.00000 0.00010
Rb2 0.00018 0.00000 0.00011
Rb3 -0.00026 -0.00010 0.00008
Rb4 0.00011 0.00000 0.00011
Rb5 0.00027 -0.00003 0.00001
Rb6 0.00215 0.00079 -0.00032
Rb7 -0.00018 0.00000 0.00004
Rb8 -0.00013 0.00000 0.00005
Rb9 0.00021 0.00000 0.00007
Rb10 -0.00011 0.00000 0.00004
Rb11 0.00272 0.00307 -0.00452
Rb12 -0.00021 0.00000 0.00007

Se3 moved by -0.01500 0.00000 0.00002
Cu1 -0.01847 0.02276 0.00295
Cu2 -0.00015 -0.00017 0.00026
Cu3 0.00197 0.00173 -0.00188
Cu4 0.00052 -0.00109 -0.00086
Cu5 -0.01448 -0.02575 0.00643
Cu6 -0.03185 0.00628 -0.03629
Cu7 -0.01104 0.00401 0.02079
Cu8 0.00006 0.00062 0.00055
Se1 -0.00750 0.00293 0.00345
Se2 -0.00317 0.00246 0.00386
Se3 0.09272 -0.01412 -0.00692
Se4 -0.00230 -0.00222 -0.00063
Br1 0.00022 0.00001 0.00015
Br2 0.00015 0.00000 0.00012
Br3 -0.00117 0.00239 0.00457
Br4 -0.00022 0.00000 0.00002
Br5 0.00013 0.00000 0.00011
Br6 -0.00015 0.00011 -0.00090
Br7 -0.00018 0.00000 0.00003
Br8 -0.00013 0.00000 0.00003
Br9 -0.00001 0.00011 -0.00001
Br10 0.00018 0.00000 0.00011
Br11 -0.00015 0.00000 0.00003
Br12 -0.00010 0.00004 0.00007
Rb1 0.00013 0.00000 -0.00004
Rb2 0.00018 0.00000 -0.00004
Rb3 -0.00028 0.00004 0.00005
Rb4 0.00011 0.00000 -0.00004
Rb5 0.00028 -0.00004 -0.00015
Rb6 0.00201 0.00106 -0.00036
Rb7 -0.00018 0.00000 -0.00011
Rb8 -0.00013 0.00000 -0.00010
Rb9 0.00021 -0.00001 -0.00006
Rb10 -0.00011 0.00000 -0.00010
Rb11 -0.00686 -0.00112 0.00498
Rb12 -0.00021 -0.00001 -0.00007

Se3 moved by 0.00000 0.01500 0.00000
Cu1 -0.02586 0.04287 0.00375
Cu2 0.00050 0.00106 0.00117
Cu3 0.00055 0.00432 -0.00274
Cu4 -0.00006 0.00029 0.00016
Cu5 0.02968 0.05102 -0.01915
Cu6 -0.01341 0.00184 -0.02006
Cu7 -0.00546 0.00058 0.00075
Cu8 0.00027 0.00219 0.00055
Se1 -0.00234 0.01778 0.00099
Se2 0.00333 -0.00026 -0.00291
Se3 0.01537 -0.12260 0.03584
Se4 -0.00222 -0.00348 -0.00094
Br1 0.00022 0.00001 -0.00002
Br2 0.00015 0.00000 -0.00005
Br3 -0.00229 0.00234 0.00646
Br4 -0.00022 0.00000 -0.00008
Br5 0.00013 0.00000 -0.00006
Br6 -0.00037 -0.00012 -0.00089
Br7 -0.00018 0.00000 -0.00014
Br8 -0.00013 0.00000 -0.00013
Br9 0.00019 0.00010 -0.00042
Br10 0.00018 0.00000 -0.00007
Br11 -0.00015 0.00000 -0.00014
Br12 -0.00011 0.00005 -0.00010
Rb1 0.00013 0.00000 0.00012
Rb2 0.00018 0.00000 0.00013
Rb3 -0.00030 0.00004 0.00009
Rb4 0.00011 0.00000 0.00013
Rb5 0.00027 -0.00003 0.00003
Rb6 0.00210 0.00084 -0.00017
Rb7 -0.00018 0.00000 0.00005
Rb8 -0.00013 0.00000 0.00007
Rb9 0.00021 -0.00001 0.00015
Rb10 -0.00011 0.00000 0.00006
Rb11 0.00016 0.00119 -0.00252
Rb12 -0.00021 -0.00001 0.00010

Se3 moved by 0.00000 -0.01500 0.00000
Cu1 0.02734 -0.04601 -0.00275
Cu2 -0.00099 0.00016 -0.00021
Cu3 0.00197 -0.00406 0.00095
Cu4 0.00057 -0.00089 -0.00163
Cu5 -0.03120 -0.05258 0.01991
Cu6 0.01347 -0.00089 0.01932
Cu7 0.00309 -0.00041 0.00071
Cu8 -0.00044 -0.00154 0.00012
Se1 0.00127 -0.01656 -0.00005
Se2 -0.00228 0.00162 0.00199
Se3 -0.01069 0.12326 -0.03491
Se4 -0.00251 -0.00124 -0.00076
Br1 0.00022 0.00001 0.00016
Br2 0.00015 0.00000 0.00014
Br3 0.00291 -0.00244 -0.00451
Br4 -0.00021 0.00001 -0.00007
Br5 0.00013 0.00000 0.00013
Br6 -0.00021 0.00006 -0.00115
Br7 -0.00018 0.00000 0.00005
Br8 -0.00013 0.00000 0.00005
Br9 0.00002 -0.00002 0.00039
Br10 0.00018 0.00000 0.00015
Br11 -0.00015 0.00000 0.00004
Br12 -0.00011 0.00004 0.00012
Rb1 0.00013 0.00000 -0.00007
Rb2 0.00018 0.00000 -0.00006
Rb3 -0.00024 -0.00011 0.00004
Rb4 0.00011 0.00000 -0.00006
Rb5 0.00027 -0.00003 -0.00016
Rb6 0.00206 0.00101 -0.00051
Rb7 -0.00018 0.00000 -0.00012
Rb8 -0.00013 0.00000 -0.00012
Rb9 0.00021 0.00000 -0.00015
Rb10 -0.00011 0.00000 -0.00012
Rb11 -0.00431 0.00062 0.00320
Rb12 -0.00021 0.00000 -0.00009

Se3 moved by -0.00039 0.00000 0.01500
Cu1 -0.00204 -0.00150 0.00592
Cu2 -0.00031 0.00206 0.00207
Cu3 0.00165 -0.00111 0.00071
Cu4 -0.00048 -0.00051 -0.00049
Cu5 -0.01505 -0.02812 0.00784
Cu6 0.04087 -0.01196 0.04469
Cu7 -0.02828 0.00769 0.07035
Cu8 -0.00015 -0.00061 0.00218
Se1 0.00168 -0.00006 -0.00181
Se2 0.00240 -0.00195 0.01157
Se3 0.01098 0.03284 -0.15364
Se4 -0.00258 -0.00227 -0.00163
Br1 0.00022 0.00001 0.00069
Br2 0.00015 0.00000 0.00066
Br3 -0.00338 0.00559 0.00578
Br4 -0.00023 0.00000 0.00048
Br5 0.00013 0.00000 0.00065
Br6 -0.00029 0.00023 -0.00062
Br7 -0.00018 0.00000 0.00058
Br8 -0.00013 0.00000 0.00058
Br9 -0.00002 0.00014 0.00069
Br10 0.00018 0.00000 0.00067
Br11 -0.00015 0.00000 0.00056
Br12 -0.00011 0.00005 0.00062
Rb1 0.00013 0.00000 -0.00059
Rb2 0.00018 0.00000 -0.00058
Rb3 -0.00031 -0.00003 -0.00043
Rb4 0.00011 0.00000 -0.00058
Rb5 0.00027 -0.00004 -0.00069
Rb6 0.00208 0.00121 -0.00095
Rb7 -0.00018 0.00000 -0.00064
Rb8 -0.00013 0.00000 -0.00064
Rb9 0.00021 -0.00002 -0.00066
Rb10 -0.00011 0.00000 -0.00065
Rb11 -0.00691 -0.00161 0.00794
Rb12 -0.00021 -0.00001 -0.00062

Se3 moved by 0.00039 0.00000 -0.01500
Cu1 0.00144 0.00108 -0.00447
Cu2 -0.00015 -0.00081 -0.00109
Cu3 0.00085 0.00138 -0.00256
Cu4 0.00096 -0.00008 -0.00093
Cu5 0.01539 0.02895 -0.00896
Cu6 -0.03856 0.01173 -0.04374
Cu7 0.02381 -0.00672 -0.06413
Cu8 -0.00002 0.00130 -0.00153
Se1 -0.00271 0.00141 0.00271
Se2 -0.00134 0.00326 -0.01211
Se3 -0.00646 -0.03720 0.14941
Se4 -0.00215 -0.00246 -0.00005
Br1 0.00022 0.00001 -0.00055
Br2 0.00015 0.00000 -0.00058
Br3 0.00400 -0.00575 -0.00379
Br4 -0.00021 0.00002 -0.00063
Br5 0.00013 0.00000 -0.00058
Br6 -0.00028 -0.00028 -0.00142
Br7 -0.00018 0.00000 -0.00066
Br8 -0.00013 0.00000 -0.00066
Br9 0.00024 -0.00005 -0.00072
Br10 0.00018 0.00000 -0.00059
Br11 -0.00015 0.00000 -0.00066
Br12 -0.00010 0.00004 -0.00061
Rb1 0.00013 0.00000 0.00065
Rb2 0.00018 0.00000 0.00066
Rb3 -0.00023 -0.00003 0.00056
Rb4 0.00011 0.00000 0.00066
Rb5 0.00028 -0.00003 0.00056
Rb6 0.00208 0.00064 0.00028
Rb7 -0.00017 0.00000 0.00058
Rb8 -0.00013 0.00000 0.00060
Rb9 0.00021 0.00001 0.00066
Rb10 -0.00011 0.00000 0.00059
Rb11 0.00295 0.00359 -0.00751
Rb12 -0.00021 0.00000 0.00063

Br1 moved by 0.01500 0.00000 -0.00002
Cu1 -0.00025 -0.00030 0.00074
Cu2 -0.00023 0.00061 0.00049
Cu3 0.00126 0.00013 -0.00090
Cu4 0.00028 -0.00030 -0.00074
Cu5 0.00024 0.00061 -0.00049
Cu6 0.00008 0.00035 -0.00032
Cu7 -0.00126 0.00013 0.00090
Cu8 -0.00008 0.00035 0.00033
Se1 -0.00053 0.00067 0.00045
Se2 0.00053 0.00067 -0.00043
Se3 0.00236 -0.00236 0.00086
Se4 -0.00236 -0.00235 -0.00087
Br1 -0.02492 0.00000 -0.00285
Br2 0.00063 0.00000 0.00006
Br3 0.00029 -0.00003 0.00103
Br4 -0.00022 0.00001 -0.00007
Br5 0.00013 0.00000 0.00005
Br6 0.00019 -0.00004 -0.00094
Br7 0.00043 0.00000 0.00006
Br8 -0.00012 0.00000 -0.00003
Br9 0.00011 0.00004 -0.00001
Br10 0.00018 0.00000 0.00004
Br11 -0.00015 0.00000 -0.00004
Br12 0.00038 0.00004 -0.00016
Rb1 0.00013 0.00000 0.00002
Rb2 0.01148 0.00000 0.00145
Rb3 -0.00027 -0.00003 0.00006
Rb4 0.00012 0.00000 0.00003
Rb5 0.01184 -0.00002 0.00142
Rb6 0.00209 0.00093 -0.00035
Rb7 -0.00018 0.00000 -0.00004
Rb8 -0.00012 0.00000 -0.00001
Rb9 0.00021 0.00000 0.00000
Rb10 -0.00011 0.00000 -0.00004
Rb11 -0.00208 0.00092 0.00034
Rb12 -0.00006 0.00000 -0.00001

Br1 moved by -0.01500 0.00000 0.00002
Cu1 -0.00025 -0.00030 0.00075
Cu2 -0.00024 0.00061 0.00049
Cu3 0.00126 0.00013 -0.00090
Cu4 0.00022 -0.00029 -0.00074
Cu5 0.00024 0.00061 -0.00048
Cu6 0.00008 0.00034 -0.00032
Cu7 -0.00126 0.00013 0.00090
Cu8 -0.00008 0.00035 0.00032
Se1 -0.00053 0.00066 0.00044
Se2 0.00053 0.00066 -0.00046
Se3 0.00236 -0.00235 0.00085
Se4 -0.00236 -0.00236 -0.00085
Br1 0.02535 0.00001 0.00300
Br2 -0.00033 0.00000 0.00004
Br3 0.00029 -0.00003 0.00101
Br4 -0.00022 0.00001 -0.00008
Br5 0.00013 0.00000 0.00003
Br6 -0.00076 -0.00001 -0.00110
Br7 -0.00079 0.00000 -0.00014
Br8 -0.00013 0.00000 -0.00005
Br9 0.00011 0.00004 -0.00002
Br10 0.00018 0.00000 0.00003
Br11 -0.00015 0.00000 -0.00005
Br12 -0.00059 0.00005 0.00019
Rb1 0.00013 0.00000 0.00003
Rb2 -0.01111 0.00000 -0.00080
Rb3 -0.00027 -0.00003 0.00007
Rb4 0.00011 0.00000 0.00004
Rb5 -0.01132 -0.00004 -0.00216
Rb6 0.00207 0.00092 -0.00034
Rb7 -0.00018 0.00000 -0.00003
Rb8 -0.00014 0.00000 -0.00003
Rb9 0.00021 0.00000 0.00001
Rb10 -0.00011 0.00000 -0.00003
Rb11 -0.00208 0.00092 0.00035
Rb12 -0.00035 -0.00001 0.00002

Br1 moved by 0.00000 0.01500 0.00000
Cu1 -0.00025 -0.00030 0.00074
Cu2 -0.00024 0.00061 0.00049
Cu3 0.00126 0.00013 -0.00090
Cu4 0.00026 -0.00032 -0.00075
Cu5 0.00024 0.00061 -0.00049
Cu6 0.00008 0.00035 -0.00032
Cu7 -0.00126 0.00013 0.00090
Cu8 -0.00008 0.00035 0.00032
Se1 -0.00053 0.00067 0.00045
Se2 0.00052 0.00066 -0.00046
Se3 0.00236 -0.00236 0.00086
Se4 -0.00237 -0.00236 -0.00085
Br1 0.00025 -0.02620 0.00009
Br2 0.00015 -0.00007 0.00004
Br3 0.00029 -0.00003 0.00102
Br4 -0.00022 0.00001 -0.00007
Br5 0.00013 0.00000 0.00004
Br6 -0.00027 -0.00003 -0.00101
Br7 -0.00018 0.00215 -0.00002
Br8 -0.00013 -0.00001 -0.00004
Br9 0.00011 0.00004 -0.00001
Br10 0.00018 0.00000 0.00004
Br11 -0.00015 0.00000 -0.00005
Br12 -0.00011 0.00185 0.00000
Rb1 0.00013 0.00000 0.00003
Rb2 0.00017 0.00108 0.00000
Rb3 -0.00027 -0.00003 0.00007
Rb4 0.00011 -0.00001 0.00003
Rb5 0.00027 0.00093 -0.00003
Rb6 0.00208 0.00081 -0.00033
Rb7 -0.00018 0.00000 -0.00003
Rb8 -0.00013 -0.00017 -0.00003
Rb9 0.00021 0.00000 0.00000
Rb10 -0.00011 0.00000 -0.00003
Rb11 -0.00208 0.00092 0.00034
Rb12 -0.00025 0.02062 -0.00001

Br1 moved by 0.00000 -0.01500 0.00000
Cu1 -0.00025 -0.00030 0.00074
Cu2 -0.00024 0.00061 0.00049
Cu3 0.00126 0.00013 -0.00090
Cu4 0.00025 -0.00028 -0.00074
Cu5 0.00024 0.00061 -0.00048
Cu6 0.00008 0.00035 -0.00032
Cu7 -0.00126 0.00013 0.00090
Cu8 -0.00008 0.00035 0.00032
Se1 -0.00053 0.00067 0.00045
Se2 0.00053 0.00067 -0.00043
Se3 0.00236 -0.00236 0.00086
Se4 -0.00236 -0.00235 -0.00087
Br1 0.00025 0.02622 0.00009
Br2 0.00015 0.00007 0.00004
Br3 0.00029 -0.00003 0.00102
Br4 -0.00022 0.00001 -0.00007
Br5 0.00013 0.00000 0.00004
Br6 -0.00030 -0.00002 -0.00101
Br7 -0.00018 -0.00214 -0.00002
Br8 -0.00013 0.00000 -0.00004
Br9 0.00011 0.00004 -0.00001
Br10 0.00018 0.00000 0.00004
Br11 -0.00015 0.00000 -0.00005
Br12 -0.00010 -0.00176 0.00000
Rb1 0.00013 0.00000 0.00003
Rb2 0.00017 -0.00109 0.00000
Rb3 -0.00027 -0.00003 0.00007
Rb4 0.00011 0.00001 0.00004
Rb5 0.00028 -0.00100 -0.00003
Rb6 0.00208 0.00104 -0.00034
Rb7 -0.00018 0.00000 -0.00003
Rb8 -0.00013 0.00017 -0.00003
Rb9 0.00021 0.00000 0.00000
Rb10 -0.00011 0.00000 -0.00003
Rb11 -0.00208 0.00092 0.00034
Rb12 -0.00025 -0.02063 -0.00001

Br1 moved by -0.00039 0.00000 0.01500
Cu1 -0.00015 -0.00035 -0.00009
Cu2 -0.00020 0.00062 0.00034
Cu3 0.00135 0.00010 -0.00116
Cu4 0.00040 -0.00020 -0.00191
Cu5 0.00027 0.00062 -0.00065
Cu6 -0.00007 0.00037 -0.00054
Cu7 -0.00115 0.00010 0.00062
Cu8 -0.00022 0.00038 0.00011
Se1 -0.00043 0.00072 0.00093
Se2 0.00063 0.00065 0.00009
Se3 0.00229 -0.00244 0.00147
Se4 -0.00245 -0.00235 -0.00031
Br1 -0.00209 0.00001 -0.03465
Br2 0.00017 0.00000 0.00228
Br3 0.00019 0.00003 0.00264
Br4 -0.00021 0.00001 0.00136
Br5 0.00013 0.00000 0.00151
Br6 -0.00044 -0.00014 0.00144
Br7 -0.00007 0.00000 -0.00227
Br8 -0.00013 0.00000 0.00115
Br9 0.00010 0.00004 0.00136
Br10 0.00018 0.00000 0.00146
Br11 -0.00015 0.00000 0.00136
Br12 -0.00025 0.00005 -0.00212
Rb1 0.00013 0.00000 -0.00140
Rb2 0.00101 0.00000 0.01520
Rb3 -0.00028 -0.00004 -0.00135
Rb4 0.00011 0.00000 -0.00151
Rb5 0.00180 -0.00002 0.01490
Rb6 0.00209 0.00094 -0.00097
Rb7 -0.00018 0.00000 -0.00145
Rb8 -0.00013 0.00000 -0.00090
Rb9 0.00022 -0.00001 -0.00142
Rb10 -0.00011 0.00000 -0.00142
Rb11 -0.00207 0.00094 -0.00091
Rb12 -0.00026 -0.00001 0.00679

Br1 moved by 0.00039 0.00000 -0.01500
Cu1 -0.00035 -0.00025 0.00157
Cu2 -0.00028 0.00061 0.00063
Cu3 0.00116 0.00016 -0.00065
Cu4 0.00011 -0.00040 0.00042
Cu5 0.00020 0.00060 -0.00032
Cu6 0.00023 0.00032 -0.00011
Cu7 -0.00136 0.00016 0.00118
Cu8 0.00006 0.00032 0.00053
Se1 -0.00062 0.00061 -0.00004
Se2 0.00042 0.00068 -0.00098
Se3 0.00244 -0.00227 0.00024
Se4 -0.00227 -0.00236 -0.00141
Br1 0.00254 0.00001 0.03479
Br2 0.00013 0.00000 -0.00218
Br3 0.00038 -0.00009 -0.00060
Br4 -0.00023 0.00001 -0.00150
Br5 0.00013 0.00000 -0.00143
Br6 -0.00013 0.00009 -0.00349
Br7 -0.00028 0.00000 0.00217
Br8 -0.00013 0.00000 -0.00123
Br9 0.00012 0.00005 -0.00138
Br10 0.00018 0.00000 -0.00138
Br11 -0.00015 0.00000 -0.00145
Br12 0.00004 0.00004 0.00216
Rb1 0.00013 0.00000 0.00145
Rb2 -0.00064 0.00000 -0.01466
Rb3 -0.00026 -0.00003 0.00148
Rb4 0.00012 0.00000 0.00158
Rb5 -0.00130 -0.00004 -0.01551
Rb6 0.00207 0.00091 0.00028
Rb7 -0.00017 0.00000 0.00138
Rb8 -0.00013 0.00000 0.00085
Rb9 0.00021 0.00000 0.00142
Rb10 -0.00011 0.00000 0.00136
Rb11 -0.00209 0.00090 0.00160
Rb12 -0.00016 0.00000 -0.00678

Br2 moved by 0.01500 0.00000 -0.00002
Cu1 -0.00025 -0.00030 0.00074
Cu2 -0.00024 0.00061 0.00049
Cu3 0.00126 0.00013 -0.00090
Cu4 0.00025 -0.00030 -0.00074
Cu5 0.00024 0.00061 -0.00049
Cu6 0.00008 0.00035 -0.00032
Cu7 -0.00126 0.00013 0.00090
Cu8 -0.00008 0.00035 0.00032
Se1 -0.00053 0.00067 0.00045
Se2 0.00053 0.00066 -0.00044
Se3 0.00236 -0.00236 0.00086
Se4 -0.00236 -0.00236 -0.00086
Br1 0.00070 0.00001 0.00010
Br2 -0.02420 0.00000 -0.00075
Br3 0.00029 -0.00003 0.00102
Br4 -0.00022 0.00001 -0.00007
Br5 0.00060 0.00000 0.00004
Br6 -0.00028 -0.00003 -0.00102
Br7 0.00034 0.00000 -0.00011
Br8 0.00046 0.00000 0.00001
Br9 0.00011 0.00004 -0.00001
Br10 0.00018 0.00000 0.00004
Br11 -0.00015 0.00000 -0.00004
Br12 -0.00010 0.00004 0.00001
Rb1 0.00013 0.00000 0.00002
Rb2 0.01130 0.00000 0.00028
Rb3 -0.00027 -0.00003 0.00007
Rb4 0.01115 0.00000 0.00058
Rb5 0.00027 -0.00003 -0.00007
Rb6 0.00208 0.00092 -0.00034
Rb7 -0.00018 0.00000 -0.00004
Rb8 -0.00002 0.00000 -0.00003
Rb9 0.00021 0.00000 0.00000
Rb10 -0.00010 0.00000 -0.00003
Rb11 -0.00208 0.00092 0.00034
Rb12 -0.00021 -0.00001 0.00000

Br2 moved by -0.01500 0.00000 0.00002
Cu1 -0.00025 -0.00030 0.00074
Cu2 -0.00024 0.00061 0.00049
Cu3 0.00126 0.00013 -0.00090
Cu4 0.00025 -0.00030 -0.00074
Cu5 0.00024 0.00061 -0.00049
Cu6 0.00008 0.00035 -0.00032
Cu7 -0.00126 0.00013 0.00090
Cu8 -0.00008 0.00035 0.00032
Se1 -0.00053 0.00067 0.00045
Se2 0.00053 0.00066 -0.00045
Se3 0.00236 -0.00236 0.00086
Se4 -0.00236 -0.00236 -0.00086
Br1 -0.00026 0.00001 0.00005
Br2 0.02450 0.00000 0.00084
Br3 0.00029 -0.00003 0.00102
Br4 -0.00022 0.00001 -0.00008
Br5 -0.00034 0.00000 0.00004
Br6 -0.00029 -0.00003 -0.00102
Br7 -0.00070 0.00000 0.00003
Br8 -0.00072 0.00000 -0.00008
Br9 0.00011 0.00004 -0.00001
Br10 0.00018 0.00000 0.00004
Br11 -0.00016 0.00000 -0.00005
Br12 -0.00011 0.00004 0.00002
Rb1 0.00013 0.00000 0.00003
Rb2 -0.01095 0.00000 -0.00079
Rb3 -0.00027 -0.00003 0.00007
Rb4 -0.01091 0.00000 0.00006
Rb5 0.00027 -0.00003 -0.00007
Rb6 0.00208 0.00092 -0.00034
Rb7 -0.00018 0.00000 -0.00003
Rb8 -0.00023 0.00000 -0.00002
Rb9 0.00021 0.00000 0.00000
Rb10 -0.00012 0.00000 -0.00003
Rb11 -0.00208 0.00092 0.00034
Rb12 -0.00022 0.00000 0.00000

Br2 moved by 0.00000 0.01500 0.00000
Cu1 -0.00025 -0.00030 0.00074
Cu2 -0.00024 0.00061 0.00049
Cu3 0.00126 0.00013 -0.00090
Cu4 0.00025 -0.00030 -0.00074
Cu5 0.00024 0.00061 -0.00048
Cu6 0.00008 0.00035 -0.00032
Cu7 -0.00126 0.00013 0.00090
Cu8 -0.00008 0.00035 0.00032
Se1 -0.00053 0.00067 0.00045
Se2 0.00053 0.00066 -0.00044
Se3 0.00236 -0.00236 0.00086
Se4 -0.00236 -0.00236 -0.00086
Br1 0.00022 -0.00006 0.00008
Br2 0.00016 -0.02667 0.00005
Br3 0.00029 -0.00003 0.00102
Br4 -0.00022 0.00001 -0.00007
Br5 0.00013 -0.00007 0.00003
Br6 -0.00029 -0.00003 -0.00102
Br7 -0.00018 0.00188 -0.00005
Br8 -0.00013 0.00206 -0.00002
Br9 0.00011 0.00004 -0.00001
Br10 0.00018 0.00000 0.00004
Br11 -0.00015 -0.00001 -0.00005
Br12 -0.00011 0.00004 0.00001
Rb1 0.00013 0.00000 0.00003
Rb2 0.00018 0.00109 0.00007
Rb3 -0.00027 -0.00003 0.00007
Rb4 0.00011 0.00113 0.00000
Rb5 0.00027 -0.00004 -0.00007
Rb6 0.00208 0.00092 -0.00034
Rb7 -0.00018 0.00000 -0.00003
Rb8 -0.00014 0.02098 -0.00003
Rb9 0.00021 -0.00001 0.00000
Rb10 -0.00011 -0.00017 -0.00004
Rb11 -0.00208 0.00092 0.00034
Rb12 -0.00021 -0.00015 0.00001

Br2 moved by 0.00000 -0.01500 0.00000
Cu1 -0.00025 -0.00030 0.00074
Cu2 -0.00024 0.00061 0.00049
Cu3 0.00126 0.00013 -0.00090
Cu4 0.00025 -0.00030 -0.00074
Cu5 0.00024 0.00061 -0.00048
Cu6 0.00008 0.00035 -0.00032
Cu7 -0.00126 0.00013 0.00090
Cu8 -0.00008 0.00035 0.00032
Se1 -0.00053 0.00067 0.00045
Se2 0.00053 0.00066 -0.00045
Se3 0.00236 -0.00236 0.00086
Se4 -0.00236 -0.00236 -0.00086
Br1 0.00022 0.00008 0.00008
Br2 0.00016 0.02667 0.00005
Br3 0.00029 -0.00003 0.00102
Br4 -0.00022 0.00001 -0.00007
Br5 0.00013 0.00007 0.00003
Br6 -0.00029 -0.00003 -0.00102
Br7 -0.00018 -0.00188 -0.00005
Br8 -0.00013 -0.00206 -0.00002
Br9 0.00011 0.00004 -0.00001
Br10 0.00018 0.00000 0.00004
Br11 -0.00015 0.00000 -0.00004
Br12 -0.00011 0.00005 0.00001
Rb1 0.00013 0.00001 0.00003
Rb2 0.00018 -0.00110 0.00007
Rb3 -0.00027 -0.00003 0.00007
Rb4 0.00011 -0.00113 0.00000
Rb5 0.00027 -0.00003 -0.00007
Rb6 0.00208 0.00092 -0.00034
Rb7 -0.00018 0.00000 -0.00003
Rb8 -0.00014 -0.02098 -0.00003
Rb9 0.00021 -0.00001 0.00000
Rb10 -0.00011 0.00016 -0.00004
Rb11 -0.00208 0.00092 0.00034
Rb12 -0.00021 0.00014 0.00001

Br2 moved by -0.00039 0.00000 0.01500
Cu1 -0.00016 -0.00035 -0.00009
Cu2 -0.00021 0.00060 0.00033
Cu3 0.00136 0.00013 -0.00116
Cu4 0.00035 -0.00024 -0.00159
Cu5 0.00027 0.00062 -0.00064
Cu6 -0.00007 0.00035 -0.00053
Cu7 -0.00115 0.00012 0.00064
Cu8 -0.00023 0.00034 0.00012
Se1 -0.00044 0.00073 0.00094
Se2 0.00062 0.00061 0.00005
Se3 0.00229 -0.00245 0.00147
Se4 -0.00243 -0.00227 -0.00025
Br1 0.00022 0.00001 0.00230
Br2 -0.00006 0.00000 -0.03405
Br3 0.00019 0.00003 0.00262
Br4 -0.00021 0.00001 0.00133
Br5 0.00012 0.00000 0.00226
Br6 -0.00038 -0.00009 0.00063
Br7 -0.00025 0.00000 -0.00216
Br8 -0.00010 0.00000 -0.00226
Br9 0.00010 0.00004 0.00135
Br10 0.00018 0.00000 0.00150
Br11 -0.00015 0.00000 0.00113
Br12 -0.00012 0.00005 0.00115
Rb1 0.00013 0.00000 -0.00151
Rb2 0.00047 0.00000 0.01464
Rb3 -0.00028 -0.00004 -0.00133
Rb4 0.00009 0.00000 0.01499
Rb5 0.00026 -0.00003 -0.00160
Rb6 0.00209 0.00091 -0.00155
Rb7 -0.00018 0.00000 -0.00141
Rb8 -0.00014 0.00000 0.00675
Rb9 0.00022 -0.00001 -0.00141
Rb10 -0.00011 0.00000 -0.00090
Rb11 -0.00207 0.00094 -0.00091
Rb12 -0.00021 0.00000 -0.00087

Br2 moved by 0.00039 0.00000 -0.01500
Cu1 -0.00034 -0.00025 0.00157
Cu2 -0.00027 0.00062 0.00064
Cu3 0.00115 0.00013 -0.00065
Cu4 0.00016 -0.00035 0.00010
Cu5 0.00021 0.00060 -0.00033
Cu6 0.00023 0.00034 -0.00011
Cu7 -0.00136 0.00013 0.00115
Cu8 0.00007 0.00035 0.00053
Se1 -0.00062 0.00060 -0.00005
Se2 0.00044 0.00072 -0.00095
Se3 0.00243 -0.00226 0.00024
Se4 -0.00229 -0.00244 -0.00147
Br1 0.00022 0.00001 -0.00216
Br2 0.00037 0.00000 0.03414
Br3 0.00038 -0.00009 -0.00058
Br4 -0.00023 0.00001 -0.00148
Br5 0.00013 0.00000 -0.00217
Br6 -0.00019 0.00003 -0.00268
Br7 -0.00011 0.00000 0.00210
Br8 -0.00016 0.00000 0.00216
Br9 0.00012 0.00005 -0.00137
Br10 0.00018 0.00000 -0.00142
Br11 -0.00015 0.00000 -0.00122
Br12 -0.00010 0.00004 -0.00112
Rb1 0.00013 0.00000 0.00156
Rb2 -0.00010 0.00000 -0.01505
Rb3 -0.00026 -0.00003 0.00147
Rb4 0.00012 0.00000 -0.01445
Rb5 0.00028 -0.00004 0.00146
Rb6 0.00207 0.00094 0.00087
Rb7 -0.00017 0.00000 0.00134
Rb8 -0.00012 0.00000 -0.00680
Rb9 0.00021 0.00000 0.00141
Rb10 -0.00011 0.00000 0.00084
Rb11 -0.00209 0.00090 0.00159
Rb12 -0.00022 0.00000 0.00087

Br3 moved by 0.01500 0.00000 -0.00002
Cu1 0.00193 0.00074 -0.00438
Cu2 -0.00015 0.00073 0.00048
Cu3 0.00124 -0.00016 -0.00122
Cu4 0.00037 -0.00039 -0.00072
Cu5 0.00139 0.00054 -0.00046
Cu6 0.00034 0.00089 0.00028
Cu7 -0.00149 -0.00017 0.00122
Cu8 -0.00046 0.00019 0.00033
Se1 -0.00050 -0.00081 0.00350
Se2 0.00039 0.00049 -0.00039
Se3 0.00383 -0.00496 -0.00279
Se4 -0.00249 -0.00228 -0.00087
Br1 0.00022 0.00001 -0.00003
Br2 0.00015 0.00000 -0.00005
Br3 -0.01933 0.00318 0.00309
Br4 0.00026 -0.00001 -0.00022
Br5 0.00013 0.00000 -0.00006
Br6 -0.00029 0.00000 -0.00116
Br7 -0.00018 0.00000 -0.00014
Br8 -0.00013 0.00000 -0.00014
Br9 0.00065 0.00008 0.00043
Br10 0.00018 0.00000 -0.00005
Br11 -0.00015 0.00000 -0.00015
Br12 -0.00011 0.00004 -0.00008
Rb1 0.00013 0.00000 0.00013
Rb2 0.00018 0.00000 0.00013
Rb3 0.01403 0.00008 0.00307
Rb4 0.00011 0.00000 0.00013
Rb5 0.00027 -0.00003 0.00003
Rb6 0.00208 0.00093 -0.00026
Rb7 -0.00017 0.00000 0.00007
Rb8 -0.00013 0.00000 0.00007
Rb9 0.00021 -0.00002 0.00011
Rb10 -0.00011 0.00000 0.00007
Rb11 -0.00217 0.00095 -0.00008
Rb12 -0.00021 -0.00001 0.00010

Br3 moved by -0.01500 0.00000 0.00002
Cu1 -0.00233 -0.00136 0.00572
Cu2 -0.00032 0.00050 0.00050
Cu3 0.00127 0.00040 -0.00058
Cu4 0.00014 -0.00020 -0.00077
Cu5 -0.00092 0.00068 -0.00052
Cu6 -0.00017 -0.00018 -0.00093
Cu7 -0.00102 0.00043 0.00058
Cu8 0.00030 0.00051 0.00032
Se1 -0.00059 0.00216 -0.00264
Se2 0.00066 0.00084 -0.00050
Se3 0.00092 0.00025 0.00453
Se4 -0.00223 -0.00243 -0.00085
Br1 0.00022 0.00001 0.00017
Br2 0.00015 0.00000 0.00014
Br3 0.01988 -0.00323 -0.00019
Br4 -0.00070 0.00002 0.00007
Br5 0.00013 0.00000 0.00013
Br6 -0.00028 -0.00005 -0.00088
Br7 -0.00018 0.00000 0.00006
Br8 -0.00013 0.00000 0.00006
Br9 -0.00043 0.00000 -0.00045
Br10 0.00017 0.00000 0.00012
Br11 -0.00015 0.00000 0.00005
Br12 -0.00011 0.00004 0.00010
Rb1 0.00013 0.00000 -0.00007
Rb2 0.00018 0.00000 -0.00006
Rb3 -0.01460 -0.00015 -0.00361
Rb4 0.00011 0.00000 -0.00006
Rb5 0.00027 -0.00003 -0.00016
Rb6 0.00208 0.00092 -0.00042
Rb7 -0.00018 0.00000 -0.00013
Rb8 -0.00013 0.00000 -0.00012
Rb9 0.00021 0.00001 -0.00011
Rb10 -0.00011 0.00000 -0.00013
Rb11 -0.00202 0.00089 0.00073
Rb12 -0.00021 0.00000 -0.00009

Br3 moved by 0.00000 0.01500 0.00000
Cu1 0.00082 0.00158 0.00395
Cu2 -0.00040 0.00054 0.00055
Cu3 0.00106 0.00069 -0.00128
Cu4 0.00017 -0.00030 -0.00085
Cu5 0.00100 0.00095 -0.00047
Cu6 -0.00012 0.00081 -0.00005
Cu7 -0.00127 0.00001 0.00021
Cu8 -0.00016 0.00055 0.00088
Se1 -0.00284 0.00220 -0.00599
Se2 0.00064 0.00070 -0.00030
Se3 -0.00008 0.00003 0.00648
Se4 -0.00223 -0.00245 -0.00110
Br1 0.00022 0.00001 0.00013
Br2 0.00015 0.00000 0.00010
Br3 0.00338 -0.02819 -0.00160
Br4 -0.00020 0.00000 0.00005
Br5 0.00013 0.00000 0.00010
Br6 -0.00031 0.00000 -0.00095
Br7 -0.00018 0.00000 0.00002
Br8 -0.00013 0.00000 0.00002
Br9 0.00009 0.00220 -0.00011
Br10 0.00018 0.00000 0.00008
Br11 -0.00015 0.00000 0.00001
Br12 -0.00011 0.00004 0.00006
Rb1 0.00013 0.00000 -0.00003
Rb2 0.00018 0.00000 -0.00002
Rb3 -0.00016 0.00000 0.00008
Rb4 0.00011 0.00000 -0.00002
Rb5 0.00027 -0.00003 -0.00013
Rb6 0.00208 0.00095 -0.00038
Rb7 -0.00018 -0.00001 -0.00010
Rb8 -0.00013 0.00000 -0.00008
Rb9 0.00021 -0.00013 -0.00001
Rb10 -0.00011 0.00000 -0.00009
Rb11 -0.00187 0.01988 0.00090
Rb12 -0.00021 0.00000 -0.00006

Br3 moved by 0.00000 -0.01500 0.00000
Cu1 -0.00128 -0.00223 -0.00263
Cu2 -0.00007 0.00068 0.00042
Cu3 0.00145 -0.00045 -0.00051
Cu4 0.00033 -0.00029 -0.00064
Cu5 -0.00052 0.00028 -0.00051
Cu6 0.00028 -0.00011 -0.00059
Cu7 -0.00124 0.00024 0.00159
Cu8 0.00000 0.00015 -0.00023
Se1 0.00179 -0.00085 0.00690
Se2 0.00041 0.00063 -0.00058
Se3 0.00478 -0.00475 -0.00473
Se4 -0.00250 -0.00226 -0.00061
Br1 0.00022 0.00001 0.00001
Br2 0.00015 0.00000 -0.00001
Br3 -0.00302 0.02802 0.00358
Br4 -0.00023 0.00002 -0.00019
Br5 0.00013 0.00000 -0.00002
Br6 -0.00026 -0.00005 -0.00110
Br7 -0.00018 0.00000 -0.00010
Br8 -0.00013 0.00000 -0.00010
Br9 0.00011 -0.00211 0.00005
Br10 0.00018 0.00001 -0.00001
Br11 -0.00015 0.00000 -0.00011
Br12 -0.00011 0.00004 -0.00004
Rb1 0.00013 0.00000 0.00009
Rb2 0.00018 0.00000 0.00009
Rb3 -0.00036 -0.00007 0.00015
Rb4 0.00011 0.00000 0.00009
Rb5 0.00027 -0.00003 -0.00001
Rb6 0.00208 0.00090 -0.00029
Rb7 -0.00018 0.00001 0.00003
Rb8 -0.00013 0.00000 0.00003
Rb9 0.00021 0.00012 0.00002
Rb10 -0.00011 0.00000 0.00003
Rb11 -0.00211 -0.01789 -0.00014
Rb12 -0.00021 -0.00001 0.00006

Br3 moved by -0.00039 0.00000 0.01500
Cu1 -0.00716 0.00330 0.04567
Cu2 -0.00009 0.00066 0.00005
Cu3 0.00177 0.00120 -0.00196
Cu4 0.00048 -0.00033 -0.00130
Cu5 0.00104 0.00055 0.00200
Cu6 -0.00052 -0.00068 -0.00020
Cu7 -0.00176 0.00145 0.00020
Cu8 0.00000 -0.00092 -0.00036
Se1 0.00388 -0.00536 0.01143
Se2 0.00074 0.00072 -0.00022
Se3 -0.00128 0.00325 0.00570
Se4 -0.00247 -0.00249 -0.00047
Br1 0.00023 0.00001 0.00169
Br2 0.00016 0.00000 0.00164
Br3 0.00267 -0.00283 -0.08381
Br4 -0.00015 0.00001 0.00238
Br5 0.00013 0.00000 0.00163
Br6 -0.00042 -0.00010 0.00095
Br7 -0.00018 0.00000 0.00156
Br8 -0.00013 0.00000 0.00156
Br9 0.00047 0.00014 -0.00238
Br10 0.00018 0.00000 0.00139
Br11 -0.00015 0.00000 0.00161
Br12 -0.00012 0.00005 0.00154
Rb1 0.00013 0.00000 -0.00155
Rb2 0.00017 0.00000 -0.00156
Rb3 0.00243 0.00004 0.01654
Rb4 0.00011 0.00000 -0.00156
Rb5 0.00026 -0.00003 -0.00167
Rb6 0.00209 0.00089 -0.00172
Rb7 -0.00018 0.00000 -0.00177
Rb8 -0.00013 0.00000 -0.00163
Rb9 0.00021 -0.00001 -0.00102
Rb10 -0.00011 0.00000 -0.00164
Rb11 -0.00207 0.00052 0.00886
Rb12 -0.00021 0.00000 -0.00159

Br3 moved by 0.00039 0.00000 -0.01500
Cu1 0.00607 -0.00358 -0.04052
Cu2 -0.00039 0.00056 0.00092
Cu3 0.00075 -0.00093 0.00018
Cu4 0.00003 -0.00027 -0.00018
Cu5 -0.00054 0.00068 -0.00291
Cu6 0.00066 0.00138 -0.00041
Cu7 -0.00076 -0.00117 0.00159
Cu8 -0.00015 0.00159 0.00100
Se1 -0.00484 0.00653 -0.01026
Se2 0.00031 0.00060 -0.00067
Se3 0.00593 -0.00785 -0.00388
Se4 -0.00224 -0.00223 -0.00125
Br1 0.00021 0.00001 -0.00155
Br2 0.00015 0.00000 -0.00156
Br3 -0.00143 0.00251 0.08227
Br4 -0.00029 0.00001 -0.00255
Br5 0.00013 0.00000 -0.00156
Br6 -0.00015 0.00005 -0.00300
Br7 -0.00018 0.00000 -0.00165
Br8 -0.00013 0.00000 -0.00165
Br9 -0.00026 -0.00005 0.00239
Br10 0.00018 0.00000 -0.00132
Br11 -0.00016 0.00000 -0.00171
Br12 -0.00010 0.00004 -0.00153
Rb1 0.00013 0.00000 0.00161
Rb2 0.00018 0.00000 0.00164
Rb3 -0.00305 -0.00010 -0.01693
Rb4 0.00012 0.00000 0.00164
Rb5 0.00028 -0.00004 0.00154
Rb6 0.00207 0.00096 0.00105
Rb7 -0.00017 0.00000 0.00172
Rb8 -0.00013 0.00000 0.00159
Rb9 0.00021 0.00000 0.00102
Rb10 -0.00011 0.00000 0.00159
Rb11 -0.00210 0.00131 -0.00825
Rb12 -0.00022 0.00000 0.00161

Br5 moved by 0.01500 0.00000 -0.00002
Cu1 -0.00025 -0.00030 0.00074
Cu2 -0.00024 0.00061 0.00049
Cu3 0.00126 0.00013 -0.00090
Cu4 0.00025 -0.00030 -0.00074
Cu5 0.00024 0.00061 -0.00048
Cu6 0.00008 0.00035 -0.00032
Cu7 -0.00126 0.00013 0.00090
Cu8 -0.00008 0.00035 0.00032
Se1 -0.00053 0.00067 0.00045
Se2 0.00053 0.00066 -0.00045
Se3 0.00236 -0.00236 0.00086
Se4 -0.00236 -0.00236 -0.00086
Br1 0.00022 0.00001 0.00007
Br2 0.00062 0.00000 0.00005
Br3 0.00029 -0.00003 0.00102
Br4 -0.00021 0.00001 -0.00007
Br5 -0.02382 0.00000 0.00032
Br6 -0.00029 -0.00003 -0.00102
Br7 -0.00017 0.00000 -0.00004
Br8 0.00040 0.00000 -0.00008
Br9 0.00011 0.00004 -0.00001
Br10 0.00064 0.00000 0.00002
Br11 0.00044 0.00000 0.00000
Br12 -0.00011 0.00004 0.00001
Rb1 0.01097 0.00000 0.00006
Rb2 0.00018 0.00000 0.00004
Rb3 -0.00027 -0.00003 0.00007
Rb4 0.01104 0.00000 -0.00029
Rb5 0.00027 -0.00003 -0.00007
Rb6 0.00208 0.00092 -0.00034
Rb7 -0.00017 0.00000 -0.00003
Rb8 -0.00012 0.00000 -0.00003
Rb9 0.00022 0.00000 0.00000
Rb10 -0.00001 0.00000 -0.00003
Rb11 -0.00208 0.00092 0.00034
Rb12 -0.00021 -0.00001 0.00000

Br5 moved by -0.01500 0.00000 0.00002
Cu1 -0.00025 -0.00030 0.00074
Cu2 -0.00024 0.00061 0.00049
Cu3 0.00126 0.00013 -0.00090
Cu4 0.00025 -0.00030 -0.00074
Cu5 0.00024 0.00061 -0.00049
Cu6 0.00008 0.00035 -0.00032
Cu7 -0.00126 0.00013 0.00090
Cu8 -0.00008 0.00035 0.00032
Se1 -0.00053 0.00067 0.00045
Se2 0.00053 0.00067 -0.00045
Se3 0.00236 -0.00236 0.00086
Se4 -0.00236 -0.00236 -0.00086
Br1 0.00022 0.00001 0.00007
Br2 -0.00032 0.00000 0.00004
Br3 0.00029 -0.00003 0.00102
Br4 -0.00022 0.00001 -0.00008
Br5 0.02408 0.00000 -0.00025
Br6 -0.00028 -0.00003 -0.00102
Br7 -0.00018 0.00000 -0.00004
Br8 -0.00066 0.00000 0.00000
Br9 0.00011 0.00004 -0.00001
Br10 -0.00028 0.00000 0.00005
Br11 -0.00074 0.00000 -0.00009
Br12 -0.00011 0.00004 0.00001
Rb1 -0.01071 0.00000 0.00057
Rb2 0.00017 0.00000 0.00003
Rb3 -0.00027 -0.00003 0.00007
Rb4 -0.01081 0.00000 -0.00022
Rb5 0.00027 -0.00003 -0.00007
Rb6 0.00208 0.00092 -0.00034
Rb7 -0.00019 0.00000 -0.00003
Rb8 -0.00014 0.00000 -0.00003
Rb9 0.00021 -0.00001 0.00000
Rb10 -0.00021 0.00000 -0.00004
Rb11 -0.00208 0.00092 0.00034
Rb12 -0.00021 -0.00001 0.00000

Br5 moved by 0.00000 0.01500 0.00000
Cu1 -0.00025 -0.00030 0.00074
Cu2 -0.00024 0.00061 0.00049
Cu3 0.00126 0.00013 -0.00090
Cu4 0.00025 -0.00030 -0.00074
Cu5 0.00024 0.00061 -0.00049
Cu6 0.00008 0.00035 -0.00032
Cu7 -0.00126 0.00013 0.00090
Cu8 -0.00008 0.00035 0.00032
Se1 -0.00053 0.00067 0.00045
Se2 0.00053 0.00066 -0.00044
Se3 0.00236 -0.00236 0.00086
Se4 -0.00236 -0.00236 -0.00086
Br1 0.00022 0.00001 0.00007
Br2 0.00015 -0.00007 0.00005
Br3 0.00029 -0.00003 0.00102
Br4 -0.00022 0.00000 -0.00007
Br5 0.00014 -0.02678 0.00004
Br6 -0.00029 -0.00003 -0.00102
Br7 -0.00018 0.00000 -0.00004
Br8 -0.00013 0.00190 -0.00005
Br9 0.00011 0.00004 -0.00001
Br10 0.00018 -0.00007 0.00003
Br11 -0.00015 0.00206 -0.00003
Br12 -0.00011 0.00004 0.00001
Rb1 0.00013 0.00115 -0.00001
Rb2 0.00018 -0.00001 0.00003
Rb3 -0.00027 -0.00003 0.00007
Rb4 0.00011 0.00113 0.00007
Rb5 0.00027 -0.00003 -0.00007
Rb6 0.00208 0.00092 -0.00034
Rb7 -0.00018 -0.00017 -0.00004
Rb8 -0.00013 -0.00015 -0.00002
Rb9 0.00021 -0.00001 0.00000
Rb10 -0.00012 0.02101 -0.00004
Rb11 -0.00208 0.00092 0.00034
Rb12 -0.00021 0.00000 0.00000

Br5 moved by 0.00000 -0.01500 0.00000
Cu1 -0.00025 -0.00030 0.00074
Cu2 -0.00024 0.00061 0.00049
Cu3 0.00126 0.00013 -0.00090
Cu4 0.00025 -0.00030 -0.00074
Cu5 0.00024 0.00061 -0.00049
Cu6 0.00008 0.00035 -0.00032
Cu7 -0.00126 0.00013 0.00090
Cu8 -0.00008 0.00035 0.00032
Se1 -0.00053 0.00067 0.00045
Se2 0.00053 0.00066 -0.00045
Se3 0.00236 -0.00236 0.00086
Se4 -0.00236 -0.00236 -0.00086
Br1 0.00022 0.00001 0.00008
Br2 0.00015 0.00007 0.00005
Br3 0.00029 -0.00003 0.00102
Br4 -0.00022 0.00001 -0.00007
Br5 0.00014 0.02678 0.00004
Br6 -0.00029 -0.00003 -0.00102
Br7 -0.00018 0.00001 -0.00004
Br8 -0.00013 -0.00191 -0.00005
Br9 0.00011 0.00004 -0.00001
Br10 0.00018 0.00007 0.00003
Br11 -0.00015 -0.00206 -0.00003
Br12 -0.00011 0.00004 0.00001
Rb1 0.00013 -0.00115 -0.00001
Rb2 0.00018 0.00000 0.00003
Rb3 -0.00027 -0.00003 0.00007
Rb4 0.00011 -0.00113 0.00007
Rb5 0.00027 -0.00003 -0.00007
Rb6 0.00208 0.00092 -0.00034
Rb7 -0.00018 0.00017 -0.00004
Rb8 -0.00013 0.00015 -0.00002
Rb9 0.00021 0.00000 0.00000
Rb10 -0.00012 -0.02101 -0.00004
Rb11 -0.00208 0.00092 0.00034
Rb12 -0.00021 -0.00001 0.00000

Br5 moved by -0.00039 0.00000 0.01500
Cu1 -0.00016 -0.00035 -0.00008
Cu2 -0.00021 0.00060 0.00033
Cu3 0.00136 0.00013 -0.00116
Cu4 0.00035 -0.00025 -0.00157
Cu5 0.00027 0.00062 -0.00064
Cu6 -0.00007 0.00035 -0.00053
Cu7 -0.00115 0.00012 0.00064
Cu8 -0.00023 0.00034 0.00012
Se1 -0.00044 0.00073 0.00094
Se2 0.00062 0.00060 0.00005
Se3 0.00229 -0.00245 0.00147
Se4 -0.00243 -0.00226 -0.00024
Br1 0.00023 0.00001 0.00154
Br2 0.00014 0.00000 0.00225
Br3 0.00019 0.00003 0.00261
Br4 -0.00021 0.00001 0.00111
Br5 0.00099 0.00000 -0.03372
Br6 -0.00038 -0.00009 0.00059
Br7 -0.00018 0.00000 0.00115
Br8 -0.00018 0.00000 -0.00217
Br9 0.00010 0.00004 0.00140
Br10 0.00016 0.00000 0.00225
Br11 -0.00012 0.00000 -0.00227
Br12 -0.00012 0.00005 0.00136
Rb1 -0.00042 0.00000 0.01483
Rb2 0.00017 0.00000 -0.00150
Rb3 -0.00028 -0.00004 -0.00131
Rb4 -0.00016 0.00000 0.01447
Rb5 0.00026 -0.00003 -0.00148
Rb6 0.00209 0.00090 -0.00159
Rb7 -0.00018 0.00000 -0.00090
Rb8 -0.00013 0.00000 -0.00091
Rb9 0.00022 0.00000 -0.00153
Rb10 -0.00010 0.00000 0.00676
Rb11 -0.00207 0.00094 -0.00091
Rb12 -0.00021 0.00000 -0.00138

Br5 moved by 0.00039 0.00000 -0.01500
Cu1 -0.00034 -0.00025 0.00156
Cu2 -0.00027 0.00062 0.00064
Cu3 0.00115 0.00013 -0.00065
Cu4 0.00016 -0.00035 0.00009
Cu5 0.00021 0.00060 -0.00033
Cu6 0.00023 0.00034 -0.00012
Cu7 -0.00136 0.00013 0.00115
Cu8 0.00007 0.00035 0.00053
Se1 -0.00062 0.00060 -0.00005
Se2 0.00044 0.00073 -0.00095
Se3 0.00243 -0.00226 0.00024
Se4 -0.00229 -0.00245 -0.00147
Br1 0.00021 0.00001 -0.00140
Br2 0.00016 0.00000 -0.00217
Br3 0.00038 -0.00009 -0.00057
Br4 -0.00023 0.00001 -0.00126
Br5 -0.00073 0.00000 0.03379
Br6 -0.00019 0.00003 -0.00263
Br7 -0.00018 0.00000 -0.00122
Br8 -0.00007 0.00000 0.00211
Br9 0.00012 0.00005 -0.00142
Br10 0.00019 0.00000 -0.00217
Br11 -0.00018 0.00000 0.00215
Br12 -0.00010 0.00004 -0.00134
Rb1 0.00063 0.00000 -0.01431
Rb2 0.00018 0.00000 0.00157
Rb3 -0.00026 -0.00003 0.00144
Rb4 0.00042 0.00000 -0.01487
Rb5 0.00028 -0.00004 0.00134
Rb6 0.00207 0.00094 0.00091
Rb7 -0.00017 0.00000 0.00084
Rb8 -0.00013 0.00000 0.00085
Rb9 0.00021 0.00000 0.00154
Rb10 -0.00013 0.00000 -0.00682
Rb11 -0.00209 0.00090 0.00160
Rb12 -0.00022 -0.00001 0.00138

Br7 moved by 0.01500 0.00000 -0.00002
Cu1 -0.00025 -0.00030 0.00075
Cu2 -0.00024 0.00061 0.00049
Cu3 0.00126 0.00013 -0.00090
Cu4 0.00025 -0.00030 -0.00074
Cu5 0.00024 0.00061 -0.00048
Cu6 0.00008 0.00035 -0.00032
Cu7 -0.00126 0.00013 0.00090
Cu8 -0.00008 0.00035 0.00032
Se1 -0.00053 0.00067 0.00044
Se2 0.00053 0.00067 -0.00045
Se3 0.00236 -0.00235 0.00086
Se4 -0.00236 -0.00236 -0.00086
Br1 0.00083 0.00001 0.00020
Br2 0.00067 0.00000 -0.00001
Br3 0.00029 -0.00003 0.00101
Br4 -0.00022 0.00001 -0.00008
Br5 0.00013 0.00000 0.00003
Br6 -0.00028 -0.00003 -0.00101
Br7 -0.02366 0.00000 0.00167
Br8 0.00033 0.00000 -0.00004
Br9 0.00011 0.00004 -0.00002
Br10 0.00018 0.00000 0.00003
Br11 -0.00015 0.00000 -0.00005
Br12 0.00034 0.00004 -0.00004
Rb1 0.00013 0.00000 0.00003
Rb2 0.00030 0.00000 0.00006
Rb3 -0.00027 -0.00003 0.00007
Rb4 0.00012 0.00000 0.00003
Rb5 0.00028 -0.00003 -0.00007
Rb6 0.00208 0.00092 -0.00034
Rb7 -0.00018 0.00000 -0.00003
Rb8 0.01058 0.00000 -0.00039
Rb9 0.00021 0.00000 0.00001
Rb10 -0.00011 0.00000 -0.00003
Rb11 -0.00208 0.00092 0.00035
Rb12 0.01036 0.00000 -0.00137

Br7 moved by -0.01500 0.00000 0.00002
Cu1 -0.00025 -0.00030 0.00074
Cu2 -0.00024 0.00061 0.00049
Cu3 0.00126 0.00013 -0.00090
Cu4 0.00025 -0.00030 -0.00074
Cu5 0.00024 0.00061 -0.00049
Cu6 0.00008 0.00035 -0.00032
Cu7 -0.00126 0.00013 0.00090
Cu8 -0.00008 0.00035 0.00032
Se1 -0.00053 0.00067 0.00045
Se2 0.00053 0.00066 -0.00044
Se3 0.00236 -0.00236 0.00086
Se4 -0.00236 -0.00235 -0.00086
Br1 -0.00039 0.00001 -0.00005
Br2 -0.00037 0.00000 0.00010
Br3 0.00029 -0.00003 0.00102
Br4 -0.00022 0.00001 -0.00007
Br5 0.00012 0.00000 0.00004
Br6 -0.00029 -0.00003 -0.00102
Br7 0.02330 0.00000 -0.00175
Br8 -0.00059 0.00000 -0.00003
Br9 0.00011 0.00004 -0.00001
Br10 0.00018 0.00000 0.00004
Br11 -0.00015 0.00000 -0.00004
Br12 -0.00055 0.00004 0.00007
Rb1 0.00013 0.00000 0.00002
Rb2 0.00005 0.00000 0.00001
Rb3 -0.00027 -0.00003 0.00006
Rb4 0.00011 0.00000 0.00004
Rb5 0.00026 -0.00003 -0.00007
Rb6 0.00208 0.00092 -0.00034
Rb7 -0.00018 0.00000 -0.00004
Rb8 -0.01084 0.00000 0.00090
Rb9 0.00021 0.00000 0.00000
Rb10 -0.00012 0.00000 -0.00004
Rb11 -0.00208 0.00092 0.00034
Rb12 -0.01077 -0.00001 0.00082

Br7 moved by 0.00000 0.01500 0.00000
Cu1 -0.00025 -0.00030 0.00074
Cu2 -0.00024 0.00061 0.00049
Cu3 0.00126 0.00013 -0.00090
Cu4 0.00025 -0.00030 -0.00074
Cu5 0.00024 0.00061 -0.00048
Cu6 0.00008 0.00035 -0.00032
Cu7 -0.00126 0.00013 0.00090
Cu8 -0.00008 0.00035 0.00032
Se1 -0.00053 0.00067 0.00045
Se2 0.00053 0.00066 -0.00045
Se3 0.00236 -0.00236 0.00086
Se4 -0.00236 -0.00236 -0.00086
Br1 0.00022 0.00215 0.00006
Br2 0.00015 0.00188 0.00006
Br3 0.00029 -0.00003 0.00102
Br4 -0.00022 0.00001 -0.00007
Br5 0.00013 -0.00001 0.00004
Br6 -0.00029 -0.00003 -0.00102
Br7 -0.00020 -0.02677 -0.00005
Br8 -0.00013 -0.00007 -0.00004
Br9 0.00011 0.00004 -0.00001
Br10 0.00018 0.00000 0.00004
Br11 -0.00015 0.00000 -0.00005
Br12 -0.00011 -0.00002 0.00002
Rb1 0.00013 0.00000 0.00003
Rb2 0.00020 0.02090 0.00004
Rb3 -0.00027 -0.00003 0.00007
Rb4 0.00011 -0.00015 0.00003
Rb5 0.00027 -0.00021 -0.00006
Rb6 0.00208 0.00092 -0.00034
Rb7 -0.00018 0.00000 -0.00003
Rb8 -0.00013 0.00115 -0.00006
Rb9 0.00021 0.00000 0.00000
Rb10 -0.00011 -0.00001 -0.00003
Rb11 -0.00208 0.00092 0.00034
Rb12 -0.00022 0.00117 0.00004

Br7 moved by 0.00000 -0.01500 0.00000
Cu1 -0.00025 -0.00030 0.00074
Cu2 -0.00024 0.00061 0.00049
Cu3 0.00126 0.00013 -0.00090
Cu4 0.00025 -0.00030 -0.00074
Cu5 0.00024 0.00061 -0.00049
Cu6 0.00008 0.00035 -0.00032
Cu7 -0.00126 0.00013 0.00090
Cu8 -0.00008 0.00035 0.00032
Se1 -0.00053 0.00067 0.00045
Se2 0.00053 0.00067 -0.00045
Se3 0.00236 -0.00236 0.00086
Se4 -0.00236 -0.00236 -0.00086
Br1 0.00022 -0.00214 0.00006
Br2 0.00015 -0.00188 0.00006
Br3 0.00029 -0.00003 0.00102
Br4 -0.00022 0.00001 -0.00007
Br5 0.00013 0.00000 0.00004
Br6 -0.00029 -0.00002 -0.00102
Br7 -0.00020 0.02677 -0.00005
Br8 -0.00013 0.00007 -0.00004
Br9 0.00011 0.00004 -0.00001
Br10 0.00018 0.00000 0.00004
Br11 -0.00015 0.00000 -0.00005
Br12 -0.00011 0.00011 0.00002
Rb1 0.00013 0.00000 0.00003
Rb2 0.00020 -0.02090 0.00004
Rb3 -0.00027 -0.00003 0.00007
Rb4 0.00011 0.00015 0.00003
Rb5 0.00027 0.00015 -0.00006
Rb6 0.00208 0.00093 -0.00034
Rb7 -0.00018 0.00000 -0.00003
Rb8 -0.00013 -0.00115 -0.00006
Rb9 0.00021 -0.00001 0.00000
Rb10 -0.00011 0.00001 -0.00003
Rb11 -0.00208 0.00092 0.00034
Rb12 -0.00022 -0.00118 0.00004

Br7 moved by -0.00039 0.00000 0.01500
Cu1 -0.00016 -0.00035 -0.00009
Cu2 -0.00021 0.00060 0.00033
Cu3 0.00137 0.00014 -0.00116
Cu4 0.00033 -0.00026 -0.00150
Cu5 0.00027 0.00062 -0.00064
Cu6 -0.00007 0.00035 -0.00053
Cu7 -0.00115 0.00013 0.00065
Cu8 -0.00023 0.00033 0.00011
Se1 -0.00044 0.00073 0.00095
Se2 0.00061 0.00059 0.00004
Se3 0.00229 -0.00245 0.00148
Se4 -0.00243 -0.00224 -0.00023
Br1 0.00030 0.00001 -0.00214
Br2 0.00007 0.00000 -0.00209
Br3 0.00019 0.00003 0.00262
Br4 -0.00021 0.00001 0.00135
Br5 0.00013 0.00000 0.00122
Br6 -0.00037 -0.00007 0.00033
Br7 0.00209 0.00000 -0.03346
Br8 -0.00016 0.00000 0.00218
Br9 0.00010 0.00004 0.00135
Br10 0.00018 0.00000 0.00144
Br11 -0.00015 0.00000 0.00141
Br12 -0.00014 0.00005 0.00217
Rb1 0.00013 0.00000 -0.00136
Rb2 0.00023 0.00000 0.00685
Rb3 -0.00028 -0.00004 -0.00134
Rb4 0.00011 0.00000 -0.00084
Rb5 0.00026 -0.00003 -0.00093
Rb6 0.00208 0.00089 -0.00174
Rb7 -0.00018 0.00000 -0.00145
Rb8 -0.00104 0.00000 0.01473
Rb9 0.00022 0.00000 -0.00140
Rb10 -0.00011 0.00000 -0.00157
Rb11 -0.00207 0.00094 -0.00091
Rb12 -0.00155 -0.00001 0.01414

Br7 moved by 0.00039 0.00000 -0.01500
Cu1 -0.00034 -0.00025 0.00157
Cu2 -0.00027 0.00062 0.00064
Cu3 0.00115 0.00012 -0.00065
Cu4 0.00017 -0.00034 0.00001
Cu5 0.00021 0.00060 -0.00033
Cu6 0.00023 0.00035 -0.00012
Cu7 -0.00136 0.00013 0.00115
Cu8 0.00008 0.00036 0.00053
Se1 -0.00061 0.00060 -0.00006
Se2 0.00044 0.00073 -0.00093
Se3 0.00243 -0.00226 0.00024
Se4 -0.00230 -0.00247 -0.00149
Br1 0.00014 0.00001 0.00231
Br2 0.00024 0.00000 0.00216
Br3 0.00038 -0.00009 -0.00058
Br4 -0.00023 0.00001 -0.00150
Br5 0.00013 0.00000 -0.00115
Br6 -0.00021 0.00002 -0.00237
Br7 -0.00245 0.00000 0.03338
Br8 -0.00010 0.00000 -0.00225
Br9 0.00012 0.00005 -0.00137
Br10 0.00018 0.00000 -0.00136
Br11 -0.00015 0.00000 -0.00150
Br12 -0.00008 0.00004 -0.00216
Rb1 0.00013 0.00000 0.00141
Rb2 0.00012 0.00000 -0.00679
Rb3 -0.00026 -0.00003 0.00147
Rb4 0.00012 0.00000 0.00092
Rb5 0.00028 -0.00004 0.00079
Rb6 0.00208 0.00095 0.00106
Rb7 -0.00017 0.00000 0.00138
Rb8 0.00073 0.00000 -0.01431
Rb9 0.00021 0.00000 0.00141
Rb10 -0.00011 0.00000 0.00150
Rb11 -0.00209 0.00090 0.00159
Rb12 0.00120 0.00000 -0.01461

Br9 moved by 0.01500 0.00000 -0.00002
Cu1 -0.00019 -0.00029 0.00068
Cu2 -0.00024 0.00062 0.00048
Cu3 0.00127 0.00013 -0.00091
Cu4 0.00025 -0.00030 -0.00073
Cu5 0.00025 0.00059 -0.00048
Cu6 0.00008 0.00035 -0.00032
Cu7 -0.00125 0.00015 0.00091
Cu8 -0.00009 0.00034 0.00033
Se1 -0.00054 0.00067 0.00049
Se2 0.00054 0.00066 -0.00046
Se3 0.00248 -0.00227 0.00073
Se4 -0.00237 -0.00236 -0.00086
Br1 0.00022 0.00001 0.00006
Br2 0.00015 0.00000 0.00004
Br3 0.00082 -0.00004 0.00141
Br4 0.00026 0.00001 -0.00020
Br5 0.00013 0.00000 0.00003
Br6 -0.00029 -0.00003 -0.00103
Br7 -0.00018 0.00000 -0.00005
Br8 -0.00013 0.00000 -0.00005
Br9 -0.02252 0.00006 0.00543
Br10 0.00062 0.00000 0.00001
Br11 -0.00015 0.00000 -0.00006
Br12 -0.00011 0.00004 0.00000
Rb1 0.00013 0.00000 0.00004
Rb2 0.00018 0.00000 0.00004
Rb3 0.00005 -0.00004 0.00017
Rb4 0.00011 0.00000 0.00004
Rb5 0.00027 -0.00003 -0.00006
Rb6 0.00208 0.00092 -0.00033
Rb7 -0.00017 0.00000 -0.00005
Rb8 -0.00013 0.00000 -0.00002
Rb9 0.01050 0.00000 -0.00239
Rb10 -0.00011 0.00000 -0.00002
Rb11 0.00827 0.00082 -0.00289
Rb12 -0.00021 -0.00001 0.00001

Br9 moved by -0.01500 0.00000 0.00002
Cu1 -0.00031 -0.00030 0.00081
Cu2 -0.00024 0.00061 0.00049
Cu3 0.00125 0.00013 -0.00090
Cu4 0.00025 -0.00030 -0.00075
Cu5 0.00023 0.00063 -0.00049
Cu6 0.00008 0.00034 -0.00033
Cu7 -0.00126 0.00011 0.00089
Cu8 -0.00007 0.00035 0.00032
Se1 -0.00051 0.00066 0.00040
Se2 0.00051 0.00067 -0.00043
Se3 0.00224 -0.00244 0.00098
Se4 -0.00236 -0.00235 -0.00085
Br1 0.00022 0.00001 0.00009
Br2 0.00015 0.00000 0.00006
Br3 -0.00025 -0.00002 0.00064
Br4 -0.00070 0.00000 0.00005
Br5 0.00013 0.00000 0.00005
Br6 -0.00029 -0.00003 -0.00101
Br7 -0.00018 0.00000 -0.00003
Br8 -0.00013 0.00000 -0.00003
Br9 0.02274 0.00004 -0.00546
Br10 -0.00027 0.00000 0.00006
Br11 -0.00015 0.00000 -0.00004
Br12 -0.00011 0.00004 0.00002
Rb1 0.00013 0.00000 0.00001
Rb2 0.00018 0.00000 0.00002
Rb3 -0.00057 -0.00003 -0.00003
Rb4 0.00011 0.00000 0.00002
Rb5 0.00027 -0.00003 -0.00008
Rb6 0.00208 0.00092 -0.00035
Rb7 -0.00018 0.00000 -0.00002
Rb8 -0.00013 0.00000 -0.00004
Rb9 -0.01005 -0.00001 0.00185
Rb10 -0.00011 0.00000 -0.00004
Rb11 -0.01247 0.00101 0.00411
Rb12 -0.00021 -0.00001 -0.00001

Br9 moved by 0.00000 0.01500 0.00000
Cu1 -0.00020 -0.00021 0.00069
Cu2 -0.00024 0.00061 0.00049
Cu3 0.00126 0.00012 -0.00092
Cu4 0.00025 -0.00030 -0.00074
Cu5 0.00025 0.00060 -0.00049
Cu6 0.00010 0.00033 -0.00032
Cu7 -0.00128 0.00013 0.00089
Cu8 -0.00009 0.00035 0.00033
Se1 -0.00058 0.00069 0.00031
Se2 0.00051 0.00067 -0.00046
Se3 0.00230 -0.00229 0.00095
Se4 -0.00237 -0.00235 -0.00086
Br1 0.00022 0.00001 0.00007
Br2 0.00015 0.00000 0.00004
Br3 0.00033 0.00212 0.00114
Br4 -0.00022 0.00181 -0.00009
Br5 0.00013 0.00000 0.00003
Br6 -0.00029 -0.00003 -0.00102
Br7 -0.00018 0.00000 -0.00004
Br8 -0.00013 0.00000 -0.00004
Br9 0.00017 -0.02626 0.00016
Br10 0.00018 -0.00006 0.00004
Br11 -0.00015 -0.00001 -0.00005
Br12 -0.00011 0.00004 0.00001
Rb1 0.00013 0.00000 0.00003
Rb2 0.00018 0.00000 0.00004
Rb3 -0.00036 0.01992 0.00003
Rb4 0.00011 0.00000 0.00004
Rb5 0.00027 -0.00003 -0.00006
Rb6 0.00208 0.00092 -0.00033
Rb7 -0.00018 -0.00014 -0.00002
Rb8 -0.00013 0.00000 -0.00002
Rb9 0.00021 0.00114 0.00004
Rb10 -0.00011 0.00000 -0.00003
Rb11 -0.00201 0.00222 0.00018
Rb12 -0.00021 -0.00001 0.00001

Br9 moved by 0.00000 -0.01500 0.00000
Cu1 -0.00030 -0.00039 0.00078
Cu2 -0.00024 0.00061 0.00048
Cu3 0.00126 0.00014 -0.00088
Cu4 0.00025 -0.00030 -0.00074
Cu5 0.00023 0.00062 -0.00048
Cu6 0.00006 0.00037 -0.00033
Cu7 -0.00123 0.00013 0.00091
Cu8 -0.00007 0.00034 0.00031
Se1 -0.00047 0.00064 0.00058
Se2 0.00054 0.00066 -0.00044
Se3 0.00242 -0.00241 0.00076
Se4 -0.00236 -0.00236 -0.00085
Br1 0.00022 0.00001 0.00008
Br2 0.00015 0.00000 0.00005
Br3 0.00025 -0.00218 0.00094
Br4 -0.00022 -0.00179 -0.00008
Br5 0.00013 0.00000 0.00004
Br6 -0.00029 -0.00003 -0.00101
Br7 -0.00018 0.00000 -0.00003
Br8 -0.00013 0.00000 -0.00003
Br9 0.00014 0.02634 -0.00015
Br10 0.00018 0.00007 0.00005
Br11 -0.00015 0.00000 -0.00004
Br12 -0.00011 0.00004 0.00002
Rb1 0.00013 0.00001 0.00002
Rb2 0.00018 0.00000 0.00003
Rb3 -0.00030 -0.01999 0.00006
Rb4 0.00011 0.00000 0.00003
Rb5 0.00027 -0.00003 -0.00007
Rb6 0.00208 0.00092 -0.00035
Rb7 -0.00018 0.00014 -0.00004
Rb8 -0.00013 0.00000 -0.00003
Rb9 0.00021 -0.00115 0.00003
Rb10 -0.00011 0.00000 -0.00004
Rb11 -0.00213 -0.00038 0.00044
Rb12 -0.00021 -0.00001 0.00000

Br9 moved by -0.00039 0.00000 0.01500
Cu1 -0.00038 -0.00016 0.00125
Cu2 -0.00023 0.00060 0.00036
Cu3 0.00136 0.00005 -0.00108
Cu4 0.00033 -0.00025 -0.00157
Cu5 0.00026 0.00069 -0.00070
Cu6 -0.00012 0.00049 -0.00053
Cu7 -0.00110 -0.00003 0.00064
Cu8 -0.00024 0.00042 0.00015
Se1 -0.00047 0.00082 0.00070
Se2 0.00060 0.00059 0.00010
Se3 0.00236 -0.00276 0.00156
Se4 -0.00242 -0.00224 -0.00025
Br1 0.00023 0.00001 0.00144
Br2 0.00015 0.00000 0.00141
Br3 0.00071 -0.00011 -0.00137
Br4 -0.00041 0.00001 -0.00220
Br5 0.00013 0.00000 0.00145
Br6 -0.00038 -0.00008 0.00051
Br7 -0.00018 0.00000 0.00132
Br8 -0.00013 0.00000 0.00131
Br9 0.00611 0.00020 -0.03313
Br10 0.00012 0.00000 0.00220
Br11 -0.00015 0.00000 0.00109
Br12 -0.00012 0.00005 0.00133
Rb1 0.00013 0.00000 -0.00146
Rb2 0.00017 0.00000 -0.00132
Rb3 -0.00009 -0.00004 0.00717
Rb4 0.00011 0.00000 -0.00133
Rb5 0.00026 -0.00003 -0.00142
Rb6 0.00209 0.00091 -0.00154
Rb7 -0.00018 0.00000 -0.00087
Rb8 -0.00013 0.00000 -0.00139
Rb9 -0.00205 0.00000 0.01412
Rb10 -0.00011 0.00000 -0.00137
Rb11 -0.00605 0.00090 0.01477
Rb12 -0.00021 -0.00001 -0.00136

Br9 moved by 0.00039 0.00000 -0.01500
Cu1 -0.00013 -0.00044 0.00024
Cu2 -0.00025 0.00063 0.00061
Cu3 0.00116 0.00021 -0.00072
Cu4 0.00017 -0.00034 0.00009
Cu5 0.00022 0.00053 -0.00027
Cu6 0.00028 0.00020 -0.00011
Cu7 -0.00142 0.00028 0.00115
Cu8 0.00008 0.00027 0.00049
Se1 -0.00059 0.00051 0.00019
Se2 0.00045 0.00074 -0.00099
Se3 0.00236 -0.00195 0.00015
Se4 -0.00230 -0.00247 -0.00147
Br1 0.00021 0.00001 -0.00130
Br2 0.00015 0.00000 -0.00132
Br3 -0.00014 0.00005 0.00339
Br4 -0.00003 0.00001 0.00208
Br5 0.00013 0.00000 -0.00137
Br6 -0.00020 0.00003 -0.00255
Br7 -0.00018 0.00000 -0.00140
Br8 -0.00013 0.00000 -0.00139
Br9 -0.00586 -0.00011 0.03310
Br10 0.00024 0.00000 -0.00213
Br11 -0.00015 0.00000 -0.00118
Br12 -0.00010 0.00004 -0.00130
Rb1 0.00013 0.00000 0.00152
Rb2 0.00018 0.00000 0.00139
Rb3 -0.00045 -0.00003 -0.00703
Rb4 0.00012 0.00000 0.00140
Rb5 0.00028 -0.00003 0.00129
Rb6 0.00207 0.00094 0.00087
Rb7 -0.00017 0.00000 0.00080
Rb8 -0.00013 0.00000 0.00134
Rb9 0.00258 -0.00001 -0.01460
Rb10 -0.00011 0.00000 0.00130
Rb11 0.00172 0.00094 -0.01361
Rb12 -0.00022 -0.00001 0.00136

Rb1 moved by 0.01500 0.00000 -0.00002
Cu1 -0.00025 -0.00030 0.00074
Cu2 -0.00024 0.00061 0.00049
Cu3 0.00126 0.00013 -0.00090
Cu4 0.00025 -0.00030 -0.00075
Cu5 0.00024 0.00061 -0.00049
Cu6 0.00008 0.00035 -0.00032
Cu7 -0.00126 0.00013 0.00090
Cu8 -0.00008 0.00035 0.00032
Se1 -0.00053 0.00067 0.00045
Se2 0.00053 0.00066 -0.00044
Se3 0.00236 -0.00236 0.00086
Se4 -0.00236 -0.00236 -0.00086
Br1 0.00022 0.00001 0.00008
Br2 0.00016 0.00000 0.00005
Br3 0.00029 -0.00003 0.00102
Br4 -0.00021 0.00001 -0.00007
Br5 0.01097 0.00000 -0.00051
Br6 -0.00029 -0.00003 -0.00102
Br7 -0.00018 0.00000 -0.00004
Br8 -0.00012 0.00000 -0.00004
Br9 0.00011 0.00004 -0.00001
Br10 0.01089 0.00000 -0.00032
Br11 -0.00005 0.00000 -0.00006
Br12 -0.00011 0.00004 0.00002
Rb1 -0.02336 0.00000 0.00091
Rb2 0.00018 0.00000 0.00003
Rb3 -0.00027 -0.00003 0.00007
Rb4 0.00004 0.00000 0.00003
Rb5 0.00027 -0.00003 -0.00007
Rb6 0.00208 0.00092 -0.00034
Rb7 0.00083 0.00000 0.00004
Rb8 -0.00013 0.00000 -0.00003
Rb9 0.00014 -0.00001 0.00000
Rb10 0.00084 0.00000 -0.00008
Rb11 -0.00208 0.00092 0.00034
Rb12 -0.00021 0.00000 0.00000

Rb1 moved by -0.01500 0.00000 0.00002
Cu1 -0.00025 -0.00030 0.00074
Cu2 -0.00024 0.00061 0.00049
Cu3 0.00126 0.00013 -0.00090
Cu4 0.00025 -0.00030 -0.00074
Cu5 0.00024 0.00061 -0.00048
Cu6 0.00008 0.00035 -0.00032
Cu7 -0.00126 0.00013 0.00090
Cu8 -0.00008 0.00035 0.00032
Se1 -0.00053 0.00067 0.00044
Se2 0.00053 0.00067 -0.00045
Se3 0.00236 -0.00236 0.00086
Se4 -0.00236 -0.00236 -0.00086
Br1 0.00022 0.00001 0.00007
Br2 0.00015 0.00000 0.00004
Br3 0.00029 -0.00003 0.00102
Br4 -0.00023 0.00001 -0.00007
Br5 -0.01071 0.00000 0.00003
Br6 -0.00029 -0.00003 -0.00102
Br7 -0.00018 0.00000 -0.00004
Br8 -0.00014 0.00000 -0.00004
Br9 0.00010 0.00004 -0.00001
Br10 -0.01053 0.00000 0.00095
Br11 -0.00025 0.00000 -0.00003
Br12 -0.00011 0.00004 0.00001
Rb1 0.02363 0.00000 -0.00086
Rb2 0.00018 0.00000 0.00004
Rb3 -0.00027 -0.00003 0.00007
Rb4 0.00018 0.00000 0.00004
Rb5 0.00027 -0.00003 -0.00007
Rb6 0.00208 0.00092 -0.00034
Rb7 -0.00119 0.00000 -0.00010
Rb8 -0.00013 0.00000 -0.00002
Rb9 0.00028 0.00000 0.00000
Rb10 -0.00106 0.00000 0.00000
Rb11 -0.00208 0.00092 0.00034
Rb12 -0.00021 0.00000 0.00000

Rb1 moved by 0.00000 0.01500 0.00000
Cu1 -0.00025 -0.00030 0.00074
Cu2 -0.00024 0.00061 0.00049
Cu3 0.00126 0.00013 -0.00090
Cu4 0.00025 -0.00030 -0.00074
Cu5 0.00024 0.00061 -0.00049
Cu6 0.00008 0.00035 -0.00032
Cu7 -0.00126 0.00013 0.00090
Cu8 -0.00008 0.00035 0.00032
Se1 -0.00053 0.00067 0.00045
Se2 0.00053 0.00066 -0.00045
Se3 0.00236 -0.00236 0.00086
Se4 -0.00236 -0.00236 -0.00086
Br1 0.00022 0.00001 0.00007
Br2 0.00015 -0.00001 0.00004
Br3 0.00029 -0.00003 0.00102
Br4 -0.00022 -0.00016 -0.00008
Br5 0.00013 0.00115 0.00008
Br6 -0.00029 -0.00003 -0.00102
Br7 -0.00018 0.00000 -0.00004
Br8 -0.00013 -0.00015 -0.00003
Br9 0.00011 0.00004 -0.00001
Br10 0.00018 0.00115 0.00000
Br11 -0.00017 0.02098 -0.00005
Br12 -0.00011 0.00004 0.00001
Rb1 0.00014 -0.02875 0.00003
Rb2 0.00018 0.00000 0.00003
Rb3 -0.00027 -0.00004 0.00007
Rb4 0.00011 -0.00017 0.00004
Rb5 0.00027 -0.00003 -0.00007
Rb6 0.00208 0.00092 -0.00034
Rb7 -0.00018 0.00318 -0.00001
Rb8 -0.00013 -0.00001 -0.00003
Rb9 0.00021 -0.00017 0.00000
Rb10 -0.00011 0.00297 -0.00006
Rb11 -0.00208 0.00092 0.00034
Rb12 -0.00021 -0.00001 0.00000

Rb1 moved by 0.00000 -0.01500 0.00000
Cu1 -0.00025 -0.00030 0.00074
Cu2 -0.00024 0.00061 0.00049
Cu3 0.00126 0.00013 -0.00090
Cu4 0.00025 -0.00030 -0.00074
Cu5 0.00024 0.00061 -0.00048
Cu6 0.00008 0.00035 -0.00032
Cu7 -0.00126 0.00013 0.00090
Cu8 -0.00008 0.00035 0.00032
Se1 -0.00053 0.00067 0.00045
Se2 0.00053 0.00067 -0.00045
Se3 0.00236 -0.00236 0.00086
Se4 -0.00236 -0.00236 -0.00086
Br1 0.00022 0.00001 0.00008
Br2 0.00015 0.00000 0.00004
Br3 0.00029 -0.00003 0.00102
Br4 -0.00022 0.00017 -0.00008
Br5 0.00013 -0.00115 0.00007
Br6 -0.00029 -0.00003 -0.00102
Br7 -0.00018 0.00000 -0.00004
Br8 -0.00013 0.00015 -0.00003
Br9 0.00011 0.00005 -0.00001
Br10 0.00018 -0.00115 0.00000
Br11 -0.00017 -0.02098 -0.00006
Br12 -0.00011 0.00004 0.00001
Rb1 0.00014 0.02875 0.00003
Rb2 0.00018 0.00000 0.00003
Rb3 -0.00027 -0.00003 0.00007
Rb4 0.00011 0.00018 0.00004
Rb5 0.00027 -0.00003 -0.00007
Rb6 0.00208 0.00092 -0.00034
Rb7 -0.00018 -0.00318 -0.00001
Rb8 -0.00013 0.00001 -0.00003
Rb9 0.00021 0.00016 0.00000
Rb10 -0.00011 -0.00298 -0.00006
Rb11 -0.00208 0.00092 0.00034
Rb12 -0.00021 0.00000 0.00000

Rb1 moved by -0.00039 0.00000 0.01500
Cu1 -0.00034 -0.00025 0.00156
Cu2 -0.00027 0.00062 0.00064
Cu3 0.00115 0.00013 -0.00065
Cu4 0.00016 -0.00035 0.00009
Cu5 0.00021 0.00060 -0.00033
Cu6 0.00023 0.00034 -0.00012
Cu7 -0.00136 0.00014 0.00115
Cu8 0.00007 0.00035 0.00053
Se1 -0.00062 0.00060 -0.00005
Se2 0.00044 0.00073 -0.00095
Se3 0.00243 -0.00226 0.00024
Se4 -0.00229 -0.00245 -0.00148
Br1 0.00021 0.00001 -0.00135
Br2 0.00015 0.00000 -0.00149
Br3 0.00038 -0.00009 -0.00055
Br4 -0.00021 0.00001 -0.00095
Br5 -0.00037 0.00000 0.01436
Br6 -0.00019 0.00003 -0.00263
Br7 -0.00018 0.00000 -0.00142
Br8 -0.00013 0.00000 -0.00092
Br9 0.00012 0.00005 -0.00150
Br10 -0.00075 0.00000 0.01480
Br11 -0.00015 0.00000 0.00673
Br12 -0.00010 0.00004 -0.00135
Rb1 0.00158 0.00000 -0.03581
Rb2 0.00018 0.00000 0.00146
Rb3 -0.00026 -0.00003 0.00138
Rb4 0.00012 0.00000 0.00296
Rb5 0.00028 -0.00004 0.00134
Rb6 0.00207 0.00094 0.00091
Rb7 -0.00015 0.00000 -0.00205
Rb8 -0.00013 0.00000 0.00130
Rb9 0.00021 0.00000 0.00293
Rb10 -0.00019 0.00000 -0.00180
Rb11 -0.00209 0.00090 0.00161
Rb12 -0.00022 -0.00001 0.00140

Rb1 moved by 0.00039 0.00000 -0.01500
Cu1 -0.00016 -0.00035 -0.00008
Cu2 -0.00021 0.00060 0.00033
Cu3 0.00137 0.00013 -0.00116
Cu4 0.00035 -0.00025 -0.00157
Cu5 0.00027 0.00062 -0.00064
Cu6 -0.00007 0.00035 -0.00053
Cu7 -0.00115 0.00012 0.00064
Cu8 -0.00023 0.00034 0.00012
Se1 -0.00044 0.00073 0.00095
Se2 0.00061 0.00060 0.00006
Se3 0.00229 -0.00245 0.00148
Se4 -0.00243 -0.00226 -0.00024
Br1 0.00023 0.00001 0.00150
Br2 0.00016 0.00000 0.00158
Br3 0.00019 0.00003 0.00260
Br4 -0.00023 0.00001 0.00080
Br5 0.00066 0.00000 -0.01477
Br6 -0.00038 -0.00008 0.00058
Br7 -0.00018 0.00000 0.00134
Br8 -0.00013 0.00000 0.00084
Br9 0.00010 0.00004 0.00148
Br10 0.00106 0.00000 -0.01424
Br11 -0.00015 0.00000 -0.00682
Br12 -0.00012 0.00005 0.00137
Rb1 -0.00131 0.00000 0.03587
Rb2 0.00017 0.00000 -0.00139
Rb3 -0.00029 -0.00004 -0.00125
Rb4 0.00011 0.00000 -0.00292
Rb5 0.00026 -0.00003 -0.00147
Rb6 0.00209 0.00090 -0.00159
Rb7 -0.00020 0.00000 0.00195
Rb8 -0.00013 0.00000 -0.00135
Rb9 0.00022 0.00000 -0.00290
Rb10 -0.00004 0.00000 0.00176
Rb11 -0.00207 0.00094 -0.00093
Rb12 -0.00021 0.00000 -0.00140

Rb2 moved by 0.01500 0.00000 -0.00002
Cu1 -0.00025 -0.00030 0.00074
Cu2 -0.00024 0.00061 0.00049
Cu3 0.00126 0.00013 -0.00090
Cu4 0.00025 -0.00030 -0.00074
Cu5 0.00024 0.00061 -0.00048
Cu6 0.00008 0.00035 -0.00032
Cu7 -0.00126 0.00013 0.00090
Cu8 -0.00008 0.00035 0.00032
Se1 -0.00053 0.00067 0.00044
Se2 0.00053 0.00067 -0.00045
Se3 0.00236 -0.00236 0.00086
Se4 -0.00236 -0.00236 -0.00086
Br1 0.01151 0.00001 0.00089
Br2 0.01128 0.00000 0.00088
Br3 0.00029 -0.00003 0.00102
Br4 -0.00022 0.00001 -0.00008
Br5 0.00013 0.00000 0.00004
Br6 -0.00028 -0.00003 -0.00102
Br7 -0.00005 0.00000 0.00001
Br8 -0.00012 0.00000 -0.00004
Br9 0.00011 0.00004 -0.00002
Br10 0.00018 0.00000 0.00004
Br11 -0.00015 0.00000 -0.00005
Br12 -0.00010 0.00004 0.00001
Rb1 0.00013 0.00000 0.00003
Rb2 -0.02418 0.00000 -0.00160
Rb3 -0.00027 -0.00003 0.00007
Rb4 0.00004 0.00000 0.00004
Rb5 0.00020 -0.00003 -0.00007
Rb6 0.00208 0.00092 -0.00034
Rb7 -0.00018 0.00000 -0.00003
Rb8 0.00088 0.00000 0.00004
Rb9 0.00021 0.00000 0.00000
Rb10 -0.00011 0.00000 -0.00003
Rb11 -0.00208 0.00092 0.00034
Rb12 0.00070 -0.00001 -0.00012

Rb2 moved by -0.01500 0.00000 0.00002
Cu1 -0.00025 -0.00030 0.00074
Cu2 -0.00024 0.00061 0.00049
Cu3 0.00126 0.00013 -0.00090
Cu4 0.00025 -0.00030 -0.00074
Cu5 0.00024 0.00061 -0.00049
Cu6 0.00008 0.00035 -0.00032
Cu7 -0.00126 0.00013 0.00090
Cu8 -0.00008 0.00035 0.00032
Se1 -0.00053 0.00067 0.00045
Se2 0.00053 0.00066 -0.00044
Se3 0.00236 -0.00236 0.00086
Se4 -0.00236 -0.00235 -0.00086
Br1 -0.01109 0.00001 -0.00131
Br2 -0.01097 0.00000 -0.00022
Br3 0.00029 -0.00003 0.00103
Br4 -0.00022 0.00001 -0.00007
Br5 0.00012 0.00000 0.00004
Br6 -0.00029 -0.00003 -0.00101
Br7 -0.00030 0.00000 -0.00009
Br8 -0.00014 0.00000 -0.00004
Br9 0.00011 0.00004 -0.00001
Br10 0.00018 0.00000 0.00004
Br11 -0.00015 0.00000 -0.00004
Br12 -0.00012 0.00004 0.00001
Rb1 0.00013 0.00000 0.00002
Rb2 0.02454 0.00000 0.00168
Rb3 -0.00027 -0.00003 0.00006
Rb4 0.00019 0.00000 0.00003
Rb5 0.00034 -0.00003 -0.00007
Rb6 0.00208 0.00092 -0.00034
Rb7 -0.00018 0.00000 -0.00004
Rb8 -0.00114 0.00000 -0.00007
Rb9 0.00021 -0.00001 0.00000
Rb10 -0.00011 0.00000 -0.00004
Rb11 -0.00208 0.00092 0.00034
Rb12 -0.00113 0.00000 0.00011

Rb2 moved by 0.00000 0.01500 0.00000
Cu1 -0.00025 -0.00030 0.00074
Cu2 -0.00024 0.00061 0.00049
Cu3 0.00126 0.00013 -0.00090
Cu4 0.00025 -0.00030 -0.00074
Cu5 0.00024 0.00061 -0.00049
Cu6 0.00008 0.00035 -0.00032
Cu7 -0.00126 0.00013 0.00090
Cu8 -0.00008 0.00035 0.00032
Se1 -0.00053 0.00067 0.00045
Se2 0.00053 0.00066 -0.00045
Se3 0.00236 -0.00236 0.00086
Se4 -0.00236 -0.00236 -0.00086
Br1 0.00022 0.00109 0.00011
Br2 0.00015 0.00109 0.00001
Br3 0.00029 -0.00003 0.00102
Br4 -0.00022 0.00001 -0.00008
Br5 0.00013 -0.00001 0.00004
Br6 -0.00029 -0.00003 -0.00102
Br7 -0.00020 0.02090 -0.00005
Br8 -0.00013 -0.00017 -0.00004
Br9 0.00011 0.00004 -0.00001
Br10 0.00018 0.00000 0.00004
Br11 -0.00015 0.00000 -0.00005
Br12 -0.00011 -0.00009 0.00002
Rb1 0.00013 0.00000 0.00003
Rb2 0.00020 -0.02848 0.00004
Rb3 -0.00027 -0.00003 0.00007
Rb4 0.00011 -0.00018 0.00003
Rb5 0.00027 -0.00022 -0.00006
Rb6 0.00208 0.00092 -0.00034
Rb7 -0.00018 0.00000 -0.00003
Rb8 -0.00013 0.00318 0.00000
Rb9 0.00021 -0.00001 0.00000
Rb10 -0.00011 -0.00001 -0.00003
Rb11 -0.00208 0.00092 0.00034
Rb12 -0.00021 0.00290 -0.00003

Rb2 moved by 0.00000 -0.01500 0.00000
Cu1 -0.00025 -0.00030 0.00074
Cu2 -0.00024 0.00061 0.00048
Cu3 0.00126 0.00013 -0.00090
Cu4 0.00025 -0.00030 -0.00074
Cu5 0.00024 0.00061 -0.00048
Cu6 0.00008 0.00035 -0.00032
Cu7 -0.00126 0.00013 0.00090
Cu8 -0.00008 0.00035 0.00032
Se1 -0.00053 0.00066 0.00045
Se2 0.00053 0.00066 -0.00044
Se3 0.00236 -0.00235 0.00086
Se4 -0.00236 -0.00235 -0.00086
Br1 0.00022 -0.00108 0.00011
Br2 0.00015 -0.00110 0.00001
Br3 0.00029 -0.00003 0.00102
Br4 -0.00022 0.00001 -0.00007
Br5 0.00013 0.00000 0.00004
Br6 -0.00029 -0.00002 -0.00102
Br7 -0.00020 -0.02090 -0.00005
Br8 -0.00013 0.00017 -0.00004
Br9 0.00011 0.00004 -0.00001
Br10 0.00018 0.00000 0.00004
Br11 -0.00015 0.00000 -0.00005
Br12 -0.00011 0.00018 0.00002
Rb1 0.00013 0.00000 0.00002
Rb2 0.00020 0.02847 0.00005
Rb3 -0.00027 -0.00003 0.00006
Rb4 0.00011 0.00018 0.00003
Rb5 0.00027 0.00015 -0.00006
Rb6 0.00208 0.00093 -0.00033
Rb7 -0.00018 0.00000 -0.00004
Rb8 -0.00013 -0.00318 0.00000
Rb9 0.00021 -0.00001 0.00000
Rb10 -0.00011 0.00001 -0.00003
Rb11 -0.00208 0.00092 0.00033
Rb12 -0.00021 -0.00291 -0.00002

Rb2 moved by -0.00039 0.00000 0.01500
Cu1 -0.00034 -0.00025 0.00157
Cu2 -0.00027 0.00062 0.00064
Cu3 0.00115 0.00013 -0.00065
Cu4 0.00015 -0.00036 0.00013
Cu5 0.00021 0.00060 -0.00033
Cu6 0.00023 0.00034 -0.00012
Cu7 -0.00136 0.00014 0.00116
Cu8 0.00007 0.00035 0.00053
Se1 -0.00062 0.00061 -0.00005
Se2 0.00044 0.00072 -0.00095
Se3 0.00243 -0.00226 0.00024
Se4 -0.00229 -0.00244 -0.00147
Br1 0.00107 0.00001 0.01476
Br2 0.00042 0.00000 0.01513
Br3 0.00038 -0.00009 -0.00058
Br4 -0.00023 0.00001 -0.00149
Br5 0.00013 0.00000 -0.00149
Br6 -0.00019 0.00004 -0.00276
Br7 -0.00015 0.00000 0.00679
Br8 -0.00013 0.00000 -0.00091
Br9 0.00012 0.00005 -0.00137
Br10 0.00018 0.00000 -0.00138
Br11 -0.00015 0.00000 -0.00142
Br12 -0.00013 0.00004 -0.00082
Rb1 0.00013 0.00000 0.00145
Rb2 -0.00088 0.00000 -0.03668
Rb3 -0.00026 -0.00003 0.00147
Rb4 0.00012 0.00000 0.00300
Rb5 0.00029 -0.00004 0.00289
Rb6 0.00207 0.00094 0.00081
Rb7 -0.00017 0.00000 0.00137
Rb8 -0.00009 0.00000 -0.00204
Rb9 0.00021 0.00000 0.00141
Rb10 -0.00011 0.00000 0.00129
Rb11 -0.00209 0.00090 0.00159
Rb12 -0.00033 0.00000 -0.00170

Rb2 moved by 0.00039 0.00000 -0.01500
Cu1 -0.00016 -0.00035 -0.00008
Cu2 -0.00021 0.00060 0.00034
Cu3 0.00136 0.00013 -0.00116
Cu4 0.00035 -0.00024 -0.00161
Cu5 0.00027 0.00062 -0.00064
Cu6 -0.00007 0.00035 -0.00053
Cu7 -0.00115 0.00012 0.00064
Cu8 -0.00023 0.00035 0.00012
Se1 -0.00044 0.00073 0.00094
Se2 0.00062 0.00061 0.00006
Se3 0.00229 -0.00245 0.00147
Se4 -0.00243 -0.00227 -0.00025
Br1 -0.00064 0.00001 -0.01510
Br2 -0.00012 0.00000 -0.01455
Br3 0.00019 0.00003 0.00262
Br4 -0.00021 0.00001 0.00134
Br5 0.00013 0.00000 0.00157
Br6 -0.00038 -0.00009 0.00072
Br7 -0.00021 0.00000 -0.00686
Br8 -0.00013 0.00000 0.00083
Br9 0.00010 0.00004 0.00135
Br10 0.00018 0.00000 0.00145
Br11 -0.00015 0.00000 0.00133
Br12 -0.00009 0.00005 0.00085
Rb1 0.00013 0.00000 -0.00140
Rb2 0.00125 0.00000 0.03675
Rb3 -0.00028 -0.00004 -0.00133
Rb4 0.00011 0.00000 -0.00290
Rb5 0.00025 -0.00003 -0.00306
Rb6 0.00209 0.00091 -0.00149
Rb7 -0.00018 0.00000 -0.00143
Rb8 -0.00017 0.00000 0.00196
Rb9 0.00022 0.00000 -0.00140
Rb10 -0.00011 0.00000 -0.00135
Rb11 -0.00207 0.00094 -0.00090
Rb12 -0.00009 0.00000 0.00172

Rb3 moved by 0.01500 0.00000 -0.00002
Cu1 -0.00014 -0.00028 0.00086
Cu2 -0.00024 0.00061 0.00049
Cu3 0.00126 0.00012 -0.00091
Cu4 0.00026 -0.00030 -0.00074
Cu5 0.00026 0.00061 -0.00048
Cu6 0.00009 0.00036 -0.00031
Cu7 -0.00126 0.00012 0.00090
Cu8 -0.00009 0.00034 0.00032
Se1 -0.00052 0.00064 0.00051
Se2 0.00052 0.00066 -0.00045
Se3 0.00237 -0.00238 0.00082
Se4 -0.00237 -0.00235 -0.00086
Br1 0.00022 0.00001 0.00006
Br2 0.00015 0.00000 0.00004
Br3 0.01462 0.00008 0.00445
Br4 0.01135 0.00001 0.00147
Br5 0.00013 0.00000 0.00003
Br6 -0.00028 -0.00003 -0.00103
Br7 -0.00018 0.00000 -0.00005
Br8 -0.00013 0.00000 -0.00005
Br9 0.00041 0.00001 0.00017
Br10 0.00019 0.00000 0.00003
Br11 -0.00015 0.00000 -0.00005
Br12 -0.00011 0.00004 0.00000
Rb1 0.00013 0.00000 0.00004
Rb2 0.00018 0.00000 0.00004
Rb3 -0.02835 -0.00005 -0.00507
Rb4 0.00011 0.00000 0.00004
Rb5 0.00027 -0.00003 -0.00006
Rb6 0.00208 0.00092 -0.00033
Rb7 -0.00025 0.00000 -0.00002
Rb8 -0.00013 0.00000 -0.00002
Rb9 0.00123 0.00000 0.00014
Rb10 -0.00011 0.00000 -0.00002
Rb11 -0.00133 0.00091 0.00002
Rb12 -0.00021 -0.00001 0.00001

Rb3 moved by -0.01500 0.00000 0.00002
Cu1 -0.00037 -0.00032 0.00062
Cu2 -0.00024 0.00061 0.00048
Cu3 0.00125 0.00014 -0.00090
Cu4 0.00025 -0.00030 -0.00074
Cu5 0.00021 0.00061 -0.00049
Cu6 0.00007 0.00033 -0.00034
Cu7 -0.00125 0.00013 0.00089
Cu8 -0.00007 0.00035 0.00032
Se1 -0.00053 0.00069 0.00039
Se2 0.00053 0.00067 -0.00044
Se3 0.00235 -0.00233 0.00090
Se4 -0.00236 -0.00236 -0.00085
Br1 0.00022 0.00001 0.00008
Br2 0.00015 0.00000 0.00006
Br3 -0.01401 -0.00013 -0.00172
Br4 -0.01180 0.00000 -0.00220
Br5 0.00013 0.00000 0.00005
Br6 -0.00029 -0.00003 -0.00101
Br7 -0.00018 0.00000 -0.00003
Br8 -0.00013 0.00000 -0.00003
Br9 -0.00021 0.00007 -0.00019
Br10 0.00017 0.00000 0.00005
Br11 -0.00016 0.00000 -0.00004
Br12 -0.00011 0.00004 0.00002
Rb1 0.00013 0.00000 0.00001
Rb2 0.00018 0.00000 0.00003
Rb3 0.02778 -0.00002 0.00509
Rb4 0.00011 0.00000 0.00002
Rb5 0.00027 -0.00003 -0.00007
Rb6 0.00208 0.00092 -0.00034
Rb7 -0.00010 0.00000 -0.00005
Rb8 -0.00013 0.00000 -0.00003
Rb9 -0.00080 -0.00001 -0.00016
Rb10 -0.00011 0.00000 -0.00004
Rb11 -0.00283 0.00094 0.00067
Rb12 -0.00021 -0.00001 0.00000

Rb3 moved by 0.00000 0.01500 0.00000
Cu1 -0.00020 -0.00016 0.00068
Cu2 -0.00024 0.00061 0.00049
Cu3 0.00126 0.00012 -0.00092
Cu4 0.00025 -0.00030 -0.00074
Cu5 0.00026 0.00060 -0.00048
Cu6 0.00010 0.00032 -0.00031
Cu7 -0.00128 0.00014 0.00090
Cu8 -0.00009 0.00036 0.00033
Se1 -0.00059 0.00072 0.00039
Se2 0.00051 0.00067 -0.00046
Se3 0.00229 -0.00228 0.00086
Se4 -0.00237 -0.00235 -0.00085
Br1 0.00022 0.00001 0.00007
Br2 0.00015 0.00000 0.00004
Br3 0.00039 0.00000 0.00105
Br4 -0.00022 0.00097 -0.00004
Br5 0.00013 0.00000 0.00004
Br6 -0.00029 -0.00003 -0.00102
Br7 -0.00018 0.00000 -0.00004
Br8 -0.00013 0.00000 -0.00004
Br9 0.00017 0.02000 0.00001
Br10 0.00018 -0.00018 0.00004
Br11 -0.00015 -0.00001 -0.00005
Br12 -0.00011 0.00004 0.00001
Rb1 0.00013 -0.00001 0.00003
Rb2 0.00018 0.00000 0.00004
Rb3 -0.00034 -0.02691 0.00002
Rb4 0.00011 0.00000 0.00004
Rb5 0.00027 -0.00003 -0.00007
Rb6 0.00208 0.00092 -0.00034
Rb7 -0.00018 -0.00019 -0.00002
Rb8 -0.00013 0.00000 -0.00002
Rb9 0.00021 0.00329 -0.00002
Rb10 -0.00011 0.00000 -0.00003
Rb11 -0.00208 0.00367 0.00046
Rb12 -0.00021 0.00000 0.00000

Rb3 moved by 0.00000 -0.01500 0.00000
Cu1 -0.00030 -0.00044 0.00079
Cu2 -0.00024 0.00061 0.00049
Cu3 0.00125 0.00014 -0.00088
Cu4 0.00025 -0.00030 -0.00074
Cu5 0.00022 0.00062 -0.00049
Cu6 0.00006 0.00037 -0.00033
Cu7 -0.00124 0.00012 0.00090
Cu8 -0.00007 0.00034 0.00032
Se1 -0.00047 0.00061 0.00050
Se2 0.00054 0.00066 -0.00044
Se3 0.00243 -0.00243 0.00086
Se4 -0.00236 -0.00236 -0.00086
Br1 0.00022 0.00001 0.00008
Br2 0.00015 0.00000 0.00005
Br3 0.00015 -0.00006 0.00090
Br4 -0.00021 -0.00096 -0.00003
Br5 0.00013 0.00000 0.00004
Br6 -0.00029 -0.00003 -0.00102
Br7 -0.00018 0.00000 -0.00004
Br8 -0.00013 0.00000 -0.00004
Br9 0.00018 -0.01991 0.00002
Br10 0.00018 0.00018 0.00005
Br11 -0.00015 0.00000 -0.00004
Br12 -0.00011 0.00004 0.00001
Rb1 0.00013 0.00001 0.00002
Rb2 0.00018 0.00000 0.00003
Rb3 -0.00031 0.02684 0.00008
Rb4 0.00011 0.00000 0.00003
Rb5 0.00027 -0.00003 -0.00007
Rb6 0.00208 0.00093 -0.00034
Rb7 -0.00018 0.00019 -0.00003
Rb8 -0.00013 0.00000 -0.00003
Rb9 0.00021 -0.00330 -0.00003
Rb10 -0.00011 0.00000 -0.00003
Rb11 -0.00208 -0.00183 0.00028
Rb12 -0.00021 -0.00001 0.00000

Rb3 moved by -0.00039 0.00000 0.01500
Cu1 -0.00032 -0.00022 0.00199
Cu2 -0.00027 0.00062 0.00064
Cu3 0.00117 0.00015 -0.00065
Cu4 0.00016 -0.00036 0.00009
Cu5 0.00023 0.00063 -0.00024
Cu6 0.00020 0.00032 -0.00013
Cu7 -0.00137 0.00009 0.00115
Cu8 0.00007 0.00036 0.00053
Se1 -0.00052 0.00055 0.00007
Se2 0.00042 0.00073 -0.00092
Se3 0.00237 -0.00232 0.00036
Se4 -0.00228 -0.00245 -0.00148
Br1 0.00021 0.00001 -0.00134
Br2 0.00015 0.00000 -0.00136
Br3 0.00332 -0.00007 0.01804
Br4 0.00127 0.00001 0.01489
Br5 0.00013 0.00000 -0.00134
Br6 -0.00019 0.00003 -0.00262
Br7 -0.00018 0.00000 -0.00144
Br8 -0.00013 0.00000 -0.00145
Br9 0.00021 0.00003 0.00709
Br10 0.00018 0.00000 -0.00082
Br11 -0.00015 0.00000 -0.00157
Br12 -0.00010 0.00004 -0.00135
Rb1 0.00013 0.00000 0.00134
Rb2 0.00018 0.00000 0.00144
Rb3 -0.00469 -0.00007 -0.03814
Rb4 0.00012 0.00000 0.00143
Rb5 0.00028 -0.00004 0.00134
Rb6 0.00207 0.00095 0.00091
Rb7 -0.00017 0.00000 0.00292
Rb8 -0.00013 0.00000 0.00138
Rb9 0.00038 0.00000 -0.00215
Rb10 -0.00011 0.00000 0.00139
Rb11 -0.00241 0.00102 -0.00141
Rb12 -0.00022 -0.00001 0.00141

Rb3 moved by 0.00039 0.00000 -0.01500
Cu1 -0.00018 -0.00038 -0.00052
Cu2 -0.00020 0.00061 0.00033
Cu3 0.00134 0.00011 -0.00115
Cu4 0.00035 -0.00024 -0.00157
Cu5 0.00025 0.00059 -0.00073
Cu6 -0.00004 0.00037 -0.00051
Cu7 -0.00114 0.00017 0.00065
Cu8 -0.00023 0.00034 0.00011
Se1 -0.00054 0.00078 0.00082
Se2 0.00063 0.00060 0.00003
Se3 0.00235 -0.00238 0.00135
Se4 -0.00244 -0.00226 -0.00024
Br1 0.00023 0.00001 0.00149
Br2 0.00016 0.00000 0.00145
Br3 -0.00266 0.00001 -0.01546
Br4 -0.00175 0.00001 -0.01553
Br5 0.00013 0.00000 0.00141
Br6 -0.00038 -0.00009 0.00058
Br7 -0.00018 0.00000 0.00137
Br8 -0.00013 0.00000 0.00137
Br9 0.00000 0.00005 -0.00712
Br10 0.00018 0.00000 0.00090
Br11 -0.00015 0.00000 0.00148
Br12 -0.00012 0.00005 0.00137
Rb1 0.00013 0.00000 -0.00129
Rb2 0.00017 0.00000 -0.00137
Rb3 0.00412 0.00000 0.03826
Rb4 0.00011 0.00000 -0.00136
Rb5 0.00026 -0.00003 -0.00147
Rb6 0.00209 0.00090 -0.00158
Rb7 -0.00018 0.00000 -0.00302
Rb8 -0.00013 0.00000 -0.00143
Rb9 0.00004 -0.00001 0.00217
Rb10 -0.00011 0.00000 -0.00145
Rb11 -0.00176 0.00083 0.00206
Rb12 -0.00021 0.00000 -0.00140

Rb4 moved by 0.01500 0.00000 -0.00002
Cu1 -0.00025 -0.00030 0.00074
Cu2 -0.00024 0.00061 0.00049
Cu3 0.00126 0.00013 -0.00090
Cu4 0.00025 -0.00030 -0.00074
Cu5 0.00024 0.00061 -0.00049
Cu6 0.00008 0.00035 -0.00032
Cu7 -0.00126 0.00013 0.00090
Cu8 -0.00008 0.00035 0.00032
Se1 -0.00053 0.00067 0.00045
Se2 0.00053 0.00066 -0.00045
Se3 0.00236 -0.00236 0.00086
Se4 -0.00236 -0.00236 -0.00086
Br1 0.00022 0.00001 0.00007
Br2 0.01118 0.00000 0.00001
Br3 0.00029 -0.00003 0.00102
Br4 -0.00022 0.00001 -0.00008
Br5 0.01105 0.00000 0.00029
Br6 -0.00028 -0.00003 -0.00102
Br7 -0.00017 0.00000 -0.00004
Br8 -0.00003 0.00000 -0.00003
Br9 0.00011 0.00004 -0.00001
Br10 0.00018 0.00000 0.00004
Br11 -0.00014 0.00000 -0.00005
Br12 -0.00011 0.00004 0.00001
Rb1 0.00006 0.00000 0.00003
Rb2 0.00011 0.00000 0.00003
Rb3 -0.00027 -0.00003 0.00007
Rb4 -0.02378 0.00000 -0.00019
Rb5 0.00027 -0.00003 -0.00007
Rb6 0.00208 0.00092 -0.00034
Rb7 -0.00018 0.00000 -0.00003
Rb8 0.00082 0.00000 -0.00008
Rb9 0.00021 0.00000 0.00000
Rb10 0.00089 0.00000 0.00001
Rb11 -0.00208 0.00092 0.00034
Rb12 -0.00021 0.00000 0.00000

Rb4 moved by -0.01500 0.00000 0.00002
Cu1 -0.00025 -0.00030 0.00074
Cu2 -0.00024 0.00061 0.00049
Cu3 0.00126 0.00013 -0.00090
Cu4 0.00025 -0.00030 -0.00074
Cu5 0.00024 0.00061 -0.00048
Cu6 0.00008 0.00035 -0.00032
Cu7 -0.00126 0.00013 0.00090
Cu8 -0.00008 0.00035 0.00032
Se1 -0.00053 0.00067 0.00045
Se2 0.00053 0.00066 -0.00044
Se3 0.00236 -0.00236 0.00086
Se4 -0.00236 -0.00236 -0.00086
Br1 0.00022 0.00001 0.00007
Br2 -0.01088 0.00000 -0.00049
Br3 0.00029 -0.00003 0.00102
Br4 -0.00022 0.00001 -0.00007
Br5 -0.01080 0.00000 0.00035
Br6 -0.00028 -0.00003 -0.00102
Br7 -0.00019 0.00000 -0.00004
Br8 -0.00023 0.00000 -0.00005
Br9 0.00011 0.00004 -0.00001
Br10 0.00018 0.00000 0.00004
Br11 -0.00016 0.00000 -0.00005
Br12 -0.00011 0.00004 0.00001
Rb1 0.00020 0.00000 0.00002
Rb2 0.00025 0.00000 0.00004
Rb3 -0.00027 -0.00003 0.00007
Rb4 0.02401 0.00000 0.00026
Rb5 0.00027 -0.00003 -0.00007
Rb6 0.00208 0.00092 -0.00034
Rb7 -0.00018 0.00000 -0.00004
Rb8 -0.00108 0.00000 0.00001
Rb9 0.00021 0.00000 0.00000
Rb10 -0.00112 0.00000 -0.00006
Rb11 -0.00208 0.00092 0.00034
Rb12 -0.00021 -0.00001 0.00000

Rb4 moved by 0.00000 0.01500 0.00000
Cu1 -0.00025 -0.00030 0.00074
Cu2 -0.00024 0.00061 0.00049
Cu3 0.00126 0.00013 -0.00090
Cu4 0.00025 -0.00030 -0.00074
Cu5 0.00024 0.00061 -0.00048
Cu6 0.00008 0.00035 -0.00032
Cu7 -0.00126 0.00013 0.00090
Cu8 -0.00008 0.00035 0.00032
Se1 -0.00053 0.00067 0.00045
Se2 0.00053 0.00066 -0.00045
Se3 0.00236 -0.00236 0.00086
Se4 -0.00236 -0.00236 -0.00086
Br1 0.00022 0.00000 0.00007
Br2 0.00015 0.00112 0.00008
Br3 0.00029 -0.00003 0.00102
Br4 -0.00022 0.00001 -0.00007
Br5 0.00013 0.00113 0.00000
Br6 -0.00028 -0.00003 -0.00102
Br7 -0.00018 -0.00015 -0.00003
Br8 -0.00014 0.02101 -0.00005
Br9 0.00011 0.00004 -0.00001
Br10 0.00018 0.00000 0.00004
Br11 -0.00015 -0.00017 -0.00005
Br12 -0.00011 0.00004 0.00001
Rb1 0.00013 -0.00017 0.00002
Rb2 0.00018 -0.00018 0.00004
Rb3 -0.00027 -0.00003 0.00007
Rb4 0.00012 -0.02870 0.00004
Rb5 0.00027 -0.00003 -0.00007
Rb6 0.00208 0.00092 -0.00034
Rb7 -0.00018 -0.00001 -0.00003
Rb8 -0.00013 0.00297 -0.00005
Rb9 0.00021 0.00000 0.00000
Rb10 -0.00011 0.00315 -0.00001
Rb11 -0.00208 0.00092 0.00034
Rb12 -0.00021 -0.00001 0.00000

Rb4 moved by 0.00000 -0.01500 0.00000
Cu1 -0.00025 -0.00030 0.00074
Cu2 -0.00024 0.00061 0.00049
Cu3 0.00126 0.00013 -0.00090
Cu4 0.00025 -0.00030 -0.00074
Cu5 0.00024 0.00061 -0.00049
Cu6 0.00008 0.00035 -0.00032
Cu7 -0.00126 0.00013 0.00090
Cu8 -0.00008 0.00035 0.00032
Se1 -0.00053 0.00067 0.00045
Se2 0.00053 0.00066 -0.00044
Se3 0.00236 -0.00236 0.00086
Se4 -0.00236 -0.00236 -0.00086
Br1 0.00022 0.00001 0.00007
Br2 0.00015 -0.00113 0.00008
Br3 0.00029 -0.00003 0.00102
Br4 -0.00022 0.00001 -0.00008
Br5 0.00013 -0.00113 0.00000
Br6 -0.00029 -0.00003 -0.00102
Br7 -0.00018 0.00015 -0.00003
Br8 -0.00014 -0.02102 -0.00005
Br9 0.00011 0.00004 -0.00001
Br10 0.00018 0.00001 0.00004
Br11 -0.00015 0.00016 -0.00005
Br12 -0.00011 0.00004 0.00002
Rb1 0.00013 0.00018 0.00002
Rb2 0.00018 0.00018 0.00004
Rb3 -0.00027 -0.00003 0.00007
Rb4 0.00012 0.02870 0.00004
Rb5 0.00027 -0.00003 -0.00007
Rb6 0.00208 0.00092 -0.00034
Rb7 -0.00018 0.00001 -0.00003
Rb8 -0.00013 -0.00297 -0.00005
Rb9 0.00021 -0.00001 0.00000
Rb10 -0.00011 -0.00315 -0.00001
Rb11 -0.00208 0.00092 0.00034
Rb12 -0.00021 0.00000 0.00000

Rb4 moved by -0.00039 0.00000 0.01500
Cu1 -0.00034 -0.00025 0.00157
Cu2 -0.00027 0.00062 0.00064
Cu3 0.00115 0.00012 -0.00065
Cu4 0.00016 -0.00035 0.00009
Cu5 0.00021 0.00060 -0.00033
Cu6 0.00023 0.00034 -0.00012
Cu7 -0.00136 0.00013 0.00115
Cu8 0.00007 0.00035 0.00053
Se1 -0.00062 0.00061 -0.00005
Se2 0.00044 0.00073 -0.00094
Se3 0.00243 -0.00226 0.00024
Se4 -0.00229 -0.00245 -0.00147
Br1 0.00021 0.00001 -0.00147
Br2 0.00016 0.00000 0.01452
Br3 0.00038 -0.00009 -0.00058
Br4 -0.00023 0.00001 -0.00147
Br5 -0.00019 0.00000 0.01495
Br6 -0.00019 0.00003 -0.00263
Br7 -0.00019 0.00000 -0.00092
Br8 -0.00012 0.00000 0.00675
Br9 0.00012 0.00005 -0.00138
Br10 0.00018 0.00000 -0.00150
Br11 -0.00015 0.00000 -0.00092
Br12 -0.00010 0.00004 -0.00132
Rb1 0.00013 0.00000 0.00298
Rb2 0.00019 0.00000 0.00297
Rb3 -0.00026 -0.00003 0.00147
Rb4 0.00047 0.00000 -0.03618
Rb5 0.00028 -0.00004 0.00135
Rb6 0.00207 0.00094 0.00090
Rb7 -0.00017 0.00000 0.00128
Rb8 -0.00020 0.00000 -0.00179
Rb9 0.00021 0.00000 0.00143
Rb10 -0.00010 0.00000 -0.00201
Rb11 -0.00209 0.00090 0.00159
Rb12 -0.00022 -0.00001 0.00132

Rb4 moved by 0.00039 0.00000 -0.01500
Cu1 -0.00016 -0.00035 -0.00009
Cu2 -0.00021 0.00060 0.00033
Cu3 0.00137 0.00013 -0.00116
Cu4 0.00035 -0.00025 -0.00157
Cu5 0.00027 0.00062 -0.00064
Cu6 -0.00007 0.00035 -0.00053
Cu7 -0.00115 0.00012 0.00064
Cu8 -0.00023 0.00034 0.00012
Se1 -0.00044 0.00073 0.00094
Se2 0.00062 0.00060 0.00005
Se3 0.00229 -0.00245 0.00147
Se4 -0.00243 -0.00226 -0.00024
Br1 0.00023 0.00001 0.00162
Br2 0.00017 0.00000 -0.01492
Br3 0.00019 0.00003 0.00262
Br4 -0.00021 0.00001 0.00132
Br5 0.00041 0.00000 -0.01439
Br6 -0.00038 -0.00009 0.00059
Br7 -0.00017 0.00000 0.00084
Br8 -0.00014 0.00000 -0.00682
Br9 0.00010 0.00004 0.00136
Br10 0.00018 0.00000 0.00157
Br11 -0.00015 0.00000 0.00082
Br12 -0.00012 0.00005 0.00134
Rb1 0.00013 0.00000 -0.00290
Rb2 0.00017 0.00000 -0.00293
Rb3 -0.00028 -0.00004 -0.00133
Rb4 -0.00023 0.00000 0.03625
Rb5 0.00026 -0.00003 -0.00149
Rb6 0.00209 0.00090 -0.00158
Rb7 -0.00018 0.00000 -0.00135
Rb8 -0.00006 0.00000 0.00177
Rb9 0.00022 0.00000 -0.00142
Rb10 -0.00012 0.00000 0.00192
Rb11 -0.00207 0.00094 -0.00091
Rb12 -0.00021 0.00000 -0.00132

Rb6 moved by 0.01500 0.00000 -0.00002
Cu1 -0.00026 -0.00031 0.00076
Cu2 -0.00019 0.00068 0.00047
Cu3 0.00125 0.00009 -0.00086
Cu4 0.00011 -0.00036 -0.00090
Cu5 0.00022 0.00062 -0.00045
Cu6 0.00018 0.00030 -0.00037
Cu7 -0.00131 0.00011 0.00084
Cu8 -0.00016 0.00030 0.00024
Se1 -0.00053 0.00066 0.00041
Se2 -0.00002 -0.00052 0.00189
Se3 0.00243 -0.00234 0.00086
Se4 0.00244 -0.00465 -0.00579
Br1 0.00023 0.00001 0.00009
Br2 0.00015 0.00000 0.00006
Br3 0.00028 -0.00003 0.00103
Br4 -0.00022 0.00001 -0.00007
Br5 0.00013 0.00000 0.00005
Br6 -0.00037 -0.00014 -0.00101
Br7 -0.00017 0.00000 -0.00003
Br8 -0.00013 0.00000 -0.00003
Br9 0.00011 0.00004 0.00000
Br10 0.00018 0.00000 0.00005
Br11 -0.00015 0.00000 -0.00004
Br12 0.01024 -0.00001 -0.00335
Rb1 0.00013 0.00000 0.00002
Rb2 0.00018 0.00000 0.00002
Rb3 -0.00027 -0.00003 0.00006
Rb4 0.00011 0.00000 0.00002
Rb5 0.00102 -0.00003 -0.00036
Rb6 -0.01303 0.00469 0.00621
Rb7 -0.00018 0.00000 -0.00004
Rb8 -0.00013 0.00000 -0.00004
Rb9 0.00021 -0.00001 -0.00001
Rb10 -0.00011 0.00000 -0.00004
Rb11 -0.00208 0.00092 0.00033
Rb12 -0.00027 0.00000 0.00000

Rb6 moved by -0.01500 0.00000 0.00002
Cu1 -0.00024 -0.00029 0.00073
Cu2 -0.00028 0.00055 0.00050
Cu3 0.00127 0.00017 -0.00095
Cu4 0.00039 -0.00024 -0.00058
Cu5 0.00026 0.00060 -0.00052
Cu6 -0.00002 0.00039 -0.00028
Cu7 -0.00120 0.00014 0.00096
Cu8 0.00000 0.00039 0.00041
Se1 -0.00052 0.00068 0.00048
Se2 0.00110 0.00183 -0.00274
Se3 0.00229 -0.00238 0.00085
Se4 -0.00714 -0.00017 0.00385
Br1 0.00021 0.00001 0.00006
Br2 0.00015 0.00000 0.00003
Br3 0.00029 -0.00003 0.00101
Br4 -0.00022 0.00001 -0.00008
Br5 0.00013 0.00000 0.00003
Br6 -0.00023 0.00010 -0.00102
Br7 -0.00018 0.00000 -0.00005
Br8 -0.00013 0.00000 -0.00005
Br9 0.00011 0.00004 -0.00002
Br10 0.00018 0.00000 0.00003
Br11 -0.00015 0.00000 -0.00006
Br12 -0.01049 0.00011 0.00392
Rb1 0.00013 0.00000 0.00004
Rb2 0.00018 0.00000 0.00005
Rb3 -0.00027 -0.00003 0.00008
Rb4 0.00011 0.00000 0.00004
Rb5 -0.00048 -0.00003 0.00024
Rb6 0.01720 -0.00275 -0.00726
Rb7 -0.00018 0.00000 -0.00002
Rb8 -0.00013 0.00000 -0.00002
Rb9 0.00021 0.00000 0.00001
Rb10 -0.00011 0.00000 -0.00002
Rb11 -0.00208 0.00092 0.00035
Rb12 -0.00015 -0.00001 0.00000

Rb6 moved by 0.00000 0.01500 0.00000
Cu1 -0.00018 -0.00033 0.00079
Cu2 -0.00042 0.00112 0.00051
Cu3 0.00108 -0.00006 -0.00066
Cu4 0.00006 0.00136 -0.00025
Cu5 0.00037 0.00054 -0.00055
Cu6 0.00000 0.00026 -0.00053
Cu7 -0.00109 0.00060 0.00074
Cu8 0.00015 0.00076 0.00054
Se1 -0.00068 0.00062 0.00027
Se2 -0.00086 0.00280 -0.00631
Se3 0.00223 -0.00244 0.00114
Se4 -0.00445 -0.00207 0.00167
Br1 0.00022 -0.00011 0.00008
Br2 0.00015 0.00000 0.00003
Br3 0.00029 -0.00001 0.00098
Br4 -0.00022 0.00001 -0.00010
Br5 0.00013 0.00000 0.00002
Br6 -0.00022 0.01879 -0.00058
Br7 -0.00018 0.00000 -0.00007
Br8 -0.00013 0.00000 -0.00006
Br9 0.00011 0.00004 -0.00003
Br10 0.00018 0.00000 0.00002
Br11 -0.00015 0.00000 -0.00007
Br12 0.00000 0.00134 0.00001
Rb1 0.00013 0.00000 0.00005
Rb2 0.00018 -0.00001 0.00005
Rb3 -0.00027 -0.00003 0.00009
Rb4 0.00011 0.00000 0.00005
Rb5 0.00028 0.00272 -0.00014
Rb6 0.00570 -0.02667 0.00192
Rb7 -0.00018 0.00000 -0.00001
Rb8 -0.00013 0.00000 -0.00001
Rb9 0.00021 0.00000 0.00002
Rb10 -0.00011 0.00000 -0.00001
Rb11 -0.00208 0.00095 0.00036
Rb12 -0.00021 -0.00016 0.00004

Rb6 moved by 0.00000 -0.01500 0.00000
Cu1 -0.00033 -0.00026 0.00070
Cu2 -0.00005 0.00011 0.00046
Cu3 0.00143 0.00031 -0.00114
Cu4 0.00046 -0.00198 -0.00130
Cu5 0.00011 0.00068 -0.00042
Cu6 0.00016 0.00043 -0.00012
Cu7 -0.00142 -0.00034 0.00105
Cu8 -0.00030 -0.00006 0.00011
Se1 -0.00037 0.00071 0.00062
Se2 0.00189 -0.00146 0.00529
Se3 0.00249 -0.00227 0.00058
Se4 -0.00027 -0.00263 -0.00342
Br1 0.00022 0.00013 0.00006
Br2 0.00015 0.00000 0.00006
Br3 0.00028 -0.00005 0.00106
Br4 -0.00022 0.00001 -0.00005
Br5 0.00013 0.00000 0.00006
Br6 -0.00015 -0.01898 -0.00137
Br7 -0.00018 0.00001 -0.00001
Br8 -0.00013 0.00000 -0.00002
Br9 0.00011 0.00004 0.00000
Br10 0.00018 0.00000 0.00006
Br11 -0.00015 0.00000 -0.00002
Br12 -0.00020 -0.00126 -0.00004
Rb1 0.00013 0.00000 0.00000
Rb2 0.00018 0.00001 0.00002
Rb3 -0.00027 -0.00003 0.00004
Rb4 0.00011 0.00000 0.00001
Rb5 0.00025 -0.00278 0.00005
Rb6 -0.00174 0.02865 -0.00244
Rb7 -0.00018 0.00000 -0.00006
Rb8 -0.00013 0.00000 -0.00005
Rb9 0.00021 0.00000 -0.00002
Rb10 -0.00011 0.00000 -0.00005
Rb11 -0.00208 0.00090 0.00032
Rb12 -0.00021 0.00015 -0.00005

Rb6 moved by -0.00039 0.00000 0.01500
Cu1 -0.00031 -0.00024 0.00154
Cu2 -0.00025 0.00055 0.00115
Cu3 0.00107 0.00009 -0.00065
Cu4 0.00053 0.00113 -0.00598
Cu5 0.00023 0.00061 -0.00036
Cu6 0.00014 0.00040 -0.00005
Cu7 -0.00122 -0.00022 0.00111
Cu8 -0.00014 0.00076 0.00077
Se1 -0.00064 0.00060 0.00009
Se2 0.00273 -0.00527 0.00989
Se3 0.00238 -0.00219 0.00025
Se4 -0.00713 0.00048 0.00674
Br1 0.00022 0.00002 -0.00055
Br2 0.00015 0.00000 -0.00117
Br3 0.00036 -0.00008 -0.00036
Br4 -0.00023 0.00001 -0.00133
Br5 0.00013 0.00000 -0.00121
Br6 -0.00069 -0.00054 0.00751
Br7 -0.00018 0.00000 -0.00144
Br8 -0.00013 0.00000 -0.00130
Br9 0.00012 0.00005 -0.00122
Br10 0.00018 0.00000 -0.00121
Br11 -0.00015 0.00000 -0.00129
Br12 -0.00395 0.00018 0.01446
Rb1 0.00013 0.00000 0.00128
Rb2 0.00018 0.00000 0.00118
Rb3 -0.00026 -0.00003 0.00131
Rb4 0.00012 0.00000 0.00128
Rb5 -0.00008 -0.00012 -0.00181
Rb6 0.00919 0.00294 -0.03777
Rb7 -0.00017 0.00000 0.00121
Rb8 -0.00013 0.00000 0.00125
Rb9 0.00021 0.00000 0.00125
Rb10 -0.00011 0.00000 0.00122
Rb11 -0.00209 0.00091 0.00145
Rb12 -0.00020 0.00001 0.00279

Rb6 moved by 0.00039 0.00000 -0.01500
Cu1 -0.00020 -0.00035 -0.00005
Cu2 -0.00022 0.00068 -0.00019
Cu3 0.00145 0.00016 -0.00115
Cu4 -0.00002 -0.00174 0.00452
Cu5 0.00024 0.00062 -0.00061
Cu6 0.00002 0.00030 -0.00060
Cu7 -0.00130 0.00048 0.00068
Cu8 -0.00001 -0.00006 -0.00013
Se1 -0.00040 0.00073 0.00080
Se2 -0.00178 0.00690 -0.01118
Se3 0.00234 -0.00252 0.00147
Se4 0.00260 -0.00535 -0.00871
Br1 0.00022 0.00000 0.00070
Br2 0.00015 0.00000 0.00126
Br3 0.00021 0.00002 0.00241
Br4 -0.00021 0.00001 0.00118
Br5 0.00013 0.00000 0.00128
Br6 0.00011 0.00049 -0.00959
Br7 -0.00018 0.00000 0.00136
Br8 -0.00013 0.00000 0.00122
Br9 0.00010 0.00004 0.00120
Br10 0.00018 0.00000 0.00129
Br11 -0.00015 0.00000 0.00120
Br12 0.00356 -0.00008 -0.01393
Rb1 0.00013 0.00000 -0.00122
Rb2 0.00017 0.00000 -0.00111
Rb3 -0.00028 -0.00004 -0.00117
Rb4 0.00011 0.00000 -0.00121
Rb5 0.00062 0.00006 0.00166
Rb6 -0.00495 -0.00124 0.03731
Rb7 -0.00018 0.00000 -0.00128
Rb8 -0.00013 0.00000 -0.00130
Rb9 0.00022 0.00000 -0.00124
Rb10 -0.00011 0.00000 -0.00128
Rb11 -0.00207 0.00094 -0.00077
Rb12 -0.00022 -0.00002 -0.00277

Rb9 moved by 0.01500 0.00000 -0.00002
Cu1 -0.00025 -0.00030 0.00074
Cu2 -0.00024 0.00061 0.00049
Cu3 0.00126 0.00013 -0.00090
Cu4 0.00025 -0.00030 -0.00075
Cu5 0.00024 0.00061 -0.00049
Cu6 0.00008 0.00035 -0.00032
Cu7 -0.00126 0.00013 0.00090
Cu8 -0.00008 0.00035 0.00032
Se1 -0.00053 0.00067 0.00045
Se2 0.00053 0.00066 -0.00044
Se3 0.00236 -0.00236 0.00086
Se4 -0.00236 -0.00236 -0.00085
Br1 0.00022 0.00001 0.00008
Br2 0.00015 0.00000 0.00005
Br3 0.00029 -0.00003 0.00102
Br4 -0.00007 0.00001 -0.00013
Br5 0.00013 0.00000 0.00004
Br6 -0.00029 -0.00003 -0.00101
Br7 -0.00018 0.00000 -0.00003
Br8 -0.00013 0.00000 -0.00003
Br9 0.01037 0.00004 -0.00182
Br10 0.01075 0.00000 -0.00136
Br11 -0.00014 0.00000 -0.00004
Br12 -0.00011 0.00004 0.00002
Rb1 0.00006 0.00000 0.00002
Rb2 0.00018 0.00000 0.00003
Rb3 0.00074 -0.00003 0.00027
Rb4 0.00011 0.00000 0.00003
Rb5 0.00027 -0.00003 -0.00008
Rb6 0.00208 0.00092 -0.00035
Rb7 0.00074 0.00000 -0.00014
Rb8 -0.00013 0.00000 -0.00003
Rb9 -0.02258 0.00000 0.00316
Rb10 -0.00011 0.00000 -0.00004
Rb11 -0.00214 0.00092 0.00034
Rb12 -0.00021 -0.00001 -0.00001

Rb9 moved by -0.01500 0.00000 0.00002
Cu1 -0.00025 -0.00030 0.00074
Cu2 -0.00024 0.00061 0.00049
Cu3 0.00126 0.00013 -0.00090
Cu4 0.00025 -0.00030 -0.00074
Cu5 0.00024 0.00061 -0.00048
Cu6 0.00008 0.00035 -0.00032
Cu7 -0.00126 0.00013 0.00090
Cu8 -0.00008 0.00035 0.00032
Se1 -0.00053 0.00067 0.00044
Se2 0.00053 0.00066 -0.00045
Se3 0.00236 -0.00236 0.00086
Se4 -0.00236 -0.00236 -0.00086
Br1 0.00022 0.00001 0.00007
Br2 0.00015 0.00000 0.00004
Br3 0.00028 -0.00003 0.00102
Br4 -0.00036 0.00001 -0.00001
Br5 0.00012 0.00000 0.00003
Br6 -0.00028 -0.00003 -0.00103
Br7 -0.00018 0.00000 -0.00005
Br8 -0.00013 0.00000 -0.00005
Br9 -0.01018 0.00004 0.00233
Br10 -0.01038 0.00000 0.00089
Br11 -0.00016 0.00000 -0.00005
Br12 -0.00011 0.00004 0.00001
Rb1 0.00020 0.00000 0.00004
Rb2 0.00018 0.00000 0.00004
Rb3 -0.00129 -0.00003 -0.00012
Rb4 0.00011 0.00000 0.00004
Rb5 0.00027 -0.00003 -0.00006
Rb6 0.00208 0.00092 -0.00033
Rb7 -0.00110 0.00000 0.00005
Rb8 -0.00013 0.00000 -0.00002
Rb9 0.02303 -0.00001 -0.00315
Rb10 -0.00011 0.00000 -0.00002
Rb11 -0.00202 0.00092 0.00034
Rb12 -0.00021 0.00000 0.00001

Rb9 moved by 0.00000 0.01500 0.00000
Cu1 -0.00025 -0.00032 0.00075
Cu2 -0.00024 0.00061 0.00049
Cu3 0.00126 0.00013 -0.00090
Cu4 0.00025 -0.00030 -0.00074
Cu5 0.00024 0.00061 -0.00048
Cu6 0.00008 0.00034 -0.00032
Cu7 -0.00126 0.00013 0.00090
Cu8 -0.00008 0.00035 0.00032
Se1 -0.00052 0.00066 0.00046
Se2 0.00053 0.00066 -0.00045
Se3 0.00237 -0.00236 0.00085
Se4 -0.00236 -0.00235 -0.00086
Br1 0.00022 0.00001 0.00007
Br2 0.00015 0.00000 0.00005
Br3 0.00027 -0.00016 0.00101
Br4 -0.00026 0.02063 -0.00009
Br5 0.00013 -0.00001 0.00004
Br6 -0.00029 -0.00003 -0.00102
Br7 -0.00018 0.00000 -0.00004
Br8 -0.00013 0.00000 -0.00004
Br9 0.00012 0.00119 -0.00004
Br10 0.00018 0.00118 0.00007
Br11 -0.00015 -0.00014 -0.00004
Br12 -0.00011 0.00004 0.00001
Rb1 0.00013 -0.00017 0.00003
Rb2 0.00018 0.00000 0.00003
Rb3 -0.00027 0.00326 0.00010
Rb4 0.00011 0.00000 0.00003
Rb5 0.00027 -0.00003 -0.00007
Rb6 0.00208 0.00092 -0.00034
Rb7 -0.00018 0.00290 -0.00006
Rb8 -0.00013 0.00000 -0.00003
Rb9 0.00025 -0.02851 0.00002
Rb10 -0.00011 -0.00001 -0.00003
Rb11 -0.00208 0.00077 0.00032
Rb12 -0.00021 -0.00001 0.00000

Rb9 moved by 0.00000 -0.01500 0.00000
Cu1 -0.00025 -0.00028 0.00074
Cu2 -0.00024 0.00061 0.00049
Cu3 0.00126 0.00013 -0.00090
Cu4 0.00025 -0.00030 -0.00074
Cu5 0.00024 0.00061 -0.00049
Cu6 0.00008 0.00035 -0.00032
Cu7 -0.00126 0.00013 0.00090
Cu8 -0.00008 0.00035 0.00032
Se1 -0.00053 0.00067 0.00043
Se2 0.00053 0.00066 -0.00044
Se3 0.00236 -0.00235 0.00087
Se4 -0.00236 -0.00236 -0.00086
Br1 0.00022 0.00001 0.00007
Br2 0.00015 0.00000 0.00005
Br3 0.00030 0.00010 0.00101
Br4 -0.00026 -0.02061 -0.00009
Br5 0.00013 0.00000 0.00004
Br6 -0.00028 -0.00003 -0.00102
Br7 -0.00018 0.00000 -0.00004
Br8 -0.00013 0.00000 -0.00004
Br9 0.00011 -0.00110 -0.00005
Br10 0.00018 -0.00117 0.00007
Br11 -0.00015 0.00014 -0.00004
Br12 -0.00011 0.00004 0.00001
Rb1 0.00013 0.00017 0.00003
Rb2 0.00018 0.00000 0.00003
Rb3 -0.00027 -0.00333 0.00009
Rb4 0.00011 0.00000 0.00003
Rb5 0.00027 -0.00003 -0.00007
Rb6 0.00208 0.00092 -0.00034
Rb7 -0.00018 -0.00290 -0.00006
Rb8 -0.00013 0.00000 -0.00003
Rb9 0.00024 0.02849 0.00002
Rb10 -0.00011 0.00001 -0.00003
Rb11 -0.00208 0.00108 0.00035
Rb12 -0.00021 0.00000 0.00000

Rb9 moved by -0.00039 0.00000 0.01500
Cu1 -0.00032 -0.00028 0.00136
Cu2 -0.00027 0.00062 0.00063
Cu3 0.00115 0.00014 -0.00066
Cu4 0.00016 -0.00035 0.00009
Cu5 0.00021 0.00059 -0.00033
Cu6 0.00023 0.00032 -0.00011
Cu7 -0.00137 0.00015 0.00115
Cu8 0.00008 0.00034 0.00053
Se1 -0.00061 0.00057 -0.00005
Se2 0.00044 0.00073 -0.00095
Se3 0.00243 -0.00221 0.00020
Se4 -0.00229 -0.00245 -0.00148
Br1 0.00021 0.00001 -0.00134
Br2 0.00015 0.00000 -0.00137
Br3 0.00040 -0.00005 0.00001
Br4 -0.00023 0.00001 0.00672
Br5 0.00013 0.00000 -0.00150
Br6 -0.00019 0.00003 -0.00262
Br7 -0.00018 0.00000 -0.00144
Br8 -0.00013 0.00000 -0.00142
Br9 -0.00232 0.00005 0.01460
Br10 -0.00113 0.00000 0.01417
Br11 -0.00015 0.00000 -0.00092
Br12 -0.00010 0.00004 -0.00135
Rb1 0.00014 0.00000 0.00293
Rb2 0.00018 0.00000 0.00144
Rb3 -0.00015 -0.00003 -0.00210
Rb4 0.00012 0.00000 0.00146
Rb5 0.00028 -0.00004 0.00133
Rb6 0.00207 0.00094 0.00091
Rb7 -0.00032 0.00000 -0.00174
Rb8 -0.00013 0.00000 0.00138
Rb9 0.00392 0.00000 -0.03536
Rb10 -0.00011 0.00000 0.00129
Rb11 -0.00207 0.00088 0.00313
Rb12 -0.00022 -0.00001 0.00141

Rb9 moved by 0.00039 0.00000 -0.01500
Cu1 -0.00018 -0.00032 0.00012
Cu2 -0.00021 0.00060 0.00034
Cu3 0.00137 0.00012 -0.00115
Cu4 0.00034 -0.00025 -0.00157
Cu5 0.00027 0.00063 -0.00064
Cu6 -0.00007 0.00037 -0.00053
Cu7 -0.00114 0.00011 0.00064
Cu8 -0.00023 0.00036 0.00012
Se1 -0.00044 0.00076 0.00094
Se2 0.00061 0.00060 0.00006
Se3 0.00230 -0.00250 0.00152
Se4 -0.00243 -0.00226 -0.00024
Br1 0.00023 0.00001 0.00149
Br2 0.00016 0.00000 0.00146
Br3 0.00017 -0.00001 0.00204
Br4 -0.00021 0.00001 -0.00686
Br5 0.00013 0.00000 0.00157
Br6 -0.00038 -0.00008 0.00058
Br7 -0.00018 0.00000 0.00137
Br8 -0.00013 0.00000 0.00134
Br9 0.00242 0.00003 -0.01413
Br10 0.00156 0.00000 -0.01458
Br11 -0.00015 0.00000 0.00083
Br12 -0.00012 0.00005 0.00137
Rb1 0.00012 0.00000 -0.00290
Rb2 0.00017 0.00000 -0.00137
Rb3 -0.00039 -0.00004 0.00221
Rb4 0.00011 0.00000 -0.00139
Rb5 0.00026 -0.00003 -0.00147
Rb6 0.00209 0.00090 -0.00159
Rb7 -0.00003 0.00000 0.00169
Rb8 -0.00013 0.00000 -0.00143
Rb9 -0.00346 -0.00001 0.03535
Rb10 -0.00011 0.00000 -0.00135
Rb11 -0.00209 0.00097 -0.00243
Rb12 -0.00021 -0.00001 -0.00140
```

### The stretched cell

Its vectors, as rows in Å, are:

```
 4.7782   0.0001   0.0072
-0.0001   6.8504   0.0001
-0.8397  -0.0003  36.5053
```

It returned this stress in GPa, positive in tension:

```
 0.2023   0.0000  -0.0012
 0.0000   0.2043   0.0000
-0.0012   0.0000   0.2037
```

So its pressure is -0.2031 GPa from the relaxed cell's -0.0003, at a volume +1.20% from it. The largest force left on an atom is 2.9 meV/Å. Its displaced cells returned these forces in eV/Å, with the shifts in Å:

```
at rest
Cu1 -0.00029 -0.00035 0.00101
Cu2 -0.00020 0.00060 0.00056
Cu3 0.00129 -0.00007 -0.00097
Cu4 0.00029 -0.00035 -0.00101
Cu5 0.00020 0.00060 -0.00056
Cu6 0.00013 0.00047 -0.00039
Cu7 -0.00129 -0.00007 0.00097
Cu8 -0.00013 0.00047 0.00039
Se1 -0.00075 0.00100 0.00051
Se2 0.00075 0.00100 -0.00051
Se3 0.00183 -0.00227 0.00030
Se4 -0.00183 -0.00227 -0.00030
Br1 0.00022 0.00000 0.00009
Br2 0.00015 0.00000 0.00005
Br3 0.00032 -0.00007 0.00077
Br4 -0.00022 0.00000 -0.00009
Br5 0.00013 0.00000 0.00003
Br6 -0.00032 -0.00007 -0.00077
Br7 -0.00018 0.00000 -0.00003
Br8 -0.00013 0.00000 -0.00003
Br9 0.00013 0.00005 0.00000
Br10 0.00018 0.00000 0.00003
Br11 -0.00015 0.00000 -0.00005
Br12 -0.00013 0.00005 0.00000
Rb1 0.00013 0.00000 0.00002
Rb2 0.00017 0.00000 0.00003
Rb3 -0.00028 -0.00004 0.00008
Rb4 0.00011 0.00000 0.00003
Rb5 0.00028 -0.00004 -0.00008
Rb6 0.00145 0.00068 -0.00079
Rb7 -0.00017 0.00000 -0.00003
Rb8 -0.00013 0.00000 -0.00002
Rb9 0.00022 -0.00001 0.00001
Rb10 -0.00011 0.00000 -0.00003
Rb11 -0.00145 0.00068 0.00079
Rb12 -0.00022 -0.00001 -0.00001

Cu1 moved by 0.01500 0.00000 0.00002
Cu1 -0.06612 0.04632 0.00078
Cu2 -0.00005 0.00036 0.00054
Cu3 0.00019 0.00080 -0.00048
Cu4 0.00014 -0.00022 -0.00102
Cu5 0.02624 0.00561 -0.00187
Cu6 -0.00201 0.00126 -0.00076
Cu7 0.00004 -0.00023 0.00066
Cu8 0.00108 0.00056 0.00074
Se1 0.01939 -0.02842 0.00757
Se2 0.00067 0.00172 0.00074
Se3 0.02043 -0.02873 -0.00132
Se4 -0.00207 -0.00189 -0.00111
Br1 0.00022 0.00000 0.00016
Br2 0.00015 0.00000 0.00012
Br3 0.00232 0.00119 -0.00394
Br4 -0.00019 0.00000 0.00002
Br5 0.00013 0.00000 0.00010
Br6 -0.00020 0.00001 -0.00060
Br7 -0.00018 0.00000 0.00004
Br8 -0.00013 0.00000 0.00003
Br9 0.00019 0.00009 -0.00009
Br10 0.00018 0.00000 0.00009
Br11 -0.00015 0.00000 0.00002
Br12 -0.00013 0.00004 0.00006
Rb1 0.00013 0.00000 -0.00005
Rb2 0.00017 0.00000 -0.00004
Rb3 -0.00019 0.00001 0.00004
Rb4 0.00011 0.00000 -0.00004
Rb5 0.00028 -0.00004 -0.00015
Rb6 0.00144 0.00076 -0.00083
Rb7 -0.00017 0.00000 -0.00010
Rb8 -0.00013 0.00000 -0.00009
Rb9 0.00022 -0.00001 -0.00004
Rb10 -0.00011 0.00000 -0.00010
Rb11 -0.00166 0.00079 0.00099
Rb12 -0.00022 -0.00001 -0.00007

Cu1 moved by -0.01500 0.00000 -0.00002
Cu1 0.06577 -0.04701 -0.00053
Cu2 -0.00035 0.00085 0.00061
Cu3 0.00247 -0.00096 -0.00158
Cu4 0.00044 -0.00049 -0.00098
Cu5 -0.02602 -0.00434 0.00179
Cu6 0.00219 -0.00036 -0.00018
Cu7 -0.00265 0.00013 0.00124
Cu8 -0.00131 0.00033 0.00000
Se1 -0.02051 0.02921 -0.00596
Se2 0.00084 0.00027 -0.00178
Se3 -0.01711 0.02536 0.00228
Se4 -0.00161 -0.00264 0.00050
Br1 0.00022 0.00000 0.00000
Br2 0.00015 0.00000 -0.00003
Br3 -0.00175 -0.00132 0.00563
Br4 -0.00025 0.00001 -0.00020
Br5 0.00013 0.00000 -0.00004
Br6 -0.00044 -0.00015 -0.00096
Br7 -0.00017 0.00000 -0.00011
Br8 -0.00013 0.00000 -0.00011
Br9 0.00007 0.00000 0.00010
Br10 0.00018 0.00000 -0.00003
Br11 -0.00015 0.00000 -0.00012
Br12 -0.00013 0.00005 -0.00007
Rb1 0.00013 0.00000 0.00010
Rb2 0.00017 0.00000 0.00010
Rb3 -0.00037 -0.00008 0.00013
Rb4 0.00011 0.00000 0.00011
Rb5 0.00028 -0.00003 0.00000
Rb6 0.00146 0.00061 -0.00074
Rb7 -0.00017 0.00000 0.00005
Rb8 -0.00013 0.00000 0.00005
Rb9 0.00021 0.00000 0.00006
Rb10 -0.00011 0.00000 0.00004
Rb11 -0.00125 0.00057 0.00056
Rb12 -0.00022 -0.00001 0.00007

Cu1 moved by 0.00000 0.01500 0.00000
Cu1 0.04640 -0.10360 -0.00428
Cu2 -0.00028 0.00048 0.00043
Cu3 0.00571 0.00234 -0.01412
Cu4 0.00015 -0.00010 -0.00075
Cu5 -0.00713 -0.00389 0.00024
Cu6 0.00561 0.00928 0.01996
Cu7 -0.00096 0.00047 0.00323
Cu8 0.00094 0.00001 -0.00231
Se1 -0.02623 0.04603 -0.00318
Se2 0.00039 0.00204 -0.00009
Se3 -0.02332 0.04364 -0.00066
Se4 -0.00258 -0.00161 -0.00017
Br1 0.00022 0.00000 0.00004
Br2 0.00015 0.00000 0.00000
Br3 0.00151 0.00192 0.00342
Br4 -0.00022 -0.00002 -0.00016
Br5 0.00013 0.00000 -0.00001
Br6 -0.00022 -0.00008 -0.00075
Br7 -0.00017 0.00000 -0.00008
Br8 -0.00013 0.00000 -0.00008
Br9 0.00013 0.00014 0.00010
Br10 0.00018 0.00000 0.00000
Br11 -0.00015 0.00000 -0.00009
Br12 -0.00013 0.00005 -0.00004
Rb1 0.00013 0.00000 0.00006
Rb2 0.00017 0.00000 0.00007
Rb3 -0.00027 0.00011 0.00014
Rb4 0.00011 0.00000 0.00007
Rb5 0.00028 -0.00003 -0.00003
Rb6 0.00144 0.00065 -0.00075
Rb7 -0.00017 0.00000 0.00002
Rb8 -0.00013 0.00000 0.00002
Rb9 0.00022 -0.00002 0.00003
Rb10 -0.00011 0.00000 0.00001
Rb11 -0.00147 0.00220 -0.00034
Rb12 -0.00022 -0.00001 0.00004

Cu1 moved by 0.00000 -0.01500 0.00000
Cu1 -0.04700 0.10239 0.00338
Cu2 -0.00011 0.00073 0.00074
Cu3 -0.00321 -0.00258 0.01261
Cu4 0.00043 -0.00060 -0.00126
Cu5 0.00754 0.00507 -0.00147
Cu6 -0.00519 -0.00800 -0.01991
Cu7 -0.00166 -0.00059 -0.00134
Cu8 -0.00118 0.00091 0.00305
Se1 0.02674 -0.04636 0.00527
Se2 0.00110 -0.00005 -0.00093
Se3 0.02494 -0.04562 0.00189
Se4 -0.00108 -0.00292 -0.00044
Br1 0.00022 0.00000 0.00012
Br2 0.00015 0.00000 0.00009
Br3 -0.00091 -0.00203 -0.00168
Br4 -0.00022 0.00002 -0.00001
Br5 0.00013 0.00000 0.00007
Br6 -0.00042 -0.00006 -0.00081
Br7 -0.00018 0.00000 0.00001
Br8 -0.00013 0.00000 0.00000
Br9 0.00013 -0.00005 -0.00010
Br10 0.00017 0.00000 0.00006
Br11 -0.00015 0.00000 -0.00001
Br12 -0.00013 0.00005 0.00003
Rb1 0.00013 0.00000 -0.00002
Rb2 0.00017 0.00000 -0.00001
Rb3 -0.00029 -0.00018 0.00002
Rb4 0.00011 0.00000 -0.00001
Rb5 0.00028 -0.00004 -0.00012
Rb6 0.00146 0.00072 -0.00083
Rb7 -0.00017 0.00000 -0.00007
Rb8 -0.00013 0.00000 -0.00006
Rb9 0.00022 0.00002 -0.00001
Rb10 -0.00011 0.00000 -0.00007
Rb11 -0.00142 -0.00081 0.00186
Rb12 -0.00022 -0.00001 -0.00004

Cu1 moved by -0.00034 0.00000 0.01500
Cu1 0.00181 -0.00520 -0.10674
Cu2 -0.00020 0.00051 0.00082
Cu3 -0.00424 -0.01088 0.02582
Cu4 0.00027 -0.00061 -0.00023
Cu5 -0.00197 0.00122 0.00586
Cu6 0.00547 0.01849 0.02736
Cu7 -0.00186 0.00129 0.00071
Cu8 0.00018 -0.00091 0.00082
Se1 0.00573 -0.00813 0.00459
Se2 0.00152 0.00232 0.00080
Se3 -0.00136 0.00206 0.00543
Se4 -0.00185 -0.00326 0.00013
Br1 0.00022 0.00000 -0.00076
Br2 0.00015 0.00000 -0.00080
Br3 -0.00313 0.00215 0.03920
Br4 -0.00022 0.00001 -0.00126
Br5 0.00013 0.00000 -0.00080
Br6 -0.00030 0.00001 -0.00137
Br7 -0.00017 0.00000 -0.00088
Br8 -0.00012 0.00000 -0.00088
Br9 0.00007 0.00001 0.00051
Br10 0.00018 0.00000 -0.00073
Br11 -0.00015 0.00000 -0.00090
Br12 -0.00012 0.00004 -0.00084
Rb1 0.00012 0.00000 0.00085
Rb2 0.00017 0.00000 0.00087
Rb3 -0.00020 -0.00008 0.00135
Rb4 0.00011 0.00000 0.00087
Rb5 0.00028 -0.00004 0.00076
Rb6 0.00145 0.00072 0.00002
Rb7 -0.00017 0.00000 0.00086
Rb8 -0.00013 0.00000 0.00082
Rb9 0.00021 0.00000 0.00064
Rb10 -0.00011 0.00000 0.00081
Rb11 -0.00155 0.00028 -0.00454
Rb12 -0.00022 -0.00001 0.00084

Cu1 moved by 0.00034 0.00000 -0.01500
Cu1 -0.00287 0.00461 0.10853
Cu2 -0.00019 0.00070 0.00034
Cu3 0.00662 0.00965 -0.02608
Cu4 0.00031 -0.00010 -0.00177
Cu5 0.00226 0.00000 -0.00702
Cu6 -0.00498 -0.01616 -0.02668
Cu7 -0.00077 -0.00138 0.00118
Cu8 -0.00039 0.00180 -0.00009
Se1 -0.00717 0.01017 -0.00333
Se2 0.00000 -0.00032 -0.00179
Se3 0.00511 -0.00683 -0.00458
Se4 -0.00183 -0.00129 -0.00070
Br1 0.00022 0.00000 0.00092
Br2 0.00015 0.00000 0.00088
Br3 0.00419 -0.00253 -0.04102
Br4 -0.00022 0.00000 0.00108
Br5 0.00012 0.00000 0.00086
Br6 -0.00033 -0.00015 -0.00020
Br7 -0.00018 0.00000 0.00080
Br8 -0.00013 0.00000 0.00080
Br9 0.00019 0.00008 -0.00049
Br10 0.00017 0.00000 0.00079
Br11 -0.00015 0.00000 0.00080
Br12 -0.00014 0.00005 0.00083
Rb1 0.00013 0.00000 -0.00080
Rb2 0.00017 0.00000 -0.00080
Rb3 -0.00036 0.00001 -0.00118
Rb4 0.00011 0.00000 -0.00080
Rb5 0.00027 -0.00004 -0.00090
Rb6 0.00144 0.00065 -0.00159
Rb7 -0.00017 0.00000 -0.00090
Rb8 -0.00012 0.00000 -0.00085
Rb9 0.00022 -0.00001 -0.00062
Rb10 -0.00011 0.00000 -0.00087
Rb11 -0.00136 0.00109 0.00607
Rb12 -0.00021 -0.00001 -0.00084

Cu2 moved by 0.01500 0.00000 0.00002
Cu1 -0.00014 -0.00044 0.00100
Cu2 -0.06949 0.05903 0.00354
Cu3 0.00086 -0.00364 0.00266
Cu4 0.02633 0.00694 -0.00192
Cu5 0.00080 0.00039 -0.00035
Cu6 -0.00048 -0.00279 -0.00408
Cu7 0.00309 0.00284 0.00185
Cu8 0.00446 0.00376 0.00033
Se1 -0.00089 0.00189 0.00006
Se2 0.01863 -0.03383 0.01003
Se3 0.00173 -0.00152 0.00026
Se4 0.01378 -0.03274 -0.01410
Br1 0.00022 0.00001 0.00011
Br2 0.00015 0.00000 0.00007
Br3 0.00040 -0.00022 0.00089
Br4 -0.00022 0.00000 -0.00006
Br5 0.00013 0.00000 0.00006
Br6 0.00084 -0.00079 -0.00015
Br7 -0.00018 0.00000 -0.00001
Br8 -0.00013 0.00000 -0.00001
Br9 0.00013 0.00005 0.00001
Br10 0.00017 0.00000 0.00006
Br11 -0.00015 0.00000 -0.00002
Br12 -0.00012 0.00004 0.00002
Rb1 0.00013 0.00000 0.00000
Rb2 0.00017 0.00000 0.00000
Rb3 -0.00028 -0.00003 0.00005
Rb4 0.00011 0.00000 0.00001
Rb5 0.00030 -0.00005 -0.00008
Rb6 0.00152 0.00052 -0.00080
Rb7 -0.00017 0.00000 -0.00005
Rb8 -0.00013 0.00000 -0.00004
Rb9 0.00022 0.00000 -0.00002
Rb10 -0.00011 0.00000 -0.00005
Rb11 -0.00147 0.00056 0.00078
Rb12 -0.00022 0.00000 -0.00002

Cu2 moved by -0.01500 0.00000 -0.00002
Cu1 -0.00044 -0.00027 0.00101
Cu2 0.06923 -0.05761 -0.00390
Cu3 0.00181 0.00343 -0.00451
Cu4 -0.02593 -0.00772 0.00110
Cu5 -0.00040 0.00081 -0.00077
Cu6 0.00067 0.00379 0.00342
Cu7 -0.00620 -0.00333 -0.00028
Cu8 -0.00422 -0.00246 0.00014
Se1 -0.00064 0.00013 0.00097
Se2 -0.01703 0.03455 -0.01072
Se3 0.00196 -0.00303 0.00033
Se4 -0.01747 0.02928 0.01396
Br1 0.00021 0.00000 0.00006
Br2 0.00015 0.00000 0.00002
Br3 0.00023 0.00008 0.00066
Br4 -0.00022 0.00000 -0.00011
Br5 0.00013 0.00000 0.00001
Br6 -0.00147 0.00065 -0.00140
Br7 -0.00018 0.00000 -0.00005
Br8 -0.00013 0.00000 -0.00006
Br9 0.00013 0.00004 -0.00001
Br10 0.00018 0.00000 0.00001
Br11 -0.00015 0.00000 -0.00007
Br12 -0.00014 0.00005 -0.00001
Rb1 0.00013 0.00000 0.00004
Rb2 0.00017 0.00000 0.00005
Rb3 -0.00028 -0.00004 0.00011
Rb4 0.00011 0.00000 0.00005
Rb5 0.00026 -0.00002 -0.00007
Rb6 0.00137 0.00086 -0.00079
Rb7 -0.00017 0.00000 0.00000
Rb8 -0.00013 0.00000 0.00000
Rb9 0.00022 -0.00001 0.00003
Rb10 -0.00011 0.00000 -0.00001
Rb11 -0.00143 0.00080 0.00079
Rb12 -0.00022 -0.00001 0.00001

Cu2 moved by 0.00000 0.01500 0.00000
Cu1 -0.00053 -0.00048 0.00090
Cu2 0.05802 -0.13118 -0.00607
Cu3 0.00189 0.01276 -0.01195
Cu4 -0.00468 -0.00482 -0.00177
Cu5 0.00041 0.00102 -0.00037
Cu6 0.00081 0.01046 0.01036
Cu7 -0.00161 0.00019 0.00325
Cu8 -0.00012 0.00148 -0.00174
Se1 -0.00005 0.00111 -0.00156
Se2 -0.02752 0.05753 -0.01956
Se3 0.00262 -0.00184 0.00182
Se4 -0.02947 0.05179 0.02671
Br1 0.00022 0.00000 0.00009
Br2 0.00015 0.00000 0.00004
Br3 0.00043 -0.00013 0.00082
Br4 -0.00022 0.00000 -0.00009
Br5 0.00013 0.00000 0.00003
Br6 -0.00023 0.00029 -0.00071
Br7 -0.00018 0.00000 -0.00004
Br8 -0.00013 0.00000 -0.00004
Br9 0.00013 0.00005 -0.00001
Br10 0.00017 0.00000 0.00003
Br11 -0.00015 0.00000 -0.00005
Br12 -0.00011 0.00004 -0.00006
Rb1 0.00013 0.00000 0.00003
Rb2 0.00017 0.00000 0.00003
Rb3 -0.00028 -0.00004 0.00008
Rb4 0.00011 0.00000 0.00004
Rb5 0.00028 -0.00005 -0.00010
Rb6 0.00146 0.00120 -0.00085
Rb7 -0.00017 0.00000 -0.00002
Rb8 -0.00013 0.00000 -0.00002
Rb9 0.00022 0.00000 0.00001
Rb10 -0.00011 0.00000 -0.00003
Rb11 -0.00146 0.00061 0.00079
Rb12 -0.00022 -0.00001 0.00001

Cu2 moved by 0.00000 -0.01500 0.00000
Cu1 -0.00004 -0.00023 0.00110
Cu2 -0.05875 0.13262 0.00608
Cu3 0.00060 -0.01199 0.00931
Cu4 0.00527 0.00414 -0.00033
Cu5 -0.00001 0.00019 -0.00078
Cu6 -0.00049 -0.01021 -0.01180
Cu7 -0.00115 -0.00041 -0.00141
Cu8 0.00005 -0.00043 0.00242
Se1 -0.00145 0.00089 0.00257
Se2 0.03146 -0.05893 0.01975
Se3 0.00104 -0.00270 -0.00124
Se4 0.02369 -0.05346 -0.02568
Br1 0.00022 0.00001 0.00008
Br2 0.00015 0.00000 0.00005
Br3 0.00020 -0.00001 0.00073
Br4 -0.00022 0.00000 -0.00008
Br5 0.00013 0.00000 0.00004
Br6 -0.00040 -0.00043 -0.00085
Br7 -0.00018 0.00000 -0.00003
Br8 -0.00013 0.00000 -0.00003
Br9 0.00013 0.00004 0.00001
Br10 0.00017 0.00000 0.00004
Br11 -0.00015 0.00000 -0.00004
Br12 -0.00015 0.00006 0.00006
Rb1 0.00013 0.00000 0.00001
Rb2 0.00017 0.00000 0.00002
Rb3 -0.00028 -0.00003 0.00007
Rb4 0.00011 0.00000 0.00002
Rb5 0.00028 -0.00002 -0.00006
Rb6 0.00144 0.00017 -0.00074
Rb7 -0.00017 0.00000 -0.00003
Rb8 -0.00013 0.00000 -0.00003
Rb9 0.00022 -0.00001 0.00000
Rb10 -0.00011 0.00000 -0.00004
Rb11 -0.00144 0.00075 0.00078
Rb12 -0.00022 0.00000 -0.00002

Cu2 moved by -0.00034 0.00000 0.01500
Cu1 -0.00033 -0.00051 0.00123
Cu2 0.00535 -0.00697 -0.02645
Cu3 0.00200 -0.00379 0.00116
Cu4 -0.00220 -0.00138 0.00543
Cu5 0.00040 0.00041 -0.00179
Cu6 -0.00036 0.00455 0.00320
Cu7 0.00213 -0.00038 0.00123
Cu8 -0.00432 0.00084 0.00008
Se1 0.00027 0.00030 0.00194
Se2 0.00341 -0.00924 0.00220
Se3 0.00192 -0.00163 0.00182
Se4 -0.00828 0.01644 0.00728
Br1 0.00022 0.00000 -0.00006
Br2 0.00015 0.00000 -0.00010
Br3 0.00031 -0.00002 0.00034
Br4 -0.00022 0.00000 -0.00024
Br5 0.00013 0.00000 -0.00011
Br6 -0.00032 -0.00007 0.00152
Br7 -0.00017 0.00000 -0.00018
Br8 -0.00013 0.00000 -0.00018
Br9 0.00013 0.00005 -0.00012
Br10 0.00018 0.00000 -0.00011
Br11 -0.00015 0.00000 -0.00019
Br12 -0.00013 0.00005 -0.00019
Rb1 0.00013 0.00000 0.00017
Rb2 0.00017 0.00000 0.00017
Rb3 -0.00028 -0.00004 0.00022
Rb4 0.00011 0.00000 0.00018
Rb5 0.00028 -0.00004 0.00016
Rb6 0.00143 0.00070 -0.00014
Rb7 -0.00017 0.00000 0.00012
Rb8 -0.00013 0.00000 0.00012
Rb9 0.00022 0.00000 0.00015
Rb10 -0.00011 0.00000 0.00011
Rb11 -0.00143 0.00073 0.00090
Rb12 -0.00022 -0.00001 0.00014

Cu2 moved by 0.00034 0.00000 -0.01500
Cu1 -0.00025 -0.00020 0.00076
Cu2 -0.00536 0.00786 0.02799
Cu3 0.00051 0.00397 -0.00319
Cu4 0.00268 0.00066 -0.00743
Cu5 0.00000 0.00080 0.00068
Cu6 0.00068 -0.00402 -0.00417
Cu7 -0.00489 0.00018 0.00069
Cu8 0.00420 0.00014 0.00072
Se1 -0.00181 0.00168 -0.00088
Se2 -0.00198 0.01140 -0.00334
Se3 0.00177 -0.00292 -0.00121
Se4 0.00444 -0.02069 -0.00794
Br1 0.00022 0.00000 0.00023
Br2 0.00015 0.00000 0.00019
Br3 0.00032 -0.00012 0.00121
Br4 -0.00022 0.00000 0.00007
Br5 0.00013 0.00000 0.00018
Br6 -0.00031 -0.00007 -0.00304
Br7 -0.00018 0.00000 0.00012
Br8 -0.00013 0.00000 0.00011
Br9 0.00013 0.00004 0.00012
Br10 0.00017 0.00000 0.00018
Br11 -0.00015 0.00000 0.00010
Br12 -0.00013 0.00004 0.00020
Rb1 0.00013 0.00000 -0.00013
Rb2 0.00017 0.00000 -0.00012
Rb3 -0.00028 -0.00004 -0.00007
Rb4 0.00011 0.00000 -0.00012
Rb5 0.00028 -0.00004 -0.00031
Rb6 0.00147 0.00067 -0.00144
Rb7 -0.00017 0.00000 -0.00018
Rb8 -0.00013 0.00000 -0.00017
Rb9 0.00022 0.00000 -0.00014
Rb10 -0.00011 0.00000 -0.00018
Rb11 -0.00148 0.00063 0.00067
Rb12 -0.00022 -0.00001 -0.00016

Cu3 moved by 0.01500 0.00000 0.00002
Cu1 -0.00145 0.00404 -0.00434
Cu2 -0.00071 0.00125 0.00131
Cu3 -0.08139 0.00797 0.05745
Cu4 0.00163 -0.00071 -0.00151
Cu5 0.00458 0.00101 0.00291
Cu6 0.00134 0.00241 -0.00012
Cu7 -0.00119 -0.00065 0.00145
Cu8 0.03685 0.00093 0.00650
Se1 0.02969 -0.01609 -0.03628
Se2 0.00078 -0.00023 -0.00019
Se3 0.00102 -0.00281 0.00059
Se4 0.00915 0.00211 -0.02776
Br1 0.00022 0.00000 0.00019
Br2 0.00015 0.00000 0.00016
Br3 0.00033 -0.00027 0.00131
Br4 -0.00022 0.00001 0.00003
Br5 0.00013 0.00000 0.00015
Br6 -0.00058 -0.00004 -0.00121
Br7 -0.00018 0.00000 0.00009
Br8 -0.00013 0.00000 0.00008
Br9 0.00014 0.00005 0.00012
Br10 0.00017 0.00000 0.00015
Br11 -0.00015 0.00000 0.00007
Br12 -0.00013 0.00007 0.00016
Rb1 0.00013 0.00000 -0.00010
Rb2 0.00017 0.00000 -0.00009
Rb3 -0.00028 -0.00003 -0.00002
Rb4 0.00011 0.00000 -0.00009
Rb5 0.00027 -0.00002 -0.00020
Rb6 0.00144 0.00052 -0.00096
Rb7 -0.00017 0.00000 -0.00015
Rb8 -0.00013 0.00000 -0.00014
Rb9 0.00022 0.00000 -0.00011
Rb10 -0.00011 0.00000 -0.00015
Rb11 -0.00152 0.00049 0.00080
Rb12 -0.00022 -0.00001 -0.00013

Cu3 moved by -0.01500 0.00000 -0.00002
Cu1 0.00081 -0.00485 0.00649
Cu2 0.00023 -0.00001 -0.00017
Cu3 0.08354 -0.00621 -0.05865
Cu4 -0.00105 0.00000 -0.00048
Cu5 -0.00470 0.00055 -0.00433
Cu6 -0.00112 -0.00149 -0.00065
Cu7 -0.00138 0.00049 0.00050
Cu8 -0.03741 -0.00113 -0.00496
Se1 -0.03006 0.01722 0.03534
Se2 0.00070 0.00223 -0.00084
Se3 0.00268 -0.00173 0.00003
Se4 -0.01254 -0.00679 0.02769
Br1 0.00022 0.00000 -0.00002
Br2 0.00015 0.00000 -0.00007
Br3 0.00030 0.00014 0.00024
Br4 -0.00022 0.00000 -0.00020
Br5 0.00013 0.00000 -0.00008
Br6 -0.00006 -0.00011 -0.00033
Br7 -0.00017 0.00000 -0.00015
Br8 -0.00013 0.00000 -0.00015
Br9 0.00012 0.00004 -0.00012
Br10 0.00018 0.00000 -0.00008
Br11 -0.00015 0.00000 -0.00016
Br12 -0.00013 0.00002 -0.00016
Rb1 0.00013 0.00000 0.00014
Rb2 0.00017 0.00000 0.00014
Rb3 -0.00028 -0.00004 0.00017
Rb4 0.00011 0.00000 0.00015
Rb5 0.00028 -0.00006 0.00004
Rb6 0.00145 0.00084 -0.00061
Rb7 -0.00017 0.00000 0.00009
Rb8 -0.00013 0.00000 0.00009
Rb9 0.00022 -0.00001 0.00013
Rb10 -0.00011 0.00000 0.00008
Rb11 -0.00138 0.00088 0.00077
Rb12 -0.00022 -0.00001 0.00011

Cu3 moved by 0.00000 0.01500 0.00000
Cu1 0.00065 0.00211 -0.00939
Cu2 -0.00366 0.01253 -0.00308
Cu3 0.00802 -0.04499 0.01193
Cu4 0.00046 0.00020 -0.00232
Cu5 -0.00299 0.00093 -0.00039
Cu6 0.00202 0.01416 -0.00087
Cu7 -0.00070 0.00030 0.00125
Cu8 0.00345 0.00456 -0.00420
Se1 -0.00930 0.00566 0.01613
Se2 -0.00051 0.00220 -0.00123
Se3 0.00025 0.00199 -0.00099
Se4 0.00224 -0.00166 -0.00712
Br1 0.00022 0.00001 0.00006
Br2 0.00015 0.00000 0.00005
Br3 0.00011 0.00050 0.00189
Br4 -0.00022 0.00000 -0.00005
Br5 0.00013 0.00000 0.00004
Br6 -0.00002 -0.00015 -0.00203
Br7 -0.00018 0.00000 -0.00002
Br8 -0.00013 0.00000 -0.00003
Br9 0.00013 0.00004 -0.00009
Br10 0.00018 0.00000 0.00004
Br11 -0.00015 0.00000 -0.00004
Br12 -0.00015 0.00005 0.00015
Rb1 0.00013 0.00000 0.00001
Rb2 0.00017 0.00000 0.00002
Rb3 -0.00029 -0.00005 0.00009
Rb4 0.00011 0.00000 0.00002
Rb5 0.00028 -0.00003 -0.00004
Rb6 0.00144 0.00051 -0.00085
Rb7 -0.00017 0.00000 -0.00004
Rb8 -0.00013 0.00000 -0.00003
Rb9 0.00022 -0.00001 0.00001
Rb10 -0.00011 0.00000 -0.00004
Rb11 -0.00143 0.00114 0.00116
Rb12 -0.00022 -0.00001 -0.00003

Cu3 moved by 0.00000 -0.01500 0.00000
Cu1 -0.00114 -0.00281 0.01108
Cu2 0.00339 -0.01222 0.00485
Cu3 -0.00611 0.04427 -0.01343
Cu4 0.00010 -0.00086 0.00035
Cu5 0.00317 0.00032 -0.00081
Cu6 -0.00147 -0.01183 -0.00005
Cu7 -0.00183 -0.00044 0.00070
Cu8 -0.00369 -0.00351 0.00500
Se1 0.00808 -0.00361 -0.01537
Se2 0.00199 -0.00028 0.00025
Se3 0.00340 -0.00657 0.00155
Se4 -0.00582 -0.00291 0.00617
Br1 0.00022 0.00000 0.00011
Br2 0.00015 0.00000 0.00004
Br3 0.00052 -0.00063 -0.00035
Br4 -0.00022 0.00001 -0.00012
Br5 0.00013 0.00000 0.00003
Br6 -0.00062 -0.00001 0.00048
Br7 -0.00017 0.00000 -0.00005
Br8 -0.00013 0.00000 -0.00004
Br9 0.00013 0.00005 0.00009
Br10 0.00017 0.00000 0.00003
Br11 -0.00015 0.00000 -0.00005
Br12 -0.00011 0.00004 -0.00015
Rb1 0.00013 0.00000 0.00003
Rb2 0.00017 0.00000 0.00003
Rb3 -0.00027 -0.00003 0.00006
Rb4 0.00011 0.00000 0.00004
Rb5 0.00027 -0.00004 -0.00011
Rb6 0.00146 0.00085 -0.00073
Rb7 -0.00017 0.00000 -0.00002
Rb8 -0.00013 0.00000 -0.00001
Rb9 0.00022 0.00000 0.00000
Rb10 -0.00011 0.00000 -0.00002
Rb11 -0.00147 0.00023 0.00041
Rb12 -0.00022 -0.00001 0.00002

Cu3 moved by -0.00034 0.00000 0.01500
Cu1 0.00033 -0.01334 0.02626
Cu2 0.00342 -0.01023 0.00285
Cu3 0.06138 0.01304 -0.13367
Cu4 -0.00003 -0.00262 -0.00122
Cu5 0.00109 -0.00169 -0.00037
Cu6 -0.00057 -0.00181 -0.00216
Cu7 -0.00082 -0.00033 0.00001
Cu8 -0.00981 -0.00419 -0.00414
Se1 -0.03381 0.02480 0.03915
Se2 0.00058 0.00068 0.00103
Se3 0.00282 -0.00397 0.00178
Se4 -0.02448 -0.00228 0.07167
Br1 0.00022 0.00000 -0.00017
Br2 0.00015 0.00000 -0.00020
Br3 -0.00006 -0.00041 -0.00020
Br4 -0.00022 0.00000 -0.00036
Br5 0.00013 0.00000 -0.00022
Br6 -0.00002 0.00061 -0.00149
Br7 -0.00017 0.00000 -0.00028
Br8 -0.00013 0.00000 -0.00029
Br9 0.00013 0.00003 -0.00018
Br10 0.00018 0.00000 -0.00021
Br11 -0.00015 0.00000 -0.00030
Br12 -0.00012 0.00006 -0.00024
Rb1 0.00013 0.00000 0.00027
Rb2 0.00017 0.00000 0.00028
Rb3 -0.00029 -0.00005 0.00032
Rb4 0.00011 0.00000 0.00028
Rb5 0.00028 -0.00003 0.00017
Rb6 0.00147 0.00092 -0.00055
Rb7 -0.00017 0.00000 0.00022
Rb8 -0.00013 0.00000 0.00023
Rb9 0.00022 0.00000 0.00025
Rb10 -0.00011 0.00000 0.00022
Rb11 -0.00149 0.00085 0.00102
Rb12 -0.00022 -0.00001 0.00024

Cu3 moved by 0.00034 0.00000 -0.01500
Cu1 -0.00074 0.01361 -0.02591
Cu2 -0.00376 0.01105 -0.00162
Cu3 -0.05895 -0.01201 0.13028
Cu4 0.00060 0.00193 -0.00076
Cu5 -0.00082 0.00298 -0.00079
Cu6 0.00082 0.00271 0.00140
Cu7 -0.00177 0.00020 0.00193
Cu8 0.00958 0.00516 0.00478
Se1 0.03446 -0.02394 -0.03964
Se2 0.00091 0.00131 -0.00206
Se3 0.00084 -0.00058 -0.00113
Se4 0.01872 -0.00294 -0.06762
Br1 0.00022 0.00001 0.00034
Br2 0.00015 0.00000 0.00030
Br3 0.00071 0.00029 0.00172
Br4 -0.00022 0.00000 0.00019
Br5 0.00012 0.00000 0.00028
Br6 -0.00062 -0.00077 -0.00006
Br7 -0.00018 0.00000 0.00022
Br8 -0.00013 0.00000 0.00021
Br9 0.00014 0.00006 0.00018
Br10 0.00017 0.00000 0.00028
Br11 -0.00015 0.00000 0.00020
Br12 -0.00014 0.00003 0.00024
Rb1 0.00013 0.00000 -0.00023
Rb2 0.00017 0.00000 -0.00022
Rb3 -0.00027 -0.00002 -0.00016
Rb4 0.00011 0.00000 -0.00022
Rb5 0.00027 -0.00004 -0.00032
Rb6 0.00143 0.00044 -0.00102
Rb7 -0.00017 0.00000 -0.00028
Rb8 -0.00013 0.00000 -0.00027
Rb9 0.00022 -0.00001 -0.00023
Rb10 -0.00011 0.00000 -0.00028
Rb11 -0.00141 0.00052 0.00055
Rb12 -0.00022 0.00000 -0.00025

Cu6 moved by 0.01500 0.00000 0.00002
Cu1 -0.00236 0.00515 0.00631
Cu2 -0.00073 0.00125 0.00005
Cu3 0.00254 0.00167 -0.00164
Cu4 0.00148 -0.00141 -0.00068
Cu5 0.00480 0.00049 -0.00483
Cu6 -0.08645 0.00802 -0.06692
Cu7 0.03570 -0.00306 -0.00751
Cu8 0.00026 0.00017 -0.00011
Se1 -0.00194 0.00075 0.00022
Se2 0.01547 0.00433 0.03739
Se3 0.03333 -0.01547 0.03857
Se4 -0.00194 -0.00273 -0.00036
Br1 0.00022 0.00000 -0.00006
Br2 0.00015 0.00000 -0.00010
Br3 0.00053 -0.00028 0.00019
Br4 -0.00022 0.00001 -0.00023
Br5 0.00013 0.00000 -0.00012
Br6 -0.00069 0.00001 -0.00068
Br7 -0.00017 0.00000 -0.00018
Br8 -0.00013 0.00000 -0.00018
Br9 0.00013 0.00007 -0.00020
Br10 0.00018 0.00000 -0.00012
Br11 -0.00015 0.00000 -0.00020
Br12 -0.00014 0.00006 -0.00016
Rb1 0.00013 0.00000 0.00017
Rb2 0.00017 0.00000 0.00017
Rb3 -0.00027 -0.00002 0.00020
Rb4 0.00011 0.00000 0.00018
Rb5 0.00027 -0.00002 0.00007
Rb6 0.00154 0.00059 -0.00071
Rb7 -0.00017 0.00000 0.00012
Rb8 -0.00013 0.00000 0.00013
Rb9 0.00022 0.00000 0.00016
Rb10 -0.00011 0.00000 0.00012
Rb11 -0.00152 0.00043 0.00078
Rb12 -0.00022 -0.00001 0.00015

Cu6 moved by -0.01500 0.00000 -0.00002
Cu1 0.00186 -0.00570 -0.00413
Cu2 0.00043 -0.00009 0.00110
Cu3 0.00008 -0.00182 -0.00030
Cu4 -0.00091 0.00071 -0.00131
Cu5 -0.00390 0.00032 0.00349
Cu6 0.08788 -0.00873 0.06672
Cu7 -0.03861 0.00407 0.01020
Cu8 -0.00054 0.00078 0.00089
Se1 0.00040 0.00126 0.00081
Se2 -0.01424 -0.00224 -0.03760
Se3 -0.03090 0.01160 -0.04013
Se4 -0.00171 -0.00182 -0.00025
Br1 0.00022 0.00000 0.00023
Br2 0.00015 0.00000 0.00020
Br3 0.00010 0.00014 0.00135
Br4 -0.00022 0.00000 0.00006
Br5 0.00012 0.00000 0.00018
Br6 0.00006 -0.00013 -0.00085
Br7 -0.00018 0.00000 0.00012
Br8 -0.00013 0.00000 0.00012
Br9 0.00013 0.00002 0.00020
Br10 0.00017 0.00000 0.00019
Br11 -0.00015 0.00000 0.00010
Br12 -0.00012 0.00003 0.00017
Rb1 0.00013 0.00000 -0.00013
Rb2 0.00017 0.00000 -0.00012
Rb3 -0.00029 -0.00005 -0.00004
Rb4 0.00011 0.00000 -0.00012
Rb5 0.00028 -0.00005 -0.00023
Rb6 0.00135 0.00078 -0.00086
Rb7 -0.00017 0.00000 -0.00018
Rb8 -0.00013 0.00000 -0.00017
Rb9 0.00022 -0.00001 -0.00015
Rb10 -0.00011 0.00000 -0.00018
Rb11 -0.00138 0.00092 0.00080
Rb12 -0.00022 -0.00001 -0.00016

Cu6 moved by 0.00000 0.01500 0.00000
Cu1 0.00043 0.00817 0.01798
Cu2 -0.00354 0.01127 0.00509
Cu3 0.00312 0.01222 -0.00312
Cu4 0.00018 -0.00082 0.00036
Cu5 -0.00278 0.00153 -0.00102
Cu6 0.00884 -0.04567 -0.01539
Cu7 -0.00237 0.00390 0.00564
Cu8 0.00015 0.00170 0.00025
Se1 -0.00217 0.00590 0.00139
Se2 0.00361 0.00055 0.00011
Se3 -0.00436 -0.00043 -0.01183
Se4 -0.00175 -0.00045 0.00073
Br1 0.00022 0.00000 0.00011
Br2 0.00015 0.00000 0.00005
Br3 0.00076 0.00040 -0.00031
Br4 -0.00022 0.00000 -0.00012
Br5 0.00013 0.00000 0.00004
Br6 -0.00014 0.00009 0.00047
Br7 -0.00017 0.00000 -0.00004
Br8 -0.00013 0.00000 -0.00003
Br9 0.00013 0.00003 0.00013
Br10 0.00017 0.00000 0.00004
Br11 -0.00015 0.00000 -0.00005
Br12 -0.00013 0.00005 -0.00008
Rb1 0.00013 0.00000 0.00002
Rb2 0.00017 0.00000 0.00002
Rb3 -0.00027 -0.00005 0.00006
Rb4 0.00011 0.00000 0.00003
Rb5 0.00028 -0.00003 -0.00009
Rb6 0.00143 0.00058 -0.00072
Rb7 -0.00017 0.00000 -0.00002
Rb8 -0.00013 0.00000 -0.00002
Rb9 0.00022 -0.00001 -0.00001
Rb10 -0.00011 0.00000 -0.00003
Rb11 -0.00143 0.00108 0.00037
Rb12 -0.00022 -0.00001 0.00001

Cu6 moved by 0.00000 -0.01500 0.00000
Cu1 -0.00114 -0.00911 -0.01670
Cu2 0.00306 -0.00940 -0.00334
Cu3 -0.00080 -0.01377 0.00132
Cu4 0.00042 0.00008 -0.00235
Cu5 0.00343 -0.00039 -0.00017
Cu6 -0.00794 0.04783 0.01513
Cu7 -0.00031 -0.00417 -0.00367
Cu8 -0.00045 -0.00075 0.00053
Se1 0.00067 -0.00390 -0.00042
Se2 -0.00225 0.00152 -0.00162
Se3 0.00788 -0.00423 0.01237
Se4 -0.00192 -0.00408 -0.00129
Br1 0.00022 0.00001 0.00006
Br2 0.00015 0.00000 0.00004
Br3 -0.00012 -0.00054 0.00186
Br4 -0.00022 0.00001 -0.00005
Br5 0.00013 0.00000 0.00003
Br6 -0.00049 -0.00021 -0.00201
Br7 -0.00018 0.00000 -0.00003
Br8 -0.00013 0.00000 -0.00004
Br9 0.00013 0.00006 -0.00014
Br10 0.00018 0.00000 0.00002
Br11 -0.00015 0.00000 -0.00005
Br12 -0.00013 0.00004 0.00008
Rb1 0.00013 0.00000 0.00002
Rb2 0.00017 0.00000 0.00003
Rb3 -0.00029 -0.00002 0.00010
Rb4 0.00011 0.00000 0.00003
Rb5 0.00027 -0.00005 -0.00007
Rb6 0.00147 0.00080 -0.00085
Rb7 -0.00017 0.00000 -0.00003
Rb8 -0.00013 0.00000 -0.00002
Rb9 0.00022 0.00000 0.00003
Rb10 -0.00011 0.00000 -0.00003
Rb11 -0.00148 0.00027 0.00121
Rb12 -0.00022 -0.00001 -0.00002

Cu6 moved by -0.00034 0.00000 0.01500
Cu1 -0.00067 0.01884 0.02719
Cu2 -0.00398 0.01190 0.00429
Cu3 0.00154 -0.00050 -0.00275
Cu4 0.00064 0.00234 -0.00054
Cu5 0.00025 0.00265 -0.00078
Cu6 -0.06459 -0.01512 -0.15135
Cu7 0.00355 0.00459 -0.00323
Cu8 -0.00064 0.00062 -0.00048
Se1 -0.00178 0.00226 0.00112
Se2 0.03126 -0.00424 0.08262
Se3 0.03591 -0.02146 0.04254
Se4 -0.00202 -0.00239 0.00145
Br1 0.00022 0.00001 -0.00013
Br2 0.00015 0.00000 -0.00016
Br3 0.00092 0.00019 0.00074
Br4 -0.00022 0.00000 -0.00030
Br5 0.00013 0.00000 -0.00018
Br6 -0.00033 -0.00064 -0.00149
Br7 -0.00017 0.00000 -0.00024
Br8 -0.00013 0.00000 -0.00025
Br9 0.00014 0.00005 -0.00020
Br10 0.00018 0.00000 -0.00018
Br11 -0.00015 0.00000 -0.00026
Br12 -0.00013 0.00004 -0.00017
Rb1 0.00013 0.00000 0.00023
Rb2 0.00017 0.00000 0.00024
Rb3 -0.00027 -0.00003 0.00027
Rb4 0.00011 0.00000 0.00024
Rb5 0.00028 -0.00004 0.00014
Rb6 0.00141 0.00048 -0.00053
Rb7 -0.00017 0.00000 0.00018
Rb8 -0.00013 0.00000 0.00019
Rb9 0.00022 -0.00001 0.00022
Rb10 -0.00011 0.00000 0.00018
Rb11 -0.00150 0.00047 0.00119
Rb12 -0.00022 0.00000 0.00020

Cu6 moved by 0.00034 0.00000 -0.01500
Cu1 -0.00011 -0.02080 -0.02661
Cu2 0.00351 -0.01022 -0.00293
Cu3 0.00106 0.00039 0.00077
Cu4 -0.00005 -0.00306 -0.00145
Cu5 0.00025 -0.00150 -0.00034
Cu6 0.06465 0.01578 0.14846
Cu7 -0.00622 -0.00477 0.00502
Cu8 0.00037 0.00032 0.00125
Se1 0.00028 -0.00024 -0.00005
Se2 -0.02709 0.00646 -0.07855
Se3 -0.03450 0.01781 -0.04358
Se4 -0.00164 -0.00214 -0.00205
Br1 0.00022 0.00000 0.00030
Br2 0.00015 0.00000 0.00026
Br3 -0.00029 -0.00035 0.00077
Br4 -0.00022 0.00000 0.00012
Br5 0.00012 0.00000 0.00024
Br6 -0.00030 0.00052 -0.00004
Br7 -0.00018 0.00000 0.00017
Br8 -0.00013 0.00000 0.00017
Br9 0.00013 0.00004 0.00020
Br10 0.00017 0.00000 0.00024
Br11 -0.00015 0.00000 0.00016
Br12 -0.00013 0.00006 0.00017
Rb1 0.00013 0.00000 -0.00019
Rb2 0.00017 0.00000 -0.00018
Rb3 -0.00029 -0.00004 -0.00011
Rb4 0.00011 0.00000 -0.00018
Rb5 0.00028 -0.00003 -0.00029
Rb6 0.00149 0.00090 -0.00104
Rb7 -0.00017 0.00000 -0.00023
Rb8 -0.00013 0.00000 -0.00023
Rb9 0.00022 0.00000 -0.00020
Rb10 -0.00011 0.00000 -0.00024
Rb11 -0.00140 0.00088 0.00038
Rb12 -0.00022 -0.00001 -0.00021

Se1 moved by 0.01500 0.00000 0.00002
Cu1 0.01949 -0.02629 0.00772
Cu2 -0.00031 0.00130 0.00160
Cu3 0.03064 -0.00835 -0.03348
Cu4 0.00020 0.00001 -0.00024
Cu5 0.01808 0.03063 0.00270
Cu6 -0.00101 -0.00095 -0.00144
Cu7 -0.00126 0.00118 0.00081
Cu8 0.01464 -0.00250 0.03033
Se1 -0.09150 0.01291 -0.01954
Se2 0.00102 0.00082 -0.00055
Se3 0.00828 -0.00397 0.00287
Se4 0.00193 -0.00501 0.00210
Br1 0.00022 0.00001 0.00018
Br2 0.00015 0.00000 0.00014
Br3 0.00054 -0.00236 0.00505
Br4 -0.00022 0.00001 0.00003
Br5 0.00013 0.00000 0.00013
Br6 -0.00045 -0.00019 -0.00059
Br7 -0.00018 0.00000 0.00006
Br8 -0.00013 0.00000 0.00006
Br9 0.00012 -0.00001 0.00006
Br10 0.00017 0.00000 0.00012
Br11 -0.00015 0.00000 0.00005
Br12 -0.00012 0.00006 0.00009
Rb1 0.00013 0.00000 -0.00007
Rb2 0.00017 0.00000 -0.00007
Rb3 -0.00027 -0.00010 0.00008
Rb4 0.00011 0.00000 -0.00006
Rb5 0.00027 -0.00002 -0.00018
Rb6 0.00145 0.00053 -0.00089
Rb7 -0.00017 0.00000 -0.00012
Rb8 -0.00013 0.00000 -0.00012
Rb9 0.00022 0.00000 -0.00008
Rb10 -0.00011 0.00000 -0.00013
Rb11 -0.00173 0.00229 0.00348
Rb12 -0.00022 -0.00001 -0.00010

Se1 moved by -0.01500 0.00000 -0.00002
Cu1 -0.02041 0.02667 -0.00611
Cu2 -0.00006 -0.00009 -0.00047
Cu3 -0.02910 0.00900 0.03331
Cu4 0.00037 -0.00070 -0.00177
Cu5 -0.01760 -0.02836 -0.00352
Cu6 0.00132 0.00188 0.00067
Cu7 -0.00134 -0.00133 0.00113
Cu8 -0.01509 0.00336 -0.02890
Se1 0.09134 -0.01395 0.01806
Se2 0.00049 0.00119 -0.00047
Se3 -0.00460 -0.00048 -0.00231
Se4 -0.00556 0.00050 -0.00248
Br1 0.00022 0.00000 -0.00001
Br2 0.00015 0.00000 -0.00005
Br3 0.00013 0.00224 -0.00354
Br4 -0.00022 0.00000 -0.00019
Br5 0.00013 0.00000 -0.00006
Br6 -0.00018 0.00005 -0.00097
Br7 -0.00017 0.00000 -0.00013
Br8 -0.00013 0.00000 -0.00013
Br9 0.00014 0.00010 -0.00005
Br10 0.00018 0.00000 -0.00006
Br11 -0.00015 0.00000 -0.00014
Br12 -0.00014 0.00003 -0.00009
Rb1 0.00013 0.00000 0.00011
Rb2 0.00017 0.00000 0.00012
Rb3 -0.00029 0.00003 0.00007
Rb4 0.00011 0.00000 0.00012
Rb5 0.00028 -0.00005 0.00003
Rb6 0.00145 0.00083 -0.00068
Rb7 -0.00017 0.00000 0.00007
Rb8 -0.00013 0.00000 0.00007
Rb9 0.00022 -0.00001 0.00009
Rb10 -0.00011 0.00000 0.00006
Rb11 -0.00114 -0.00091 -0.00187
Rb12 -0.00022 -0.00001 0.00009

Se1 moved by 0.00000 0.01500 0.00000
Cu1 -0.03009 0.04699 -0.00930
Cu2 0.00069 0.00072 -0.00012
Cu3 -0.01546 0.00447 0.02312
Cu4 -0.00044 0.00070 -0.00234
Cu5 0.03559 0.06054 0.01117
Cu6 -0.00013 0.00538 0.00086
Cu7 -0.00007 0.00121 0.00131
Cu8 -0.00356 0.00001 0.00540
Se1 0.01271 -0.13654 -0.03018
Se2 0.00094 0.00123 -0.00066
Se3 -0.00029 0.01406 -0.00075
Se4 0.00020 -0.00346 0.00214
Br1 0.00022 0.00000 0.00014
Br2 0.00015 0.00000 0.00011
Br3 -0.00125 0.00152 -0.00518
Br4 -0.00023 0.00000 -0.00008
Br5 0.00013 0.00000 0.00009
Br6 -0.00017 -0.00006 -0.00084
Br7 -0.00018 0.00000 0.00003
Br8 -0.00013 0.00000 0.00002
Br9 0.00014 0.00008 0.00018
Br10 0.00017 0.00000 0.00010
Br11 -0.00015 0.00000 0.00001
Br12 -0.00013 0.00005 0.00007
Rb1 0.00013 0.00000 -0.00004
Rb2 0.00017 0.00000 -0.00003
Rb3 -0.00030 0.00002 -0.00002
Rb4 0.00011 0.00000 -0.00003
Rb5 0.00028 -0.00003 -0.00014
Rb6 0.00143 0.00064 -0.00088
Rb7 -0.00017 0.00000 -0.00008
Rb8 -0.00013 0.00000 -0.00008
Rb9 0.00022 -0.00001 -0.00009
Rb10 -0.00011 0.00000 -0.00009
Rb11 -0.00011 0.00246 0.00626
Rb12 -0.00022 -0.00001 -0.00007

Se1 moved by 0.00000 -0.01500 0.00000
Cu1 0.02753 -0.04540 0.01035
Cu2 -0.00108 0.00050 0.00122
Cu3 0.01791 -0.00481 -0.02485
Cu4 0.00101 -0.00140 0.00034
Cu5 -0.03280 -0.05592 -0.01107
Cu6 0.00039 -0.00442 -0.00163
Cu7 -0.00253 -0.00126 0.00062
Cu8 0.00303 0.00097 -0.00517
Se1 -0.01421 0.13278 0.03152
Se2 0.00057 0.00077 -0.00032
Se3 0.00395 -0.01853 0.00129
Se4 -0.00384 -0.00113 -0.00276
Br1 0.00022 0.00000 0.00003
Br2 0.00015 0.00000 -0.00001
Br3 0.00187 -0.00165 0.00664
Br4 -0.00022 0.00001 -0.00009
Br5 0.00013 0.00000 -0.00003
Br6 -0.00046 -0.00008 -0.00070
Br7 -0.00017 0.00000 -0.00010
Br8 -0.00013 0.00000 -0.00010
Br9 0.00012 0.00001 -0.00018
Br10 0.00018 0.00000 -0.00004
Br11 -0.00015 0.00000 -0.00010
Br12 -0.00013 0.00004 -0.00007
Rb1 0.00013 0.00000 0.00008
Rb2 0.00017 0.00000 0.00009
Rb3 -0.00026 -0.00009 0.00018
Rb4 0.00011 0.00000 0.00009
Rb5 0.00028 -0.00004 -0.00001
Rb6 0.00146 0.00073 -0.00070
Rb7 -0.00017 0.00000 0.00003
Rb8 -0.00013 0.00000 0.00004
Rb9 0.00022 0.00000 0.00011
Rb10 -0.00011 0.00000 0.00003
Rb11 -0.00282 -0.00108 -0.00477
Rb12 -0.00022 -0.00001 0.00006

Se1 moved by -0.00034 0.00000 0.01500
Cu1 0.00600 -0.00397 0.00496
Cu2 -0.00066 -0.00150 0.00194
Cu3 -0.03626 0.01648 0.03910
Cu4 0.00157 -0.00080 0.00033
Cu5 0.01008 0.01947 0.00227
Cu6 -0.00014 0.00139 0.00020
Cu7 -0.00097 0.00065 0.00252
Cu8 0.03825 -0.00043 0.08363
Se1 -0.01735 -0.03044 -0.16400
Se2 0.00071 0.00119 0.00034
Se3 -0.00128 -0.00170 -0.00218
Se4 -0.00586 0.00005 0.01150
Br1 0.00022 0.00001 0.00058
Br2 0.00015 0.00000 0.00055
Br3 0.00345 -0.00623 0.01062
Br4 -0.00021 0.00002 0.00045
Br5 0.00012 0.00000 0.00054
Br6 -0.00027 -0.00023 -0.00050
Br7 -0.00018 0.00000 0.00047
Br8 -0.00013 0.00000 0.00047
Br9 0.00019 -0.00008 0.00029
Br10 0.00017 0.00000 0.00053
Br11 -0.00015 0.00000 0.00046
Br12 -0.00015 0.00005 0.00054
Rb1 0.00013 0.00000 -0.00048
Rb2 0.00017 0.00000 -0.00048
Rb3 -0.00023 -0.00009 -0.00031
Rb4 0.00011 0.00000 -0.00047
Rb5 0.00028 -0.00003 -0.00056
Rb6 0.00145 0.00049 -0.00118
Rb7 -0.00017 0.00000 -0.00054
Rb8 -0.00013 0.00000 -0.00053
Rb9 0.00022 0.00001 -0.00050
Rb10 -0.00011 0.00000 -0.00054
Rb11 0.00121 0.00570 0.01049
Rb12 -0.00022 -0.00001 -0.00052

Se1 moved by 0.00034 0.00000 -0.01500
Cu1 -0.00660 0.00325 -0.00295
Cu2 0.00024 0.00266 -0.00081
Cu3 0.03684 -0.01542 -0.03958
Cu4 -0.00096 0.00006 -0.00228
Cu5 -0.00983 -0.01845 -0.00360
Cu6 0.00040 -0.00048 -0.00101
Cu7 -0.00161 -0.00077 -0.00059
Cu8 -0.03586 0.00117 -0.07790
Se1 0.01559 0.03186 0.15893
Se2 0.00080 0.00084 -0.00132
Se3 0.00492 -0.00288 0.00283
Se4 0.00219 -0.00459 -0.01176
Br1 0.00022 0.00000 -0.00042
Br2 0.00015 0.00000 -0.00046
Br3 -0.00289 0.00624 -0.00928
Br4 -0.00023 -0.00001 -0.00062
Br5 0.00013 0.00000 -0.00048
Br6 -0.00036 0.00009 -0.00105
Br7 -0.00017 0.00000 -0.00055
Br8 -0.00013 0.00000 -0.00055
Br9 0.00007 0.00017 -0.00029
Br10 0.00018 0.00000 -0.00047
Br11 -0.00015 0.00000 -0.00056
Br12 -0.00011 0.00004 -0.00055
Rb1 0.00013 0.00000 0.00053
Rb2 0.00017 0.00000 0.00054
Rb3 -0.00033 0.00002 0.00047
Rb4 0.00011 0.00000 0.00054
Rb5 0.00028 -0.00005 0.00041
Rb6 0.00145 0.00087 -0.00039
Rb7 -0.00017 0.00000 0.00049
Rb8 -0.00013 0.00000 0.00049
Rb9 0.00021 -0.00002 0.00052
Rb10 -0.00011 0.00000 0.00048
Rb11 -0.00423 -0.00460 -0.00928
Rb12 -0.00022 -0.00001 0.00051

Se3 moved by 0.01500 0.00000 0.00002
Cu1 0.01865 -0.02499 -0.00190
Cu2 -0.00032 0.00139 0.00064
Cu3 0.00044 -0.00165 0.00000
Cu4 0.00006 0.00039 -0.00102
Cu5 0.01580 0.02668 -0.00636
Cu6 0.03283 -0.00600 0.03659
Cu7 0.00965 -0.00403 -0.02005
Cu8 -0.00024 0.00039 0.00019
Se1 0.00569 -0.00116 -0.00243
Se2 0.00450 -0.00104 -0.00434
Se3 -0.08991 0.01166 0.00797
Se4 -0.00180 -0.00243 -0.00047
Br1 0.00022 0.00001 0.00000
Br2 0.00015 0.00000 -0.00003
Br3 0.00162 -0.00248 -0.00287
Br4 -0.00022 0.00001 -0.00019
Br5 0.00013 0.00000 -0.00005
Br6 -0.00044 -0.00020 -0.00090
Br7 -0.00017 0.00000 -0.00011
Br8 -0.00013 0.00000 -0.00012
Br9 0.00022 -0.00002 -0.00002
Br10 0.00018 0.00000 -0.00004
Br11 -0.00015 0.00000 -0.00013
Br12 -0.00013 0.00005 -0.00007
Rb1 0.00013 0.00000 0.00010
Rb2 0.00017 0.00000 0.00011
Rb3 -0.00027 -0.00011 0.00009
Rb4 0.00011 0.00000 0.00011
Rb5 0.00027 -0.00003 0.00001
Rb6 0.00151 0.00056 -0.00076
Rb7 -0.00017 0.00000 0.00006
Rb8 -0.00013 0.00000 0.00006
Rb9 0.00022 0.00000 0.00009
Rb10 -0.00011 0.00000 0.00005
Rb11 0.00187 0.00301 -0.00427
Rb12 -0.00022 -0.00001 0.00007

Se3 moved by -0.01500 0.00000 -0.00002
Cu1 -0.01889 0.02323 0.00369
Cu2 -0.00009 -0.00019 0.00049
Cu3 0.00210 0.00151 -0.00195
Cu4 0.00052 -0.00110 -0.00099
Cu5 -0.01542 -0.02636 0.00563
Cu6 -0.03141 0.00629 -0.03543
Cu7 -0.01202 0.00400 0.02239
Cu8 -0.00001 0.00056 0.00057
Se1 -0.00721 0.00309 0.00349
Se2 -0.00301 0.00301 0.00351
Se3 0.09194 -0.01363 -0.00988
Se4 -0.00186 -0.00212 -0.00012
Br1 0.00022 0.00000 0.00017
Br2 0.00015 0.00000 0.00013
Br3 -0.00099 0.00231 0.00437
Br4 -0.00022 0.00000 0.00002
Br5 0.00013 0.00000 0.00011
Br6 -0.00019 0.00006 -0.00065
Br7 -0.00018 0.00000 0.00005
Br8 -0.00013 0.00000 0.00005
Br9 0.00005 0.00011 0.00002
Br10 0.00017 0.00000 0.00011
Br11 -0.00015 0.00000 0.00004
Br12 -0.00012 0.00004 0.00007
Rb1 0.00013 0.00000 -0.00006
Rb2 0.00017 0.00000 -0.00005
Rb3 -0.00029 0.00004 0.00007
Rb4 0.00011 0.00000 -0.00005
Rb5 0.00028 -0.00004 -0.00016
Rb6 0.00139 0.00081 -0.00082
Rb7 -0.00017 0.00000 -0.00011
Rb8 -0.00013 0.00000 -0.00010
Rb9 0.00022 -0.00001 -0.00007
Rb10 -0.00011 0.00000 -0.00011
Rb11 -0.00475 -0.00157 0.00568
Rb12 -0.00022 -0.00001 -0.00008

Se3 moved by 0.00000 0.01500 0.00000
Cu1 -0.02635 0.04302 0.00457
Cu2 0.00055 0.00103 0.00122
Cu3 0.00076 0.00421 -0.00268
Cu4 -0.00009 0.00031 -0.00002
Cu5 0.03022 0.05180 -0.01762
Cu6 -0.01341 0.00249 -0.02036
Cu7 -0.00566 0.00051 0.00034
Cu8 0.00032 0.00226 0.00053
Se1 -0.00251 0.01724 0.00108
Se2 0.00350 -0.00014 -0.00278
Se3 0.01441 -0.12313 0.03339
Se4 -0.00168 -0.00330 -0.00039
Br1 0.00022 0.00000 0.00000
Br2 0.00015 0.00000 -0.00004
Br3 -0.00209 0.00214 0.00616
Br4 -0.00022 0.00000 -0.00009
Br5 0.00013 0.00000 -0.00005
Br6 -0.00037 -0.00015 -0.00064
Br7 -0.00017 0.00000 -0.00012
Br8 -0.00013 0.00000 -0.00012
Br9 0.00021 0.00011 -0.00037
Br10 0.00018 0.00000 -0.00007
Br11 -0.00015 0.00000 -0.00013
Br12 -0.00013 0.00005 -0.00010
Rb1 0.00013 0.00000 0.00011
Rb2 0.00017 0.00000 0.00011
Rb3 -0.00030 0.00004 0.00011
Rb4 0.00011 0.00000 0.00012
Rb5 0.00028 -0.00004 0.00001
Rb6 0.00146 0.00061 -0.00063
Rb7 -0.00017 0.00000 0.00005
Rb8 -0.00013 0.00000 0.00006
Rb9 0.00022 -0.00001 0.00015
Rb10 -0.00011 0.00000 0.00005
Rb11 0.00088 0.00098 -0.00194
Rb12 -0.00022 -0.00001 0.00008

Se3 moved by 0.00000 -0.01500 0.00000
Cu1 0.02778 -0.04624 -0.00309
Cu2 -0.00096 0.00017 -0.00011
Cu3 0.00183 -0.00435 0.00075
Cu4 0.00066 -0.00101 -0.00198
Cu5 -0.03188 -0.05346 0.01813
Cu6 0.01359 -0.00131 0.01953
Cu7 0.00324 -0.00074 0.00123
Cu8 -0.00059 -0.00137 0.00026
Se1 0.00099 -0.01535 -0.00002
Se2 -0.00201 0.00218 0.00173
Se3 -0.01077 0.12403 -0.03341
Se4 -0.00200 -0.00125 -0.00019
Br1 0.00022 0.00000 0.00017
Br2 0.00015 0.00000 0.00013
Br3 0.00277 -0.00231 -0.00471
Br4 -0.00022 0.00001 -0.00008
Br5 0.00013 0.00000 0.00012
Br6 -0.00026 0.00001 -0.00091
Br7 -0.00018 0.00000 0.00005
Br8 -0.00013 0.00000 0.00005
Br9 0.00005 -0.00001 0.00037
Br10 0.00017 0.00000 0.00013
Br11 -0.00015 0.00000 0.00003
Br12 -0.00013 0.00004 0.00010
Rb1 0.00013 0.00000 -0.00006
Rb2 0.00017 0.00000 -0.00006
Rb3 -0.00026 -0.00011 0.00004
Rb4 0.00011 0.00000 -0.00005
Rb5 0.00028 -0.00004 -0.00016
Rb6 0.00144 0.00076 -0.00095
Rb7 -0.00017 0.00000 -0.00010
Rb8 -0.00013 0.00000 -0.00011
Rb9 0.00022 0.00000 -0.00013
Rb10 -0.00011 0.00000 -0.00011
Rb11 -0.00377 0.00035 0.00351
Rb12 -0.00022 -0.00001 -0.00009

Se3 moved by -0.00034 0.00000 0.01500
Cu1 -0.00257 -0.00100 0.00601
Cu2 -0.00023 0.00213 0.00208
Cu3 0.00159 -0.00130 0.00044
Cu4 -0.00053 -0.00050 -0.00058
Cu5 -0.01424 -0.02632 0.00678
Cu6 0.03972 -0.01197 0.04353
Cu7 -0.03044 0.00701 0.07273
Cu8 -0.00019 -0.00054 0.00214
Se1 0.00171 0.00004 -0.00186
Se2 0.00294 -0.00141 0.01143
Se3 0.01305 0.03097 -0.15408
Se4 -0.00201 -0.00218 -0.00080
Br1 0.00022 0.00000 0.00068
Br2 0.00015 0.00000 0.00064
Br3 -0.00331 0.00552 0.00602
Br4 -0.00023 -0.00001 0.00047
Br5 0.00012 0.00000 0.00063
Br6 -0.00033 0.00017 -0.00038
Br7 -0.00018 0.00000 0.00056
Br8 -0.00013 0.00000 0.00056
Br9 0.00000 0.00013 0.00063
Br10 0.00017 0.00000 0.00064
Br11 -0.00015 0.00000 0.00055
Br12 -0.00013 0.00005 0.00059
Rb1 0.00013 0.00000 -0.00058
Rb2 0.00017 0.00000 -0.00057
Rb3 -0.00031 -0.00003 -0.00041
Rb4 0.00011 0.00000 -0.00057
Rb5 0.00028 -0.00004 -0.00067
Rb6 0.00144 0.00096 -0.00136
Rb7 -0.00017 0.00000 -0.00062
Rb8 -0.00013 0.00000 -0.00062
Rb9 0.00022 -0.00002 -0.00063
Rb10 -0.00011 0.00000 -0.00063
Rb11 -0.00642 -0.00168 0.00784
Rb12 -0.00022 -0.00001 -0.00060

Se3 moved by 0.00034 0.00000 -0.01500
Cu1 0.00191 0.00046 -0.00404
Cu2 -0.00016 -0.00089 -0.00095
Cu3 0.00099 0.00118 -0.00243
Cu4 0.00108 -0.00019 -0.00137
Cu5 0.01456 0.02724 -0.00807
Cu6 -0.03736 0.01196 -0.04273
Cu7 0.02576 -0.00648 -0.06626
Cu8 -0.00008 0.00147 -0.00137
Se1 -0.00319 0.00199 0.00290
Se2 -0.00143 0.00340 -0.01212
Se3 -0.00947 -0.03521 0.14869
Se4 -0.00166 -0.00238 0.00024
Br1 0.00022 0.00001 -0.00052
Br2 0.00015 0.00000 -0.00056
Br3 0.00400 -0.00577 -0.00453
Br4 -0.00021 0.00002 -0.00064
Br5 0.00013 0.00000 -0.00057
Br6 -0.00030 -0.00031 -0.00118
Br7 -0.00017 0.00000 -0.00064
Br8 -0.00013 0.00000 -0.00064
Br9 0.00026 -0.00005 -0.00064
Br10 0.00018 0.00000 -0.00058
Br11 -0.00015 0.00000 -0.00065
Br12 -0.00013 0.00004 -0.00060
Rb1 0.00013 0.00000 0.00063
Rb2 0.00017 0.00000 0.00063
Rb3 -0.00025 -0.00004 0.00057
Rb4 0.00011 0.00000 0.00064
Rb5 0.00028 -0.00003 0.00053
Rb6 0.00145 0.00041 -0.00020
Rb7 -0.00017 0.00000 0.00057
Rb8 -0.00013 0.00000 0.00058
Rb9 0.00021 0.00001 0.00065
Rb10 -0.00011 0.00000 0.00057
Rb11 0.00372 0.00318 -0.00652
Rb12 -0.00022 -0.00001 0.00060

Br1 moved by 0.01500 0.00000 0.00002
Cu1 -0.00029 -0.00035 0.00100
Cu2 -0.00019 0.00060 0.00056
Cu3 0.00129 -0.00007 -0.00097
Cu4 0.00031 -0.00036 -0.00101
Cu5 0.00020 0.00060 -0.00056
Cu6 0.00013 0.00047 -0.00038
Cu7 -0.00129 -0.00007 0.00097
Cu8 -0.00013 0.00047 0.00039
Se1 -0.00075 0.00101 0.00052
Se2 0.00075 0.00101 -0.00050
Se3 0.00183 -0.00227 0.00030
Se4 -0.00183 -0.00227 -0.00031
Br1 -0.02229 0.00000 -0.00216
Br2 0.00058 0.00000 0.00006
Br3 0.00032 -0.00007 0.00078
Br4 -0.00022 0.00000 -0.00008
Br5 0.00013 0.00000 0.00004
Br6 0.00012 -0.00009 -0.00071
Br7 0.00043 0.00000 0.00003
Br8 -0.00012 0.00000 -0.00003
Br9 0.00013 0.00005 0.00000
Br10 0.00017 0.00000 0.00004
Br11 -0.00015 0.00000 -0.00004
Br12 0.00037 0.00005 -0.00012
Rb1 0.00013 0.00000 0.00002
Rb2 0.01013 0.00000 0.00114
Rb3 -0.00028 -0.00004 0.00007
Rb4 0.00011 0.00000 0.00002
Rb5 0.01044 -0.00003 0.00106
Rb6 0.00146 0.00069 -0.00079
Rb7 -0.00017 0.00000 -0.00003
Rb8 -0.00012 0.00000 -0.00001
Rb9 0.00022 0.00000 0.00000
Rb10 -0.00011 0.00000 -0.00004
Rb11 -0.00145 0.00068 0.00078
Rb12 0.00014 -0.00001 -0.00002

Br1 moved by -0.01500 0.00000 -0.00002
Cu1 -0.00029 -0.00035 0.00101
Cu2 -0.00020 0.00060 0.00056
Cu3 0.00130 -0.00007 -0.00097
Cu4 0.00026 -0.00035 -0.00100
Cu5 0.00020 0.00060 -0.00056
Cu6 0.00013 0.00047 -0.00038
Cu7 -0.00130 -0.00007 0.00097
Cu8 -0.00013 0.00047 0.00038
Se1 -0.00075 0.00100 0.00051
Se2 0.00075 0.00100 -0.00053
Se3 0.00183 -0.00227 0.00030
Se4 -0.00184 -0.00228 -0.00029
Br1 0.02273 0.00001 0.00234
Br2 -0.00028 0.00000 0.00004
Br3 0.00032 -0.00007 0.00077
Br4 -0.00022 0.00000 -0.00009
Br5 0.00012 0.00000 0.00003
Br6 -0.00075 -0.00005 -0.00084
Br7 -0.00078 0.00000 -0.00009
Br8 -0.00013 0.00000 -0.00004
Br9 0.00013 0.00005 0.00000
Br10 0.00018 0.00000 0.00003
Br11 -0.00015 0.00000 -0.00005
Br12 -0.00064 0.00005 0.00013
Rb1 0.00013 0.00000 0.00003
Rb2 -0.00978 0.00000 -0.00055
Rb3 -0.00028 -0.00004 0.00008
Rb4 0.00011 0.00000 0.00004
Rb5 -0.00990 -0.00004 -0.00175
Rb6 0.00144 0.00068 -0.00079
Rb7 -0.00017 0.00000 -0.00002
Rb8 -0.00013 0.00000 -0.00003
Rb9 0.00022 0.00000 0.00001
Rb10 -0.00011 0.00000 -0.00003
Rb11 -0.00145 0.00068 0.00079
Rb12 -0.00057 -0.00001 0.00001

Br1 moved by 0.00000 0.01500 0.00000
Cu1 -0.00029 -0.00035 0.00101
Cu2 -0.00020 0.00060 0.00056
Cu3 0.00130 -0.00007 -0.00097
Cu4 0.00029 -0.00037 -0.00101
Cu5 0.00020 0.00060 -0.00056
Cu6 0.00013 0.00047 -0.00038
Cu7 -0.00130 -0.00007 0.00097
Cu8 -0.00013 0.00047 0.00039
Se1 -0.00075 0.00100 0.00051
Se2 0.00075 0.00100 -0.00053
Se3 0.00183 -0.00227 0.00030
Se4 -0.00184 -0.00228 -0.00029
Br1 0.00023 -0.02420 0.00009
Br2 0.00015 -0.00008 0.00004
Br3 0.00032 -0.00007 0.00078
Br4 -0.00022 0.00000 -0.00008
Br5 0.00013 0.00000 0.00003
Br6 -0.00030 -0.00009 -0.00077
Br7 -0.00017 0.00210 -0.00002
Br8 -0.00013 -0.00001 -0.00003
Br9 0.00013 0.00005 0.00000
Br10 0.00018 0.00000 0.00003
Br11 -0.00015 0.00000 -0.00005
Br12 -0.00013 0.00188 -0.00001
Rb1 0.00013 0.00000 0.00002
Rb2 0.00017 0.00134 -0.00001
Rb3 -0.00028 -0.00004 0.00008
Rb4 0.00011 0.00000 0.00003
Rb5 0.00028 0.00121 -0.00005
Rb6 0.00145 0.00056 -0.00078
Rb7 -0.00017 0.00000 -0.00003
Rb8 -0.00013 -0.00016 -0.00003
Rb9 0.00022 0.00000 0.00001
Rb10 -0.00011 0.00000 -0.00003
Rb11 -0.00145 0.00068 0.00079
Rb12 -0.00024 0.01812 -0.00002

Br1 moved by 0.00000 -0.01500 0.00000
Cu1 -0.00029 -0.00035 0.00101
Cu2 -0.00020 0.00060 0.00056
Cu3 0.00129 -0.00007 -0.00097
Cu4 0.00028 -0.00033 -0.00100
Cu5 0.00020 0.00060 -0.00056
Cu6 0.00013 0.00047 -0.00039
Cu7 -0.00129 -0.00007 0.00097
Cu8 -0.00013 0.00047 0.00038
Se1 -0.00075 0.00100 0.00051
Se2 0.00076 0.00101 -0.00050
Se3 0.00183 -0.00227 0.00030
Se4 -0.00183 -0.00227 -0.00031
Br1 0.00024 0.02421 0.00009
Br2 0.00015 0.00008 0.00004
Br3 0.00032 -0.00007 0.00078
Br4 -0.00022 0.00000 -0.00008
Br5 0.00013 0.00000 0.00003
Br6 -0.00033 -0.00005 -0.00077
Br7 -0.00017 -0.00211 -0.00002
Br8 -0.00013 0.00000 -0.00003
Br9 0.00013 0.00005 0.00000
Br10 0.00018 0.00000 0.00003
Br11 -0.00015 0.00000 -0.00005
Br12 -0.00013 -0.00178 -0.00001
Rb1 0.00013 0.00000 0.00002
Rb2 0.00017 -0.00134 -0.00001
Rb3 -0.00028 -0.00004 0.00008
Rb4 0.00011 0.00001 0.00003
Rb5 0.00029 -0.00128 -0.00004
Rb6 0.00145 0.00081 -0.00079
Rb7 -0.00017 0.00000 -0.00003
Rb8 -0.00013 0.00016 -0.00003
Rb9 0.00022 0.00000 0.00001
Rb10 -0.00011 0.00000 -0.00003
Rb11 -0.00145 0.00068 0.00079
Rb12 -0.00024 -0.01813 -0.00002

Br1 moved by -0.00034 0.00000 0.01500
Cu1 -0.00021 -0.00039 0.00017
Cu2 -0.00017 0.00061 0.00042
Cu3 0.00140 -0.00010 -0.00122
Cu4 0.00040 -0.00028 -0.00218
Cu5 0.00023 0.00061 -0.00072
Cu6 -0.00002 0.00049 -0.00061
Cu7 -0.00118 -0.00010 0.00070
Cu8 -0.00027 0.00050 0.00017
Se1 -0.00066 0.00106 0.00102
Se2 0.00086 0.00100 0.00002
Se3 0.00175 -0.00235 0.00090
Se4 -0.00193 -0.00227 0.00025
Br1 -0.00146 0.00001 -0.03183
Br2 0.00015 0.00000 0.00225
Br3 0.00024 -0.00002 0.00240
Br4 -0.00022 0.00000 0.00133
Br5 0.00012 0.00000 0.00149
Br6 -0.00044 -0.00016 0.00167
Br7 -0.00011 0.00000 -0.00224
Br8 -0.00013 0.00000 0.00115
Br9 0.00012 0.00004 0.00136
Br10 0.00017 0.00000 0.00144
Br11 -0.00015 0.00000 0.00135
Br12 -0.00022 0.00005 -0.00214
Rb1 0.00013 0.00000 -0.00139
Rb2 0.00076 0.00000 0.01374
Rb3 -0.00029 -0.00004 -0.00132
Rb4 0.00011 0.00000 -0.00150
Rb5 0.00144 -0.00003 0.01338
Rb6 0.00146 0.00070 -0.00141
Rb7 -0.00017 0.00000 -0.00143
Rb8 -0.00013 0.00000 -0.00089
Rb9 0.00022 0.00000 -0.00140
Rb10 -0.00011 0.00000 -0.00141
Rb11 -0.00144 0.00070 -0.00046
Rb12 -0.00029 -0.00001 0.00695

Br1 moved by 0.00034 0.00000 -0.01500
Cu1 -0.00036 -0.00031 0.00184
Cu2 -0.00023 0.00060 0.00070
Cu3 0.00119 -0.00005 -0.00072
Cu4 0.00017 -0.00043 0.00017
Cu5 0.00017 0.00060 -0.00041
Cu6 0.00027 0.00044 -0.00016
Cu7 -0.00141 -0.00004 0.00124
Cu8 0.00001 0.00044 0.00060
Se1 -0.00085 0.00095 0.00001
Se2 0.00064 0.00101 -0.00105
Se3 0.00192 -0.00219 -0.00030
Se4 -0.00173 -0.00227 -0.00085
Br1 0.00191 0.00001 0.03200
Br2 0.00014 0.00000 -0.00214
Br3 0.00040 -0.00012 -0.00085
Br4 -0.00022 0.00000 -0.00150
Br5 0.00013 0.00000 -0.00142
Br6 -0.00019 0.00003 -0.00323
Br7 -0.00024 0.00000 0.00215
Br8 -0.00012 0.00000 -0.00122
Br9 0.00014 0.00005 -0.00136
Br10 0.00018 0.00000 -0.00138
Br11 -0.00015 0.00000 -0.00144
Br12 -0.00003 0.00004 0.00216
Rb1 0.00012 0.00000 0.00144
Rb2 -0.00040 0.00000 -0.01324
Rb3 -0.00027 -0.00003 0.00148
Rb4 0.00011 0.00000 0.00156
Rb5 -0.00092 -0.00004 -0.01398
Rb6 0.00144 0.00067 -0.00017
Rb7 -0.00017 0.00000 0.00138
Rb8 -0.00013 0.00000 0.00085
Rb9 0.00021 0.00000 0.00141
Rb10 -0.00011 0.00000 0.00135
Rb11 -0.00146 0.00067 0.00204
Rb12 -0.00015 0.00000 -0.00695

Br2 moved by 0.01500 0.00000 0.00002
Cu1 -0.00029 -0.00035 0.00101
Cu2 -0.00020 0.00060 0.00056
Cu3 0.00130 -0.00007 -0.00097
Cu4 0.00029 -0.00035 -0.00101
Cu5 0.00020 0.00060 -0.00056
Cu6 0.00013 0.00047 -0.00038
Cu7 -0.00129 -0.00007 0.00097
Cu8 -0.00013 0.00047 0.00038
Se1 -0.00075 0.00100 0.00051
Se2 0.00075 0.00101 -0.00051
Se3 0.00183 -0.00227 0.00030
Se4 -0.00183 -0.00227 -0.00030
Br1 0.00065 0.00000 0.00010
Br2 -0.02173 0.00000 -0.00055
Br3 0.00032 -0.00007 0.00078
Br4 -0.00022 0.00000 -0.00008
Br5 0.00055 0.00000 0.00003
Br6 -0.00031 -0.00007 -0.00077
Br7 0.00036 0.00000 -0.00007
Br8 0.00046 0.00000 -0.00001
Br9 0.00013 0.00005 0.00000
Br10 0.00018 0.00000 0.00004
Br11 -0.00014 0.00000 -0.00004
Br12 -0.00013 0.00005 0.00000
Rb1 0.00013 0.00000 0.00002
Rb2 0.00997 0.00000 0.00016
Rb3 -0.00028 -0.00003 0.00008
Rb4 0.00985 0.00000 0.00049
Rb5 0.00028 -0.00004 -0.00008
Rb6 0.00145 0.00068 -0.00079
Rb7 -0.00017 0.00000 -0.00003
Rb8 0.00022 0.00000 -0.00002
Rb9 0.00022 0.00000 0.00001
Rb10 -0.00010 0.00000 -0.00003
Rb11 -0.00145 0.00068 0.00079
Rb12 -0.00021 -0.00001 -0.00001

Br2 moved by -0.01500 0.00000 -0.00002
Cu1 -0.00029 -0.00035 0.00101
Cu2 -0.00020 0.00060 0.00056
Cu3 0.00129 -0.00007 -0.00097
Cu4 0.00029 -0.00035 -0.00100
Cu5 0.00020 0.00060 -0.00056
Cu6 0.00013 0.00047 -0.00038
Cu7 -0.00129 -0.00007 0.00097
Cu8 -0.00013 0.00047 0.00039
Se1 -0.00075 0.00100 0.00051
Se2 0.00075 0.00101 -0.00052
Se3 0.00183 -0.00227 0.00030
Se4 -0.00183 -0.00227 -0.00030
Br1 -0.00021 0.00000 0.00006
Br2 0.02203 0.00000 0.00064
Br3 0.00032 -0.00007 0.00077
Br4 -0.00022 0.00000 -0.00009
Br5 -0.00030 0.00000 0.00003
Br6 -0.00032 -0.00007 -0.00078
Br7 -0.00071 0.00000 0.00001
Br8 -0.00071 0.00000 -0.00006
Br9 0.00013 0.00004 0.00000
Br10 0.00017 0.00000 0.00003
Br11 -0.00015 0.00000 -0.00005
Br12 -0.00013 0.00005 0.00000
Rb1 0.00012 0.00000 0.00002
Rb2 -0.00963 0.00000 -0.00063
Rb3 -0.00028 -0.00004 0.00008
Rb4 -0.00962 0.00000 0.00010
Rb5 0.00028 -0.00004 -0.00008
Rb6 0.00145 0.00068 -0.00079
Rb7 -0.00017 0.00000 -0.00002
Rb8 -0.00047 0.00000 -0.00002
Rb9 0.00022 0.00000 0.00001
Rb10 -0.00012 0.00000 -0.00003
Rb11 -0.00145 0.00068 0.00079
Rb12 -0.00023 -0.00001 -0.00001

Br2 moved by 0.00000 0.01500 0.00000
Cu1 -0.00029 -0.00035 0.00101
Cu2 -0.00020 0.00060 0.00056
Cu3 0.00129 -0.00007 -0.00097
Cu4 0.00029 -0.00035 -0.00101
Cu5 0.00020 0.00060 -0.00056
Cu6 0.00013 0.00047 -0.00038
Cu7 -0.00130 -0.00007 0.00097
Cu8 -0.00013 0.00047 0.00039
Se1 -0.00075 0.00100 0.00051
Se2 0.00075 0.00101 -0.00051
Se3 0.00183 -0.00227 0.00030
Se4 -0.00183 -0.00227 -0.00030
Br1 0.00022 -0.00008 0.00009
Br2 0.00016 -0.02449 0.00005
Br3 0.00032 -0.00007 0.00078
Br4 -0.00022 0.00000 -0.00009
Br5 0.00013 -0.00008 0.00003
Br6 -0.00032 -0.00007 -0.00078
Br7 -0.00017 0.00191 -0.00005
Br8 -0.00013 0.00204 -0.00002
Br9 0.00013 0.00005 0.00000
Br10 0.00017 0.00000 0.00003
Br11 -0.00015 -0.00001 -0.00005
Br12 -0.00013 0.00004 0.00000
Rb1 0.00013 0.00000 0.00002
Rb2 0.00017 0.00135 0.00006
Rb3 -0.00028 -0.00004 0.00008
Rb4 0.00011 0.00137 0.00000
Rb5 0.00028 -0.00004 -0.00008
Rb6 0.00145 0.00068 -0.00079
Rb7 -0.00017 0.00000 -0.00003
Rb8 -0.00013 0.01831 -0.00003
Rb9 0.00022 0.00000 0.00001
Rb10 -0.00011 -0.00016 -0.00004
Rb11 -0.00145 0.00068 0.00079
Rb12 -0.00022 -0.00015 0.00000

Br2 moved by 0.00000 -0.01500 0.00000
Cu1 -0.00029 -0.00035 0.00101
Cu2 -0.00020 0.00060 0.00056
Cu3 0.00129 -0.00007 -0.00097
Cu4 0.00029 -0.00035 -0.00101
Cu5 0.00020 0.00060 -0.00056
Cu6 0.00013 0.00047 -0.00038
Cu7 -0.00129 -0.00007 0.00097
Cu8 -0.00013 0.00047 0.00039
Se1 -0.00075 0.00100 0.00051
Se2 0.00075 0.00101 -0.00051
Se3 0.00183 -0.00227 0.00030
Se4 -0.00183 -0.00227 -0.00030
Br1 0.00022 0.00009 0.00009
Br2 0.00015 0.02449 0.00005
Br3 0.00032 -0.00007 0.00078
Br4 -0.00022 0.00000 -0.00009
Br5 0.00013 0.00008 0.00003
Br6 -0.00032 -0.00007 -0.00078
Br7 -0.00017 -0.00192 -0.00005
Br8 -0.00013 -0.00204 -0.00002
Br9 0.00013 0.00004 0.00000
Br10 0.00017 0.00000 0.00003
Br11 -0.00015 0.00000 -0.00005
Br12 -0.00013 0.00005 0.00000
Rb1 0.00013 0.00001 0.00002
Rb2 0.00017 -0.00135 0.00006
Rb3 -0.00028 -0.00004 0.00008
Rb4 0.00011 -0.00136 0.00000
Rb5 0.00028 -0.00003 -0.00008
Rb6 0.00145 0.00068 -0.00079
Rb7 -0.00017 0.00000 -0.00003
Rb8 -0.00013 -0.01831 -0.00003
Rb9 0.00022 0.00000 0.00001
Rb10 -0.00011 0.00016 -0.00004
Rb11 -0.00145 0.00068 0.00079
Rb12 -0.00022 0.00014 0.00000

Br2 moved by -0.00034 0.00000 0.01500
Cu1 -0.00021 -0.00039 0.00017
Cu2 -0.00017 0.00060 0.00042
Cu3 0.00141 -0.00007 -0.00122
Cu4 0.00036 -0.00031 -0.00186
Cu5 0.00022 0.00061 -0.00071
Cu6 -0.00002 0.00047 -0.00060
Cu7 -0.00118 -0.00008 0.00072
Cu8 -0.00028 0.00047 0.00017
Se1 -0.00066 0.00106 0.00102
Se2 0.00084 0.00095 0.00000
Se3 0.00175 -0.00236 0.00090
Se4 -0.00192 -0.00219 0.00029
Br1 0.00022 0.00000 0.00228
Br2 0.00011 0.00000 -0.03138
Br3 0.00024 -0.00002 0.00238
Br4 -0.00022 0.00000 0.00131
Br5 0.00012 0.00000 0.00222
Br6 -0.00040 -0.00012 0.00088
Br7 -0.00021 0.00000 -0.00215
Br8 -0.00011 0.00000 -0.00223
Br9 0.00012 0.00004 0.00135
Br10 0.00017 0.00000 0.00148
Br11 -0.00015 0.00000 0.00112
Br12 -0.00014 0.00005 0.00113
Rb1 0.00013 0.00000 -0.00150
Rb2 0.00033 0.00000 0.01321
Rb3 -0.00029 -0.00004 -0.00131
Rb4 0.00005 0.00000 0.01356
Rb5 0.00027 -0.00003 -0.00159
Rb6 0.00146 0.00067 -0.00200
Rb7 -0.00017 0.00000 -0.00139
Rb8 -0.00016 0.00000 0.00693
Rb9 0.00022 0.00000 -0.00139
Rb10 -0.00011 0.00000 -0.00089
Rb11 -0.00144 0.00070 -0.00045
Rb12 -0.00021 -0.00001 -0.00087

Br2 moved by 0.00034 0.00000 -0.01500
Cu1 -0.00036 -0.00031 0.00184
Cu2 -0.00022 0.00061 0.00071
Cu3 0.00118 -0.00008 -0.00072
Cu4 0.00021 -0.00040 -0.00015
Cu5 0.00018 0.00060 -0.00042
Cu6 0.00028 0.00046 -0.00017
Cu7 -0.00141 -0.00006 0.00122
Cu8 0.00002 0.00047 0.00060
Se1 -0.00084 0.00094 0.00001
Se2 0.00066 0.00106 -0.00102
Se3 0.00191 -0.00219 -0.00030
Se4 -0.00175 -0.00235 -0.00090
Br1 0.00022 0.00000 -0.00211
Br2 0.00019 0.00000 0.03147
Br3 0.00040 -0.00012 -0.00083
Br4 -0.00022 0.00000 -0.00148
Br5 0.00013 0.00000 -0.00214
Br6 -0.00024 -0.00002 -0.00243
Br7 -0.00014 0.00000 0.00210
Br8 -0.00014 0.00000 0.00213
Br9 0.00014 0.00005 -0.00135
Br10 0.00018 0.00000 -0.00141
Br11 -0.00015 0.00000 -0.00122
Br12 -0.00012 0.00004 -0.00112
Rb1 0.00012 0.00000 0.00154
Rb2 0.00002 0.00000 -0.01359
Rb3 -0.00027 -0.00003 0.00147
Rb4 0.00016 0.00000 -0.01306
Rb5 0.00028 -0.00004 0.00144
Rb6 0.00143 0.00070 0.00042
Rb7 -0.00017 0.00000 0.00134
Rb8 -0.00009 0.00000 -0.00697
Rb9 0.00021 0.00000 0.00141
Rb10 -0.00011 0.00000 0.00083
Rb11 -0.00146 0.00067 0.00203
Rb12 -0.00022 -0.00001 0.00085

Br3 moved by 0.01500 0.00000 0.00002
Cu1 0.00179 0.00085 -0.00262
Cu2 -0.00012 0.00072 0.00056
Cu3 0.00131 -0.00028 -0.00136
Cu4 0.00041 -0.00045 -0.00098
Cu5 0.00135 0.00052 -0.00053
Cu6 0.00034 0.00091 0.00023
Cu7 -0.00155 -0.00037 0.00126
Cu8 -0.00051 0.00029 0.00036
Se1 -0.00056 -0.00056 0.00369
Se2 0.00062 0.00086 -0.00047
Se3 0.00316 -0.00470 -0.00331
Se4 -0.00196 -0.00222 -0.00032
Br1 0.00022 0.00000 0.00001
Br2 0.00015 0.00000 -0.00003
Br3 -0.01779 0.00302 0.00195
Br4 0.00021 -0.00001 -0.00020
Br5 0.00013 0.00000 -0.00004
Br6 -0.00033 -0.00005 -0.00089
Br7 -0.00017 0.00000 -0.00011
Br8 -0.00013 0.00000 -0.00011
Br9 0.00066 0.00009 0.00032
Br10 0.00018 0.00000 -0.00003
Br11 -0.00015 0.00000 -0.00013
Br12 -0.00013 0.00005 -0.00007
Rb1 0.00013 0.00000 0.00010
Rb2 0.00017 0.00000 0.00010
Rb3 0.01264 0.00009 0.00251
Rb4 0.00011 0.00000 0.00011
Rb5 0.00028 -0.00004 0.00000
Rb6 0.00145 0.00069 -0.00072
Rb7 -0.00017 0.00000 0.00005
Rb8 -0.00013 0.00000 0.00006
Rb9 0.00022 -0.00002 0.00010
Rb10 -0.00011 0.00000 0.00005
Rb11 -0.00150 0.00060 0.00042
Rb12 -0.00022 -0.00001 0.00007

Br3 moved by -0.01500 0.00000 -0.00002
Cu1 -0.00229 -0.00157 0.00447
Cu2 -0.00028 0.00049 0.00057
Cu3 0.00128 0.00012 -0.00058
Cu4 0.00017 -0.00025 -0.00103
Cu5 -0.00096 0.00069 -0.00059
Cu6 -0.00008 0.00003 -0.00099
Cu7 -0.00103 0.00022 0.00068
Cu8 0.00025 0.00065 0.00042
Se1 -0.00098 0.00258 -0.00269
Se2 0.00088 0.00115 -0.00056
Se3 0.00054 0.00015 0.00393
Se4 -0.00171 -0.00233 -0.00028
Br1 0.00022 0.00000 0.00016
Br2 0.00015 0.00000 0.00012
Br3 0.01842 -0.00314 0.00042
Br4 -0.00065 0.00002 0.00002
Br5 0.00013 0.00000 0.00011
Br6 -0.00031 -0.00009 -0.00067
Br7 -0.00018 0.00000 0.00004
Br8 -0.00013 0.00000 0.00004
Br9 -0.00040 0.00000 -0.00032
Br10 0.00017 0.00000 0.00009
Br11 -0.00015 0.00000 0.00003
Br12 -0.00013 0.00005 0.00007
Rb1 0.00013 0.00000 -0.00005
Rb2 0.00017 0.00000 -0.00005
Rb3 -0.01323 -0.00016 -0.00297
Rb4 0.00011 0.00000 -0.00004
Rb5 0.00028 -0.00004 -0.00015
Rb6 0.00145 0.00068 -0.00085
Rb7 -0.00018 0.00000 -0.00010
Rb8 -0.00013 0.00000 -0.00010
Rb9 0.00022 0.00001 -0.00008
Rb10 -0.00011 0.00000 -0.00011
Rb11 -0.00142 0.00076 0.00112
Rb12 -0.00022 -0.00001 -0.00008

Br3 moved by 0.00000 0.01500 0.00000
Cu1 0.00098 0.00160 0.00330
Cu2 -0.00035 0.00054 0.00061
Cu3 0.00109 0.00049 -0.00132
Cu4 0.00021 -0.00036 -0.00109
Cu5 0.00092 0.00096 -0.00055
Cu6 -0.00008 0.00094 -0.00012
Cu7 -0.00133 -0.00014 0.00028
Cu8 -0.00020 0.00062 0.00096
Se1 -0.00304 0.00260 -0.00577
Se2 0.00087 0.00101 -0.00035
Se3 -0.00057 -0.00005 0.00591
Se4 -0.00171 -0.00236 -0.00054
Br1 0.00022 0.00000 0.00013
Br2 0.00015 0.00000 0.00009
Br3 0.00332 -0.02694 -0.00103
Br4 -0.00020 -0.00002 0.00001
Br5 0.00013 0.00000 0.00008
Br6 -0.00034 -0.00005 -0.00072
Br7 -0.00018 0.00000 0.00001
Br8 -0.00013 0.00000 0.00001
Br9 0.00012 0.00207 -0.00009
Br10 0.00018 -0.00001 0.00007
Br11 -0.00015 0.00000 0.00000
Br12 -0.00013 0.00005 0.00004
Rb1 0.00013 0.00000 -0.00002
Rb2 0.00017 0.00000 -0.00002
Rb3 -0.00017 0.00032 0.00011
Rb4 0.00011 0.00000 -0.00002
Rb5 0.00028 -0.00004 -0.00012
Rb6 0.00145 0.00071 -0.00083
Rb7 -0.00017 -0.00001 -0.00008
Rb8 -0.00013 0.00000 -0.00007
Rb9 0.00022 -0.00013 0.00000
Rb10 -0.00011 0.00000 -0.00008
Rb11 -0.00132 0.01820 0.00122
Rb12 -0.00022 -0.00001 -0.00005

Br3 moved by 0.00000 -0.01500 0.00000
Cu1 -0.00152 -0.00235 -0.00144
Cu2 -0.00005 0.00066 0.00052
Cu3 0.00150 -0.00064 -0.00061
Cu4 0.00037 -0.00034 -0.00092
Cu5 -0.00052 0.00024 -0.00059
Cu6 0.00034 0.00001 -0.00065
Cu7 -0.00126 -0.00001 0.00166
Cu8 -0.00006 0.00032 -0.00019
Se1 0.00154 -0.00057 0.00682
Se2 0.00063 0.00099 -0.00068
Se3 0.00422 -0.00450 -0.00527
Se4 -0.00196 -0.00219 -0.00006
Br1 0.00022 0.00000 0.00003
Br2 0.00015 0.00000 0.00000
Br3 -0.00285 0.02669 0.00253
Br4 -0.00024 0.00003 -0.00018
Br5 0.00013 0.00000 -0.00001
Br6 -0.00029 -0.00009 -0.00084
Br7 -0.00017 0.00000 -0.00008
Br8 -0.00013 0.00000 -0.00008
Br9 0.00013 -0.00198 0.00006
Br10 0.00017 0.00000 -0.00001
Br11 -0.00015 0.00000 -0.00010
Br12 -0.00013 0.00005 -0.00004
Rb1 0.00013 0.00000 0.00007
Rb2 0.00017 0.00000 0.00007
Rb3 -0.00037 -0.00039 0.00013
Rb4 0.00011 0.00000 0.00008
Rb5 0.00028 -0.00004 -0.00003
Rb6 0.00145 0.00066 -0.00075
Rb7 -0.00017 0.00000 0.00003
Rb8 -0.00013 0.00000 0.00003
Rb9 0.00022 0.00012 0.00002
Rb10 -0.00011 0.00000 0.00002
Rb11 -0.00144 -0.01670 0.00042
Rb12 -0.00022 -0.00001 0.00004

Br3 moved by -0.00034 0.00000 0.01500
Cu1 -0.00541 0.00229 0.04285
Cu2 -0.00009 0.00064 0.00013
Cu3 0.00184 0.00105 -0.00190
Cu4 0.00046 -0.00038 -0.00158
Cu5 0.00080 0.00054 0.00177
Cu6 -0.00047 -0.00062 -0.00041
Cu7 -0.00173 0.00120 0.00023
Cu8 -0.00003 -0.00078 -0.00034
Se1 0.00357 -0.00495 0.01061
Se2 0.00095 0.00108 -0.00024
Se3 -0.00186 0.00327 0.00564
Se4 -0.00196 -0.00241 0.00010
Br1 0.00022 0.00000 0.00170
Br2 0.00015 0.00000 0.00165
Br3 0.00187 -0.00202 -0.07899
Br4 -0.00017 0.00001 0.00235
Br5 0.00012 0.00000 0.00162
Br6 -0.00043 -0.00013 0.00121
Br7 -0.00018 0.00000 0.00157
Br8 -0.00013 0.00000 0.00157
Br9 0.00040 0.00012 -0.00235
Br10 0.00017 0.00000 0.00139
Br11 -0.00015 0.00000 0.00160
Br12 -0.00014 0.00005 0.00153
Rb1 0.00013 0.00000 -0.00155
Rb2 0.00017 0.00000 -0.00157
Rb3 0.00193 0.00004 0.01510
Rb4 0.00011 0.00000 -0.00157
Rb5 0.00027 -0.00003 -0.00168
Rb6 0.00146 0.00065 -0.00218
Rb7 -0.00017 0.00000 -0.00176
Rb8 -0.00012 0.00000 -0.00162
Rb9 0.00022 0.00000 -0.00101
Rb10 -0.00011 0.00000 -0.00164
Rb11 -0.00150 0.00037 0.00938
Rb12 -0.00021 -0.00001 -0.00160

Br3 moved by 0.00034 0.00000 -0.01500
Cu1 0.00439 -0.00276 -0.03732
Cu2 -0.00031 0.00056 0.00100
Cu3 0.00076 -0.00120 -0.00002
Cu4 0.00011 -0.00033 -0.00042
Cu5 -0.00039 0.00067 -0.00283
Cu6 0.00071 0.00157 -0.00032
Cu7 -0.00087 -0.00132 0.00170
Cu8 -0.00022 0.00169 0.00110
Se1 -0.00498 0.00680 -0.00934
Se2 0.00056 0.00093 -0.00079
Se3 0.00546 -0.00771 -0.00492
Se4 -0.00171 -0.00214 -0.00070
Br1 0.00021 0.00000 -0.00154
Br2 0.00015 0.00000 -0.00156
Br3 -0.00073 0.00169 0.07710
Br4 -0.00027 0.00000 -0.00255
Br5 0.00013 0.00000 -0.00156
Br6 -0.00020 -0.00001 -0.00277
Br7 -0.00017 0.00000 -0.00164
Br8 -0.00012 0.00000 -0.00165
Br9 -0.00015 -0.00003 0.00238
Br10 0.00018 0.00000 -0.00133
Br11 -0.00015 0.00000 -0.00171
Br12 -0.00012 0.00004 -0.00154
Rb1 0.00012 0.00000 0.00160
Rb2 0.00017 0.00000 0.00164
Rb3 -0.00256 -0.00011 -0.01543
Rb4 0.00011 0.00000 0.00164
Rb5 0.00029 -0.00004 0.00153
Rb6 0.00144 0.00071 0.00061
Rb7 -0.00017 0.00000 0.00172
Rb8 -0.00013 0.00000 0.00159
Rb9 0.00021 0.00000 0.00102
Rb10 -0.00011 0.00000 0.00159
Rb11 -0.00141 0.00097 -0.00787
Rb12 -0.00023 -0.00001 0.00160

Br5 moved by 0.01500 0.00000 0.00002
Cu1 -0.00029 -0.00035 0.00101
Cu2 -0.00020 0.00060 0.00056
Cu3 0.00129 -0.00007 -0.00097
Cu4 0.00029 -0.00035 -0.00101
Cu5 0.00020 0.00060 -0.00056
Cu6 0.00013 0.00047 -0.00038
Cu7 -0.00129 -0.00007 0.00097
Cu8 -0.00013 0.00047 0.00039
Se1 -0.00075 0.00100 0.00051
Se2 0.00075 0.00101 -0.00051
Se3 0.00183 -0.00227 0.00030
Se4 -0.00183 -0.00227 -0.00030
Br1 0.00022 0.00000 0.00009
Br2 0.00057 0.00000 0.00005
Br3 0.00032 -0.00007 0.00077
Br4 -0.00022 0.00000 -0.00009
Br5 -0.02146 0.00000 0.00017
Br6 -0.00032 -0.00007 -0.00078
Br7 -0.00017 0.00000 -0.00003
Br8 0.00042 0.00000 -0.00005
Br9 0.00013 0.00005 0.00000
Br10 0.00059 0.00000 0.00002
Br11 0.00044 0.00000 -0.00002
Br12 -0.00013 0.00005 0.00000
Rb1 0.00972 0.00000 0.00014
Rb2 0.00017 0.00000 0.00003
Rb3 -0.00028 -0.00004 0.00008
Rb4 0.00977 0.00000 -0.00023
Rb5 0.00028 -0.00004 -0.00008
Rb6 0.00145 0.00068 -0.00079
Rb7 -0.00016 0.00000 -0.00002
Rb8 -0.00012 0.00000 -0.00003
Rb9 0.00022 -0.00001 0.00001
Rb10 0.00024 0.00000 -0.00003
Rb11 -0.00145 0.00068 0.00079
Rb12 -0.00022 -0.00001 -0.00001

Br5 moved by -0.01500 0.00000 -0.00002
Cu1 -0.00029 -0.00035 0.00101
Cu2 -0.00020 0.00060 0.00056
Cu3 0.00129 -0.00007 -0.00097
Cu4 0.00029 -0.00035 -0.00101
Cu5 0.00020 0.00060 -0.00056
Cu6 0.00013 0.00047 -0.00038
Cu7 -0.00129 -0.00007 0.00097
Cu8 -0.00013 0.00047 0.00039
Se1 -0.00075 0.00100 0.00051
Se2 0.00075 0.00101 -0.00051
Se3 0.00183 -0.00227 0.00030
Se4 -0.00183 -0.00227 -0.00030
Br1 0.00022 0.00000 0.00009
Br2 -0.00027 0.00000 0.00004
Br3 0.00032 -0.00007 0.00078
Br4 -0.00023 0.00000 -0.00009
Br5 0.02171 0.00000 -0.00010
Br6 -0.00032 -0.00007 -0.00078
Br7 -0.00018 0.00000 -0.00003
Br8 -0.00067 0.00000 -0.00002
Br9 0.00013 0.00005 0.00000
Br10 -0.00024 0.00000 0.00004
Br11 -0.00073 0.00000 -0.00007
Br12 -0.00013 0.00005 0.00000
Rb1 -0.00947 0.00000 0.00042
Rb2 0.00017 0.00000 0.00003
Rb3 -0.00028 -0.00004 0.00008
Rb4 -0.00954 0.00000 -0.00023
Rb5 0.00028 -0.00004 -0.00008
Rb6 0.00145 0.00068 -0.00079
Rb7 -0.00018 0.00000 -0.00002
Rb8 -0.00013 0.00000 -0.00002
Rb9 0.00021 0.00000 0.00001
Rb10 -0.00046 0.00000 -0.00003
Rb11 -0.00145 0.00068 0.00079
Rb12 -0.00022 -0.00001 -0.00001

Br5 moved by 0.00000 0.01500 0.00000
Cu1 -0.00029 -0.00035 0.00101
Cu2 -0.00020 0.00060 0.00056
Cu3 0.00130 -0.00007 -0.00097
Cu4 0.00029 -0.00035 -0.00101
Cu5 0.00020 0.00060 -0.00056
Cu6 0.00013 0.00047 -0.00038
Cu7 -0.00129 -0.00007 0.00097
Cu8 -0.00013 0.00047 0.00039
Se1 -0.00075 0.00100 0.00051
Se2 0.00075 0.00101 -0.00051
Se3 0.00183 -0.00227 0.00030
Se4 -0.00183 -0.00227 -0.00030
Br1 0.00022 0.00001 0.00008
Br2 0.00015 -0.00008 0.00005
Br3 0.00032 -0.00007 0.00078
Br4 -0.00022 0.00000 -0.00008
Br5 0.00013 -0.02456 0.00004
Br6 -0.00032 -0.00007 -0.00078
Br7 -0.00018 -0.00001 -0.00004
Br8 -0.00013 0.00193 -0.00005
Br9 0.00013 0.00005 0.00000
Br10 0.00017 -0.00008 0.00003
Br11 -0.00015 0.00204 -0.00003
Br12 -0.00013 0.00005 0.00000
Rb1 0.00013 0.00138 -0.00001
Rb2 0.00017 -0.00001 0.00003
Rb3 -0.00028 -0.00003 0.00008
Rb4 0.00011 0.00137 0.00006
Rb5 0.00028 -0.00004 -0.00008
Rb6 0.00145 0.00068 -0.00079
Rb7 -0.00017 -0.00016 -0.00003
Rb8 -0.00013 -0.00015 -0.00002
Rb9 0.00022 -0.00001 0.00001
Rb10 -0.00012 0.01833 -0.00004
Rb11 -0.00145 0.00068 0.00079
Rb12 -0.00022 -0.00001 0.00000

Br5 moved by 0.00000 -0.01500 0.00000
Cu1 -0.00029 -0.00035 0.00101
Cu2 -0.00020 0.00060 0.00056
Cu3 0.00129 -0.00007 -0.00097
Cu4 0.00029 -0.00035 -0.00101
Cu5 0.00020 0.00060 -0.00056
Cu6 0.00013 0.00047 -0.00038
Cu7 -0.00129 -0.00007 0.00097
Cu8 -0.00013 0.00047 0.00039
Se1 -0.00075 0.00100 0.00051
Se2 0.00075 0.00101 -0.00052
Se3 0.00183 -0.00227 0.00030
Se4 -0.00183 -0.00227 -0.00030
Br1 0.00022 0.00000 0.00009
Br2 0.00015 0.00008 0.00005
Br3 0.00032 -0.00007 0.00077
Br4 -0.00022 0.00001 -0.00008
Br5 0.00013 0.02456 0.00004
Br6 -0.00032 -0.00007 -0.00078
Br7 -0.00018 0.00000 -0.00003
Br8 -0.00013 -0.00194 -0.00005
Br9 0.00013 0.00004 0.00000
Br10 0.00018 0.00008 0.00003
Br11 -0.00015 -0.00204 -0.00003
Br12 -0.00013 0.00005 0.00000
Rb1 0.00013 -0.00138 -0.00001
Rb2 0.00017 0.00001 0.00003
Rb3 -0.00028 -0.00004 0.00008
Rb4 0.00011 -0.00137 0.00006
Rb5 0.00028 -0.00004 -0.00008
Rb6 0.00145 0.00068 -0.00079
Rb7 -0.00017 0.00016 -0.00003
Rb8 -0.00013 0.00015 -0.00002
Rb9 0.00022 0.00000 0.00001
Rb10 -0.00012 -0.01832 -0.00004
Rb11 -0.00145 0.00068 0.00079
Rb12 -0.00022 -0.00001 -0.00001

Br5 moved by -0.00034 0.00000 0.01500
Cu1 -0.00021 -0.00039 0.00018
Cu2 -0.00018 0.00060 0.00042
Cu3 0.00141 -0.00007 -0.00122
Cu4 0.00036 -0.00031 -0.00184
Cu5 0.00022 0.00061 -0.00071
Cu6 -0.00002 0.00047 -0.00060
Cu7 -0.00118 -0.00008 0.00072
Cu8 -0.00028 0.00047 0.00017
Se1 -0.00066 0.00106 0.00102
Se2 0.00084 0.00095 0.00000
Se3 0.00175 -0.00236 0.00090
Se4 -0.00191 -0.00219 0.00030
Br1 0.00022 0.00000 0.00154
Br2 0.00014 0.00000 0.00222
Br3 0.00024 -0.00002 0.00237
Br4 -0.00022 0.00000 0.00110
Br5 0.00080 0.00000 -0.03113
Br6 -0.00039 -0.00012 0.00083
Br7 -0.00018 0.00000 0.00114
Br8 -0.00015 0.00000 -0.00216
Br9 0.00012 0.00004 0.00139
Br10 0.00016 0.00000 0.00222
Br11 -0.00013 0.00000 -0.00224
Br12 -0.00014 0.00005 0.00133
Rb1 -0.00028 0.00000 0.01343
Rb2 0.00017 0.00000 -0.00149
Rb3 -0.00029 -0.00004 -0.00128
Rb4 -0.00011 0.00000 0.01308
Rb5 0.00027 -0.00003 -0.00148
Rb6 0.00146 0.00067 -0.00203
Rb7 -0.00017 0.00000 -0.00088
Rb8 -0.00012 0.00000 -0.00089
Rb9 0.00022 -0.00001 -0.00151
Rb10 -0.00012 0.00000 0.00694
Rb11 -0.00144 0.00070 -0.00046
Rb12 -0.00021 -0.00001 -0.00137

Br5 moved by 0.00034 0.00000 -0.01500
Cu1 -0.00036 -0.00031 0.00184
Cu2 -0.00022 0.00061 0.00071
Cu3 0.00118 -0.00008 -0.00072
Cu4 0.00021 -0.00039 -0.00017
Cu5 0.00018 0.00060 -0.00042
Cu6 0.00028 0.00046 -0.00017
Cu7 -0.00141 -0.00006 0.00122
Cu8 0.00002 0.00047 0.00060
Se1 -0.00084 0.00094 0.00000
Se2 0.00066 0.00106 -0.00102
Se3 0.00191 -0.00219 -0.00030
Se4 -0.00175 -0.00236 -0.00090
Br1 0.00021 0.00000 -0.00137
Br2 0.00016 0.00000 -0.00214
Br3 0.00039 -0.00012 -0.00081
Br4 -0.00022 0.00000 -0.00127
Br5 -0.00055 0.00000 0.03120
Br6 -0.00024 -0.00002 -0.00238
Br7 -0.00017 0.00000 -0.00121
Br8 -0.00010 0.00000 0.00211
Br9 0.00014 0.00005 -0.00139
Br10 0.00019 0.00000 -0.00214
Br11 -0.00016 0.00000 0.00212
Br12 -0.00012 0.00004 -0.00133
Rb1 0.00050 0.00000 -0.01295
Rb2 0.00017 0.00000 0.00155
Rb3 -0.00027 -0.00003 0.00144
Rb4 0.00036 0.00000 -0.01345
Rb5 0.00028 -0.00004 0.00132
Rb6 0.00144 0.00070 0.00045
Rb7 -0.00017 0.00000 0.00083
Rb8 -0.00013 0.00000 0.00084
Rb9 0.00021 0.00000 0.00153
Rb10 -0.00010 0.00000 -0.00700
Rb11 -0.00146 0.00067 0.00204
Rb12 -0.00023 -0.00001 0.00136

Br7 moved by 0.01500 0.00000 0.00002
Cu1 -0.00029 -0.00035 0.00101
Cu2 -0.00020 0.00060 0.00056
Cu3 0.00129 -0.00007 -0.00097
Cu4 0.00029 -0.00035 -0.00100
Cu5 0.00020 0.00060 -0.00056
Cu6 0.00013 0.00047 -0.00038
Cu7 -0.00130 -0.00007 0.00097
Cu8 -0.00013 0.00047 0.00039
Se1 -0.00075 0.00100 0.00051
Se2 0.00075 0.00101 -0.00052
Se3 0.00183 -0.00227 0.00030
Se4 -0.00183 -0.00227 -0.00030
Br1 0.00082 0.00000 0.00016
Br2 0.00069 0.00000 0.00002
Br3 0.00032 -0.00007 0.00077
Br4 -0.00022 0.00000 -0.00009
Br5 0.00013 0.00000 0.00003
Br6 -0.00031 -0.00007 -0.00078
Br7 -0.02143 0.00000 0.00112
Br8 0.00029 0.00000 -0.00004
Br9 0.00013 0.00005 0.00000
Br10 0.00018 0.00000 0.00003
Br11 -0.00015 0.00000 -0.00005
Br12 0.00028 0.00005 -0.00004
Rb1 0.00013 0.00000 0.00002
Rb2 0.00053 0.00000 0.00004
Rb3 -0.00028 -0.00004 0.00008
Rb4 0.00012 0.00000 0.00003
Rb5 0.00029 -0.00004 -0.00008
Rb6 0.00145 0.00069 -0.00078
Rb7 -0.00017 0.00000 -0.00002
Rb8 0.00937 0.00000 -0.00018
Rb9 0.00022 0.00000 0.00001
Rb10 -0.00011 0.00000 -0.00003
Rb11 -0.00145 0.00068 0.00079
Rb12 0.00920 -0.00001 -0.00102

Br7 moved by -0.01500 0.00000 -0.00002
Cu1 -0.00029 -0.00035 0.00100
Cu2 -0.00020 0.00060 0.00056
Cu3 0.00130 -0.00007 -0.00097
Cu4 0.00029 -0.00035 -0.00101
Cu5 0.00020 0.00060 -0.00056
Cu6 0.00013 0.00047 -0.00038
Cu7 -0.00129 -0.00007 0.00097
Cu8 -0.00013 0.00047 0.00039
Se1 -0.00075 0.00100 0.00052
Se2 0.00075 0.00101 -0.00051
Se3 0.00183 -0.00227 0.00030
Se4 -0.00183 -0.00227 -0.00030
Br1 -0.00038 0.00000 0.00000
Br2 -0.00039 0.00000 0.00008
Br3 0.00032 -0.00007 0.00078
Br4 -0.00022 0.00000 -0.00008
Br5 0.00012 0.00000 0.00004
Br6 -0.00032 -0.00007 -0.00078
Br7 0.02108 0.00000 -0.00119
Br8 -0.00054 0.00000 -0.00003
Br9 0.00013 0.00005 0.00000
Br10 0.00018 0.00000 0.00004
Br11 -0.00015 0.00000 -0.00004
Br12 -0.00053 0.00005 0.00004
Rb1 0.00013 0.00000 0.00002
Rb2 -0.00019 0.00000 0.00001
Rb3 -0.00028 -0.00004 0.00008
Rb4 0.00010 0.00000 0.00004
Rb5 0.00027 -0.00004 -0.00008
Rb6 0.00145 0.00068 -0.00079
Rb7 -0.00017 0.00000 -0.00003
Rb8 -0.00963 0.00000 0.00065
Rb9 0.00022 -0.00001 0.00000
Rb10 -0.00011 0.00000 -0.00004
Rb11 -0.00145 0.00068 0.00079
Rb12 -0.00963 -0.00001 0.00050

Br7 moved by 0.00000 0.01500 0.00000
Cu1 -0.00029 -0.00035 0.00101
Cu2 -0.00020 0.00060 0.00056
Cu3 0.00129 -0.00007 -0.00097
Cu4 0.00029 -0.00035 -0.00101
Cu5 0.00020 0.00060 -0.00056
Cu6 0.00013 0.00047 -0.00038
Cu7 -0.00129 -0.00007 0.00097
Cu8 -0.00013 0.00047 0.00039
Se1 -0.00075 0.00100 0.00051
Se2 0.00075 0.00101 -0.00051
Se3 0.00183 -0.00227 0.00030
Se4 -0.00183 -0.00227 -0.00030
Br1 0.00022 0.00211 0.00007
Br2 0.00015 0.00191 0.00006
Br3 0.00032 -0.00007 0.00077
Br4 -0.00022 0.00000 -0.00009
Br5 0.00013 -0.00001 0.00004
Br6 -0.00032 -0.00008 -0.00078
Br7 -0.00018 -0.02459 -0.00004
Br8 -0.00013 -0.00008 -0.00004
Br9 0.00013 0.00005 0.00000
Br10 0.00018 0.00000 0.00003
Br11 -0.00015 0.00000 -0.00005
Br12 -0.00013 -0.00003 0.00001
Rb1 0.00013 0.00000 0.00002
Rb2 0.00019 0.01828 0.00003
Rb3 -0.00028 -0.00003 0.00008
Rb4 0.00011 -0.00015 0.00003
Rb5 0.00028 -0.00021 -0.00007
Rb6 0.00145 0.00068 -0.00079
Rb7 -0.00017 0.00000 -0.00003
Rb8 -0.00013 0.00139 -0.00005
Rb9 0.00022 0.00000 0.00001
Rb10 -0.00011 -0.00001 -0.00003
Rb11 -0.00145 0.00068 0.00079
Rb12 -0.00022 0.00139 0.00002

Br7 moved by 0.00000 -0.01500 0.00000
Cu1 -0.00029 -0.00035 0.00101
Cu2 -0.00020 0.00060 0.00056
Cu3 0.00130 -0.00007 -0.00097
Cu4 0.00029 -0.00035 -0.00101
Cu5 0.00020 0.00060 -0.00056
Cu6 0.00013 0.00047 -0.00038
Cu7 -0.00129 -0.00007 0.00097
Cu8 -0.00013 0.00047 0.00039
Se1 -0.00075 0.00100 0.00051
Se2 0.00075 0.00101 -0.00051
Se3 0.00183 -0.00227 0.00030
Se4 -0.00183 -0.00227 -0.00030
Br1 0.00022 -0.00210 0.00007
Br2 0.00015 -0.00192 0.00006
Br3 0.00032 -0.00007 0.00077
Br4 -0.00022 0.00000 -0.00009
Br5 0.00013 0.00001 0.00004
Br6 -0.00032 -0.00006 -0.00078
Br7 -0.00019 0.02459 -0.00004
Br8 -0.00013 0.00008 -0.00004
Br9 0.00013 0.00005 0.00000
Br10 0.00018 0.00000 0.00003
Br11 -0.00015 0.00000 -0.00005
Br12 -0.00013 0.00012 0.00001
Rb1 0.00013 0.00000 0.00002
Rb2 0.00019 -0.01828 0.00003
Rb3 -0.00028 -0.00004 0.00008
Rb4 0.00011 0.00015 0.00003
Rb5 0.00028 0.00013 -0.00007
Rb6 0.00145 0.00069 -0.00079
Rb7 -0.00017 0.00000 -0.00003
Rb8 -0.00013 -0.00138 -0.00005
Rb9 0.00022 0.00000 0.00001
Rb10 -0.00011 0.00001 -0.00003
Rb11 -0.00145 0.00068 0.00079
Rb12 -0.00022 -0.00141 0.00002

Br7 moved by -0.00034 0.00000 0.01500
Cu1 -0.00021 -0.00039 0.00017
Cu2 -0.00018 0.00059 0.00041
Cu3 0.00142 -0.00006 -0.00122
Cu4 0.00035 -0.00032 -0.00177
Cu5 0.00022 0.00061 -0.00071
Cu6 -0.00002 0.00046 -0.00059
Cu7 -0.00118 -0.00007 0.00073
Cu8 -0.00028 0.00046 0.00017
Se1 -0.00066 0.00107 0.00103
Se2 0.00084 0.00094 -0.00001
Se3 0.00175 -0.00236 0.00090
Se4 -0.00191 -0.00217 0.00031
Br1 0.00027 0.00000 -0.00210
Br2 0.00010 0.00000 -0.00209
Br3 0.00024 -0.00002 0.00238
Br4 -0.00022 0.00000 0.00132
Br5 0.00012 0.00000 0.00121
Br6 -0.00038 -0.00011 0.00059
Br7 0.00151 0.00000 -0.03092
Br8 -0.00015 0.00000 0.00215
Br9 0.00012 0.00004 0.00134
Br10 0.00017 0.00000 0.00141
Br11 -0.00015 0.00000 0.00140
Br12 -0.00016 0.00005 0.00213
Rb1 0.00013 0.00000 -0.00135
Rb2 0.00019 0.00000 0.00701
Rb3 -0.00029 -0.00004 -0.00131
Rb4 0.00011 0.00000 -0.00083
Rb5 0.00027 -0.00003 -0.00093
Rb6 0.00146 0.00066 -0.00218
Rb7 -0.00017 0.00000 -0.00143
Rb8 -0.00079 0.00000 0.01334
Rb9 0.00022 0.00000 -0.00138
Rb10 -0.00011 0.00000 -0.00155
Rb11 -0.00144 0.00070 -0.00045
Rb12 -0.00121 -0.00001 0.01283

Br7 moved by 0.00034 0.00000 -0.01500
Cu1 -0.00036 -0.00031 0.00184
Cu2 -0.00022 0.00061 0.00071
Cu3 0.00117 -0.00009 -0.00072
Cu4 0.00022 -0.00039 -0.00025
Cu5 0.00018 0.00060 -0.00042
Cu6 0.00028 0.00047 -0.00017
Cu7 -0.00141 -0.00007 0.00121
Cu8 0.00002 0.00048 0.00060
Se1 -0.00084 0.00094 0.00000
Se2 0.00066 0.00108 -0.00102
Se3 0.00191 -0.00219 -0.00030
Se4 -0.00176 -0.00238 -0.00091
Br1 0.00017 0.00000 0.00229
Br2 0.00020 0.00000 0.00216
Br3 0.00040 -0.00012 -0.00083
Br4 -0.00022 0.00000 -0.00149
Br5 0.00013 0.00000 -0.00114
Br6 -0.00025 -0.00003 -0.00213
Br7 -0.00187 0.00000 0.03086
Br8 -0.00010 0.00000 -0.00221
Br9 0.00014 0.00005 -0.00134
Br10 0.00018 0.00000 -0.00135
Br11 -0.00015 0.00000 -0.00149
Br12 -0.00010 0.00004 -0.00213
Rb1 0.00012 0.00000 0.00139
Rb2 0.00015 0.00000 -0.00697
Rb3 -0.00027 -0.00003 0.00147
Rb4 0.00011 0.00000 0.00090
Rb5 0.00028 -0.00004 0.00077
Rb6 0.00144 0.00071 0.00060
Rb7 -0.00017 0.00000 0.00137
Rb8 0.00050 0.00000 -0.01295
Rb9 0.00021 0.00000 0.00140
Rb10 -0.00011 0.00000 0.00149
Rb11 -0.00146 0.00067 0.00203
Rb12 0.00082 -0.00001 -0.01328

Br9 moved by 0.01500 0.00000 0.00002
Cu1 -0.00023 -0.00035 0.00096
Cu2 -0.00020 0.00060 0.00056
Cu3 0.00131 -0.00007 -0.00098
Cu4 0.00029 -0.00035 -0.00100
Cu5 0.00021 0.00059 -0.00056
Cu6 0.00013 0.00047 -0.00038
Cu7 -0.00129 -0.00005 0.00098
Cu8 -0.00014 0.00047 0.00039
Se1 -0.00076 0.00102 0.00057
Se2 0.00076 0.00100 -0.00053
Se3 0.00192 -0.00219 0.00017
Se4 -0.00184 -0.00228 -0.00030
Br1 0.00022 0.00000 0.00008
Br2 0.00015 0.00000 0.00004
Br3 0.00084 -0.00007 0.00106
Br4 0.00028 0.00001 -0.00017
Br5 0.00013 0.00000 0.00002
Br6 -0.00032 -0.00007 -0.00078
Br7 -0.00018 0.00000 -0.00004
Br8 -0.00013 0.00000 -0.00004
Br9 -0.02063 0.00007 0.00424
Br10 0.00058 0.00000 0.00001
Br11 -0.00014 0.00000 -0.00006
Br12 -0.00013 0.00005 -0.00001
Rb1 0.00013 0.00000 0.00003
Rb2 0.00017 0.00000 0.00003
Rb3 0.00019 -0.00004 0.00015
Rb4 0.00011 0.00000 0.00004
Rb5 0.00028 -0.00004 -0.00007
Rb6 0.00145 0.00068 -0.00078
Rb7 -0.00017 0.00000 -0.00004
Rb8 -0.00013 0.00000 -0.00001
Rb9 0.00937 0.00000 -0.00184
Rb10 -0.00011 0.00000 -0.00002
Rb11 0.00808 0.00055 -0.00173
Rb12 -0.00022 -0.00001 0.00000

Br9 moved by -0.01500 0.00000 -0.00002
Cu1 -0.00034 -0.00036 0.00106
Cu2 -0.00020 0.00060 0.00057
Cu3 0.00128 -0.00007 -0.00097
Cu4 0.00029 -0.00035 -0.00101
Cu5 0.00019 0.00062 -0.00057
Cu6 0.00013 0.00046 -0.00039
Cu7 -0.00130 -0.00009 0.00096
Cu8 -0.00012 0.00047 0.00038
Se1 -0.00074 0.00099 0.00046
Se2 0.00074 0.00101 -0.00050
Se3 0.00175 -0.00235 0.00043
Se4 -0.00183 -0.00227 -0.00030
Br1 0.00022 0.00000 0.00009
Br2 0.00015 0.00000 0.00006
Br3 -0.00021 -0.00006 0.00049
Br4 -0.00073 0.00000 0.00000
Br5 0.00012 0.00000 0.00004
Br6 -0.00032 -0.00007 -0.00077
Br7 -0.00018 0.00000 -0.00002
Br8 -0.00013 0.00000 -0.00003
Br9 0.02090 0.00002 -0.00426
Br10 -0.00023 0.00000 0.00005
Br11 -0.00015 0.00000 -0.00004
Br12 -0.00013 0.00005 0.00001
Rb1 0.00012 0.00000 0.00001
Rb2 0.00017 0.00000 0.00002
Rb3 -0.00074 -0.00003 0.00001
Rb4 0.00011 0.00000 0.00002
Rb5 0.00028 -0.00004 -0.00009
Rb6 0.00145 0.00068 -0.00080
Rb7 -0.00018 0.00000 -0.00002
Rb8 -0.00013 0.00000 -0.00003
Rb9 -0.00892 -0.00001 0.00135
Rb10 -0.00011 0.00000 -0.00004
Rb11 -0.01102 0.00081 0.00381
Rb12 -0.00022 -0.00001 -0.00001

Br9 moved by 0.00000 0.01500 0.00000
Cu1 -0.00025 -0.00026 0.00096
Cu2 -0.00020 0.00060 0.00056
Cu3 0.00130 -0.00008 -0.00099
Cu4 0.00029 -0.00035 -0.00100
Cu5 0.00021 0.00059 -0.00056
Cu6 0.00015 0.00045 -0.00038
Cu7 -0.00132 -0.00007 0.00096
Cu8 -0.00014 0.00047 0.00040
Se1 -0.00081 0.00104 0.00039
Se2 0.00074 0.00101 -0.00052
Se3 0.00177 -0.00221 0.00039
Se4 -0.00184 -0.00227 -0.00030
Br1 0.00022 0.00000 0.00008
Br2 0.00015 0.00000 0.00004
Br3 0.00037 0.00196 0.00087
Br4 -0.00022 0.00183 -0.00010
Br5 0.00013 0.00000 0.00003
Br6 -0.00032 -0.00007 -0.00078
Br7 -0.00018 0.00000 -0.00004
Br8 -0.00013 0.00000 -0.00004
Br9 0.00019 -0.02444 0.00014
Br10 0.00018 -0.00008 0.00003
Br11 -0.00015 -0.00001 -0.00005
Br12 -0.00013 0.00005 -0.00001
Rb1 0.00013 0.00000 0.00003
Rb2 0.00017 0.00000 0.00003
Rb3 -0.00034 0.01777 0.00005
Rb4 0.00011 0.00000 0.00004
Rb5 0.00028 -0.00004 -0.00007
Rb6 0.00145 0.00068 -0.00078
Rb7 -0.00017 -0.00014 -0.00002
Rb8 -0.00013 0.00000 -0.00002
Rb9 0.00021 0.00136 0.00004
Rb10 -0.00011 0.00000 -0.00003
Rb11 -0.00140 0.00219 0.00066
Rb12 -0.00022 -0.00001 0.00000

Br9 moved by 0.00000 -0.01500 0.00000
Cu1 -0.00033 -0.00045 0.00103
Cu2 -0.00020 0.00060 0.00056
Cu3 0.00129 -0.00006 -0.00095
Cu4 0.00028 -0.00035 -0.00101
Cu5 0.00019 0.00061 -0.00056
Cu6 0.00011 0.00049 -0.00039
Cu7 -0.00127 -0.00008 0.00098
Cu8 -0.00011 0.00046 0.00038
Se1 -0.00069 0.00097 0.00064
Se2 0.00076 0.00100 -0.00051
Se3 0.00190 -0.00233 0.00021
Se4 -0.00183 -0.00227 -0.00030
Br1 0.00022 0.00000 0.00009
Br2 0.00015 0.00000 0.00005
Br3 0.00027 -0.00209 0.00072
Br4 -0.00022 -0.00183 -0.00010
Br5 0.00013 0.00000 0.00004
Br6 -0.00032 -0.00007 -0.00077
Br7 -0.00018 0.00000 -0.00003
Br8 -0.00013 0.00000 -0.00003
Br9 0.00014 0.02453 -0.00012
Br10 0.00017 0.00007 0.00004
Br11 -0.00015 0.00000 -0.00004
Br12 -0.00013 0.00005 0.00001
Rb1 0.00013 0.00001 0.00002
Rb2 0.00017 0.00000 0.00002
Rb3 -0.00030 -0.01784 0.00007
Rb4 0.00011 0.00000 0.00003
Rb5 0.00028 -0.00004 -0.00008
Rb6 0.00145 0.00068 -0.00079
Rb7 -0.00017 0.00014 -0.00003
Rb8 -0.00013 0.00000 -0.00003
Rb9 0.00021 -0.00137 0.00003
Rb10 -0.00011 0.00000 -0.00004
Rb11 -0.00149 -0.00083 0.00086
Rb12 -0.00022 -0.00001 -0.00001

Br9 moved by -0.00034 0.00000 0.01500
Cu1 -0.00038 -0.00025 0.00151
Cu2 -0.00019 0.00059 0.00044
Cu3 0.00141 -0.00016 -0.00115
Cu4 0.00035 -0.00032 -0.00184
Cu5 0.00022 0.00066 -0.00076
Cu6 -0.00007 0.00060 -0.00059
Cu7 -0.00113 -0.00022 0.00073
Cu8 -0.00029 0.00055 0.00021
Se1 -0.00070 0.00118 0.00080
Se2 0.00084 0.00093 0.00003
Se3 0.00182 -0.00264 0.00093
Se4 -0.00191 -0.00217 0.00029
Br1 0.00022 0.00000 0.00144
Br2 0.00015 0.00000 0.00139
Br3 0.00063 -0.00014 -0.00160
Br4 -0.00035 0.00000 -0.00223
Br5 0.00012 0.00000 0.00143
Br6 -0.00039 -0.00011 0.00075
Br7 -0.00018 0.00000 0.00131
Br8 -0.00013 0.00000 0.00130
Br9 0.00492 0.00018 -0.03065
Br10 0.00013 0.00000 0.00216
Br11 -0.00015 0.00000 0.00108
Br12 -0.00014 0.00005 0.00130
Rb1 0.00013 0.00000 -0.00145
Rb2 0.00017 0.00000 -0.00132
Rb3 -0.00017 -0.00004 0.00731
Rb4 0.00011 0.00000 -0.00132
Rb5 0.00027 -0.00003 -0.00142
Rb6 0.00146 0.00067 -0.00199
Rb7 -0.00017 0.00000 -0.00085
Rb8 -0.00012 0.00000 -0.00137
Rb9 -0.00153 0.00000 0.01278
Rb10 -0.00011 0.00000 -0.00135
Rb11 -0.00463 0.00066 0.01402
Rb12 -0.00021 -0.00001 -0.00135

Br9 moved by 0.00034 0.00000 -0.01500
Cu1 -0.00019 -0.00045 0.00051
Cu2 -0.00021 0.00061 0.00068
Cu3 0.00118 0.00001 -0.00079
Cu4 0.00022 -0.00039 -0.00017
Cu5 0.00019 0.00054 -0.00037
Cu6 0.00032 0.00033 -0.00018
Cu7 -0.00146 0.00007 0.00121
Cu8 0.00004 0.00038 0.00056
Se1 -0.00081 0.00083 0.00022
Se2 0.00067 0.00108 -0.00106
Se3 0.00185 -0.00190 -0.00034
Se4 -0.00176 -0.00238 -0.00090
Br1 0.00022 0.00000 -0.00127
Br2 0.00015 0.00000 -0.00130
Br3 0.00001 0.00001 0.00312
Br4 -0.00009 0.00000 0.00208
Br5 0.00013 0.00000 -0.00136
Br6 -0.00024 -0.00003 -0.00231
Br7 -0.00017 0.00000 -0.00138
Br8 -0.00012 0.00000 -0.00137
Br9 -0.00463 -0.00008 0.03064
Br10 0.00023 0.00000 -0.00210
Br11 -0.00014 0.00000 -0.00117
Br12 -0.00012 0.00004 -0.00130
Rb1 0.00012 0.00000 0.00150
Rb2 0.00017 0.00000 0.00137
Rb3 -0.00039 -0.00003 -0.00714
Rb4 0.00011 0.00000 0.00138
Rb5 0.00028 -0.00004 0.00126
Rb6 0.00144 0.00070 0.00041
Rb7 -0.00017 0.00000 0.00079
Rb8 -0.00013 0.00000 0.00132
Rb9 0.00205 -0.00001 -0.01320
Rb10 -0.00011 0.00000 0.00129
Rb11 0.00159 0.00069 -0.01200
Rb12 -0.00023 -0.00001 0.00134

Rb1 moved by 0.01500 0.00000 0.00002
Cu1 -0.00029 -0.00035 0.00101
Cu2 -0.00020 0.00060 0.00056
Cu3 0.00130 -0.00007 -0.00097
Cu4 0.00029 -0.00035 -0.00101
Cu5 0.00020 0.00060 -0.00056
Cu6 0.00013 0.00047 -0.00038
Cu7 -0.00129 -0.00007 0.00097
Cu8 -0.00013 0.00047 0.00039
Se1 -0.00075 0.00100 0.00052
Se2 0.00075 0.00101 -0.00051
Se3 0.00183 -0.00227 0.00030
Se4 -0.00183 -0.00227 -0.00030
Br1 0.00022 0.00000 0.00009
Br2 0.00015 0.00000 0.00005
Br3 0.00032 -0.00007 0.00078
Br4 -0.00021 0.00000 -0.00008
Br5 0.00972 0.00000 -0.00037
Br6 -0.00032 -0.00007 -0.00078
Br7 -0.00017 0.00000 -0.00003
Br8 -0.00012 0.00000 -0.00003
Br9 0.00013 0.00005 0.00000
Br10 0.00967 0.00000 -0.00012
Br11 0.00020 0.00000 -0.00006
Br12 -0.00013 0.00005 0.00000
Rb1 -0.02104 0.00000 0.00057
Rb2 0.00017 0.00000 0.00002
Rb3 -0.00028 -0.00004 0.00008
Rb4 0.00004 0.00000 0.00003
Rb5 0.00028 -0.00004 -0.00008
Rb6 0.00145 0.00068 -0.00079
Rb7 0.00078 0.00000 0.00003
Rb8 -0.00013 0.00000 -0.00002
Rb9 0.00015 0.00000 0.00001
Rb10 0.00080 0.00000 -0.00006
Rb11 -0.00145 0.00068 0.00079
Rb12 -0.00022 -0.00001 -0.00001

Rb1 moved by -0.01500 0.00000 -0.00002
Cu1 -0.00029 -0.00035 0.00101
Cu2 -0.00020 0.00060 0.00056
Cu3 0.00129 -0.00007 -0.00097
Cu4 0.00029 -0.00035 -0.00100
Cu5 0.00020 0.00060 -0.00056
Cu6 0.00013 0.00047 -0.00038
Cu7 -0.00130 -0.00007 0.00097
Cu8 -0.00013 0.00047 0.00039
Se1 -0.00075 0.00100 0.00051
Se2 0.00075 0.00101 -0.00052
Se3 0.00183 -0.00227 0.00030
Se4 -0.00183 -0.00227 -0.00030
Br1 0.00022 0.00000 0.00008
Br2 0.00015 0.00000 0.00004
Br3 0.00032 -0.00007 0.00077
Br4 -0.00023 0.00000 -0.00009
Br5 -0.00947 0.00000 -0.00007
Br6 -0.00032 -0.00007 -0.00078
Br7 -0.00018 0.00000 -0.00003
Br8 -0.00013 0.00000 -0.00004
Br9 0.00013 0.00005 0.00000
Br10 -0.00932 0.00000 0.00069
Br11 -0.00049 0.00000 -0.00003
Br12 -0.00013 0.00005 0.00000
Rb1 0.02130 0.00000 -0.00052
Rb2 0.00017 0.00000 0.00003
Rb3 -0.00028 -0.00004 0.00008
Rb4 0.00018 0.00000 0.00004
Rb5 0.00028 -0.00004 -0.00008
Rb6 0.00145 0.00068 -0.00079
Rb7 -0.00112 0.00000 -0.00007
Rb8 -0.00013 0.00000 -0.00002
Rb9 0.00029 0.00000 0.00000
Rb10 -0.00102 0.00000 -0.00002
Rb11 -0.00145 0.00068 0.00079
Rb12 -0.00022 -0.00001 0.00000

Rb1 moved by 0.00000 0.01500 0.00000
Cu1 -0.00029 -0.00035 0.00101
Cu2 -0.00020 0.00060 0.00056
Cu3 0.00129 -0.00007 -0.00097
Cu4 0.00029 -0.00035 -0.00101
Cu5 0.00020 0.00060 -0.00056
Cu6 0.00013 0.00047 -0.00038
Cu7 -0.00129 -0.00007 0.00097
Cu8 -0.00013 0.00047 0.00039
Se1 -0.00075 0.00100 0.00051
Se2 0.00075 0.00101 -0.00051
Se3 0.00183 -0.00227 0.00030
Se4 -0.00183 -0.00227 -0.00030
Br1 0.00022 0.00000 0.00009
Br2 0.00015 -0.00001 0.00005
Br3 0.00032 -0.00007 0.00077
Br4 -0.00022 -0.00016 -0.00009
Br5 0.00012 0.00138 0.00006
Br6 -0.00032 -0.00007 -0.00077
Br7 -0.00018 0.00000 -0.00003
Br8 -0.00013 -0.00015 -0.00003
Br9 0.00013 0.00004 0.00000
Br10 0.00018 0.00138 0.00000
Br11 -0.00016 0.01831 -0.00005
Br12 -0.00013 0.00005 0.00000
Rb1 0.00013 -0.02626 0.00003
Rb2 0.00017 0.00000 0.00003
Rb3 -0.00028 -0.00004 0.00008
Rb4 0.00011 -0.00016 0.00004
Rb5 0.00028 -0.00004 -0.00008
Rb6 0.00145 0.00068 -0.00079
Rb7 -0.00017 0.00299 0.00000
Rb8 -0.00013 -0.00001 -0.00002
Rb9 0.00022 -0.00016 0.00000
Rb10 -0.00011 0.00285 -0.00006
Rb11 -0.00145 0.00068 0.00079
Rb12 -0.00022 -0.00001 -0.00001

Rb1 moved by 0.00000 -0.01500 0.00000
Cu1 -0.00029 -0.00035 0.00101
Cu2 -0.00020 0.00060 0.00056
Cu3 0.00129 -0.00007 -0.00097
Cu4 0.00029 -0.00035 -0.00100
Cu5 0.00020 0.00060 -0.00056
Cu6 0.00013 0.00047 -0.00038
Cu7 -0.00129 -0.00007 0.00097
Cu8 -0.00013 0.00047 0.00039
Se1 -0.00075 0.00100 0.00051
Se2 0.00075 0.00101 -0.00052
Se3 0.00183 -0.00227 0.00030
Se4 -0.00183 -0.00227 -0.00030
Br1 0.00022 0.00000 0.00008
Br2 0.00015 0.00000 0.00004
Br3 0.00032 -0.00007 0.00078
Br4 -0.00022 0.00017 -0.00009
Br5 0.00012 -0.00138 0.00007
Br6 -0.00032 -0.00007 -0.00078
Br7 -0.00018 0.00000 -0.00003
Br8 -0.00013 0.00015 -0.00003
Br9 0.00013 0.00005 0.00000
Br10 0.00018 -0.00139 0.00000
Br11 -0.00016 -0.01831 -0.00005
Br12 -0.00013 0.00005 0.00000
Rb1 0.00013 0.02627 0.00003
Rb2 0.00017 0.00000 0.00003
Rb3 -0.00028 -0.00003 0.00008
Rb4 0.00011 0.00017 0.00004
Rb5 0.00028 -0.00004 -0.00008
Rb6 0.00145 0.00068 -0.00079
Rb7 -0.00017 -0.00300 0.00000
Rb8 -0.00013 0.00001 -0.00002
Rb9 0.00022 0.00016 0.00000
Rb10 -0.00011 -0.00285 -0.00006
Rb11 -0.00145 0.00068 0.00079
Rb12 -0.00022 -0.00001 0.00000

Rb1 moved by -0.00034 0.00000 0.01500
Cu1 -0.00036 -0.00031 0.00183
Cu2 -0.00022 0.00061 0.00071
Cu3 0.00118 -0.00008 -0.00072
Cu4 0.00021 -0.00039 -0.00017
Cu5 0.00018 0.00060 -0.00042
Cu6 0.00028 0.00046 -0.00017
Cu7 -0.00141 -0.00006 0.00122
Cu8 0.00002 0.00047 0.00060
Se1 -0.00084 0.00094 0.00000
Se2 0.00066 0.00107 -0.00103
Se3 0.00191 -0.00218 -0.00030
Se4 -0.00175 -0.00236 -0.00090
Br1 0.00022 0.00000 -0.00133
Br2 0.00015 0.00000 -0.00148
Br3 0.00039 -0.00011 -0.00080
Br4 -0.00021 0.00000 -0.00095
Br5 -0.00024 0.00000 0.01300
Br6 -0.00024 -0.00002 -0.00238
Br7 -0.00017 0.00000 -0.00140
Br8 -0.00013 0.00000 -0.00090
Br9 0.00014 0.00005 -0.00147
Br10 -0.00050 0.00000 0.01340
Br11 -0.00017 0.00000 0.00691
Br12 -0.00012 0.00004 -0.00135
Rb1 0.00122 0.00000 -0.03305
Rb2 0.00017 0.00000 0.00144
Rb3 -0.00027 -0.00003 0.00138
Rb4 0.00011 0.00000 0.00288
Rb5 0.00028 -0.00004 0.00132
Rb6 0.00144 0.00070 0.00045
Rb7 -0.00016 0.00000 -0.00204
Rb8 -0.00013 0.00000 0.00129
Rb9 0.00021 -0.00001 0.00286
Rb10 -0.00016 0.00000 -0.00187
Rb11 -0.00146 0.00067 0.00205
Rb12 -0.00023 -0.00001 0.00138

Rb1 moved by 0.00034 0.00000 -0.01500
Cu1 -0.00021 -0.00039 0.00018
Cu2 -0.00018 0.00060 0.00042
Cu3 0.00141 -0.00007 -0.00122
Cu4 0.00036 -0.00031 -0.00184
Cu5 0.00022 0.00061 -0.00071
Cu6 -0.00002 0.00047 -0.00060
Cu7 -0.00118 -0.00008 0.00072
Cu8 -0.00028 0.00047 0.00017
Se1 -0.00066 0.00107 0.00102
Se2 0.00084 0.00095 0.00000
Se3 0.00175 -0.00236 0.00090
Se4 -0.00191 -0.00219 0.00030
Br1 0.00022 0.00000 0.00150
Br2 0.00015 0.00000 0.00157
Br3 0.00024 -0.00002 0.00235
Br4 -0.00023 0.00000 0.00078
Br5 0.00052 0.00000 -0.01338
Br6 -0.00039 -0.00012 0.00083
Br7 -0.00018 0.00000 0.00133
Br8 -0.00013 0.00000 0.00083
Br9 0.00012 0.00004 0.00147
Br10 0.00081 0.00000 -0.01289
Br11 -0.00012 0.00000 -0.00700
Br12 -0.00014 0.00005 0.00135
Rb1 -0.00095 0.00000 0.03309
Rb2 0.00017 0.00000 -0.00139
Rb3 -0.00029 -0.00004 -0.00122
Rb4 0.00011 0.00000 -0.00284
Rb5 0.00027 -0.00003 -0.00147
Rb6 0.00146 0.00067 -0.00203
Rb7 -0.00019 0.00000 0.00196
Rb8 -0.00012 0.00000 -0.00133
Rb9 0.00023 0.00000 -0.00282
Rb10 -0.00007 0.00000 0.00183
Rb11 -0.00144 0.00070 -0.00048
Rb12 -0.00021 -0.00001 -0.00139

Rb2 moved by 0.01500 0.00000 0.00002
Cu1 -0.00029 -0.00035 0.00101
Cu2 -0.00020 0.00060 0.00056
Cu3 0.00129 -0.00007 -0.00097
Cu4 0.00029 -0.00035 -0.00100
Cu5 0.00020 0.00060 -0.00056
Cu6 0.00013 0.00047 -0.00038
Cu7 -0.00129 -0.00007 0.00097
Cu8 -0.00013 0.00047 0.00039
Se1 -0.00075 0.00100 0.00051
Se2 0.00075 0.00101 -0.00052
Se3 0.00183 -0.00227 0.00030
Se4 -0.00183 -0.00227 -0.00030
Br1 0.01017 0.00000 0.00065
Br2 0.00995 0.00000 0.00071
Br3 0.00032 -0.00007 0.00077
Br4 -0.00022 0.00000 -0.00009
Br5 0.00013 0.00000 0.00003
Br6 -0.00031 -0.00007 -0.00078
Br7 0.00019 0.00000 0.00000
Br8 -0.00012 0.00000 -0.00004
Br9 0.00013 0.00005 0.00000
Br10 0.00017 0.00000 0.00003
Br11 -0.00015 0.00000 -0.00005
Br12 -0.00012 0.00005 0.00000
Rb1 0.00013 0.00000 0.00003
Rb2 -0.02166 0.00000 -0.00119
Rb3 -0.00028 -0.00004 0.00008
Rb4 0.00004 0.00000 0.00003
Rb5 0.00020 -0.00004 -0.00008
Rb6 0.00145 0.00068 -0.00079
Rb7 -0.00017 0.00000 -0.00002
Rb8 0.00082 0.00000 0.00002
Rb9 0.00022 0.00000 0.00001
Rb10 -0.00011 0.00000 -0.00003
Rb11 -0.00145 0.00068 0.00079
Rb12 0.00067 -0.00001 -0.00009

Rb2 moved by -0.01500 0.00000 -0.00002
Cu1 -0.00029 -0.00035 0.00100
Cu2 -0.00020 0.00060 0.00056
Cu3 0.00130 -0.00007 -0.00097
Cu4 0.00029 -0.00035 -0.00101
Cu5 0.00020 0.00060 -0.00056
Cu6 0.00013 0.00047 -0.00039
Cu7 -0.00129 -0.00007 0.00097
Cu8 -0.00013 0.00047 0.00038
Se1 -0.00075 0.00100 0.00052
Se2 0.00075 0.00101 -0.00051
Se3 0.00183 -0.00227 0.00030
Se4 -0.00183 -0.00227 -0.00030
Br1 -0.00974 0.00000 -0.00100
Br2 -0.00965 0.00000 -0.00010
Br3 0.00032 -0.00007 0.00078
Br4 -0.00022 0.00000 -0.00008
Br5 0.00012 0.00000 0.00004
Br6 -0.00032 -0.00007 -0.00077
Br7 -0.00053 0.00000 -0.00007
Br8 -0.00013 0.00000 -0.00003
Br9 0.00013 0.00005 0.00000
Br10 0.00017 0.00000 0.00004
Br11 -0.00015 0.00000 -0.00004
Br12 -0.00014 0.00005 0.00000
Rb1 0.00013 0.00000 0.00002
Rb2 0.02201 0.00000 0.00125
Rb3 -0.00028 -0.00004 0.00008
Rb4 0.00018 0.00000 0.00003
Rb5 0.00035 -0.00004 -0.00007
Rb6 0.00145 0.00068 -0.00079
Rb7 -0.00017 0.00000 -0.00003
Rb8 -0.00108 0.00000 -0.00005
Rb9 0.00022 0.00000 0.00000
Rb10 -0.00011 0.00000 -0.00004
Rb11 -0.00145 0.00068 0.00079
Rb12 -0.00111 -0.00001 0.00007

Rb2 moved by 0.00000 0.01500 0.00000
Cu1 -0.00029 -0.00035 0.00101
Cu2 -0.00020 0.00060 0.00056
Cu3 0.00130 -0.00007 -0.00097
Cu4 0.00029 -0.00035 -0.00101
Cu5 0.00020 0.00060 -0.00056
Cu6 0.00013 0.00047 -0.00038
Cu7 -0.00129 -0.00007 0.00097
Cu8 -0.00013 0.00047 0.00039
Se1 -0.00075 0.00100 0.00051
Se2 0.00075 0.00101 -0.00051
Se3 0.00183 -0.00227 0.00030
Se4 -0.00183 -0.00227 -0.00030
Br1 0.00022 0.00134 0.00012
Br2 0.00015 0.00134 0.00001
Br3 0.00032 -0.00007 0.00077
Br4 -0.00022 0.00000 -0.00009
Br5 0.00013 -0.00001 0.00003
Br6 -0.00032 -0.00008 -0.00078
Br7 -0.00019 0.01828 -0.00004
Br8 -0.00013 -0.00016 -0.00004
Br9 0.00013 0.00004 0.00000
Br10 0.00018 0.00000 0.00003
Br11 -0.00015 0.00000 -0.00005
Br12 -0.00013 -0.00009 0.00001
Rb1 0.00013 0.00000 0.00002
Rb2 0.00018 -0.02609 0.00003
Rb3 -0.00028 -0.00004 0.00008
Rb4 0.00011 -0.00017 0.00003
Rb5 0.00028 -0.00021 -0.00007
Rb6 0.00145 0.00068 -0.00079
Rb7 -0.00017 0.00000 -0.00003
Rb8 -0.00013 0.00300 0.00000
Rb9 0.00022 -0.00001 0.00001
Rb10 -0.00011 -0.00001 -0.00003
Rb11 -0.00145 0.00068 0.00079
Rb12 -0.00022 0.00279 -0.00003

Rb2 moved by 0.00000 -0.01500 0.00000
Cu1 -0.00029 -0.00035 0.00101
Cu2 -0.00020 0.00060 0.00056
Cu3 0.00129 -0.00007 -0.00097
Cu4 0.00029 -0.00035 -0.00101
Cu5 0.00020 0.00060 -0.00056
Cu6 0.00013 0.00047 -0.00038
Cu7 -0.00129 -0.00007 0.00097
Cu8 -0.00013 0.00047 0.00039
Se1 -0.00075 0.00100 0.00051
Se2 0.00075 0.00101 -0.00051
Se3 0.00183 -0.00227 0.00030
Se4 -0.00183 -0.00227 -0.00030
Br1 0.00022 -0.00133 0.00012
Br2 0.00015 -0.00135 0.00001
Br3 0.00032 -0.00007 0.00078
Br4 -0.00022 0.00000 -0.00008
Br5 0.00013 0.00001 0.00004
Br6 -0.00032 -0.00006 -0.00078
Br7 -0.00019 -0.01829 -0.00004
Br8 -0.00013 0.00016 -0.00004
Br9 0.00013 0.00005 0.00000
Br10 0.00017 0.00000 0.00003
Br11 -0.00015 0.00000 -0.00005
Br12 -0.00013 0.00018 0.00001
Rb1 0.00013 0.00000 0.00002
Rb2 0.00019 0.02609 0.00004
Rb3 -0.00028 -0.00004 0.00008
Rb4 0.00011 0.00017 0.00003
Rb5 0.00028 0.00014 -0.00007
Rb6 0.00145 0.00069 -0.00079
Rb7 -0.00017 0.00000 -0.00003
Rb8 -0.00013 -0.00299 0.00000
Rb9 0.00022 0.00000 0.00001
Rb10 -0.00011 0.00001 -0.00003
Rb11 -0.00145 0.00068 0.00079
Rb12 -0.00022 -0.00280 -0.00003

Rb2 moved by -0.00034 0.00000 0.01500
Cu1 -0.00036 -0.00031 0.00184
Cu2 -0.00022 0.00061 0.00071
Cu3 0.00118 -0.00007 -0.00073
Cu4 0.00021 -0.00040 -0.00013
Cu5 0.00018 0.00060 -0.00042
Cu6 0.00028 0.00046 -0.00017
Cu7 -0.00141 -0.00006 0.00122
Cu8 0.00002 0.00047 0.00060
Se1 -0.00084 0.00095 0.00001
Se2 0.00066 0.00106 -0.00103
Se3 0.00192 -0.00219 -0.00030
Se4 -0.00175 -0.00235 -0.00089
Br1 0.00081 0.00000 0.01335
Br2 0.00029 0.00000 0.01367
Br3 0.00040 -0.00012 -0.00083
Br4 -0.00022 0.00000 -0.00149
Br5 0.00013 0.00000 -0.00149
Br6 -0.00024 -0.00002 -0.00252
Br7 -0.00018 0.00000 0.00696
Br8 -0.00012 0.00000 -0.00089
Br9 0.00014 0.00005 -0.00134
Br10 0.00018 0.00000 -0.00137
Br11 -0.00015 0.00000 -0.00141
Br12 -0.00014 0.00004 -0.00082
Rb1 0.00012 0.00000 0.00144
Rb2 -0.00049 0.00000 -0.03374
Rb3 -0.00027 -0.00003 0.00147
Rb4 0.00011 0.00000 0.00291
Rb5 0.00029 -0.00004 0.00280
Rb6 0.00143 0.00070 0.00035
Rb7 -0.00017 0.00000 0.00136
Rb8 -0.00010 0.00000 -0.00203
Rb9 0.00021 0.00000 0.00140
Rb10 -0.00011 0.00000 0.00127
Rb11 -0.00146 0.00067 0.00203
Rb12 -0.00029 -0.00001 -0.00179

Rb2 moved by 0.00034 0.00000 -0.01500
Cu1 -0.00021 -0.00039 0.00017
Cu2 -0.00018 0.00060 0.00042
Cu3 0.00141 -0.00007 -0.00122
Cu4 0.00037 -0.00031 -0.00188
Cu5 0.00022 0.00061 -0.00071
Cu6 -0.00002 0.00047 -0.00060
Cu7 -0.00118 -0.00008 0.00072
Cu8 -0.00028 0.00047 0.00017
Se1 -0.00066 0.00106 0.00102
Se2 0.00084 0.00095 0.00000
Se3 0.00175 -0.00236 0.00090
Se4 -0.00192 -0.00220 0.00029
Br1 -0.00038 0.00000 -0.01363
Br2 -0.00001 0.00000 -0.01313
Br3 0.00024 -0.00002 0.00238
Br4 -0.00022 0.00000 0.00132
Br5 0.00012 0.00000 0.00155
Br6 -0.00040 -0.00012 0.00097
Br7 -0.00017 0.00000 -0.00702
Br8 -0.00013 0.00000 0.00082
Br9 0.00012 0.00004 0.00134
Br10 0.00017 0.00000 0.00143
Br11 -0.00015 0.00000 0.00132
Br12 -0.00012 0.00005 0.00082
Rb1 0.00013 0.00000 -0.00139
Rb2 0.00085 0.00000 0.03379
Rb3 -0.00029 -0.00004 -0.00131
Rb4 0.00012 0.00000 -0.00282
Rb5 0.00027 -0.00003 -0.00298
Rb6 0.00146 0.00067 -0.00193
Rb7 -0.00017 0.00000 -0.00141
Rb8 -0.00015 0.00000 0.00196
Rb9 0.00022 0.00000 -0.00138
Rb10 -0.00011 0.00000 -0.00134
Rb11 -0.00144 0.00070 -0.00045
Rb12 -0.00014 -0.00001 0.00180

Rb3 moved by 0.01500 0.00000 0.00002
Cu1 -0.00020 -0.00034 0.00109
Cu2 -0.00020 0.00060 0.00056
Cu3 0.00130 -0.00008 -0.00098
Cu4 0.00029 -0.00035 -0.00100
Cu5 0.00022 0.00060 -0.00056
Cu6 0.00014 0.00047 -0.00037
Cu7 -0.00130 -0.00008 0.00097
Cu8 -0.00013 0.00046 0.00038
Se1 -0.00074 0.00098 0.00057
Se2 0.00075 0.00100 -0.00052
Se3 0.00184 -0.00230 0.00027
Se4 -0.00184 -0.00227 -0.00030
Br1 0.00022 0.00000 0.00008
Br2 0.00015 0.00000 0.00004
Br3 0.01327 0.00003 0.00366
Br4 0.00995 0.00001 0.00109
Br5 0.00013 0.00000 0.00003
Br6 -0.00032 -0.00007 -0.00079
Br7 -0.00018 0.00000 -0.00004
Br8 -0.00013 0.00000 -0.00004
Br9 0.00059 0.00002 0.00013
Br10 0.00018 0.00000 0.00003
Br11 -0.00014 0.00000 -0.00005
Br12 -0.00013 0.00005 -0.00001
Rb1 0.00013 0.00000 0.00003
Rb2 0.00017 0.00000 0.00004
Rb3 -0.02567 -0.00006 -0.00408
Rb4 0.00011 0.00000 0.00004
Rb5 0.00028 -0.00004 -0.00007
Rb6 0.00145 0.00068 -0.00078
Rb7 -0.00025 0.00000 -0.00001
Rb8 -0.00013 0.00000 -0.00001
Rb9 0.00118 0.00000 0.00010
Rb10 -0.00011 0.00000 -0.00002
Rb11 -0.00067 0.00067 0.00054
Rb12 -0.00022 -0.00001 0.00000

Rb3 moved by -0.01500 0.00000 -0.00002
Cu1 -0.00038 -0.00036 0.00092
Cu2 -0.00020 0.00060 0.00056
Cu3 0.00129 -0.00006 -0.00097
Cu4 0.00029 -0.00035 -0.00101
Cu5 0.00018 0.00060 -0.00057
Cu6 0.00012 0.00046 -0.00040
Cu7 -0.00129 -0.00007 0.00096
Cu8 -0.00012 0.00047 0.00039
Se1 -0.00076 0.00103 0.00047
Se2 0.00076 0.00101 -0.00051
Se3 0.00182 -0.00225 0.00034
Se4 -0.00183 -0.00227 -0.00030
Br1 0.00022 0.00000 0.00009
Br2 0.00015 0.00000 0.00005
Br3 -0.01260 -0.00016 -0.00147
Br4 -0.01040 0.00000 -0.00178
Br5 0.00013 0.00000 0.00004
Br6 -0.00032 -0.00007 -0.00077
Br7 -0.00018 0.00000 -0.00003
Br8 -0.00013 0.00000 -0.00003
Br9 -0.00034 0.00007 -0.00013
Br10 0.00017 0.00000 0.00004
Br11 -0.00015 0.00000 -0.00004
Br12 -0.00013 0.00005 0.00001
Rb1 0.00013 0.00000 0.00001
Rb2 0.00017 0.00000 0.00002
Rb3 0.02509 -0.00002 0.00412
Rb4 0.00011 0.00000 0.00002
Rb5 0.00028 -0.00004 -0.00008
Rb6 0.00145 0.00068 -0.00079
Rb7 -0.00010 0.00000 -0.00004
Rb8 -0.00013 0.00000 -0.00003
Rb9 -0.00075 -0.00001 -0.00011
Rb10 -0.00011 0.00000 -0.00004
Rb11 -0.00222 0.00069 0.00105
Rb12 -0.00022 -0.00001 -0.00001

Rb3 moved by 0.00000 0.01500 0.00000
Cu1 -0.00024 -0.00021 0.00096
Cu2 -0.00020 0.00060 0.00056
Cu3 0.00130 -0.00008 -0.00099
Cu4 0.00029 -0.00035 -0.00100
Cu5 0.00022 0.00059 -0.00056
Cu6 0.00014 0.00045 -0.00037
Cu7 -0.00131 -0.00006 0.00097
Cu8 -0.00014 0.00048 0.00039
Se1 -0.00081 0.00106 0.00046
Se2 0.00074 0.00101 -0.00053
Se3 0.00176 -0.00219 0.00031
Se4 -0.00184 -0.00227 -0.00030
Br1 0.00022 0.00000 0.00008
Br2 0.00015 0.00000 0.00004
Br3 0.00043 0.00029 0.00081
Br4 -0.00022 0.00125 -0.00006
Br5 0.00013 0.00000 0.00003
Br6 -0.00032 -0.00007 -0.00078
Br7 -0.00018 0.00000 -0.00004
Br8 -0.00013 0.00000 -0.00004
Br9 0.00017 0.01785 0.00002
Br10 0.00017 -0.00017 0.00004
Br11 -0.00015 -0.00001 -0.00005
Br12 -0.00013 0.00005 0.00000
Rb1 0.00013 -0.00001 0.00002
Rb2 0.00017 0.00000 0.00003
Rb3 -0.00033 -0.02512 0.00002
Rb4 0.00011 0.00000 0.00003
Rb5 0.00028 -0.00004 -0.00007
Rb6 0.00145 0.00068 -0.00079
Rb7 -0.00017 -0.00017 -0.00002
Rb8 -0.00013 0.00000 -0.00002
Rb9 0.00022 0.00308 -0.00002
Rb10 -0.00011 0.00000 -0.00003
Rb11 -0.00145 0.00338 0.00089
Rb12 -0.00022 -0.00001 0.00000

Rb3 moved by 0.00000 -0.01500 0.00000
Cu1 -0.00033 -0.00050 0.00104
Cu2 -0.00020 0.00060 0.00056
Cu3 0.00129 -0.00006 -0.00096
Cu4 0.00029 -0.00035 -0.00101
Cu5 0.00019 0.00062 -0.00056
Cu6 0.00011 0.00048 -0.00039
Cu7 -0.00128 -0.00008 0.00097
Cu8 -0.00012 0.00046 0.00038
Se1 -0.00069 0.00095 0.00057
Se2 0.00076 0.00100 -0.00050
Se3 0.00190 -0.00235 0.00029
Se4 -0.00183 -0.00228 -0.00031
Br1 0.00022 0.00000 0.00009
Br2 0.00015 0.00000 0.00005
Br3 0.00018 -0.00042 0.00066
Br4 -0.00021 -0.00124 -0.00004
Br5 0.00013 0.00000 0.00004
Br6 -0.00032 -0.00007 -0.00077
Br7 -0.00018 0.00000 -0.00003
Br8 -0.00013 0.00000 -0.00003
Br9 0.00018 -0.01776 0.00002
Br10 0.00017 0.00017 0.00004
Br11 -0.00015 0.00000 -0.00004
Br12 -0.00013 0.00005 0.00000
Rb1 0.00013 0.00001 0.00002
Rb2 0.00017 0.00000 0.00002
Rb3 -0.00030 0.02505 0.00012
Rb4 0.00011 0.00000 0.00003
Rb5 0.00028 -0.00004 -0.00008
Rb6 0.00145 0.00069 -0.00079
Rb7 -0.00017 0.00017 -0.00002
Rb8 -0.00013 0.00000 -0.00002
Rb9 0.00022 -0.00309 -0.00002
Rb10 -0.00011 0.00000 -0.00003
Rb11 -0.00146 -0.00201 0.00074
Rb12 -0.00022 -0.00001 -0.00001

Rb3 moved by -0.00034 0.00000 0.01500
Cu1 -0.00034 -0.00029 0.00227
Cu2 -0.00023 0.00061 0.00071
Cu3 0.00120 -0.00006 -0.00073
Cu4 0.00021 -0.00040 -0.00017
Cu5 0.00019 0.00062 -0.00032
Cu6 0.00025 0.00045 -0.00019
Cu7 -0.00142 -0.00010 0.00121
Cu8 0.00002 0.00048 0.00060
Se1 -0.00074 0.00090 0.00013
Se2 0.00064 0.00107 -0.00100
Se3 0.00184 -0.00224 -0.00018
Se4 -0.00174 -0.00236 -0.00090
Br1 0.00022 0.00000 -0.00132
Br2 0.00015 0.00000 -0.00134
Br3 0.00277 -0.00008 0.01630
Br4 0.00091 0.00000 0.01337
Br5 0.00013 0.00000 -0.00133
Br6 -0.00024 -0.00002 -0.00238
Br7 -0.00017 0.00000 -0.00142
Br8 -0.00012 0.00000 -0.00143
Br9 0.00017 0.00003 0.00722
Br10 0.00018 0.00000 -0.00082
Br11 -0.00015 0.00000 -0.00156
Br12 -0.00012 0.00004 -0.00134
Rb1 0.00012 0.00000 0.00132
Rb2 0.00017 0.00000 0.00142
Rb3 -0.00376 -0.00008 -0.03507
Rb4 0.00011 0.00000 0.00142
Rb5 0.00028 -0.00004 0.00131
Rb6 0.00143 0.00070 0.00045
Rb7 -0.00018 0.00000 0.00285
Rb8 -0.00013 0.00000 0.00137
Rb9 0.00034 0.00000 -0.00211
Rb10 -0.00011 0.00000 0.00138
Rb11 -0.00170 0.00076 -0.00106
Rb12 -0.00023 -0.00001 0.00138

Rb3 moved by 0.00034 0.00000 -0.01500
Cu1 -0.00023 -0.00042 -0.00027
Cu2 -0.00017 0.00060 0.00041
Cu3 0.00139 -0.00009 -0.00121
Cu4 0.00036 -0.00031 -0.00183
Cu5 0.00021 0.00058 -0.00080
Cu6 0.00001 0.00048 -0.00058
Cu7 -0.00117 -0.00004 0.00073
Cu8 -0.00028 0.00045 0.00017
Se1 -0.00076 0.00110 0.00090
Se2 0.00086 0.00094 -0.00002
Se3 0.00182 -0.00231 0.00079
Se4 -0.00192 -0.00219 0.00030
Br1 0.00022 0.00001 0.00149
Br2 0.00015 0.00000 0.00143
Br3 -0.00206 -0.00006 -0.01424
Br4 -0.00139 0.00001 -0.01400
Br5 0.00012 0.00000 0.00140
Br6 -0.00040 -0.00012 0.00083
Br7 -0.00018 0.00000 0.00136
Br8 -0.00013 0.00000 0.00136
Br9 0.00008 0.00006 -0.00722
Br10 0.00017 0.00000 0.00088
Br11 -0.00015 0.00000 0.00147
Br12 -0.00014 0.00005 0.00134
Rb1 0.00013 0.00000 -0.00128
Rb2 0.00017 0.00000 -0.00136
Rb3 0.00316 0.00001 0.03521
Rb4 0.00011 0.00000 -0.00135
Rb5 0.00027 -0.00003 -0.00146
Rb6 0.00146 0.00067 -0.00202
Rb7 -0.00017 0.00000 -0.00293
Rb8 -0.00012 0.00000 -0.00141
Rb9 0.00009 -0.00001 0.00214
Rb10 -0.00011 0.00000 -0.00144
Rb11 -0.00121 0.00060 0.00261
Rb12 -0.00021 0.00000 -0.00139

Rb4 moved by 0.01500 0.00000 0.00002
Cu1 -0.00029 -0.00035 0.00101
Cu2 -0.00020 0.00060 0.00056
Cu3 0.00129 -0.00007 -0.00097
Cu4 0.00029 -0.00035 -0.00101
Cu5 0.00020 0.00060 -0.00056
Cu6 0.00013 0.00047 -0.00038
Cu7 -0.00129 -0.00007 0.00097
Cu8 -0.00013 0.00047 0.00039
Se1 -0.00075 0.00100 0.00051
Se2 0.00075 0.00101 -0.00051
Se3 0.00183 -0.00227 0.00030
Se4 -0.00183 -0.00227 -0.00030
Br1 0.00022 0.00000 0.00008
Br2 0.00988 0.00000 -0.00002
Br3 0.00032 -0.00007 0.00077
Br4 -0.00022 0.00000 -0.00009
Br5 0.00978 0.00000 0.00029
Br6 -0.00032 -0.00007 -0.00078
Br7 -0.00017 0.00000 -0.00003
Br8 0.00022 0.00000 -0.00003
Br9 0.00013 0.00005 0.00000
Br10 0.00018 0.00000 0.00003
Br11 -0.00014 0.00000 -0.00005
Br12 -0.00013 0.00005 0.00000
Rb1 0.00006 0.00000 0.00002
Rb2 0.00010 0.00000 0.00003
Rb3 -0.00028 -0.00004 0.00008
Rb4 -0.02135 0.00000 -0.00017
Rb5 0.00028 -0.00004 -0.00008
Rb6 0.00145 0.00068 -0.00079
Rb7 -0.00017 0.00000 -0.00003
Rb8 0.00078 0.00000 -0.00006
Rb9 0.00022 0.00000 0.00001
Rb10 0.00083 0.00000 0.00000
Rb11 -0.00145 0.00068 0.00079
Rb12 -0.00022 -0.00001 -0.00001

Rb4 moved by -0.01500 0.00000 -0.00002
Cu1 -0.00029 -0.00035 0.00101
Cu2 -0.00020 0.00060 0.00056
Cu3 0.00130 -0.00007 -0.00097
Cu4 0.00029 -0.00035 -0.00100
Cu5 0.00020 0.00060 -0.00056
Cu6 0.00013 0.00047 -0.00038
Cu7 -0.00129 -0.00007 0.00097
Cu8 -0.00013 0.00047 0.00039
Se1 -0.00075 0.00100 0.00051
Se2 0.00075 0.00101 -0.00051
Se3 0.00183 -0.00227 0.00030
Se4 -0.00183 -0.00227 -0.00030
Br1 0.00022 0.00000 0.00008
Br2 -0.00959 0.00000 -0.00040
Br3 0.00032 -0.00007 0.00078
Br4 -0.00022 0.00000 -0.00008
Br5 -0.00953 0.00000 0.00028
Br6 -0.00032 -0.00007 -0.00078
Br7 -0.00018 0.00000 -0.00003
Br8 -0.00047 0.00000 -0.00004
Br9 0.00013 0.00005 0.00000
Br10 0.00017 0.00000 0.00003
Br11 -0.00015 0.00000 -0.00005
Br12 -0.00013 0.00005 0.00000
Rb1 0.00020 0.00000 0.00002
Rb2 0.00024 0.00000 0.00003
Rb3 -0.00028 -0.00004 0.00008
Rb4 0.02157 0.00000 0.00023
Rb5 0.00028 -0.00004 -0.00008
Rb6 0.00145 0.00068 -0.00079
Rb7 -0.00017 0.00000 -0.00003
Rb8 -0.00104 0.00000 0.00000
Rb9 0.00022 0.00000 0.00001
Rb10 -0.00106 0.00000 -0.00005
Rb11 -0.00145 0.00068 0.00079
Rb12 -0.00022 -0.00001 -0.00001

Rb4 moved by 0.00000 0.01500 0.00000
Cu1 -0.00029 -0.00035 0.00101
Cu2 -0.00020 0.00060 0.00056
Cu3 0.00130 -0.00007 -0.00097
Cu4 0.00029 -0.00035 -0.00100
Cu5 0.00020 0.00060 -0.00056
Cu6 0.00013 0.00047 -0.00038
Cu7 -0.00129 -0.00007 0.00097
Cu8 -0.00013 0.00047 0.00039
Se1 -0.00075 0.00100 0.00051
Se2 0.00075 0.00101 -0.00052
Se3 0.00183 -0.00227 0.00030
Se4 -0.00183 -0.00227 -0.00030
Br1 0.00022 0.00000 0.00008
Br2 0.00015 0.00136 0.00008
Br3 0.00032 -0.00007 0.00078
Br4 -0.00022 0.00000 -0.00008
Br5 0.00013 0.00137 0.00000
Br6 -0.00032 -0.00007 -0.00078
Br7 -0.00018 -0.00015 -0.00003
Br8 -0.00013 0.01832 -0.00004
Br9 0.00013 0.00005 0.00000
Br10 0.00018 -0.00001 0.00004
Br11 -0.00015 -0.00016 -0.00005
Br12 -0.00013 0.00005 0.00000
Rb1 0.00013 -0.00016 0.00002
Rb2 0.00017 -0.00017 0.00003
Rb3 -0.00028 -0.00004 0.00008
Rb4 0.00012 -0.02622 0.00003
Rb5 0.00028 -0.00004 -0.00008
Rb6 0.00145 0.00068 -0.00079
Rb7 -0.00017 -0.00001 -0.00003
Rb8 -0.00013 0.00285 -0.00005
Rb9 0.00022 0.00000 0.00001
Rb10 -0.00011 0.00297 -0.00001
Rb11 -0.00145 0.00068 0.00079
Rb12 -0.00022 -0.00001 0.00000

Rb4 moved by 0.00000 -0.01500 0.00000
Cu1 -0.00029 -0.00035 0.00101
Cu2 -0.00020 0.00060 0.00056
Cu3 0.00129 -0.00007 -0.00097
Cu4 0.00029 -0.00035 -0.00101
Cu5 0.00020 0.00060 -0.00056
Cu6 0.00013 0.00047 -0.00038
Cu7 -0.00129 -0.00007 0.00097
Cu8 -0.00013 0.00047 0.00039
Se1 -0.00075 0.00100 0.00051
Se2 0.00075 0.00101 -0.00051
Se3 0.00183 -0.00227 0.00030
Se4 -0.00183 -0.00227 -0.00030
Br1 0.00022 0.00001 0.00008
Br2 0.00015 -0.00137 0.00008
Br3 0.00032 -0.00007 0.00077
Br4 -0.00022 0.00000 -0.00009
Br5 0.00013 -0.00137 0.00000
Br6 -0.00032 -0.00007 -0.00078
Br7 -0.00018 0.00015 -0.00003
Br8 -0.00013 -0.01833 -0.00004
Br9 0.00013 0.00005 0.00000
Br10 0.00018 0.00000 0.00003
Br11 -0.00015 0.00016 -0.00005
Br12 -0.00013 0.00005 0.00000
Rb1 0.00013 0.00017 0.00002
Rb2 0.00017 0.00017 0.00003
Rb3 -0.00028 -0.00004 0.00008
Rb4 0.00012 0.02622 0.00004
Rb5 0.00028 -0.00004 -0.00008
Rb6 0.00145 0.00068 -0.00079
Rb7 -0.00017 0.00001 -0.00003
Rb8 -0.00013 -0.00285 -0.00005
Rb9 0.00022 -0.00001 0.00001
Rb10 -0.00011 -0.00297 -0.00001
Rb11 -0.00145 0.00068 0.00079
Rb12 -0.00022 0.00000 -0.00001

Rb4 moved by -0.00034 0.00000 0.01500
Cu1 -0.00036 -0.00031 0.00184
Cu2 -0.00022 0.00061 0.00071
Cu3 0.00118 -0.00008 -0.00072
Cu4 0.00021 -0.00039 -0.00017
Cu5 0.00018 0.00060 -0.00042
Cu6 0.00028 0.00046 -0.00017
Cu7 -0.00141 -0.00006 0.00122
Cu8 0.00002 0.00047 0.00060
Se1 -0.00084 0.00094 0.00000
Se2 0.00066 0.00107 -0.00102
Se3 0.00192 -0.00219 -0.00030
Se4 -0.00175 -0.00236 -0.00090
Br1 0.00021 0.00000 -0.00145
Br2 0.00011 0.00000 0.01313
Br3 0.00040 -0.00012 -0.00083
Br4 -0.00022 0.00000 -0.00146
Br5 -0.00013 0.00000 0.01353
Br6 -0.00024 -0.00002 -0.00239
Br7 -0.00018 0.00000 -0.00090
Br8 -0.00014 0.00000 0.00693
Br9 0.00014 0.00005 -0.00135
Br10 0.00018 0.00000 -0.00149
Br11 -0.00014 0.00000 -0.00091
Br12 -0.00012 0.00004 -0.00132
Rb1 0.00012 0.00000 0.00289
Rb2 0.00017 0.00000 0.00288
Rb3 -0.00027 -0.00003 0.00146
Rb4 0.00046 0.00000 -0.03333
Rb5 0.00028 -0.00004 0.00133
Rb6 0.00144 0.00070 0.00045
Rb7 -0.00017 0.00000 0.00128
Rb8 -0.00017 0.00000 -0.00186
Rb9 0.00021 0.00000 0.00142
Rb10 -0.00011 0.00000 -0.00201
Rb11 -0.00146 0.00067 0.00203
Rb12 -0.00023 -0.00001 0.00130

Rb4 moved by 0.00034 0.00000 -0.01500
Cu1 -0.00021 -0.00039 0.00017
Cu2 -0.00018 0.00060 0.00042
Cu3 0.00141 -0.00007 -0.00122
Cu4 0.00036 -0.00031 -0.00184
Cu5 0.00022 0.00061 -0.00071
Cu6 -0.00002 0.00047 -0.00060
Cu7 -0.00118 -0.00008 0.00072
Cu8 -0.00028 0.00047 0.00017
Se1 -0.00066 0.00106 0.00102
Se2 0.00084 0.00095 0.00000
Se3 0.00175 -0.00236 0.00090
Se4 -0.00191 -0.00219 0.00030
Br1 0.00022 0.00000 0.00162
Br2 0.00020 0.00000 -0.01349
Br3 0.00024 -0.00002 0.00238
Br4 -0.00022 0.00000 0.00129
Br5 0.00035 0.00000 -0.01300
Br6 -0.00039 -0.00012 0.00083
Br7 -0.00017 0.00000 0.00083
Br8 -0.00011 0.00000 -0.00700
Br9 0.00012 0.00004 0.00135
Br10 0.00017 0.00000 0.00155
Br11 -0.00015 0.00000 0.00081
Br12 -0.00014 0.00005 0.00132
Rb1 0.00013 0.00000 -0.00282
Rb2 0.00017 0.00000 -0.00285
Rb3 -0.00029 -0.00004 -0.00131
Rb4 -0.00023 0.00000 0.03340
Rb5 0.00027 -0.00003 -0.00149
Rb6 0.00146 0.00067 -0.00202
Rb7 -0.00017 0.00000 -0.00133
Rb8 -0.00009 0.00000 0.00183
Rb9 0.00022 0.00000 -0.00140
Rb10 -0.00012 0.00000 0.00193
Rb11 -0.00144 0.00070 -0.00045
Rb12 -0.00021 -0.00001 -0.00131

Rb6 moved by 0.01500 0.00000 0.00002
Cu1 -0.00030 -0.00036 0.00101
Cu2 -0.00012 0.00061 0.00054
Cu3 0.00129 -0.00009 -0.00095
Cu4 0.00008 -0.00033 -0.00111
Cu5 0.00018 0.00061 -0.00054
Cu6 0.00022 0.00045 -0.00042
Cu7 -0.00136 -0.00009 0.00093
Cu8 -0.00019 0.00044 0.00034
Se1 -0.00075 0.00099 0.00051
Se2 0.00047 -0.00037 0.00222
Se3 0.00189 -0.00226 0.00030
Se4 0.00149 -0.00463 -0.00536
Br1 0.00023 0.00001 0.00009
Br2 0.00015 0.00000 0.00006
Br3 0.00032 -0.00007 0.00078
Br4 -0.00022 0.00000 -0.00007
Br5 0.00013 0.00000 0.00004
Br6 -0.00036 -0.00012 -0.00081
Br7 -0.00017 0.00000 -0.00003
Br8 -0.00013 0.00000 -0.00003
Br9 0.00013 0.00005 0.00001
Br10 0.00018 0.00000 0.00004
Br11 -0.00015 0.00000 -0.00004
Br12 0.00940 0.00000 -0.00261
Rb1 0.00013 0.00000 0.00001
Rb2 0.00017 0.00000 0.00001
Rb3 -0.00028 -0.00004 0.00007
Rb4 0.00011 0.00000 0.00002
Rb5 0.00105 -0.00004 -0.00030
Rb6 -0.01166 0.00455 0.00462
Rb7 -0.00017 0.00000 -0.00004
Rb8 -0.00013 0.00000 -0.00003
Rb9 0.00022 -0.00001 0.00000
Rb10 -0.00011 0.00000 -0.00004
Rb11 -0.00145 0.00068 0.00078
Rb12 -0.00028 0.00000 -0.00001

Rb6 moved by -0.01500 0.00000 -0.00002
Cu1 -0.00028 -0.00034 0.00100
Cu2 -0.00027 0.00059 0.00058
Cu3 0.00130 -0.00006 -0.00099
Cu4 0.00049 -0.00037 -0.00090
Cu5 0.00022 0.00059 -0.00059
Cu6 0.00003 0.00049 -0.00035
Cu7 -0.00123 -0.00005 0.00101
Cu8 -0.00006 0.00049 0.00043
Se1 -0.00075 0.00102 0.00052
Se2 0.00106 0.00237 -0.00323
Se3 0.00177 -0.00228 0.00030
Se4 -0.00513 0.00001 0.00460
Br1 0.00021 0.00000 0.00008
Br2 0.00015 0.00000 0.00003
Br3 0.00032 -0.00007 0.00076
Br4 -0.00022 0.00000 -0.00010
Br5 0.00013 0.00000 0.00002
Br6 -0.00029 0.00000 -0.00074
Br7 -0.00018 0.00000 -0.00004
Br8 -0.00013 0.00000 -0.00005
Br9 0.00013 0.00005 -0.00001
Br10 0.00018 0.00000 0.00002
Br11 -0.00015 0.00000 -0.00006
Br12 -0.00970 0.00009 0.00312
Rb1 0.00013 0.00000 0.00003
Rb2 0.00017 0.00000 0.00004
Rb3 -0.00028 -0.00004 0.00009
Rb4 0.00011 0.00000 0.00004
Rb5 -0.00049 -0.00003 0.00016
Rb6 0.01456 -0.00312 -0.00657
Rb7 -0.00017 0.00000 -0.00001
Rb8 -0.00013 0.00000 -0.00001
Rb9 0.00022 -0.00001 0.00002
Rb10 -0.00011 0.00000 -0.00002
Rb11 -0.00145 0.00068 0.00080
Rb12 -0.00016 -0.00001 0.00000

Rb6 moved by 0.00000 0.01500 0.00000
Cu1 -0.00021 -0.00039 0.00104
Cu2 -0.00037 0.00112 0.00058
Cu3 0.00114 -0.00025 -0.00074
Cu4 0.00018 0.00114 -0.00063
Cu5 0.00032 0.00053 -0.00061
Cu6 0.00003 0.00036 -0.00060
Cu7 -0.00110 0.00038 0.00081
Cu8 0.00012 0.00087 0.00060
Se1 -0.00090 0.00096 0.00032
Se2 -0.00085 0.00278 -0.00576
Se3 0.00171 -0.00234 0.00057
Se4 -0.00413 -0.00196 0.00206
Br1 0.00022 -0.00012 0.00009
Br2 0.00015 0.00000 0.00003
Br3 0.00032 -0.00004 0.00075
Br4 -0.00022 0.00000 -0.00010
Br5 0.00013 0.00000 0.00002
Br6 -0.00016 0.01731 -0.00044
Br7 -0.00017 -0.00001 -0.00005
Br8 -0.00013 0.00000 -0.00005
Br9 0.00013 0.00004 -0.00001
Br10 0.00018 0.00000 0.00002
Br11 -0.00015 0.00000 -0.00006
Br12 0.00001 0.00156 -0.00001
Rb1 0.00013 0.00000 0.00004
Rb2 0.00017 -0.00001 0.00004
Rb3 -0.00028 -0.00004 0.00010
Rb4 0.00011 0.00000 0.00005
Rb5 0.00029 0.00266 -0.00013
Rb6 0.00521 -0.02511 0.00127
Rb7 -0.00017 0.00000 -0.00001
Rb8 -0.00013 0.00000 -0.00001
Rb9 0.00022 0.00000 0.00002
Rb10 -0.00011 0.00000 -0.00002
Rb11 -0.00145 0.00071 0.00080
Rb12 -0.00022 -0.00016 0.00002

Rb6 moved by 0.00000 -0.01500 0.00000
Cu1 -0.00036 -0.00031 0.00097
Cu2 -0.00003 0.00009 0.00055
Cu3 0.00145 0.00010 -0.00121
Cu4 0.00040 -0.00186 -0.00144
Cu5 0.00008 0.00067 -0.00052
Cu6 0.00022 0.00058 -0.00017
Cu7 -0.00149 -0.00052 0.00113
Cu8 -0.00037 0.00006 0.00018
Se1 -0.00060 0.00105 0.00071
Se2 0.00233 -0.00076 0.00461
Se3 0.00196 -0.00220 0.00003
Se4 0.00047 -0.00258 -0.00270
Br1 0.00022 0.00013 0.00007
Br2 0.00015 0.00000 0.00006
Br3 0.00031 -0.00009 0.00081
Br4 -0.00022 0.00000 -0.00007
Br5 0.00013 0.00000 0.00005
Br6 -0.00032 -0.01758 -0.00104
Br7 -0.00018 0.00000 -0.00001
Br8 -0.00013 0.00000 -0.00002
Br9 0.00013 0.00005 0.00001
Br10 0.00018 0.00000 0.00005
Br11 -0.00015 0.00000 -0.00003
Br12 -0.00025 -0.00147 -0.00004
Rb1 0.00013 0.00000 0.00001
Rb2 0.00017 0.00001 0.00001
Rb3 -0.00028 -0.00003 0.00006
Rb4 0.00011 0.00000 0.00002
Rb5 0.00027 -0.00273 0.00003
Rb6 -0.00246 0.02662 -0.00270
Rb7 -0.00017 0.00000 -0.00004
Rb8 -0.00013 0.00000 -0.00004
Rb9 0.00022 0.00000 -0.00001
Rb10 -0.00011 0.00000 -0.00005
Rb11 -0.00145 0.00065 0.00078
Rb12 -0.00022 0.00014 -0.00005

Rb6 moved by -0.00034 0.00000 0.01500
Cu1 -0.00033 -0.00031 0.00181
Cu2 -0.00020 0.00055 0.00121
Cu3 0.00112 -0.00013 -0.00074
Cu4 0.00051 0.00074 -0.00629
Cu5 0.00020 0.00060 -0.00045
Cu6 0.00020 0.00054 -0.00013
Cu7 -0.00128 -0.00045 0.00121
Cu8 -0.00013 0.00089 0.00079
Se1 -0.00085 0.00092 0.00011
Se2 0.00336 -0.00434 0.00918
Se3 0.00186 -0.00211 -0.00028
Se4 -0.00680 0.00043 0.00675
Br1 0.00022 0.00001 -0.00053
Br2 0.00015 0.00000 -0.00116
Br3 0.00038 -0.00011 -0.00062
Br4 -0.00022 0.00000 -0.00134
Br5 0.00013 0.00000 -0.00121
Br6 -0.00068 -0.00047 0.00782
Br7 -0.00017 0.00000 -0.00143
Br8 -0.00012 0.00000 -0.00129
Br9 0.00014 0.00005 -0.00120
Br10 0.00018 0.00000 -0.00121
Br11 -0.00015 0.00000 -0.00129
Br12 -0.00320 0.00015 0.01325
Rb1 0.00012 0.00000 0.00126
Rb2 0.00017 0.00000 0.00117
Rb3 -0.00027 -0.00003 0.00132
Rb4 0.00011 0.00000 0.00127
Rb5 0.00001 -0.00011 -0.00193
Rb6 0.00743 0.00252 -0.03561
Rb7 -0.00017 0.00000 0.00121
Rb8 -0.00013 0.00000 0.00124
Rb9 0.00021 0.00000 0.00125
Rb10 -0.00011 0.00000 0.00121
Rb11 -0.00146 0.00067 0.00190
Rb12 -0.00022 0.00000 0.00274

Rb6 moved by 0.00034 0.00000 -0.01500
Cu1 -0.00024 -0.00039 0.00020
Cu2 -0.00019 0.00066 -0.00010
Cu3 0.00147 -0.00002 -0.00120
Cu4 0.00006 -0.00146 0.00431
Cu5 0.00020 0.00061 -0.00068
Cu6 0.00005 0.00041 -0.00065
Cu7 -0.00131 0.00031 0.00073
Cu8 -0.00012 0.00004 -0.00003
Se1 -0.00065 0.00109 0.00091
Se2 -0.00197 0.00663 -0.01059
Se3 0.00180 -0.00243 0.00088
Se4 0.00333 -0.00514 -0.00761
Br1 0.00022 0.00000 0.00070
Br2 0.00015 0.00000 0.00125
Br3 0.00025 -0.00003 0.00216
Br4 -0.00022 0.00000 0.00116
Br5 0.00012 0.00000 0.00127
Br6 0.00004 0.00034 -0.00941
Br7 -0.00018 0.00000 0.00136
Br8 -0.00013 0.00000 0.00122
Br9 0.00012 0.00004 0.00120
Br10 0.00017 0.00000 0.00127
Br11 -0.00015 0.00000 0.00119
Br12 0.00281 -0.00005 -0.01278
Rb1 0.00013 0.00000 -0.00122
Rb2 0.00017 0.00000 -0.00111
Rb3 -0.00029 -0.00004 -0.00116
Rb4 0.00011 0.00000 -0.00120
Rb5 0.00055 0.00004 0.00175
Rb6 -0.00448 -0.00127 0.03425
Rb7 -0.00017 0.00000 -0.00127
Rb8 -0.00012 0.00000 -0.00129
Rb9 0.00022 0.00000 -0.00123
Rb10 -0.00011 0.00000 -0.00127
Rb11 -0.00144 0.00069 -0.00032
Rb12 -0.00022 -0.00002 -0.00272

Rb9 moved by 0.01500 0.00000 0.00002
Cu1 -0.00028 -0.00035 0.00100
Cu2 -0.00020 0.00060 0.00056
Cu3 0.00130 -0.00007 -0.00097
Cu4 0.00029 -0.00035 -0.00101
Cu5 0.00020 0.00060 -0.00056
Cu6 0.00013 0.00047 -0.00038
Cu7 -0.00129 -0.00007 0.00097
Cu8 -0.00013 0.00047 0.00039
Se1 -0.00075 0.00100 0.00052
Se2 0.00075 0.00100 -0.00051
Se3 0.00183 -0.00227 0.00030
Se4 -0.00183 -0.00227 -0.00030
Br1 0.00022 0.00000 0.00009
Br2 0.00015 0.00000 0.00005
Br3 0.00032 -0.00007 0.00078
Br4 0.00014 0.00000 -0.00013
Br5 0.00013 0.00000 0.00004
Br6 -0.00032 -0.00007 -0.00077
Br7 -0.00018 0.00000 -0.00003
Br8 -0.00013 0.00000 -0.00003
Br9 0.00927 0.00004 -0.00132
Br10 0.00959 0.00000 -0.00099
Br11 -0.00014 0.00000 -0.00004
Br12 -0.00013 0.00005 0.00001
Rb1 0.00006 0.00000 0.00002
Rb2 0.00017 0.00000 0.00002
Rb3 0.00068 -0.00004 0.00023
Rb4 0.00011 0.00000 0.00003
Rb5 0.00028 -0.00004 -0.00008
Rb6 0.00145 0.00068 -0.00079
Rb7 0.00071 0.00000 -0.00009
Rb8 -0.00013 0.00000 -0.00003
Rb9 -0.02043 0.00000 0.00231
Rb10 -0.00011 0.00000 -0.00004
Rb11 -0.00152 0.00068 0.00079
Rb12 -0.00022 -0.00001 -0.00001

Rb9 moved by -0.01500 0.00000 -0.00002
Cu1 -0.00029 -0.00035 0.00101
Cu2 -0.00020 0.00060 0.00056
Cu3 0.00129 -0.00007 -0.00097
Cu4 0.00029 -0.00035 -0.00100
Cu5 0.00020 0.00060 -0.00056
Cu6 0.00013 0.00047 -0.00038
Cu7 -0.00129 -0.00007 0.00097
Cu8 -0.00013 0.00047 0.00039
Se1 -0.00075 0.00100 0.00051
Se2 0.00075 0.00101 -0.00052
Se3 0.00183 -0.00227 0.00030
Se4 -0.00183 -0.00227 -0.00030
Br1 0.00022 0.00000 0.00008
Br2 0.00015 0.00000 0.00004
Br3 0.00032 -0.00007 0.00077
Br4 -0.00058 0.00000 -0.00003
Br5 0.00012 0.00000 0.00003
Br6 -0.00032 -0.00007 -0.00078
Br7 -0.00018 0.00000 -0.00004
Br8 -0.00013 0.00000 -0.00004
Br9 -0.00903 0.00005 0.00181
Br10 -0.00923 0.00000 0.00056
Br11 -0.00015 0.00000 -0.00005
Br12 -0.00013 0.00005 -0.00001
Rb1 0.00020 0.00000 0.00003
Rb2 0.00017 0.00000 0.00003
Rb3 -0.00125 -0.00004 -0.00006
Rb4 0.00011 0.00000 0.00004
Rb5 0.00028 -0.00004 -0.00007
Rb6 0.00145 0.00068 -0.00078
Rb7 -0.00106 0.00000 0.00002
Rb8 -0.00013 0.00000 -0.00002
Rb9 0.02088 -0.00001 -0.00229
Rb10 -0.00011 0.00000 -0.00003
Rb11 -0.00139 0.00068 0.00078
Rb12 -0.00022 -0.00001 0.00000

Rb9 moved by 0.00000 0.01500 0.00000
Cu1 -0.00029 -0.00037 0.00101
Cu2 -0.00020 0.00060 0.00056
Cu3 0.00130 -0.00007 -0.00097
Cu4 0.00029 -0.00035 -0.00100
Cu5 0.00020 0.00060 -0.00056
Cu6 0.00013 0.00046 -0.00038
Cu7 -0.00129 -0.00007 0.00097
Cu8 -0.00013 0.00047 0.00038
Se1 -0.00075 0.00100 0.00053
Se2 0.00075 0.00101 -0.00052
Se3 0.00184 -0.00228 0.00029
Se4 -0.00183 -0.00227 -0.00030
Br1 0.00022 0.00000 0.00008
Br2 0.00015 0.00000 0.00005
Br3 0.00031 -0.00020 0.00077
Br4 -0.00025 0.01813 -0.00010
Br5 0.00013 -0.00001 0.00003
Br6 -0.00032 -0.00007 -0.00078
Br7 -0.00018 0.00000 -0.00003
Br8 -0.00013 0.00000 -0.00003
Br9 0.00014 0.00141 -0.00003
Br10 0.00017 0.00140 0.00006
Br11 -0.00015 -0.00015 -0.00004
Br12 -0.00013 0.00005 0.00000
Rb1 0.00013 -0.00016 0.00003
Rb2 0.00017 0.00000 0.00003
Rb3 -0.00028 0.00305 0.00011
Rb4 0.00011 0.00000 0.00003
Rb5 0.00028 -0.00004 -0.00008
Rb6 0.00145 0.00068 -0.00079
Rb7 -0.00017 0.00280 -0.00005
Rb8 -0.00013 0.00000 -0.00002
Rb9 0.00024 -0.02616 0.00001
Rb10 -0.00011 -0.00001 -0.00003
Rb11 -0.00145 0.00053 0.00077
Rb12 -0.00022 -0.00001 0.00000

Rb9 moved by 0.00000 -0.01500 0.00000
Cu1 -0.00028 -0.00033 0.00100
Cu2 -0.00020 0.00060 0.00056
Cu3 0.00129 -0.00007 -0.00097
Cu4 0.00029 -0.00035 -0.00101
Cu5 0.00020 0.00060 -0.00056
Cu6 0.00013 0.00047 -0.00038
Cu7 -0.00129 -0.00007 0.00097
Cu8 -0.00013 0.00047 0.00039
Se1 -0.00076 0.00101 0.00050
Se2 0.00075 0.00101 -0.00051
Se3 0.00183 -0.00227 0.00031
Se4 -0.00183 -0.00227 -0.00030
Br1 0.00022 0.00000 0.00008
Br2 0.00015 0.00000 0.00005
Br3 0.00033 0.00006 0.00077
Br4 -0.00025 -0.01812 -0.00010
Br5 0.00013 0.00001 0.00003
Br6 -0.00032 -0.00007 -0.00078
Br7 -0.00018 0.00000 -0.00003
Br8 -0.00013 0.00000 -0.00004
Br9 0.00013 -0.00132 -0.00003
Br10 0.00017 -0.00140 0.00006
Br11 -0.00015 0.00014 -0.00004
Br12 -0.00013 0.00005 0.00000
Rb1 0.00013 0.00016 0.00003
Rb2 0.00017 0.00000 0.00003
Rb3 -0.00028 -0.00312 0.00010
Rb4 0.00011 0.00000 0.00003
Rb5 0.00028 -0.00004 -0.00008
Rb6 0.00145 0.00068 -0.00079
Rb7 -0.00017 -0.00280 -0.00005
Rb8 -0.00013 0.00000 -0.00002
Rb9 0.00024 0.02615 0.00001
Rb10 -0.00011 0.00001 -0.00003
Rb11 -0.00145 0.00083 0.00079
Rb12 -0.00022 -0.00001 0.00000

Rb9 moved by -0.00034 0.00000 0.01500
Cu1 -0.00034 -0.00034 0.00163
Cu2 -0.00022 0.00061 0.00070
Cu3 0.00118 -0.00007 -0.00074
Cu4 0.00021 -0.00039 -0.00017
Cu5 0.00018 0.00059 -0.00041
Cu6 0.00028 0.00045 -0.00017
Cu7 -0.00142 -0.00005 0.00122
Cu8 0.00003 0.00045 0.00059
Se1 -0.00084 0.00091 0.00000
Se2 0.00066 0.00107 -0.00103
Se3 0.00191 -0.00213 -0.00033
Se4 -0.00175 -0.00236 -0.00090
Br1 0.00022 0.00000 -0.00132
Br2 0.00015 0.00000 -0.00135
Br3 0.00041 -0.00008 -0.00024
Br4 -0.00025 0.00000 0.00687
Br5 0.00013 0.00000 -0.00149
Br6 -0.00024 -0.00002 -0.00237
Br7 -0.00017 0.00000 -0.00142
Br8 -0.00012 0.00000 -0.00140
Br9 -0.00174 0.00005 0.01321
Br10 -0.00079 0.00000 0.01286
Br11 -0.00015 0.00000 -0.00091
Br12 -0.00012 0.00004 -0.00134
Rb1 0.00013 0.00000 0.00285
Rb2 0.00017 0.00000 0.00142
Rb3 -0.00019 -0.00003 -0.00206
Rb4 0.00011 0.00000 0.00144
Rb5 0.00028 -0.00004 0.00131
Rb6 0.00144 0.00070 0.00045
Rb7 -0.00027 0.00000 -0.00181
Rb8 -0.00013 0.00000 0.00137
Rb9 0.00306 0.00000 -0.03265
Rb10 -0.00011 0.00000 0.00127
Rb11 -0.00146 0.00065 0.00353
Rb12 -0.00023 -0.00001 0.00138

Rb9 moved by 0.00034 0.00000 -0.01500
Cu1 -0.00023 -0.00037 0.00038
Cu2 -0.00018 0.00059 0.00042
Cu3 0.00141 -0.00008 -0.00121
Cu4 0.00036 -0.00031 -0.00184
Cu5 0.00022 0.00061 -0.00071
Cu6 -0.00002 0.00049 -0.00060
Cu7 -0.00117 -0.00010 0.00072
Cu8 -0.00028 0.00048 0.00018
Se1 -0.00066 0.00110 0.00102
Se2 0.00084 0.00094 0.00000
Se3 0.00176 -0.00241 0.00093
Se4 -0.00191 -0.00219 0.00030
Br1 0.00022 0.00000 0.00149
Br2 0.00015 0.00000 0.00145
Br3 0.00023 -0.00006 0.00179
Br4 -0.00019 0.00001 -0.00704
Br5 0.00012 0.00000 0.00155
Br6 -0.00039 -0.00012 0.00082
Br7 -0.00018 0.00000 0.00136
Br8 -0.00013 0.00000 0.00133
Br9 0.00191 0.00004 -0.01276
Br10 0.00120 0.00000 -0.01325
Br11 -0.00015 0.00000 0.00081
Br12 -0.00014 0.00005 0.00134
Rb1 0.00013 0.00000 -0.00283
Rb2 0.00017 0.00000 -0.00137
Rb3 -0.00036 -0.00004 0.00220
Rb4 0.00011 0.00000 -0.00138
Rb5 0.00027 -0.00003 -0.00147
Rb6 0.00146 0.00067 -0.00203
Rb7 -0.00008 0.00000 0.00178
Rb8 -0.00012 0.00000 -0.00141
Rb9 -0.00259 -0.00001 0.03266
Rb10 -0.00011 0.00000 -0.00133
Rb11 -0.00145 0.00072 -0.00193
Rb12 -0.00021 -0.00001 -0.00140
```

### The modes' shifts

Each relaxed mode's eigenvector was applied to the two cells' dynamical matrices, which gives its frequency in each to first order and keeps the modes paired. The bulk modulus from the two cells is 0.4161/0.02400 = 17.3 GPa. For the highest mode the slope is (304.07 − 302.03)/0.4161 = 4.91 cm⁻¹ per GPa, and its Grüneisen parameter, the modulus times the slope over the frequency, is 17.3 × 4.91/303.1 = 0.28. An error bar is half the difference between the slopes from squeezing and from stretching, so it holds both the noise and the curvature.

| cm⁻¹ | Symmetry | Squeezed | Stretched | Slope (cm⁻¹ per GPa) | Grüneisen parameter | Kinetic energy and motion |
| --- | --- | --- | --- | --- | --- | --- |
| 9.27 | A | 9.28 | 9.32 | -0.09 ± 0.13 | -0.17 | Rb 32%, Br 30%, Cu 24% |
| 12.06 | B | 12.12 | 12.07 | 0.11 ± 0.16 | 0.16 | Rb 51%, Br 47% |
| 15.02 | B | 15.82 | 14.42 | 3.36 ± 0.44 | 3.88 | Cu 40%, Se 22%, Rb 20% |
| 15.39 | A | 17.24 | 14.11 | 7.53 ± 1.21 | 8.48 | Rb 54%, Br 39% |
| 20.09 | A | 20.00 | 20.21 | -0.50 ± 0.06 | -0.43 | Br 43%, Rb 42% |
| 22.73 | B | 22.95 | 22.68 | 0.65 ± 0.38 | 0.49 | Rb 54%, Br 45% |
| 23.29 | B | 23.79 | 22.82 | 2.35 ± 0.02 | 1.75 | Rb 33%, Br 32%, Cu 22% |
| 25.35 | A | 25.48 | 25.45 | 0.07 ± 0.56 | 0.05 | Rb 49%, Br 47% |
| 28.56 | B | 29.28 | 28.14 | 2.73 ± 0.64 | 1.66 | Rb 56%, Br 39% |
| 29.16 | A | 29.51 | 28.83 | 1.63 ± 0.01 | 0.97 | Rb 50%, Br 47% |
| 30.92 | B | 31.29 | 30.60 | 1.65 ± 0.10 | 0.93 | Br 51%, Rb 43% |
| 31.36 | A | 31.22 | 31.53 | -0.76 ± 0.11 | -0.42 | Rb 48%, Br 46% |
| 35.33 | B | 34.99 | 35.65 | -1.60 ± 0.01 | -0.78 | Rb 43%, Br 42% |
| 35.52 | A | 35.28 | 35.79 | -1.21 ± 0.10 | -0.59 | Rb 51%, Br 48% |
| 35.70 | A | 35.56 | 35.89 | -0.77 ± 0.15 | -0.38 | Rb 51%, Br 45% |
| 39.89 | A | 40.72 | 39.14 | 3.81 ± 0.12 | 1.66 | Br 47%, Rb 44% |
| 42.50 | B | 41.70 | 43.30 | -3.84 ± 0.11 | -1.57 | Cu 28%, Rb 27%, Br 26% |
| 42.52 | A | 42.39 | 42.63 | -0.58 ± 0.02 | -0.23 | Rb 36%, Br 35%, Cu 20% |
| 43.20 | B | 43.39 | 43.09 | 0.71 ± 0.20 | 0.29 | Rb 54%, Br 43% |
| 45.49 | B | 45.72 | 45.25 | 1.15 ± 0.05 | 0.44 | Br 49%, Rb 48% |
| 45.87 | A | 45.36 | 46.37 | -2.45 ± 0.06 | -0.92 | Rb 37%, Br 37% |
| 48.69 | B | 48.88 | 48.50 | 0.90 ± 0.02 | 0.32 | Br 40%, Rb 37%, Cu 18% |
| 49.60 | B | 49.71 | 49.51 | 0.49 ± 0.06 | 0.17 | Rb 41%, Br 40%, Cu 16% |
| 51.05 | A | 51.04 | 51.07 | -0.07 ± 0.03 | -0.02 | Rb 44%, Br 35% |
| 51.80 | B | 52.46 | 51.17 | 3.10 ± 0.04 | 1.04 | Rb 51%, Br 43% |
| 52.85 | B | 52.94 | 52.78 | 0.36 ± 0.04 | 0.12 | Rb 45%, Br 40% |
| 54.22 | A | 53.93 | 54.50 | -1.36 ± 0.01 | -0.43 | Rb 50%, Br 48% |
| 54.82 | A | 55.98 | 53.72 | 5.41 ± 0.03 | 1.71 | Cu 38%, Rb 25%, Br 24% |
| 56.42 | B | 55.75 | 57.04 | -3.09 ± 0.06 | -0.95 | Br 52%, Rb 47% |
| 56.81 | A | 57.53 | 56.12 | 3.38 ± 0.04 | 1.03 | Br 32%, Cu 32%, Rb 32% |
| 57.89 | A | 58.39 | 57.39 | 2.39 ± 0.04 | 0.72 | Rb 57%, Br 34% |
| 60.51 | A | 61.37 | 59.68 | 4.06 ± 0.05 | 1.16 | Rb 49%, Br 44% |
| 60.79 | B | 61.70 | 59.95 | 4.20 ± 0.10 | 1.20 | Rb 40%, Br 23%, Cu 20% |
| 61.66 | A | 63.02 | 60.35 | 6.42 ± 0.01 | 1.81 | Rb 57%, Br 30% |
| 66.37 | B | 67.27 | 65.47 | 4.31 ± 0.10 | 1.12 | Rb 51%, Se 22%, Cu 18% |
| 69.18 | B | 70.42 | 67.93 | 5.99 ± 0.16 | 1.50 | Br 52%, Rb 43% |
| 69.78 | A | 70.59 | 68.99 | 3.86 ± 0.03 | 0.96 | Cu 62%, Rb 20% |
| 72.48 | B | 74.04 | 70.98 | 7.37 ± 0.05 | 1.76 | Br 77%, Rb 17% |
| 73.51 | B | 74.74 | 72.30 | 5.87 ± 0.07 | 1.39 | Rb 49%, Br 46% |
| 73.80 | A | 75.38 | 72.27 | 7.47 ± 0.04 | 1.76 | Br 80% |
| 77.34 | A | 78.97 | 75.74 | 7.75 ± 0.10 | 1.74 | Rb 40%, Br 33%, Cu 25% |
| 78.39 | B | 79.00 | 77.84 | 2.79 ± 0.07 | 0.62 | Cu 69%, Se 16% |
| 78.93 | A | 80.61 | 77.29 | 7.98 ± 0.10 | 1.75 | Br 55%, Rb 37% |
| 79.75 | B | 81.33 | 78.22 | 7.47 ± 0.05 | 1.62 | Br 43%, Rb 33%, Cu 21% |
| 81.37 | A | 83.03 | 79.77 | 7.82 ± 0.06 | 1.67 | Cu 53%, Br 22%, Rb 21% |
| 82.34 | B | 84.06 | 80.79 | 7.85 ± 0.21 | 1.65 | Cu 56%, Br 18% |
| 83.38 | A | 84.95 | 81.84 | 7.49 ± 0.11 | 1.56 | Rb 54%, Br 33% |
| 84.70 | B | 86.61 | 82.83 | 9.09 ± 0.13 | 1.86 | Br 48%, Rb 41% |
| 87.03 | A | 88.88 | 85.21 | 8.82 ± 0.14 | 1.76 | Rb 60%, Br 35% |
| 87.81 | B | 89.86 | 85.78 | 9.81 ± 0.17 | 1.94 | Rb 62%, Br 35% |
| 89.67 | A | 91.86 | 87.51 | 10.46 ± 0.19 | 2.02 | Br 52%, Rb 47% |
| 90.70 | B | 92.91 | 88.52 | 10.55 ± 0.19 | 2.02 | Rb 65%, Br 33% |
| 93.01 | A | 95.25 | 90.81 | 10.67 ± 0.17 | 1.99 | Rb 50%, Br 43% |
| 93.27 | B | 95.56 | 91.00 | 10.95 ± 0.20 | 2.04 | Rb 51%, Br 48% |
| 94.67 | B | 96.82 | 92.54 | 10.29 ± 0.18 | 1.89 | Br 50%, Rb 47% |
| 94.73 | A | 96.01 | 93.45 | 6.15 ± 0.16 | 1.13 | Br 28%, Rb 27%, Cu 24% |
| 95.44 | A | 97.82 | 93.09 | 11.35 ± 0.21 | 2.06 | Br 53%, Rb 43% |
| 96.21 | B | 98.47 | 93.95 | 10.85 ± 0.25 | 1.95 | Br 50%, Rb 43% |
| 96.69 | B | 98.60 | 94.73 | 9.30 ± 0.35 | 1.67 | Br 52%, Rb 45% |
| 97.60 | A | 99.74 | 95.44 | 10.32 ± 0.29 | 1.83 | Br 49%, Rb 45% |
| 97.99 | A | 100.65 | 95.36 | 12.71 ± 0.23 | 2.25 | Rb 49%, Br 49% |
| 98.29 | A | 100.64 | 95.94 | 11.30 ± 0.27 | 1.99 | Br 50%, Rb 47% |
| 98.40 | B | 100.70 | 96.09 | 11.07 ± 0.30 | 1.95 | Br 51%, Rb 48% |
| 99.61 | B | 101.89 | 97.29 | 11.05 ± 0.32 | 1.92 | Br 51%, Rb 47% |
| 99.64 | A | 102.03 | 97.24 | 11.52 ± 0.28 | 2.00 | Br 48%, Rb 47% |
| 100.17 | A | 102.65 | 97.76 | 11.75 ± 0.15 | 2.03 | Br 46%, Rb 42% |
| 100.70 | B | 103.45 | 97.99 | 13.13 ± 0.23 | 2.26 | Br 49%, Rb 40% |
| 100.86 | B | 103.32 | 98.38 | 11.87 ± 0.31 | 2.04 | Br 50%, Rb 47% |
| 101.16 | A | 103.76 | 98.57 | 12.47 ± 0.29 | 2.14 | Rb 49%, Br 48% |
| 101.71 | A | 103.96 | 99.51 | 10.70 ± 0.13 | 1.82 | Br 41%, Rb 35% |
| 102.01 | B | 104.77 | 99.26 | 13.25 ± 0.32 | 2.25 | Rb 51%, Br 48% |
| 102.55 | A | 105.42 | 99.69 | 13.77 ± 0.30 | 2.33 | Rb 52%, Br 48% |
| 103.02 | B | 105.99 | 100.07 | 14.23 ± 0.29 | 2.40 | Rb 53%, Br 47% |
| 103.35 | B | 106.26 | 100.47 | 13.93 ± 0.26 | 2.34 | Br 51%, Rb 44% |
| 103.91 | A | 105.18 | 102.62 | 6.14 ± 0.20 | 1.02 | Br 32%, Rb 28%, Cu 24% |
| 107.06 | A | 108.99 | 105.12 | 9.31 ± 0.26 | 1.51 | Rb 28%, Br 25%, Cu 24% |
| 107.61 | B | 110.29 | 104.94 | 12.87 ± 0.27 | 2.07 | Cu 35%, Rb 33%, Br 29% |
| 108.70 | A | 110.07 | 107.30 | 6.66 ± 0.23 | 1.06 | Br 37%, Cu 26%, Rb 24% |
| 110.50 | B | 112.42 | 108.60 | 9.17 ± 0.17 | 1.44 | Rb 38%, Br 35%, Cu 24% |
| 114.24 | A | 115.03 | 113.49 | 3.68 ± 0.01 | 0.56 | Cu 47%, Se 32% |
| 114.98 | B | 117.18 | 112.81 | 10.49 ± 0.19 | 1.58 | Cu 61%, Br 17% |
| 120.75 | A | 122.87 | 118.67 | 10.09 ± 0.16 | 1.45 | Br 32%, Rb 31%, Cu 30% |
| 122.02 | A | 123.79 | 120.26 | 8.48 ± 0.20 | 1.20 | Cu 73%, Se 19% |
| 124.01 | B | 126.43 | 121.63 | 11.52 ± 0.18 | 1.61 | Br 43%, Rb 41%, Cu 15% |
| 127.97 | B | 129.93 | 126.01 | 9.42 ± 0.23 | 1.28 | Cu 81% |
| 128.52 | A | 131.01 | 126.06 | 11.89 ± 0.21 | 1.60 | Br 40%, Rb 39%, Cu 19% |
| 134.28 | B | 136.96 | 131.63 | 12.80 ± 0.24 | 1.65 | Cu 63%, Se 26% |
| 135.73 | A | 138.11 | 133.30 | 11.55 ± 0.38 | 1.48 | Cu 46%, Br 20%, Se 19% |
| 142.40 | B | 145.23 | 139.51 | 13.75 ± 0.49 | 1.67 | Cu 55%, Br 32% |
| 150.98 | A | 154.27 | 147.66 | 15.88 ± 0.42 | 1.82 | Cu 93% |
| 161.29 | A | 161.92 | 160.59 | 3.20 ± 0.27 | 0.34 | Se 72%, Cu 25%; stretches Cu–Se |
| 164.90 | B | 165.48 | 164.27 | 2.90 ± 0.20 | 0.31 | Se 72%, Cu 26% |
| 180.21 | B | 180.13 | 180.21 | -0.20 ± 0.19 | -0.02 | Se 68%, Cu 32%; stretches Cu–Se |
| 184.89 | B | 185.38 | 184.33 | 2.51 ± 0.22 | 0.24 | Se 65%, Cu 31%; stretches Cu–Se |
| 188.09 | B | 188.40 | 187.68 | 1.74 ± 0.27 | 0.16 | Cu 65%, Se 34%; stretches Cu–Se |
| 192.35 | A | 194.00 | 190.48 | 8.46 ± 0.74 | 0.76 | Cu 61%, Br 25% |
| 200.61 | B | 203.03 | 197.96 | 12.20 ± 0.84 | 1.05 | Cu 80% |
| 216.64 | A | 217.49 | 215.69 | 4.32 ± 0.36 | 0.35 | Se 92%; stretches Cu–Se |
| 222.73 | A | 222.81 | 222.53 | 0.68 ± 0.31 | 0.05 | Cu 68%, Se 31%; stretches Cu–Se |
| 246.20 | A | 245.86 | 246.40 | -1.28 ± 0.32 | -0.09 | Cu 76%, Se 24%; stretches Cu–Se |
| 256.89 | B | 255.99 | 257.63 | -3.93 ± 0.30 | -0.27 | Cu 69%, Se 31%; stretches Cu–Se |
| 257.08 | A | 257.28 | 256.68 | 1.44 ± 0.51 | 0.10 | Cu 72%, Se 28%; stretches Cu–Se |
| 273.30 | B | 274.00 | 272.42 | 3.79 ± 0.55 | 0.24 | Cu 62%, Se 38%; stretches Cu–Se |
| 297.79 | B | 298.76 | 296.69 | 4.98 ± 0.43 | 0.29 | Cu 66%, Se 34%; stretches Cu–Se |
| 303.12 | A | 304.07 | 302.03 | 4.91 ± 0.45 | 0.28 | Cu 65%, Se 35%; stretches Cu–Se |

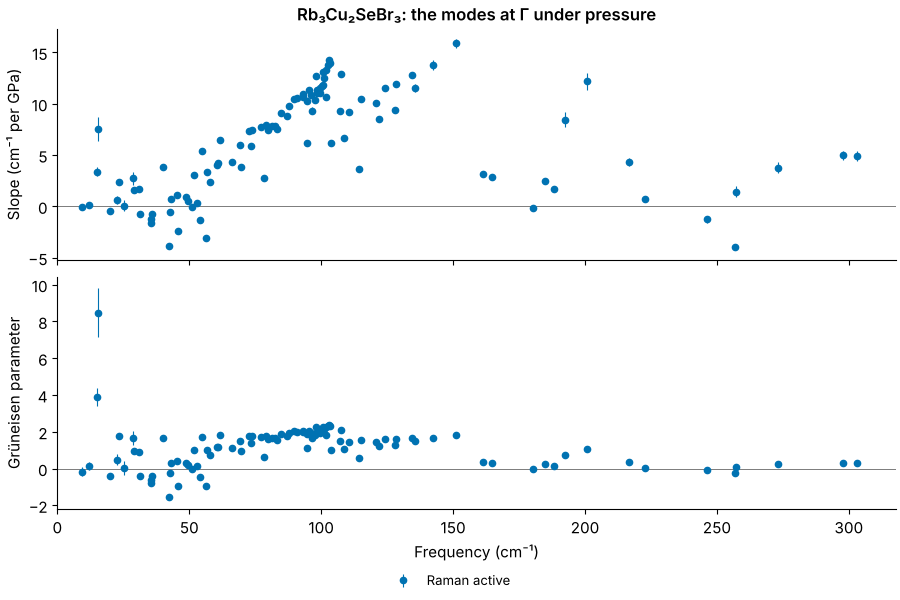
The slope with pressure (top) and the Grüneisen parameter (bottom) of each mode at Γ of polymorph S1 of Rb3Cu2SeBr3. An error bar is half the difference between the slopes from squeezing and from stretching.

The error bars are numerical, and rounded up. They leave out the functional's own error, which is usually the larger, and all effects of temperature.


```
Our DFT code, r²SCAN+rVV10, the forces in the squeezed cell: 36 atoms (P2_1 at rest), 6×4×1 k-points, 500 eV, 4 s (median of 109 runs) on one NVIDIA H100 GPU
Our DFT code, r²SCAN+rVV10, the forces in the stretched cell: 36 atoms (P2_1 at rest), 6×4×1 k-points, 500 eV, 4 s (median of 109 runs) on one NVIDIA H100 GPU
```

## Optical properties of Rb3Cu2SeBr3 in polymorph S1

It is one ordered structure, in space group P1.

#### Set-up

The cell has 36 atoms, and these vectors in Å, which fix the axes x, y and z and all fractional coordinates: a₁ = (4.7746, 0.0000, 0.0000); a₂ = (-0.0002, 6.8455, 0.0000); a₃ = (-0.8941, -0.0007, 36.3088). The ground state is that of r²SCAN+rVV10 in VASP, at 600 eV on a 4×3×1 mesh, with 304 valence electrons.

```
       N       E                     dE             d eps       ncg     rms          rms(c)
DAV:   1     0.261581161038E+04    0.26158E+04   -0.13612E+05  2672   0.162E+03
DAV:   2    -0.159167832015E+03   -0.27750E+04   -0.26598E+04  4096   0.412E+02
DAV:   3    -0.604026010542E+03   -0.44486E+03   -0.42875E+03  3752   0.180E+02
DAV:   4    -0.657765193304E+03   -0.53739E+02   -0.51834E+02  4656   0.650E+01
DAV:   5    -0.661660980856E+03   -0.38958E+01   -0.37830E+01  3544   0.163E+01
DAV:   6    -0.662766909125E+03   -0.11059E+01   -0.10973E+01  5256   0.546E+00    0.264E+02
DAV:   7    -0.538358290518E+03    0.12441E+03   -0.38644E+02  4048   0.604E+01    0.577E+01
DAV:   8    -0.540912623098E+03   -0.25543E+01   -0.33102E+01  3624   0.178E+01    0.628E+01
DAV:   9    -0.543358139948E+03   -0.24455E+01   -0.31107E+00  3872   0.112E+01    0.809E+01
DAV:  10    -0.537881934404E+03    0.54762E+01   -0.74897E+00  3480   0.227E+01    0.401E+01
DAV:  11    -0.537340688879E+03    0.54125E+00   -0.44765E+00  4752   0.806E+00    0.188E+01
DAV:  12    -0.537256907732E+03    0.83781E-01   -0.37104E-01  3944   0.305E+00    0.154E+01
DAV:  13    -0.536827479937E+03    0.42943E+00   -0.47915E-01  3528   0.196E+00    0.984E+00
DAV:  14    -0.536644108814E+03    0.18337E+00   -0.23191E+00  3192   0.331E+00    0.725E+00
DAV:  15    -0.536733604153E+03   -0.89495E-01   -0.48356E-01  4680   0.270E+00    0.958E+00
DAV:  16    -0.536704657033E+03    0.28947E-01   -0.10633E-01  3696   0.169E+00    0.859E+00
DAV:  17    -0.536714348956E+03   -0.96919E-02   -0.10953E-01  3832   0.154E+00    0.552E+00
DAV:  18    -0.536661224556E+03    0.53124E-01   -0.98885E-02  4048   0.296E+00    0.225E+00
DAV:  19    -0.536653715281E+03    0.75093E-02   -0.87967E-02  4456   0.141E+00    0.217E+00
DAV:  20    -0.536653906448E+03   -0.19117E-03   -0.92085E-03  3512   0.368E-01    0.175E+00
DAV:  21    -0.536651565829E+03    0.23406E-02   -0.20766E-03  3984   0.270E-01    0.133E+00
DAV:  22    -0.536646610396E+03    0.49554E-02   -0.34597E-03  3744   0.358E-01    0.893E-01
DAV:  23    -0.536642545595E+03    0.40648E-02   -0.35708E-03  4208   0.620E-01    0.492E-01
DAV:  24    -0.536642611589E+03   -0.65994E-04   -0.28769E-03  3448   0.246E-01    0.477E-01
DAV:  25    -0.536642531312E+03    0.80277E-04   -0.38533E-04  3992   0.562E-02    0.432E-01
DAV:  26    -0.536642418302E+03    0.11301E-03   -0.23392E-05  2128   0.334E-02    0.460E-01
DAV:  27    -0.536642137450E+03    0.28085E-03   -0.39076E-05  2744   0.394E-02    0.513E-01
DAV:  28    -0.536642327737E+03   -0.19029E-03   -0.27012E-05  2152   0.330E-02    0.521E-01
DAV:  29    -0.536637943646E+03    0.43841E-02   -0.42905E-03  3936   0.797E-01    0.385E-01
DAV:  30    -0.536637974302E+03   -0.30655E-04   -0.35050E-03  3816   0.167E-01    0.601E-01
DAV:  31    -0.536638120014E+03   -0.14571E-03   -0.37143E-04  3704   0.747E-02    0.740E-01
DAV:  32    -0.536638090981E+03    0.29033E-04   -0.22447E-05  2144   0.235E-02    0.742E-01
DAV:  33    -0.536638033371E+03    0.57609E-04   -0.42307E-06  1840   0.276E-02    0.733E-01
DAV:  34    -0.536637963722E+03    0.69650E-04   -0.13954E-05  1976   0.415E-02    0.718E-01
DAV:  35    -0.536637841087E+03    0.12263E-03   -0.17329E-04  3928   0.953E-02    0.921E-01
DAV:  36    -0.536637748099E+03    0.92988E-04   -0.34491E-04  3952   0.128E-01    0.109E+00
DAV:  37    -0.536637585640E+03    0.16246E-03   -0.64567E-05  3112   0.540E-02    0.101E+00
DAV:  38    -0.536637162963E+03    0.42268E-03   -0.47445E-04  4256   0.149E-01    0.542E-01
DAV:  39    -0.536637061003E+03    0.10196E-03   -0.50317E-04  3800   0.982E-02    0.518E-01
DAV:  40    -0.536636982891E+03    0.78112E-04   -0.77446E-05  3280   0.478E-02    0.489E-01
DAV:  41    -0.536636936113E+03    0.46778E-04   -0.15243E-05  1976   0.374E-02    0.438E-01
DAV:  42    -0.536636760636E+03    0.17548E-03   -0.33665E-04  4400   0.148E-01    0.504E-01
DAV:  43    -0.536636730528E+03    0.30107E-04   -0.25739E-04  3632   0.522E-02    0.484E-01
DAV:  44    -0.536636738078E+03   -0.75496E-05   -0.65154E-05  2488   0.272E-02
   1 F= -.53663674E+03 E0= -.53663674E+03  d E =-.108767E-23
```

Its density was then held while many empty bands were found on other meshes. ε₂ is the sum of the squared dipoles of all the vertical transitions at each energy, broadened by Gaussians of 0.1 eV, since tetrahedra need too much memory in so large a cell. This treats electrons and holes as independent, so it has no excitons, no local fields and no transitions that need a phonon. These are the optical run's main settings.

```
ENCUT = 600
NBANDS = 481
ISMEAR = 0
SIGMA = 0.1
METAGGA = R2SCAN
LUSE_VDW = True
BPARAM = 11.95
CPARAM = 0.0093
ICHARG = 11
LOPTICS = True
OMEGAMAX = 120
NEDOS = 12001
CSHIFT = 1e-06
```

#### Convergence

Both meshes are moved off Γ by half a step, along each axis that has more than one point. A point that lies right on a light band's edge gives that edge too much weight, and here the edge is at Γ.

On the 6×4×1 mesh VASP's real part begins with the static tensor:

```
  frequency dependent      REAL DIELECTRIC FUNCTION (independent particle, no local field effects) density-density
     E(ev)        X           Y           Z
    0.000000    4.328232    4.112493    3.904039
```

On the 8×5×1 mesh VASP's real part begins with the static tensor:

```
  frequency dependent      REAL DIELECTRIC FUNCTION (independent particle, no local field effects) density-density
     E(ev)        X           Y           Z
    0.000000    4.454460    4.111480    3.904103
```

| Mesh | Distinct points | Bands | Complete to (eV) | Least direct gap (eV) | ε₁(0) along x | Along y | Along z | Mean |
| --- | --- | --- | --- | --- | --- | --- | --- | --- |
| 6×4×1 | 12 | 496 | 22.95 | 1.556 | 4.326 | 4.111 | 3.903 | 4.114 |
| 8×5×1 | 20 | 496 | 22.81 | 1.433 | 4.453 | 4.111 | 3.903 | 4.156 |

A run is complete up to its top band's lowest level, measured from the valence top. VASP rounds the number of bands up to suit its processors, so two meshes can have unlike numbers. The finer mesh is the one used from here on. As a check, the static limit was also summed directly from the dipoles at the mesh's points, as ε = 1 + (8π e²/V) Σ w r²/ΔE, where r² is the squared dipole as a mean over x, y and z, with e² = 14.400 eV Å, V = 1186.74 Å³ and w each point's weight with its spins. That gives 4.155, against 4.157 from VASP. Up to 20 eV, where both runs are complete, this sum is 4.000 on the coarser mesh and 4.041 on the finer. The table shows how this sum and the oscillator strengths build up with the transitions' energy.

| Up to (eV) | ε₁(0) so far | Electrons' worth of strength |
| --- | --- | --- |
| 2 | 1.268 | 0.70 |
| 3 | 1.745 | 3.29 |
| 4 | 2.072 | 6.60 |
| 5 | 2.288 | 10.34 |
| 6 | 2.483 | 15.41 |
| 7 | 2.731 | 24.55 |
| 8 | 3.032 | 39.09 |
| 9 | 3.197 | 49.20 |
| 10 | 3.389 | 64.29 |
| 12 | 3.637 | 89.00 |
| 14 | 3.737 | 103.49 |
| 16 | 3.856 | 127.05 |
| 18 | 3.940 | 147.66 |
| 20 | 4.041 | 178.46 |
| 22 | 4.102 | 201.62 |
| 24 | 4.126 | 212.37 |
| 26 | 4.138 | 218.97 |
| 28 | 4.146 | 223.54 |
| 30 | 4.151 | 227.21 |
| all | 4.155 | 231.29 |

A complete set of bands would give about the cell's 304 electrons, so 73 are missing, all in transitions above 22.81 eV. One electron's strength at the energy ΔE adds (4π e² ħ²/mV)/ΔE² = 1.16 eV²/ΔE² to the static permittivity. So the permittivity here is too low, by at most 73 × 1.16/22.81² = 0.16, and by less as far as those transitions lie higher.

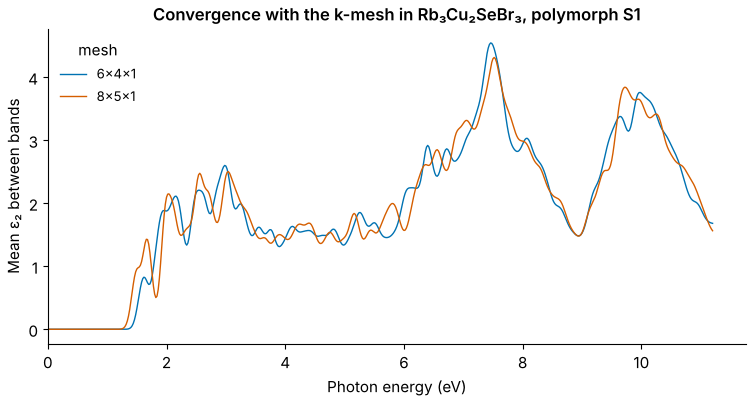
The mean ε₂ of transitions between bands on each k-mesh, as calculated, with no shift and no further smoothing.

#### The gap

The band edges were sought on the finer mesh and in a further run at the held density, at Γ and at the band edges' own points. These are VASP's levels in eV round the gap, where the edges and the least direct gap lie.

```
 k-point     2 :       0.0000    0.5000    0.0000
  band No.  band energies     occupation
    151       1.1748      2.00000
    152       1.1760      2.00000
    153       3.0202      0.00000
    154       3.0242      0.00000
 k-point     3 :       0.0000    0.0000    0.0000
  band No.  band energies     occupation
    151       0.9216      2.00000
    152       1.0063      2.00000
    153       2.2262      0.00000
    154       2.8515      0.00000
```

So r²SCAN+rVV10 has the valence top at (0, 0.5, 0) and the conduction bottom at Γ, and its gap is 2.2262 − 1.1760 = 1.050 eV. The least direct gap is 1.220 eV, at Γ.

A semilocal functional tends to make gaps too narrow, so the levels were calculated again in the hybrid HSE06. A gap needs fewer k-points than a spectrum does. It was run at 500 eV on a 4×3×1 mesh, with the band edges' own points added at no weight where the mesh lacks them. r²SCAN was run first with the same settings and no rVV10, to give the starting orbitals and a gap to compare with.

```
 k-point     8 :       0.0000    0.5000    0.0000
  band No.  band energies     occupation
    151       1.3137      2.00000
    152       1.3149      2.00000
    153       3.1727      0.00000
    154       3.1768      0.00000
 k-point     1 :       0.0000    0.0000    0.0000
  band No.  band energies     occupation
    151       1.0641      2.00000
    152       1.1462      2.00000
    153       2.3821      0.00000
    154       2.9969      0.00000
```

Its gap is 2.3821 − 1.3149 = 1.067 eV, and its least direct gap among these few points 1.236 eV. The hybrid then took these settings and cycles.

```
ENCUT = 500
NBANDS = 168
GGA = PE
LHFCALC = True
HFSCREEN = 0.20787
PRECFOCK = Fast
```

```
       N       E                     dE             d eps       ncg     rms          rms(c)
DAV:   1    -0.160637132021E+03   -0.16064E+03   -0.43090E+00  3912   0.193E+01    0.171E+01
DAV:   2    -0.160738312717E+03   -0.10118E+00   -0.23113E+00  3336   0.881E+00    0.156E+01
DAV:   3    -0.160736747304E+03    0.15654E-02   -0.32217E-01  4280   0.269E+00    0.115E+01
DAV:   4    -0.160736702246E+03    0.45058E-04   -0.66653E-02  3568   0.970E-01    0.807E+00
DAV:   5    -0.160733941628E+03    0.27606E-02   -0.10469E-02  2792   0.540E-01    0.580E+00
DAV:   6    -0.160732119175E+03    0.18225E-02   -0.20961E-03  2168   0.272E-01    0.426E+00
DAV:   7    -0.160731175989E+03    0.94319E-03   -0.89546E-04  1640   0.154E-01    0.318E+00
DAV:   8    -0.160730658760E+03    0.51723E-03   -0.68471E-04  1552   0.146E-01    0.237E+00
DAV:   9    -0.160730391919E+03    0.26684E-03   -0.60827E-04  1536   0.135E-01
   1 F= -.16073039E+03 E0= -.16073039E+03  d E =-.124625E-22
```

These are its levels at every point that was run.

```
 k-point     1 :       0.0000    0.0000    0.0000
  band No.  band energies     occupation
    151       0.2036      2.00000
    152       0.3000      2.00000
    153       2.3134      0.00000
    154       2.9682      0.00000
 k-point     2 :       0.2500    0.0000    0.0000
  band No.  band energies     occupation
    151       0.0995      2.00000
    152       0.2510      2.00000
    153       3.1133      0.00000
    154       3.6880      0.00000
 k-point     3 :       0.5000    0.0000    0.0000
  band No.  band energies     occupation
    151       0.1273      2.00000
    152       0.1799      2.00000
    153       3.4087      0.00000
    154       4.0951      0.00000
 k-point     4 :       0.0000    0.3333    0.0000
  band No.  band energies     occupation
    151       0.4316      2.00000
    152       0.4458      2.00000
    153       2.7867      0.00000
    154       3.2183      0.00000
 k-point     5 :       0.2500    0.3333    0.0000
  band No.  band energies     occupation
    151      -0.0407      2.00000
    152       0.2524      2.00000
    153       3.2946      0.00000
    154       3.5565      0.00000
 k-point     6 :       0.5000    0.3333    0.0000
  band No.  band energies     occupation
    151       0.1727      2.00000
    152       0.1763      2.00000
    153       3.0789      0.00000
    154       3.5155      0.00000
 k-point     7 :      -0.2500    0.3333    0.0000
  band No.  band energies     occupation
    151      -0.0386      2.00000
    152       0.2539      2.00000
    153       3.2952      0.00000
    154       3.5551      0.00000
 k-point     8 :       0.0000    0.5000    0.0000
  band No.  band energies     occupation
    151       0.5083      2.00000
    152       0.5101      2.00000
    153       3.1606      0.00000
    154       3.1647      0.00000
```

The valence top lies at (0, 0.5, 0) and the conduction bottom at Γ, so the gap is 2.3134 − 0.5101 = 1.803 eV. Among these points the least direct gap is 2.013 eV, at Γ. At the same settings the hybrid thus changes the gap by +0.736 eV. Those settings, with no rVV10, a lower cutoff and fewer points, take the gap from r²SCAN+rVV10's 1.050 to 1.067 eV, which no error bar here covers. Against the gap of the spectrum's own bands, HSE06's lies 1.8033 − 1.0502 = 0.7531 eV higher. Moving all their empty levels up by that puts their least direct gap at 1.220 + 0.753 = 1.97 eV.

For an error bar both were run again on a 3×2×1 mesh. First r²SCAN, then HSE06:

```
 k-point     3 :       0.0000    0.5000    0.0000
  band No.  band energies     occupation
    151       1.2467      2.00000
    152       1.2480      2.00000
    153       3.1051      0.00000
    154       3.1091      0.00000
 k-point     1 :       0.0000    0.0000    0.0000
  band No.  band energies     occupation
    151       0.9972      2.00000
    152       1.0803      2.00000
    153       2.3141      0.00000
    154       2.9308      0.00000
```

```
 k-point     3 :       0.0000    0.5000    0.0000
  band No.  band energies     occupation
    151       0.6087      2.00000
    152       0.6105      2.00000
    153       3.2760      0.00000
    154       3.2801      0.00000
 k-point     1 :       0.0000    0.0000    0.0000
  band No.  band energies     occupation
    151       0.3035      2.00000
    152       0.4128      2.00000
    153       2.4318      0.00000
    154       3.0770      0.00000
```

Here the gaps are 2.3141 − 1.2480 = 1.066 eV and 2.4318 − 0.6105 = 1.821 eV, so the hybrid's change is +0.755 eV. HSE06's gaps on the two meshes differ by |1.8033 − 1.8213| = 0.0180 eV.

Heavy atoms' orbitals make up part of the band edges, so r²SCAN was also run with spinors and spin–orbit coupling, self-consistently on a 3×2×1 mesh with the band edges' own points added. These are the edges without the coupling, and then with it, where each level holds one electron.

```
 k-point     3 :       0.0000    0.5000    0.0000
  band No.  band energies     occupation
    151       0.7404      2.00000
    152       0.7416      2.00000
    153       2.5989      0.00000
    154       2.6030      0.00000
 k-point     1 :       0.0000    0.0000    0.0000
  band No.  band energies     occupation
    151       0.4908      2.00000
    152       0.5738      2.00000
    153       1.8080      0.00000
    154       2.4245      0.00000
```

```
 k-point     4 :       0.0000    0.5000    0.0000
  band No.  band energies     occupation
    301       0.7435      1.00000
    302       0.7435      1.00000
    303       0.7537      1.00000
    304       0.7537      1.00000
    305       2.6006      0.00000
    306       2.6006      0.00000
    307       2.6047      0.00000
    308       2.6047      0.00000
 k-point     1 :       0.0000    0.0000    0.0000
  band No.  band energies     occupation
    301       0.5040      1.00000
    302       0.5040      1.00000
    303       0.5870      1.00000
    304       0.5870      1.00000
    305       1.8099      0.00000
    306       1.8100      0.00000
    307       2.4275      0.00000
    308       2.4275      0.00000
```

The gap goes from 1.8080 − 0.7416 = 1.066 eV to 1.8099 − 0.7537 = 1.056 eV, a change of -0.010 eV. Added to HSE06's gap, that gives 1.79 eV. The spectrum below leaves the coupling out.

#### Which transitions are allowed

A transition's oscillator strength along an axis is f = ΔE |r|² / (ħ²/2m), with r the dipole between its two states, read from VASP's file WAVEDER. It is added up over degenerate levels, for one spin. ħ²/2m is 3.810 eV Å². Here and below, physical constants are CODATA's. V1 is the highest filled band and C1 the lowest empty one. Here a transition counts as allowed if f reaches 0.05 along some axis, as forbidden if it stays under 0.001, and as weak in between. These are the lowest at the points of the further run, among those from at most the 11 highest filled bands to at most the 7 lowest empty ones, with r²SCAN+rVV10's own energies.

At (-0.062, 0.1, 0):

| ΔE (eV) | From | To | r² along x, y, z (Å²) | f along x | f along y | f along z | Kind |
| --- | --- | --- | --- | --- | --- | --- | --- |
| 1.433 | V1 (Cu d 67% and Se p 25%) | C1 (Cu p 48%, Cu d 26% and Se p 13%) | 0.8410, 0.0668, 0.2832 | 0.3163 | 0.0251 | 0.1065 | allowed |
| 1.506 | V2 (Cu d 68% and Se p 22%) | C1 (Cu p 48%, Cu d 26% and Se p 13%) | 3.7938, 0.0087, 0.0663 | 1.4996 | 0.0034 | 0.0262 | allowed |
| 1.640 | V3 (Cu d 70% and Se p 21%) | C1 (Cu p 48%, Cu d 26% and Se p 13%) | 2.6274, 0.0066, 0.0043 | 1.1310 | 0.0028 | 0.0019 | allowed |
| 1.897 | V1 (Cu d 67% and Se p 25%) | C2 (Cu d 36%, Se p 22%, Cu p 21% and Cu s 10%) | 0.1511, 0.5119, 0.0533 | 0.0752 | 0.2549 | 0.0265 | allowed |
| 1.915 | V4 (Cu d 70% and Se p 23%) | C1 (Cu p 48%, Cu d 26% and Se p 13%) | 0.0322, 0.3024, 0.0929 | 0.0162 | 0.1520 | 0.0467 | allowed |
| 1.934 | V5 (Cu d 75% and Se p 19%) | C1 (Cu p 48%, Cu d 26% and Se p 13%) | 0.0050, 0.1869, 0.0033 | 0.0026 | 0.0949 | 0.0017 | allowed |
| 1.970 | V2 (Cu d 68% and Se p 22%) | C2 (Cu d 36%, Se p 22%, Cu p 21% and Cu s 10%) | 0.2247, 0.2007, 0.0747 | 0.1162 | 0.1038 | 0.0386 | allowed |
| 2.086 | V6 (Cu d 76% and Se p 12%) | C1 (Cu p 48%, Cu d 26% and Se p 13%) | 0.0227, 0.1687, 0.0944 | 0.0124 | 0.0924 | 0.0517 | allowed |
| 2.104 | V3 (Cu d 70% and Se p 21%) | C2 (Cu d 36%, Se p 22%, Cu p 21% and Cu s 10%) | 0.3859, 0.0506, 0.0150 | 0.2131 | 0.0279 | 0.0083 | allowed |
| 2.221 | V1 (Cu d 67% and Se p 25%) | C3 (Cu d 41%, Se p 20%, Se s 14% and Cu s 10%) | 0.0153, 0.1142, 0.0001 | 0.0089 | 0.0665 | 0.0001 | allowed |
| 2.294 | V2 (Cu d 68% and Se p 22%) | C3 (Cu d 41%, Se p 20%, Se s 14% and Cu s 10%) | 0.0807, 0.2527, 0.1118 | 0.0486 | 0.1522 | 0.0673 | allowed |
| 2.357 | V7 (Cu d 71% and Se p 20%) | C1 (Cu p 48%, Cu d 26% and Se p 13%) | 0.1614, 0.0326, 0.0346 | 0.0998 | 0.0201 | 0.0214 | allowed |

At (0, 0.5, 0):

| ΔE (eV) | From | To | r² along x, y, z (Å²) | f along x | f along y | f along z | Kind |
| --- | --- | --- | --- | --- | --- | --- | --- |
| 1.845 | V1+2 (Cu d 69% and Se p 21%) | C1 (Cu p 46%, Cu d 29% and Se p 12%) | 6.7015, 0.0517, 0.0220 | 3.2449 | 0.0250 | 0.0107 | allowed |
| 1.849 | V1+2 (Cu d 69% and Se p 21%) | C2 (Cu p 46%, Cu d 29% and Se p 12%) | 6.6639, 0.0524, 0.0214 | 3.2337 | 0.0254 | 0.0104 | allowed |
| 2.386 | V3 (Cu d 73% and Se p 18%) | C1 (Cu p 46%, Cu d 29% and Se p 12%) | 0.1388, 0.0161, 0.0071 | 0.0869 | 0.0101 | 0.0045 | allowed |
| 2.389 | V4 (Cu d 73% and Se p 18%) | C1 (Cu p 46%, Cu d 29% and Se p 12%) | 0.0892, 0.0388, 0.4444 | 0.0559 | 0.0243 | 0.2786 | allowed |
| 2.390 | V3 (Cu d 73% and Se p 18%) | C2 (Cu p 46%, Cu d 29% and Se p 12%) | 0.0876, 0.0382, 0.4436 | 0.0550 | 0.0240 | 0.2783 | allowed |
| 2.393 | V4 (Cu d 73% and Se p 18%) | C2 (Cu p 46%, Cu d 29% and Se p 12%) | 0.1377, 0.0164, 0.0071 | 0.0865 | 0.0103 | 0.0044 | allowed |
| 2.599 | V1+2 (Cu d 69% and Se p 21%) | C3 (Cu d 33%, Se p 32% and Cu p 16%) | 0.2158, 0.2067, 0.0498 | 0.1472 | 0.1410 | 0.0340 | allowed |
| 2.602 | V1+2 (Cu d 69% and Se p 21%) | C4 (Cu d 33%, Se p 32% and Cu p 16%) | 0.2204, 0.2030, 0.0496 | 0.1505 | 0.1386 | 0.0339 | allowed |
| 2.915 | V5+6 (Cu d 74% and Se p 19%) | C1 (Cu p 46%, Cu d 29% and Se p 12%) | 0.4206, 0.1548, 0.2005 | 0.3218 | 0.1184 | 0.1534 | allowed |
| 2.919 | V5+6 (Cu d 74% and Se p 19%) | C2 (Cu p 46%, Cu d 29% and Se p 12%) | 0.4217, 0.1525, 0.2033 | 0.3231 | 0.1168 | 0.1558 | allowed |
| 3.063 | V7+8 (Cu d 81% and Se p 12%) | C1 (Cu p 46%, Cu d 29% and Se p 12%) | 0.0056, 0.1236, 0.0445 | 0.0045 | 0.0994 | 0.0358 | allowed |
| 3.067 | V7+8 (Cu d 81% and Se p 12%) | C2 (Cu p 46%, Cu d 29% and Se p 12%) | 0.0057, 0.1251, 0.0447 | 0.0046 | 0.1007 | 0.0360 | allowed |

At Γ:

| ΔE (eV) | From | To | r² along x, y, z (Å²) | f along x | f along y | f along z | Kind |
| --- | --- | --- | --- | --- | --- | --- | --- |
| 1.220 | V1 (Cu d 66% and Se p 28%) | C1 (Cu p 53%, Cu d 22% and Se p 10%) | 0.2580, 0.0000, 0.3645 | 0.0826 | 0.0000 | 0.1167 | allowed |
| 1.305 | V2 (Cu d 73% and Se p 19%) | C1 (Cu p 53%, Cu d 22% and Se p 10%) | 14.8081, 0.0000, 0.0030 | 5.0705 | 0.0000 | 0.0010 | allowed |
| 1.392 | V3 (Cu d 65% and Se p 26%) | C1 (Cu p 53%, Cu d 22% and Se p 10%) | 0.0001, 0.0927, 0.0000 | 0.0000 | 0.0338 | 0.0000 | weak |
| 1.700 | V4 (Cu d 72% and Se p 22%) | C1 (Cu p 53%, Cu d 22% and Se p 10%) | 0.0001, 0.0219, 0.0000 | 0.0000 | 0.0098 | 0.0000 | weak |
| 1.732 | V5 (Cu d 72% and Se p 22%) | C1 (Cu p 53%, Cu d 22% and Se p 10%) | 0.0000, 0.5952, 0.0000 | 0.0000 | 0.2706 | 0.0000 | allowed |
| 1.843 | V6 (Cu d 76%) | C1 (Cu p 53%, Cu d 22% and Se p 10%) | 0.0000, 0.3927, 0.0000 | 0.0000 | 0.1900 | 0.0000 | allowed |
| 1.845 | V1 (Cu d 66% and Se p 28%) | C2 (Cu d 37%, Se p 24%, Cu p 20% and Cu s 10%) | 0.0000, 0.3463, 0.0000 | 0.0000 | 0.1677 | 0.0000 | allowed |
| 1.930 | V2 (Cu d 73% and Se p 19%) | C2 (Cu d 37%, Se p 24%, Cu p 20% and Cu s 10%) | 0.0001, 0.1787, 0.0000 | 0.0000 | 0.0905 | 0.0000 | allowed |
| 2.017 | V3 (Cu d 65% and Se p 26%) | C2 (Cu d 37%, Se p 24%, Cu p 20% and Cu s 10%) | 0.7490, 0.0001, 0.0759 | 0.3965 | 0.0000 | 0.0402 | allowed |
| 2.084 | V1 (Cu d 66% and Se p 28%) | C3 (Cu d 43%, Se p 17%, Se s 15% and Cu s 10%) | 0.0866, 0.0000, 0.0025 | 0.0474 | 0.0000 | 0.0014 | weak |
| 2.106 | V7 (Cu d 62% and Se p 26%) | C1 (Cu p 53%, Cu d 22% and Se p 10%) | 0.3836, 0.0000, 0.2467 | 0.2120 | 0.0000 | 0.1364 | allowed |
| 2.169 | V2 (Cu d 73% and Se p 19%) | C3 (Cu d 43%, Se p 17%, Se s 15% and Cu s 10%) | 0.1365, 0.0000, 0.1944 | 0.0777 | 0.0000 | 0.1107 | allowed |

The lowest transition, at Γ, goes from Cu d 66% and Se p 28% to Cu p 53%, Cu d 22% and Se p 10%. It is allowed, with f = 0.117 along z.

#### The spectrum

These are rows of VASP's imaginary part, every 0.1 eV and then every 0.5, on the 8×5×1 mesh, from just under the gap, before any shift.

```
  frequency dependent IMAGINARY DIELECTRIC FUNCTION (independent particle, no local field effects) density-density
     E(ev)      X         Y         Z
    1.000000    0.000000    0.000000    0.000000
    1.100000    0.000007    0.000001    0.000002
    1.200000    0.002199    0.000163    0.000681
    1.300000    0.107268    0.006338    0.026693
    1.400000    1.077067    0.034374    0.148910
    1.500000    2.691625    0.029140    0.135251
    1.600000    3.632375    0.016748    0.045756
    1.700000    3.881968    0.035585    0.057457
    1.800000    1.356267    0.216758    0.089090
    1.900000    1.811452    1.021337    0.368275
    2.000000    3.791062    1.846977    0.514880
    2.100000    2.136268    3.399722    0.502579
    2.200000    0.933056    3.144191    0.664678
    2.300000    0.988953    2.362094    1.265521
    2.400000    1.307178    1.893350    1.756828
    2.500000    1.941642    2.428359    2.337325
    2.600000    2.254291    2.654637    2.289407
    2.700000    2.262018    2.660970    1.645302
    2.800000    1.787712    2.239490    1.424464
    2.900000    1.775099    1.923736    1.846968
    3.000000    2.378205    2.566216    2.330480
    3.100000    2.039058    2.871126    2.213218
    3.200000    2.296603    2.371468    1.696950
    3.300000    2.426491    1.655232    1.697800
    3.400000    2.060911    1.384349    1.856935
    3.500000    1.492753    1.341094    1.790514
    3.600000    1.301841    1.415892    1.619763
    3.700000    1.464641    1.274980    1.452200
    3.800000    1.724007    1.127845    1.305368
    3.900000    1.916012    1.264009    1.372927
    4.000000    1.507102    1.401757    1.403693
    4.100000    1.464998    1.653325    1.287984
    4.200000    1.566090    2.105901    1.274710
    4.300000    1.513266    2.034431    1.425259
    4.400000    1.506003    1.925232    1.608392
    4.500000    1.339425    1.660048    1.557715
    4.600000    1.187828    1.401403    1.507953
    4.700000    1.279223    1.430850    1.762909
    4.800000    1.347104    1.289863    1.873703
    4.900000    1.151411    1.214149    1.810457
    5.000000    1.283840    1.210351    1.857133
    5.100000    1.701410    1.313989    2.045371
    5.200000    1.617873    1.464909    2.273607
    5.300000    1.266585    1.208240    1.901354
    5.400000    1.327679    1.442169    1.832847
    5.500000    1.305766    1.384219    1.936013
    5.600000    1.327241    1.424059    2.111888
    5.700000    1.626104    1.522563    2.421732
    5.800000    1.746482    1.823590    2.400832
    5.900000    1.675247    1.744693    2.061969
    6.000000    1.398708    1.444647    1.873888
    6.100000    1.538094    1.739830    2.125008
    6.200000    1.958654    2.155622    2.628232
    6.300000    2.262121    2.506780    2.801204
    6.400000    2.267889    2.700570    2.869062
    6.500000    2.464032    2.710117    3.117440
    6.600000    2.477565    2.695594    3.176547
    6.700000    2.204613    2.428901    2.913713
    6.800000    2.737942    2.632399    2.941646
    6.900000    3.058584    3.165221    3.257938
    7.000000    3.250072    3.396886    3.157072
    7.100000    3.270970    3.509223    3.028286
    7.200000    3.110463    3.418581    3.006883
    7.300000    3.680357    3.444529    3.235759
    7.400000    3.968493    3.665231    3.871934
    7.500000    4.132654    4.237031    4.517754
    7.600000    3.681107    3.965900    4.570081
    7.700000    3.200097    3.533889    4.159982
    7.800000    3.188133    3.319135    3.521291
    7.900000    2.992582    2.952856    3.249701
    8.000000    2.870106    2.815552    3.297798
    8.100000    2.720736    2.763491    3.171310
    8.200000    2.482285    2.714603    2.786181
    8.300000    2.443978    2.639467    2.571607
    8.400000    2.261968    2.292809    2.392236
    8.500000    2.036433    2.147377    2.218727
    8.600000    2.066612    2.018092    2.131917
    8.700000    1.919789    1.810296    1.982128
    8.800000    1.557846    1.623497    1.740887
    8.900000    1.365854    1.473821    1.663214
    9.000000    1.425707    1.529324    1.659337
    9.100000    1.660594    2.019827    1.829071
    9.200000    1.802778    2.276990    2.051556
    9.300000    2.106602    2.545810    2.394144
    9.400000    2.270176    2.798058    2.470302
    9.500000    2.502644    2.909941    2.639054
    9.600000    3.360396    3.333229    3.465002
    9.700000    3.753597    3.685800    4.038996
    9.800000    3.466655    3.745443    4.000552
    9.900000    3.501889    3.552223    3.865878
   10.000000    3.594721    3.708492    3.512063
   10.100000    3.354299    3.400198    3.396931
   10.200000    3.347796    3.385651    3.442904
   10.300000    3.236505    3.589549    3.238733
   10.400000    2.946563    3.180779    2.890097
   10.500000    2.699039    2.875105    2.766146
   10.600000    2.585512    2.625265    2.713438
   10.700000    2.552924    2.503694    2.672842
   10.800000    2.337594    2.497548    2.472376
   10.900000    2.123765    2.470667    2.197120
   11.000000    1.935398    2.155788    1.964610
   11.100000    1.791092    1.771553    1.714406
   11.200000    1.646936    1.575612    1.468764
   11.500000    1.316237    1.219646    1.236030
   12.000000    1.087158    1.014305    1.080887
   12.500000    1.160260    1.117695    1.078448
   13.000000    1.085688    0.962082    0.984667
   13.500000    1.102868    0.965059    1.012769
   14.000000    0.776479    0.810365    0.736822
   14.500000    0.795694    0.714553    0.778945
   15.000000    1.739358    1.924530    1.793242
   15.500000    2.137300    1.901723    1.847684
   16.000000    1.756360    1.605939    1.667912
   16.500000    1.419946    1.381583    1.321416
   17.000000    0.866426    0.804458    0.901160
   17.500000    0.716373    0.722391    0.669798
   18.000000    1.475046    1.582625    1.577282
   18.500000    1.898251    2.036530    1.957253
   19.000000    1.550903    1.516229    1.707336
   19.500000    1.095611    1.019312    1.121847
   20.000000    1.097564    0.952099    1.117999
   20.500000    1.363748    1.516269    1.369558
   21.000000    0.966462    0.982099    0.927918
   21.500000    0.734633    0.747565    0.727340
   22.000000    0.716903    0.704539    0.651311
   22.500000    0.341621    0.349206    0.358153
```

Every transition under 30 eV was moved up by the 0.753 eV that brings the gap to HSE06's, with its dipole kept, and ε₁ was found again. That takes the mean static permittivity from 4.16 to 3.73, with principal values from 3.56 to 3.92.

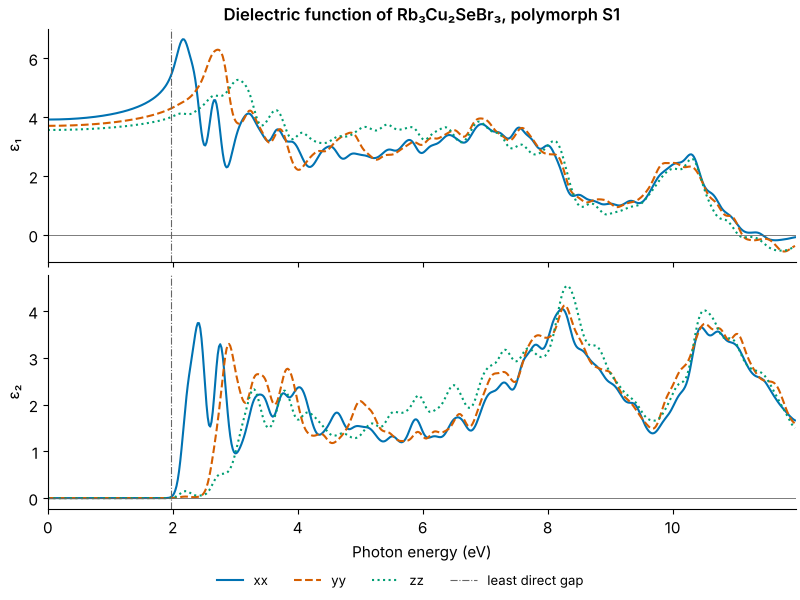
The real (top) and imaginary (bottom) diagonal parts of the dielectric tensor from independent transitions in r²SCAN+rVV10, moved up by 0.75 eV to HSE06's gap, smoothed by 0.05 eV.

The table gives the tensor that results, in the axes above, each value as a mean over 0.02 eV. The complex index is n + ik = √ε, the absorption coefficient is α = 4πk/λ, and the reflectance face on is |(√ε − 1)/(√ε + 1)|². In the table n, k and α are those of the mean of the tensor's diagonal, and R is the mean over its three principal polarisations.

| Energy (eV) | ε₁ xx | ε₁ yy | ε₁ zz | ε₁ xy | ε₁ xz | ε₂ xx | ε₂ yy | ε₂ zz | ε₂ xy | ε₂ xz | n | k | α (1/µm) | R (%) |
| --- | --- | --- | --- | --- | --- | --- | --- | --- | --- | --- | --- | --- | --- | --- |
| 0.0 | 3.92 | 3.71 | 3.56 | 0.00 | 0.00 | 0.00 | 0.00 | 0.00 | 0.00 | 0.00 | 1.931 | 0.000 | 0.00 | 10.1 |
| 0.5 | 3.96 | 3.73 | 3.58 | 0.00 | 0.00 | 0.00 | 0.00 | 0.00 | 0.00 | 0.00 | 1.938 | 0.000 | 0.00 | 10.2 |
| 1.0 | 4.09 | 3.81 | 3.64 | 0.00 | 0.00 | 0.00 | 0.00 | 0.00 | 0.00 | 0.00 | 1.962 | 0.000 | 0.00 | 10.5 |
| 1.1 | 4.13 | 3.84 | 3.66 | 0.00 | 0.00 | 0.00 | 0.00 | 0.00 | 0.00 | 0.00 | 1.969 | 0.000 | 0.00 | 10.6 |
| 1.2 | 4.19 | 3.87 | 3.68 | 0.00 | 0.00 | 0.00 | 0.00 | 0.00 | 0.00 | 0.00 | 1.978 | 0.000 | 0.00 | 10.8 |
| 1.3 | 4.25 | 3.90 | 3.71 | 0.00 | 0.00 | 0.00 | 0.00 | 0.00 | 0.00 | 0.00 | 1.988 | 0.000 | 0.00 | 10.9 |
| 1.4 | 4.32 | 3.94 | 3.73 | 0.00 | 0.00 | 0.00 | 0.00 | 0.00 | 0.00 | 0.00 | 1.999 | 0.000 | 0.00 | 11.1 |
| 1.5 | 4.40 | 3.98 | 3.76 | 0.00 | 0.00 | 0.00 | 0.00 | 0.00 | 0.00 | 0.00 | 2.012 | 0.000 | 0.00 | 11.3 |
| 1.6 | 4.51 | 4.03 | 3.80 | 0.00 | 0.00 | 0.00 | 0.00 | 0.00 | 0.00 | 0.00 | 2.028 | 0.000 | 0.00 | 11.5 |
| 1.7 | 4.65 | 4.08 | 3.84 | 0.00 | 0.00 | 0.00 | 0.00 | 0.00 | 0.00 | 0.00 | 2.047 | 0.000 | 0.00 | 11.8 |
| 1.8 | 4.83 | 4.15 | 3.89 | 0.00 | 0.00 | 0.00 | 0.00 | 0.00 | 0.00 | 0.00 | 2.070 | 0.000 | 0.00 | 12.1 |
| 1.9 | 5.09 | 4.23 | 3.94 | 0.00 | 0.00 | 0.00 | 0.00 | 0.00 | 0.00 | 0.00 | 2.102 | 0.000 | 0.00 | 12.6 |
| 2.0 | 5.53 | 4.32 | 4.02 | 0.00 | 0.02 | 0.02 | 0.00 | 0.00 | 0.00 | 0.01 | 2.150 | 0.002 | 0.03 | 13.2 |
| 2.1 | 6.42 | 4.44 | 4.13 | 0.00 | 0.03 | 0.40 | 0.02 | 0.07 | 0.00 | 0.08 | 2.236 | 0.036 | 0.76 | 14.4 |
| 2.2 | 6.77 | 4.55 | 4.11 | 0.00 | -0.14 | 2.04 | 0.04 | 0.18 | 0.00 | 0.07 | 2.274 | 0.166 | 3.70 | 15.2 |
| 2.3 | 5.87 | 4.71 | 4.10 | 0.00 | -0.06 | 2.89 | 0.02 | 0.08 | 0.00 | -0.06 | 2.223 | 0.224 | 5.23 | 15.2 |
| 2.4 | 4.83 | 4.97 | 4.26 | 0.00 | -0.10 | 4.10 | 0.02 | 0.05 | 0.00 | 0.01 | 2.188 | 0.318 | 7.73 | 16.1 |
| 2.5 | 2.54 | 5.39 | 4.42 | 0.00 | -0.08 | 2.80 | 0.07 | 0.06 | 0.00 | -0.11 | 2.043 | 0.238 | 6.04 | 14.4 |
| 2.6 | 4.01 | 6.06 | 4.69 | -0.01 | -0.06 | 1.02 | 0.50 | 0.17 | -0.01 | -0.05 | 2.221 | 0.127 | 3.34 | 14.5 |
| 2.7 | 4.92 | 6.30 | 4.74 | 0.02 | -0.11 | 3.05 | 1.43 | 0.49 | -0.01 | -0.23 | 2.335 | 0.355 | 9.72 | 17.4 |
| 2.8 | 2.44 | 6.29 | 4.70 | 0.01 | 0.25 | 3.33 | 2.58 | 0.52 | 0.02 | -0.26 | 2.172 | 0.493 | 13.98 | 17.3 |
| 2.9 | 2.26 | 4.72 | 4.94 | -0.01 | 0.24 | 1.35 | 3.57 | 0.55 | 0.01 | 0.08 | 2.042 | 0.446 | 13.11 | 14.0 |
| 3.0 | 3.30 | 3.79 | 5.28 | -0.01 | 0.02 | 0.86 | 2.69 | 0.92 | 0.00 | 0.11 | 2.063 | 0.362 | 10.99 | 13.7 |
| 3.1 | 3.88 | 3.73 | 5.25 | -0.01 | 0.01 | 1.14 | 2.15 | 1.52 | 0.00 | -0.04 | 2.105 | 0.381 | 11.97 | 14.1 |
| 3.2 | 4.20 | 4.27 | 5.01 | -0.01 | 0.15 | 1.58 | 1.97 | 2.02 | 0.00 | -0.04 | 2.163 | 0.429 | 13.93 | 15.1 |
| 3.3 | 3.94 | 4.08 | 4.28 | 0.00 | 0.20 | 2.20 | 2.71 | 2.47 | -0.01 | 0.14 | 2.107 | 0.584 | 19.52 | 15.7 |
| 3.4 | 3.55 | 3.63 | 3.64 | 0.00 | 0.03 | 2.21 | 2.61 | 1.93 | 0.00 | 0.28 | 1.982 | 0.568 | 19.59 | 14.0 |
| 3.5 | 3.13 | 3.15 | 3.82 | 0.00 | -0.11 | 2.13 | 2.56 | 1.47 | 0.00 | 0.27 | 1.912 | 0.537 | 19.06 | 13.1 |
| 3.6 | 3.34 | 3.15 | 4.22 | 0.00 | -0.39 | 1.59 | 1.94 | 1.56 | 0.01 | 0.22 | 1.940 | 0.437 | 15.96 | 12.3 |
| 3.7 | 3.71 | 3.71 | 4.26 | -0.01 | -0.46 | 2.14 | 2.12 | 2.09 | 0.00 | -0.25 | 2.040 | 0.519 | 19.45 | 14.2 |
| 3.8 | 3.12 | 3.33 | 3.64 | 0.00 | -0.08 | 2.26 | 2.84 | 2.39 | -0.01 | -0.45 | 1.943 | 0.642 | 24.73 | 14.4 |
| 3.9 | 3.23 | 2.51 | 3.17 | 0.00 | 0.19 | 2.12 | 2.68 | 1.97 | 0.00 | -0.32 | 1.831 | 0.617 | 24.38 | 13.0 |
| 4.0 | 2.98 | 2.13 | 3.41 | 0.00 | 0.23 | 2.41 | 2.05 | 1.59 | 0.00 | -0.10 | 1.778 | 0.567 | 23.00 | 11.9 |
| 4.1 | 2.47 | 2.35 | 3.49 | 0.00 | 0.17 | 2.31 | 1.48 | 1.83 | -0.01 | -0.09 | 1.749 | 0.536 | 22.26 | 11.0 |
| 4.2 | 2.24 | 2.64 | 3.27 | 0.01 | 0.28 | 1.76 | 1.35 | 1.83 | -0.01 | -0.04 | 1.717 | 0.479 | 20.39 | 9.9 |
| 4.3 | 2.53 | 2.85 | 3.15 | 0.00 | 0.26 | 1.33 | 1.33 | 1.70 | 0.01 | 0.13 | 1.737 | 0.418 | 18.23 | 9.3 |
| 4.4 | 2.90 | 2.83 | 3.11 | 0.00 | 0.18 | 1.39 | 1.41 | 1.55 | -0.01 | 0.22 | 1.765 | 0.411 | 18.34 | 9.6 |
| 4.5 | 3.03 | 2.89 | 3.15 | 0.01 | 0.04 | 1.56 | 1.17 | 1.37 | 0.00 | 0.26 | 1.781 | 0.384 | 17.52 | 9.6 |
| 4.6 | 2.92 | 3.18 | 3.32 | 0.00 | -0.05 | 1.88 | 1.19 | 1.32 | 0.00 | 0.21 | 1.816 | 0.403 | 18.78 | 10.4 |
| 4.7 | 2.53 | 3.34 | 3.37 | 0.00 | -0.10 | 1.73 | 1.32 | 1.41 | 0.00 | 0.16 | 1.802 | 0.412 | 19.63 | 10.3 |
| 4.8 | 2.67 | 3.45 | 3.33 | 0.00 | -0.13 | 1.43 | 1.50 | 1.35 | 0.00 | 0.10 | 1.818 | 0.392 | 19.08 | 10.2 |
| 4.9 | 2.79 | 3.49 | 3.45 | 0.01 | -0.12 | 1.54 | 1.87 | 1.27 | -0.01 | 0.04 | 1.850 | 0.421 | 20.92 | 10.9 |
| 5.0 | 2.71 | 3.06 | 3.63 | 0.01 | -0.11 | 1.53 | 2.15 | 1.32 | 0.00 | 0.01 | 1.827 | 0.456 | 23.13 | 11.0 |
| 5.1 | 2.70 | 2.80 | 3.69 | 0.01 | -0.08 | 1.53 | 1.93 | 1.53 | 0.00 | -0.01 | 1.810 | 0.459 | 23.74 | 10.8 |
| 5.2 | 2.59 | 2.59 | 3.56 | 0.00 | -0.05 | 1.45 | 1.86 | 1.63 | 0.01 | -0.02 | 1.769 | 0.465 | 24.53 | 10.3 |
| 5.3 | 2.64 | 2.55 | 3.55 | 0.00 | -0.03 | 1.25 | 1.49 | 1.50 | 0.00 | 0.04 | 1.754 | 0.402 | 21.62 | 9.5 |
| 5.4 | 2.86 | 2.74 | 3.78 | 0.00 | -0.12 | 1.19 | 1.43 | 1.59 | 0.00 | 0.04 | 1.810 | 0.387 | 21.20 | 10.0 |
| 5.5 | 2.91 | 2.70 | 3.70 | 0.00 | -0.12 | 1.37 | 1.38 | 1.87 | 0.00 | -0.10 | 1.812 | 0.424 | 23.64 | 10.3 |
| 5.6 | 2.83 | 2.82 | 3.55 | 0.00 | 0.02 | 1.23 | 1.22 | 1.83 | 0.01 | -0.08 | 1.795 | 0.397 | 22.52 | 9.9 |
| 5.7 | 3.11 | 2.97 | 3.61 | -0.01 | 0.00 | 1.18 | 1.23 | 1.83 | 0.00 | 0.04 | 1.838 | 0.384 | 22.20 | 10.3 |
| 5.8 | 3.29 | 3.12 | 3.67 | 0.00 | -0.09 | 1.48 | 1.22 | 1.91 | 0.00 | 0.03 | 1.879 | 0.410 | 24.09 | 11.1 |
| 5.9 | 2.93 | 3.16 | 3.60 | 0.00 | -0.10 | 1.79 | 1.47 | 2.22 | 0.00 | -0.04 | 1.863 | 0.490 | 29.30 | 11.7 |
| 6.0 | 2.72 | 3.00 | 3.18 | 0.00 | -0.10 | 1.38 | 1.31 | 2.12 | 0.00 | -0.08 | 1.780 | 0.451 | 27.41 | 10.2 |
| 6.1 | 3.01 | 3.32 | 3.32 | 0.00 | -0.04 | 1.27 | 1.28 | 1.80 | 0.00 | -0.12 | 1.836 | 0.395 | 24.39 | 10.4 |
| 6.2 | 3.07 | 3.25 | 3.51 | 0.00 | 0.00 | 1.35 | 1.47 | 1.90 | 0.00 | -0.10 | 1.858 | 0.423 | 26.58 | 11.0 |
| 6.3 | 3.20 | 3.34 | 3.62 | 0.00 | 0.01 | 1.27 | 1.37 | 1.96 | 0.00 | -0.06 | 1.885 | 0.408 | 26.02 | 11.2 |
| 6.4 | 3.43 | 3.44 | 3.68 | 0.00 | -0.04 | 1.46 | 1.46 | 2.27 | 0.00 | -0.08 | 1.928 | 0.449 | 29.15 | 12.1 |
| 6.5 | 3.34 | 3.62 | 3.38 | 0.00 | 0.01 | 1.72 | 1.63 | 2.47 | 0.00 | -0.16 | 1.923 | 0.504 | 33.20 | 12.7 |
| 6.6 | 3.17 | 3.39 | 3.10 | 0.00 | 0.11 | 1.75 | 1.88 | 2.26 | 0.00 | -0.15 | 1.870 | 0.525 | 35.11 | 12.2 |
| 6.7 | 3.11 | 3.31 | 3.23 | 0.00 | 0.17 | 1.52 | 1.55 | 1.94 | 0.00 | -0.06 | 1.849 | 0.451 | 30.62 | 11.1 |
| 6.8 | 3.48 | 3.79 | 3.66 | 0.00 | 0.14 | 1.41 | 1.53 | 1.92 | 0.00 | 0.00 | 1.954 | 0.415 | 28.61 | 12.2 |
| 6.9 | 3.78 | 3.98 | 3.92 | 0.00 | 0.14 | 1.73 | 1.98 | 2.38 | 0.00 | 0.01 | 2.034 | 0.499 | 34.89 | 14.0 |
| 7.0 | 3.74 | 3.95 | 3.70 | 0.00 | 0.13 | 2.13 | 2.29 | 2.74 | 0.00 | 0.08 | 2.035 | 0.586 | 41.61 | 14.8 |
| 7.1 | 3.51 | 3.73 | 3.51 | 0.00 | 0.07 | 2.29 | 2.67 | 2.86 | 0.00 | 0.11 | 2.001 | 0.651 | 46.83 | 15.1 |
| 7.2 | 3.52 | 3.45 | 3.49 | 0.00 | 0.07 | 2.31 | 2.65 | 2.90 | 0.00 | 0.11 | 1.981 | 0.662 | 48.30 | 15.0 |
| 7.3 | 3.36 | 3.33 | 3.25 | 0.00 | -0.02 | 2.54 | 2.74 | 3.25 | 0.00 | 0.17 | 1.960 | 0.725 | 53.66 | 15.6 |
| 7.4 | 3.22 | 3.15 | 2.90 | 0.00 | -0.08 | 2.31 | 2.57 | 3.04 | 0.00 | 0.03 | 1.891 | 0.699 | 52.42 | 14.6 |
| 7.5 | 3.67 | 3.45 | 2.99 | 0.00 | 0.02 | 2.38 | 2.42 | 2.88 | 0.00 | 0.03 | 1.950 | 0.656 | 49.89 | 14.7 |
| 7.6 | 3.57 | 3.71 | 3.12 | 0.00 | 0.02 | 2.99 | 2.92 | 3.09 | 0.00 | 0.10 | 2.006 | 0.747 | 57.56 | 16.4 |
| 7.7 | 3.35 | 3.42 | 2.83 | 0.00 | -0.07 | 3.07 | 3.28 | 3.25 | 0.00 | 0.15 | 1.965 | 0.814 | 63.56 | 16.9 |
| 7.8 | 3.09 | 3.13 | 2.71 | 0.00 | -0.17 | 3.36 | 3.49 | 3.09 | 0.00 | 0.06 | 1.928 | 0.859 | 67.93 | 17.2 |
| 7.9 | 2.86 | 2.81 | 2.79 | 0.00 | -0.13 | 3.14 | 3.47 | 3.00 | 0.00 | -0.04 | 1.883 | 0.850 | 68.10 | 16.6 |
| 8.0 | 3.13 | 2.74 | 3.03 | 0.00 | -0.06 | 3.34 | 3.42 | 3.07 | 0.00 | -0.07 | 1.922 | 0.853 | 69.14 | 17.0 |
| 8.1 | 2.79 | 2.73 | 3.25 | 0.00 | -0.02 | 3.87 | 3.51 | 3.49 | 0.00 | 0.00 | 1.947 | 0.930 | 76.38 | 18.5 |
| 8.2 | 2.32 | 2.67 | 3.02 | 0.00 | -0.09 | 4.05 | 3.96 | 4.24 | 0.00 | -0.01 | 1.942 | 1.051 | 87.35 | 20.5 |
| 8.3 | 1.58 | 1.84 | 2.20 | 0.00 | -0.07 | 4.01 | 4.21 | 4.61 | 0.00 | -0.09 | 1.808 | 1.182 | 99.43 | 22.1 |
| 8.4 | 1.26 | 1.37 | 1.41 | 0.00 | 0.04 | 3.38 | 3.70 | 4.42 | 0.00 | -0.08 | 1.644 | 1.165 | 99.19 | 21.1 |
| 8.5 | 1.41 | 1.28 | 0.94 | 0.00 | 0.02 | 3.18 | 3.45 | 3.86 | 0.00 | 0.04 | 1.566 | 1.116 | 96.11 | 20.0 |
| 8.6 | 1.24 | 1.08 | 0.97 | 0.00 | -0.08 | 3.13 | 3.17 | 3.35 | 0.00 | 0.03 | 1.498 | 1.073 | 93.51 | 18.9 |
| 8.7 | 1.17 | 1.15 | 1.11 | 0.00 | -0.11 | 2.91 | 2.85 | 3.26 | 0.00 | -0.05 | 1.476 | 1.018 | 89.75 | 17.6 |
| 8.8 | 1.11 | 1.22 | 0.93 | 0.00 | -0.05 | 2.82 | 2.80 | 3.27 | 0.00 | -0.13 | 1.457 | 1.017 | 90.71 | 17.6 |
| 8.9 | 1.01 | 1.20 | 0.68 | 0.00 | 0.04 | 2.60 | 2.73 | 3.01 | 0.00 | -0.08 | 1.397 | 0.994 | 89.69 | 17.1 |
| 9.0 | 1.08 | 1.10 | 0.72 | 0.00 | -0.01 | 2.46 | 2.73 | 2.65 | -0.01 | -0.04 | 1.370 | 0.954 | 87.03 | 16.1 |
| 9.1 | 1.00 | 0.90 | 0.77 | 0.01 | 0.01 | 2.38 | 2.47 | 2.49 | 0.00 | -0.10 | 1.323 | 0.926 | 85.38 | 15.4 |
| 9.2 | 1.00 | 1.02 | 0.84 | 0.00 | 0.06 | 2.13 | 2.19 | 2.30 | 0.00 | -0.06 | 1.296 | 0.852 | 79.47 | 13.6 |
| 9.3 | 1.17 | 1.09 | 0.94 | 0.00 | 0.04 | 2.02 | 2.09 | 2.17 | 0.00 | -0.04 | 1.308 | 0.801 | 75.52 | 12.4 |
| 9.4 | 1.12 | 1.13 | 0.98 | 0.00 | 0.05 | 2.05 | 1.93 | 2.08 | 0.00 | -0.05 | 1.297 | 0.778 | 74.16 | 11.8 |
| 9.5 | 1.06 | 1.27 | 1.04 | 0.00 | 0.07 | 1.74 | 1.71 | 1.86 | 0.00 | -0.03 | 1.269 | 0.698 | 67.16 | 10.0 |
| 9.6 | 1.32 | 1.51 | 1.30 | 0.00 | 0.07 | 1.44 | 1.56 | 1.68 | 0.00 | -0.01 | 1.314 | 0.594 | 57.76 | 7.9 |
| 9.7 | 1.72 | 1.90 | 1.57 | 0.00 | 0.06 | 1.35 | 1.44 | 1.65 | 0.00 | 0.01 | 1.416 | 0.523 | 51.38 | 7.4 |
| 9.8 | 2.07 | 2.40 | 1.90 | 0.00 | 0.06 | 1.54 | 1.73 | 1.70 | 0.00 | 0.01 | 1.552 | 0.534 | 53.06 | 8.7 |
| 9.9 | 2.21 | 2.44 | 2.14 | 0.00 | 0.06 | 1.73 | 2.18 | 1.94 | 0.00 | 0.05 | 1.620 | 0.602 | 60.36 | 10.3 |
| 10.0 | 2.41 | 2.45 | 2.28 | 0.00 | 0.00 | 1.92 | 2.38 | 2.22 | 0.00 | 0.05 | 1.674 | 0.650 | 65.90 | 11.6 |
| 10.1 | 2.44 | 2.40 | 2.20 | 0.00 | 0.01 | 2.23 | 2.72 | 2.48 | 0.00 | -0.02 | 1.698 | 0.730 | 74.68 | 13.1 |
| 10.2 | 2.54 | 2.26 | 2.31 | 0.00 | 0.07 | 2.32 | 2.81 | 2.47 | 0.00 | 0.01 | 1.709 | 0.741 | 76.65 | 13.4 |
| 10.3 | 2.84 | 2.36 | 2.68 | 0.00 | 0.05 | 2.86 | 3.08 | 2.98 | 0.00 | 0.08 | 1.816 | 0.819 | 85.52 | 15.6 |
| 10.4 | 2.37 | 2.14 | 2.34 | 0.00 | -0.02 | 3.65 | 3.52 | 3.81 | 0.00 | 0.10 | 1.817 | 1.008 | 106.24 | 18.8 |
| 10.5 | 1.62 | 1.67 | 1.57 | 0.00 | -0.07 | 3.64 | 3.78 | 4.07 | 0.00 | 0.04 | 1.700 | 1.126 | 119.88 | 20.5 |
| 10.6 | 1.45 | 1.23 | 1.05 | 0.00 | -0.02 | 3.43 | 3.63 | 3.94 | 0.00 | -0.01 | 1.599 | 1.146 | 123.12 | 20.7 |
| 10.7 | 1.26 | 1.14 | 0.63 | 0.00 | 0.01 | 3.60 | 3.63 | 3.72 | 0.00 | 0.04 | 1.548 | 1.179 | 127.86 | 21.5 |
| 10.8 | 0.82 | 0.70 | 0.53 | 0.00 | -0.06 | 3.48 | 3.61 | 3.40 | 0.00 | 0.05 | 1.458 | 1.200 | 131.33 | 22.1 |
| 10.9 | 0.71 | 0.65 | 0.46 | 0.00 | -0.07 | 3.33 | 3.31 | 3.44 | 0.00 | -0.03 | 1.417 | 1.185 | 130.86 | 21.8 |
| 11.0 | 0.47 | 0.57 | 0.14 | 0.00 | -0.01 | 3.32 | 3.54 | 3.38 | 0.00 | -0.03 | 1.384 | 1.234 | 137.56 | 23.2 |
| 11.1 | 0.17 | 0.00 | -0.11 | 0.00 | -0.01 | 3.11 | 3.44 | 3.06 | 0.00 | -0.01 | 1.269 | 1.262 | 141.97 | 24.7 |
| 11.2 | 0.06 | -0.17 | -0.07 | 0.00 | -0.01 | 2.81 | 3.00 | 2.82 | 0.00 | -0.01 | 1.187 | 1.211 | 137.45 | 24.0 |
| 11.3 | 0.09 | -0.19 | -0.07 | 0.00 | 0.00 | 2.62 | 2.75 | 2.74 | 0.00 | -0.01 | 1.150 | 1.176 | 134.67 | 23.4 |
| 11.4 | 0.07 | -0.15 | -0.16 | 0.00 | -0.02 | 2.59 | 2.55 | 2.71 | 0.00 | 0.01 | 1.126 | 1.162 | 134.22 | 23.3 |
| 11.5 | -0.12 | -0.12 | -0.37 | 0.00 | -0.04 | 2.47 | 2.50 | 2.59 | 0.00 | -0.03 | 1.078 | 1.168 | 136.19 | 24.1 |
| 11.6 | -0.18 | -0.22 | -0.50 | 0.00 | 0.01 | 2.23 | 2.50 | 2.34 | 0.00 | -0.04 | 1.019 | 1.157 | 136.08 | 24.8 |
| 11.7 | -0.18 | -0.49 | -0.54 | 0.00 | 0.01 | 2.03 | 2.36 | 2.09 | 0.00 | 0.01 | 0.946 | 1.140 | 135.16 | 25.6 |
| 11.8 | -0.15 | -0.59 | -0.54 | 0.00 | -0.03 | 1.87 | 1.96 | 1.86 | 0.00 | 0.00 | 0.871 | 1.088 | 130.18 | 25.7 |
| 11.9 | -0.11 | -0.45 | -0.47 | 0.00 | -0.02 | 1.72 | 1.65 | 1.58 | 0.00 | -0.02 | 0.819 | 1.008 | 121.54 | 24.4 |
| 12.0 | -0.04 | -0.30 | -0.26 | 0.00 | -0.03 | 1.60 | 1.54 | 1.43 | 0.00 | -0.04 | 0.818 | 0.932 | 113.35 | 21.7 |
| 12.5 | 0.31 | 0.21 | 0.13 | 0.00 | 0.02 | 1.14 | 0.99 | 1.04 | 0.00 | -0.02 | 0.804 | 0.658 | 83.31 | 12.9 |
| 13.0 | 0.65 | 0.60 | 0.45 | 0.00 | 0.00 | 1.10 | 1.18 | 1.05 | 0.00 | -0.02 | 0.952 | 0.582 | 76.74 | 8.3 |
| 13.5 | 0.69 | 0.57 | 0.55 | 0.00 | 0.01 | 1.16 | 1.00 | 1.06 | 0.00 | 0.01 | 0.959 | 0.560 | 76.57 | 7.6 |
| 14.0 | 0.86 | 0.73 | 0.71 | 0.00 | 0.00 | 1.12 | 1.07 | 1.00 | 0.00 | 0.00 | 1.018 | 0.523 | 74.22 | 6.3 |
| 14.5 | 0.71 | 0.78 | 0.74 | 0.00 | 0.00 | 0.91 | 0.82 | 0.83 | 0.00 | -0.02 | 0.968 | 0.442 | 65.03 | 4.8 |
| 15.0 | 1.16 | 1.11 | 1.11 | 0.00 | 0.04 | 0.76 | 0.78 | 0.73 | 0.00 | -0.02 | 1.114 | 0.340 | 51.75 | 2.8 |
| 15.5 | 1.81 | 1.86 | 1.70 | 0.00 | 0.01 | 1.16 | 1.09 | 1.14 | 0.00 | -0.03 | 1.397 | 0.404 | 63.46 | 5.4 |
| 16.0 | 1.33 | 1.03 | 1.07 | 0.00 | 0.01 | 2.07 | 1.87 | 1.84 | 0.00 | -0.04 | 1.300 | 0.741 | 120.20 | 11.0 |
| 16.5 | 0.61 | 0.59 | 0.68 | 0.00 | 0.01 | 1.82 | 1.60 | 1.48 | 0.00 | 0.02 | 1.091 | 0.750 | 125.37 | 11.5 |
| 17.0 | 0.28 | 0.41 | 0.34 | 0.00 | 0.03 | 1.54 | 1.53 | 1.38 | 0.00 | -0.01 | 0.967 | 0.768 | 132.34 | 13.3 |
| 17.5 | 0.13 | 0.23 | 0.31 | 0.00 | -0.01 | 1.10 | 1.11 | 0.97 | 0.00 | 0.01 | 0.809 | 0.654 | 116.02 | 12.6 |
| 18.0 | 0.56 | 0.67 | 0.66 | 0.00 | 0.00 | 0.86 | 0.81 | 0.76 | 0.00 | 0.00 | 0.911 | 0.445 | 81.18 | 5.4 |
| 18.5 | 1.21 | 1.29 | 1.39 | 0.00 | 0.00 | 1.09 | 1.09 | 1.15 | 0.00 | 0.01 | 1.225 | 0.453 | 84.92 | 5.0 |
| 19.0 | 0.93 | 1.07 | 1.06 | 0.00 | -0.04 | 1.73 | 1.73 | 1.73 | 0.00 | 0.00 | 1.230 | 0.703 | 135.35 | 10.0 |
| 19.5 | 0.33 | 0.22 | 0.32 | 0.00 | -0.01 | 1.72 | 1.78 | 1.80 | 0.00 | 0.01 | 1.021 | 0.866 | 171.23 | 15.5 |
| 20.0 | 0.05 | -0.11 | -0.12 | 0.00 | 0.00 | 1.42 | 1.71 | 1.48 | 0.00 | -0.02 | 0.859 | 0.893 | 181.05 | 19.2 |
| 20.5 | 0.20 | 0.11 | 0.13 | 0.00 | 0.02 | 0.94 | 0.82 | 0.91 | 0.00 | -0.02 | 0.724 | 0.614 | 127.65 | 13.6 |
| 21.0 | 0.23 | 0.51 | 0.22 | 0.00 | 0.01 | 1.06 | 1.06 | 0.94 | 0.00 | 0.01 | 0.833 | 0.611 | 130.06 | 11.0 |
| 21.5 | -0.12 | -0.24 | -0.22 | 0.00 | -0.02 | 1.53 | 1.31 | 1.35 | 0.00 | -0.04 | 0.779 | 0.895 | 194.94 | 21.5 |
| 22.0 | -0.16 | -0.12 | -0.15 | 0.00 | 0.00 | 0.72 | 0.77 | 0.74 | 0.00 | -0.02 | 0.556 | 0.671 | 149.56 | 22.6 |
| 22.5 | -0.03 | -0.08 | -0.07 | 0.00 | 0.02 | 0.98 | 0.86 | 0.86 | 0.00 | 0.01 | 0.647 | 0.692 | 157.90 | 19.0 |
| 23.0 | -0.22 | -0.17 | -0.15 | 0.00 | 0.01 | 0.50 | 0.51 | 0.49 | 0.00 | 0.01 | 0.420 | 0.596 | 138.93 | 29.1 |
| 23.5 | 0.08 | 0.08 | 0.11 | 0.00 | 0.01 | 0.30 | 0.31 | 0.33 | 0.00 | 0.00 | 0.457 | 0.343 | 81.76 | 18.4 |

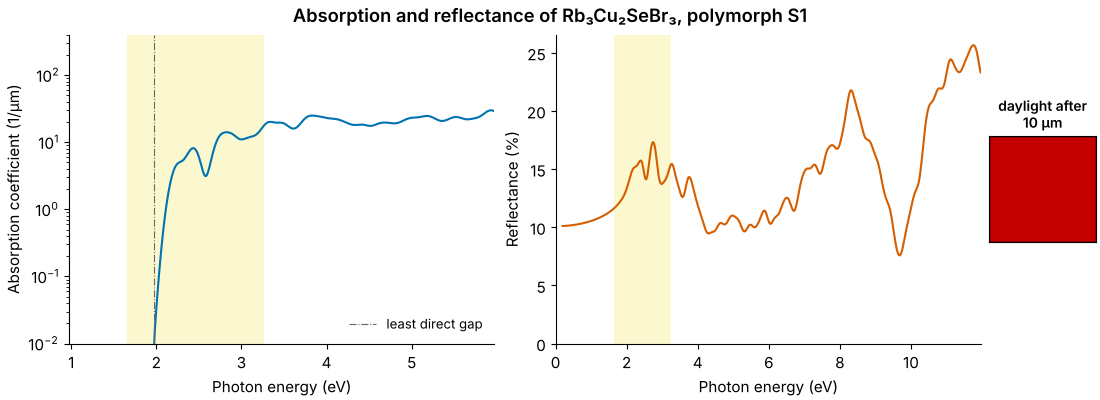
The absorption coefficient of the mean permittivity (left), and the reflectance face on as a mean over polarisations, smoothed by 0.05 eV (middle), moved up by 0.75 eV to HSE06's gap. Yellow marks the visible range. The square is the colour of daylight after 10 µm of the crystal, with no loss to reflection.

Daylight that has passed 10 µm of the crystal has the CIELAB coordinates L* 36, a* 80, b* 62, which is dark red. With no shift it has L* 0, a* 0, b* 0, which is black. Daylight and the eye are the CIE's standards, D65 and the observer of 1931.

These are the most prominent peaks of the mean ε₂ between bands below 12 eV, after smoothing by 0.1 eV. The shares are those of the transitions within 0.25 eV of each, by the shells on which they start and end.

| Energy (eV) | ε₂ | Largest shares |
| --- | --- | --- |
| 3.82 | 2.28 | Cu d → Cu d 23%, Cu d → Se p 18% and Cu d → Cu p 16% |
| 8.28 | 4.04 | Br p → Rb d 19% and Cu d → Rb d 9% |
| 10.54 | 3.70 | Br p → Rb d 31%, Cu d → Rb d 15% and Br p → Rb s 9% |

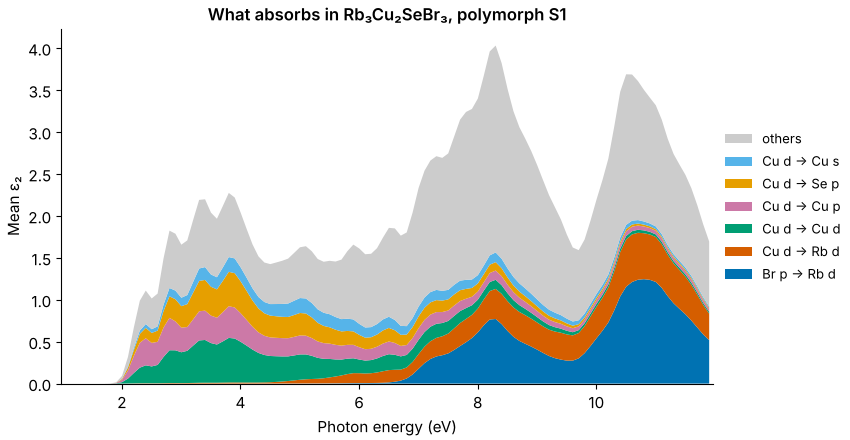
The mean ε₂, moved up by 0.75 eV to HSE06's gap, smoothed by 0.1 eV and split by the shells on which its transitions start and end. The shares are those at the coarser mesh's points, by the states' weights in the atoms' spheres.

#### Energy loss and films

A fast electron loses energy in proportion to −Im(1/ε), which peaks at a plasmon, where ε₁ passes through zero. A peak at which ε₁ stays far from zero comes from transitions between bands, and the main plasmon can lie above the range shown. Local fields, which are left out, move such peaks, and transitions above 30 eV count here only by their static part. The curve is highest near the end of its range, and isn't reliable there, since local fields can damp such a rise strongly and the calculated bands are running out.

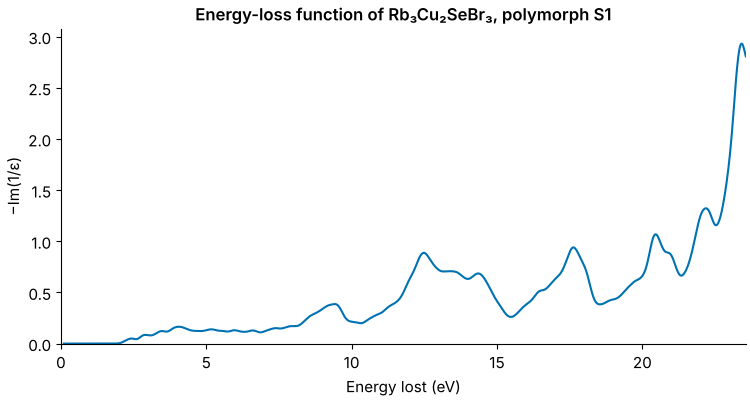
The loss function of the mean permittivity, as fast electrons would see it at small angles, moved up by 0.75 eV to HSE06's gap, smoothed by 0.1 eV.

| Peak (eV) | −Im(1/ε) | ε₁ there | ε₂ there |
| --- | --- | --- | --- |
| 12.48 | 0.89 | 0.19 | 1.07 |
| 17.62 | 0.94 | 0.31 | 0.90 |
| 20.46 | 1.07 | 0.10 | 0.89 |

A free-standing film of thickness d passes the share |(1 − r²) e^(iδ) / (1 − r² e^(2iδ))|² of the light, with r = (√ε − 1)/(√ε + 1) and δ = 2π √ε d/λ. The table gives it in %, for the mean permittivity.

| Wavelength (nm) | 50 nm | 200 nm | 1000 nm |
| --- | --- | --- | --- |
| 193 | 18.9 | 0.2 | 0.0 |
| 248 | 27.6 | 0.8 | 0.0 |
| 355 | 29.6 | 1.8 | 0.0 |
| 405 | 37.8 | 7.8 | 0.0 |
| 486 | 52.4 | 37.3 | 2.1 |
| 589 | 56.6 | 48.7 | 27.9 |
| 656 | 68.1 | 72.0 | 62.8 |
| 1064 | 86.0 | 78.0 | 75.0 |
| 1550 | 92.9 | 65.9 | 66.0 |
| 2500 | 97.1 | 74.3 | 67.0 |

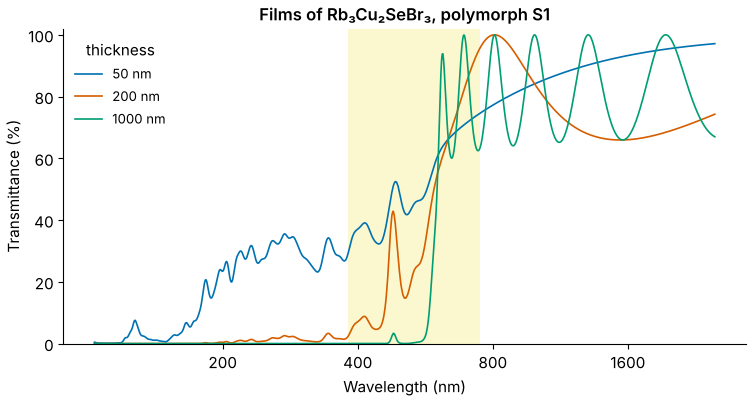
The transmittance of free-standing films of fine grains, with their interference fringes, moved up by 0.75 eV to HSE06's gap. Yellow marks the visible range.

#### Refractive index

Under the gap the principal indices are the roots of the tensor's eigenvalues, and the birefringence is the greatest less the least. The lattice's part, which lowers the index in the infrared, is left out.

| Wavelength (nm) | Least | Middle | Greatest | Mean | Birefringence |
| --- | --- | --- | --- | --- | --- |
| 1064 | 1.917 | 1.964 | 2.041 | 1.974 | 0.124 |
| 1550 | 1.901 | 1.942 | 2.006 | 1.950 | 0.105 |
| 2500 | 1.893 | 1.931 | 1.989 | 1.938 | 0.096 |
| 5000 | 1.889 | 1.927 | 1.982 | 1.933 | 0.093 |

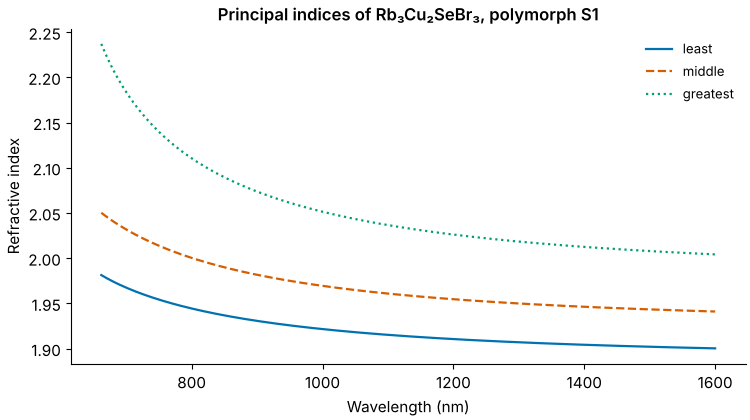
The three principal refractive indices where the crystal doesn't absorb by direct transitions, moved up by 0.75 eV to HSE06's gap. The lattice's part is left out.

Up to 1.48 eV the mean permittivity fits Sellmeier's form n² = 2.7535 + 0.9763 λ²/(λ² − 0.16788), with λ in µm, and misses by 1.9e-04 as a root mean square. From it come the group index, n − λ dn/dλ, and the dispersion of the group velocity, λ³/(2πc²) d²n/dλ². The lattice's part, which turns the dispersion negative in the infrared, is left out.

| Wavelength (nm) | Index | Group index | Dispersion (fs²/mm) |
| --- | --- | --- | --- |
| 1064 | 1.975 | 2.076 | 694 |
| 1550 | 1.950 | 1.991 | 364 |
| 2500 | 1.938 | 1.953 | 196 |

#### Excitons

The gap is indirect, so this is the exciton between the two band edges, and not the one that light makes directly. The band structure's run gave the edges' curvatures along x, y and z, as inverse masses in units of the free electron's: 2.168, 0.751, 0.000 for holes and 6.184, 1.449, 0.000 for electrons. Their means are 0.973 and 2.544, so the reduced mass is μ = 1/(0.973 + 2.544) = 0.284. With the electronic permittivity ε = 3.73, the hydrogen model binds an exciton by 13.606 eV × μ/ε² = 278 meV, at a radius of 0.529 Å × ε/μ = 6.9 Å. That radius is under 8 Å, the least at which the model is trusted here, so the number only says that the exciton is tightly bound.

#### As a solar absorber

A film of thickness d with a mirror behind it absorbs the share 1 − exp(−2αd) of each energy in the standard spectrum AM1.5G (ASTM G173, 1000 W/m²), which gives its short-circuit current J. Its dark current is taken as the emission of a perfect absorber with its gap of 1.8033 eV, without spin–orbit coupling, at 300 K: J₀ = 2πq (kT)³ (x² + 2x + 2) exp(−x)/(h³c²) = 6.96e-25 mA/cm², with q the electron's charge and x the gap over kT. So a weak edge lowers the current, and isn't allowed to raise the open-circuit voltage, V = kT ln(J/J₀ + 1)/q. The efficiency is the greatest power on the diode's curve, J × V × the fill factor, over the sunlight's. All the sunlight above the gap would give 19.6 mA/cm² and 27.1%, which is Shockley and Queisser's limit. Defects, reflection and transport are left out.

| Thickness (nm) | J (mA/cm²) | Share of the light above the gap (%) | V (V) | Fill factor | Efficiency (%) |
| --- | --- | --- | --- | --- | --- |
| 50 | 6.21 | 32 | 1.485 | 0.913 | 8.4 |
| 100 | 8.84 | 45 | 1.494 | 0.914 | 12.1 |
| 200 | 10.98 | 56 | 1.500 | 0.914 | 15.1 |
| 500 | 12.55 | 64 | 1.503 | 0.914 | 17.2 |
| 1000 | 13.16 | 67 | 1.505 | 0.914 | 18.1 |
| 2000 | 13.65 | 70 | 1.506 | 0.914 | 18.8 |
| 5000 | 14.20 | 73 | 1.507 | 0.914 | 19.5 |

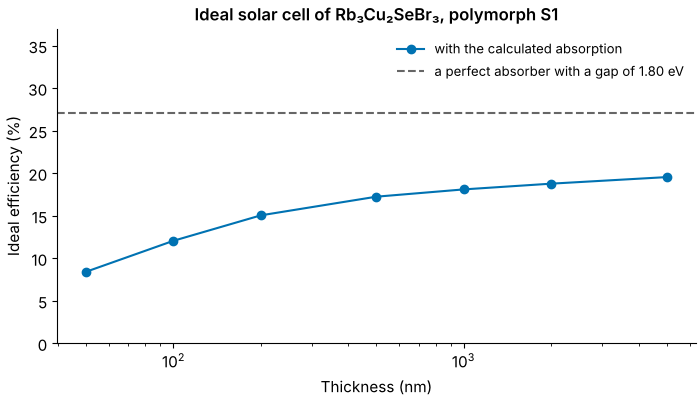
An ideal solar cell's efficiency against the film's thickness, with two passes of the light and a perfect absorber's dark current.

#### Error bars

Each value was found again from the coarser mesh's spectrum, and with the gap raised by its own error bar. Its error bar is the root of the sum of the two changes' squares. That covers the sampling of the Brillouin zone alone, and not along a₃, where both meshes have the same count. The last column has each value with r²SCAN+rVV10's own gap, and so shows how much it hangs on the functional. Neither covers excitons, local fields or the lattice's motion.

|  | Finer mesh | Coarser mesh | Gap raised by its error bar | ± | With no shift |
| --- | --- | --- | --- | --- | --- |
| Mean electronic permittivity after the shift | 3.730 | 3.704 | 3.721 | 0.027 | 4.156 |
| Least principal permittivity | 3.564 | 3.565 | 3.558 | 0.007 | 3.903 |
| Greatest principal permittivity | 3.919 | 3.839 | 3.909 | 0.081 | 4.453 |
| Mean index at 1064 nm | 1.9741 | 1.9647 | 1.9712 | 0.0099 | – |
| Birefringence at 1064 nm without local fields | 0.1241 | 0.0950 | 0.1225 | 0.0291 | – |
| Energy at which absorption first reaches 1 per µm (eV) | 2.111 | 2.225 | 2.129 | 0.115 | 1.382 |
| Absorption 0.5 eV above the least direct gap (1/µm) | 7.33 | 4.04 | 7.38 | 3.29 | 5.03 |
| Absorption 1 eV above the least direct gap (1/µm) | 11.21 | 14.51 | 11.29 | 3.30 | 8.18 |
| Ideal solar efficiency of a 500 nm film (%) | 17.25 | 14.33 | 16.98 | 2.93 | 23.15 |
| Ideal solar efficiency of a 2 µm film (%) | 18.78 | 15.72 | 18.49 | 3.07 | 24.80 |
| Solar limit of a perfect absorber with the same gap (%) | 27.09 | 27.09 | 26.74 | 0.35 | 31.90 |
| Reflectance at 589 nm (%) | 14.46 | 13.26 | 14.22 | 1.22 | 15.60 |

The error bar of HSE06's gaps is the 0.0180 eV between its two meshes, and covers the mesh alone.

#### Limits

The least gap is 0.17 eV under the least direct one, and absorption between the two, which needs a phonon, is left out.

The shift rests on HSE06. Another hybrid can give another gap, which the error bars don't cover.

The exciton's radius is too small for the hydrogen model, so its binding is only a rough size.

Local fields differ between the axes, so they can change the birefringence by far more than its error bar here. A self-consistent response to a field includes them, and this spectrum doesn't.

Gaussians at a few k-points give the absorption just above the edge as separate bumps, and what they spill under the least direct gap is cut from ε₂ but kept in ε₁. So the onset and any thin film's efficiency are rough.

```

at the end of the range, 24 eV, the loss function falls from 2.81 to 2.42, so it is no longer above the highest peak
local fields are still left out, and the other values, tables and pictures keep the first bands
```

Further known sources of error: the limited number of empty bands.

## Carrier masses, polarons and mobility of Rb3Cu2SeBr3 (S1)

The bands are VASP's, in r²SCAN, with a Hubbard U where the polymorph has one.

The values are those of state S1, which stands for the polymorph.

### The bands

The cell, in Å, is the one relaxed in r²SCAN+rVV10, with 36 atoms. Tensors below are in its Cartesian frame, directions in square brackets are the nearest short multiples of its vectors, within 8°, and k-points are fractions of its reciprocal vectors.

```
    4.7746     0.0000     0.0000
   -0.0002     6.8455     0.0000
   -0.8941    -0.0007    36.3088
```

The density was found in r²SCAN without spin–orbit coupling, in VASP, with plane waves to 500 eV on a 6×4×2 mesh. rVV10, which serves the forces, is left out.

VASP printed these iterations, with the energy, its change and the residuals:

```
       N       E                     dE             d eps       ncg     rms          rms(c)
DAV:   1    -0.549816376436E+03   -0.54982E+03   -0.18211E+01 16128   0.473E+01    0.681E+01
DAV:   2    -0.553005540477E+03   -0.31892E+01   -0.51874E+01 14616   0.550E+01    0.372E+01
DAV:   3    -0.545915129684E+03    0.70904E+01   -0.24316E+01 12648   0.302E+01    0.154E+01
DAV:   4    -0.546250378888E+03   -0.33525E+00   -0.53044E+00 16152   0.807E+00    0.113E+01
DAV:   5    -0.546311972562E+03   -0.61594E-01   -0.55291E-01 14152   0.478E+00    0.798E+00
DAV:   6    -0.546242087741E+03    0.69885E-01   -0.13183E-01 14224   0.374E+00    0.474E+00
DAV:   7    -0.546189721577E+03    0.52366E-01   -0.29141E-01 17592   0.440E+00    0.196E+00
DAV:   8    -0.546191624087E+03   -0.19025E-02   -0.91665E-02 14952   0.173E+00    0.919E-01
DAV:   9    -0.546189429107E+03    0.21950E-02   -0.15335E-02 17528   0.812E-01    0.735E-01
DAV:  10    -0.546188892178E+03    0.53693E-03   -0.40391E-03 16272   0.291E-01    0.878E-01
DAV:  11    -0.546186723771E+03    0.21684E-02   -0.20931E-03 13296   0.573E-01    0.539E-01
DAV:  12    -0.546185547149E+03    0.11766E-02   -0.27894E-03 17040   0.400E-01    0.260E-01
DAV:  13    -0.546185158657E+03    0.38849E-03   -0.19772E-03 15480   0.308E-01    0.156E-01
DAV:  14    -0.546185283515E+03   -0.12486E-03   -0.15333E-03 12808   0.161E-01    0.148E-01
DAV:  15    -0.546185272461E+03    0.11054E-04   -0.14048E-04  8632   0.754E-02    0.151E-01
DAV:  16    -0.546185273493E+03   -0.10318E-05   -0.41221E-05  6352   0.449E-02
   1 F= -.54618527E+03 E0= -.54618527E+03  d E =-.471950E-15
```

Transport needs the bands' slopes within a few kT of each edge, which a uniform mesh smooths over where a valley is narrow. So the levels were found on an 8×6×2 mesh, and its spacing was then halved, up to three times, wherever a band bends sharply near an edge. That gave 91 distinct k-points, 52 of them on the uniform mesh. 8 valence and 4 conduction bands come within 1.2 eV of the edges, and BoltzTraP2 fitted each by a Fourier series that reaches 134 Å in real space.

These are the levels in eV that VASP returned at those k-points, beginning with the nearest to either edge. V1 is the highest valence level and C1 the lowest conduction level.

| k | V3 | V2 | V1 | C1 | C2 | C3 |
| --- | --- | --- | --- | --- | --- | --- |
| (0, 0.5, 0) | 0.6960 | 1.2336 | 1.2347 | 3.0956 | 3.0996 | 3.8457 |
| (0, 0.5, 0.5) | 0.6960 | 1.2336 | 1.2347 | 3.0956 | 3.0996 | 3.8457 |
| (0, 0, 0) | 0.8927 | 0.9829 | 1.0648 | 2.3054 | 2.9217 | 3.1854 |
| (0, 0, 0.5) | 0.8927 | 0.9829 | 1.0648 | 2.3054 | 2.9216 | 3.1862 |
| (0, 0, 0.25) | 0.8927 | 0.9829 | 1.0648 | 2.3054 | 2.9216 | 3.1858 |
| (0, 0.083, 0) | 0.9278 | 0.9994 | 1.0441 | 2.3372 | 2.9312 | 3.2405 |
| (0, 0.083, 0.25) | 0.9278 | 0.9994 | 1.0441 | 2.3372 | 2.9312 | 3.2408 |
| (0, 0.083, 0.5) | 0.9278 | 0.9994 | 1.0441 | 2.3372 | 2.9312 | 3.2412 |
| (0, 0.083, −0.25) | 0.9278 | 0.9994 | 1.0441 | 2.3372 | 2.9312 | 3.2408 |
| (0, 0.333, 0) | 0.8315 | 1.1706 | 1.1717 | 2.7512 | 3.1520 | 3.6770 |
| (0, 0.333, 0.5) | 0.8315 | 1.1706 | 1.1717 | 2.7512 | 3.1520 | 3.6770 |
| (0, 0.167, 0) | 0.9875 | 1.0089 | 1.0459 | 2.4295 | 2.9760 | 3.3872 |
| (0, 0.167, 0.5) | 0.9875 | 1.0089 | 1.0459 | 2.4295 | 2.9759 | 3.3878 |
| (0, 0.167, 0.25) | 0.9875 | 1.0089 | 1.0459 | 2.4295 | 2.9759 | 3.3875 |
| (0, 0.167, −0.25) | 0.9875 | 1.0089 | 1.0459 | 2.4295 | 2.9759 | 3.3875 |
| (0, 0.25, 0) | 0.9119 | 1.0976 | 1.1085 | 2.5729 | 3.0614 | 3.5792 |
| (0, 0.25, 0.25) | 0.9119 | 1.0976 | 1.1085 | 2.5729 | 3.0614 | 3.5793 |
| (0, 0.25, 0.5) | 0.9119 | 1.0976 | 1.1085 | 2.5729 | 3.0614 | 3.5795 |
| (0, 0.25, −0.25) | 0.9119 | 1.0976 | 1.1085 | 2.5729 | 3.0614 | 3.5793 |
| (0.062, −0.25, 0) | 0.8888 | 1.0195 | 1.0969 | 2.7017 | 3.0981 | 3.5806 |
| (0.062, −0.25, 0.25) | 0.8888 | 1.0195 | 1.0969 | 2.7017 | 3.0981 | 3.5807 |
| (0.062, −0.25, 0.5) | 0.8888 | 1.0195 | 1.0969 | 2.7017 | 3.0981 | 3.5807 |
| (0.062, −0.25, −0.25) | 0.8888 | 1.0195 | 1.0969 | 2.7017 | 3.0981 | 3.5806 |
| (0.062, 0.25, 0) | 0.8874 | 1.0195 | 1.0964 | 2.7018 | 3.0972 | 3.5803 |
| (0.062, 0.25, 0.25) | 0.8874 | 1.0195 | 1.0964 | 2.7018 | 3.0972 | 3.5804 |
| (0.062, 0.25, 0.5) | 0.8874 | 1.0195 | 1.0964 | 2.7018 | 3.0972 | 3.5805 |
| (0.062, 0.25, −0.25) | 0.8874 | 1.0195 | 1.0964 | 2.7018 | 3.0972 | 3.5804 |
| (0.062, 0, 0) | 0.7994 | 0.9529 | 1.0614 | 2.4552 | 2.9334 | 3.2288 |
| (0.062, 0, 0.25) | 0.7994 | 0.9529 | 1.0614 | 2.4552 | 2.9333 | 3.2291 |
| (0.062, 0, 0.5) | 0.7994 | 0.9529 | 1.0614 | 2.4552 | 2.9333 | 3.2293 |
| (0.062, 0, −0.25) | 0.7994 | 0.9529 | 1.0614 | 2.4552 | 2.9334 | 3.2290 |
| (0.125, 0.5, 0) | 0.6552 | 1.0614 | 1.0634 | 3.3617 | 3.3651 | 3.8527 |
| (0.125, 0.5, 0.5) | 0.6552 | 1.0614 | 1.0634 | 3.3617 | 3.3651 | 3.8527 |
| (0.125, 0.333, 0) | 0.7553 | 0.9826 | 1.0604 | 3.1287 | 3.2849 | 3.7253 |
| (0.125, 0.333, 0.5) | 0.7553 | 0.9826 | 1.0604 | 3.1287 | 3.2849 | 3.7253 |
| (0.125, −0.333, 0) | 0.7570 | 0.9839 | 1.0602 | 3.1280 | 3.2865 | 3.7261 |
| (0.125, −0.333, 0.5) | 0.7570 | 0.9839 | 1.0602 | 3.1280 | 3.2865 | 3.7261 |
| (0.062, −0.083, 0) | 0.8285 | 0.9683 | 1.0501 | 2.4844 | 2.9476 | 3.2780 |
| (0.062, −0.083, 0.25) | 0.8285 | 0.9683 | 1.0501 | 2.4844 | 2.9476 | 3.2783 |
| (0.062, −0.083, 0.5) | 0.8285 | 0.9683 | 1.0501 | 2.4844 | 2.9476 | 3.2785 |
| (0.062, −0.083, −0.25) | 0.8285 | 0.9683 | 1.0501 | 2.4844 | 2.9476 | 3.2782 |
| (0.062, 0.083, 0) | 0.8288 | 0.9674 | 1.0495 | 2.4845 | 2.9471 | 3.2781 |
| (0.062, 0.083, 0.25) | 0.8288 | 0.9674 | 1.0495 | 2.4845 | 2.9471 | 3.2784 |
| (0.062, 0.083, 0.5) | 0.8288 | 0.9674 | 1.0495 | 2.4845 | 2.9471 | 3.2786 |
| (0.062, 0.083, −0.25) | 0.8288 | 0.9674 | 1.0495 | 2.4845 | 2.9471 | 3.2783 |
| (0.062, −0.167, 0) | 0.8896 | 0.9885 | 1.0457 | 2.5693 | 3.0016 | 3.4094 |
| (0.062, −0.167, 0.25) | 0.8896 | 0.9885 | 1.0457 | 2.5693 | 3.0016 | 3.4096 |
| (0.062, −0.167, 0.5) | 0.8896 | 0.9885 | 1.0457 | 2.5693 | 3.0015 | 3.4097 |
| (0.062, −0.167, −0.25) | 0.8896 | 0.9885 | 1.0457 | 2.5693 | 3.0016 | 3.4095 |
| (0.125, 0, 0) | 0.6184 | 0.8964 | 1.0455 | 2.8020 | 2.9651 | 3.3489 |
| (0.125, 0, 0.5) | 0.6184 | 0.8964 | 1.0455 | 2.8020 | 2.9651 | 3.3491 |
| (0.062, 0.167, 0) | 0.8896 | 0.9870 | 1.0453 | 2.5694 | 3.0008 | 3.4094 |
| (0.062, 0.167, 0.25) | 0.8896 | 0.9870 | 1.0453 | 2.5694 | 3.0008 | 3.4096 |
| (0.062, 0.167, 0.5) | 0.8896 | 0.9870 | 1.0453 | 2.5694 | 3.0008 | 3.4097 |
| (0.062, 0.167, −0.25) | 0.8896 | 0.9870 | 1.0453 | 2.5694 | 3.0008 | 3.4095 |
| (0.125, −0.167, 0) | 0.7012 | 0.9177 | 1.0441 | 2.8908 | 3.0470 | 3.4791 |
| (0.125, −0.167, 0.5) | 0.7012 | 0.9177 | 1.0441 | 2.8908 | 3.0470 | 3.4792 |
| (0.125, 0.167, 0) | 0.7008 | 0.9158 | 1.0430 | 2.8912 | 3.0457 | 3.4788 |
| (0.125, 0.167, 0.5) | 0.7008 | 0.9158 | 1.0430 | 2.8912 | 3.0457 | 3.4789 |
| (0.25, −0.167, 0) | 0.5595 | 0.7747 | 1.0343 | 3.0918 | 3.4730 | 3.7746 |
| (0.25, −0.167, 0.5) | 0.5595 | 0.7747 | 1.0343 | 3.0918 | 3.4730 | 3.7746 |
| (0.25, 0.167, 0) | 0.5587 | 0.7753 | 1.0323 | 3.0911 | 3.4748 | 3.7716 |
| (0.25, 0.167, 0.5) | 0.5587 | 0.7753 | 1.0323 | 3.0911 | 3.4748 | 3.7716 |
| (0.375, −0.167, 0) | 0.3408 | 0.8152 | 0.9932 | 3.1512 | 3.7452 | 3.9056 |
| (0.375, −0.167, 0.5) | 0.3408 | 0.8152 | 0.9932 | 3.1512 | 3.7452 | 3.9056 |
| (0.375, 0.167, 0) | 0.3386 | 0.8168 | 0.9916 | 3.1509 | 3.7463 | 3.9043 |
| (0.375, 0.167, 0.5) | 0.3386 | 0.8168 | 0.9916 | 3.1509 | 3.7463 | 3.9043 |
| (0.25, 0, 0) | 0.5161 | 0.8529 | 0.9819 | 3.0504 | 3.5808 | 3.7108 |
| (0.25, 0, 0.5) | 0.5161 | 0.8529 | 0.9819 | 3.0504 | 3.5808 | 3.7108 |
| (0.25, −0.333, 0) | 0.6534 | 0.7392 | 0.9723 | 3.2050 | 3.4449 | 3.8226 |
| (0.25, −0.333, 0.5) | 0.6534 | 0.7392 | 0.9723 | 3.2050 | 3.4449 | 3.8226 |
| (0.25, 0.333, 0) | 0.6546 | 0.7372 | 0.9714 | 3.2044 | 3.4462 | 3.8194 |
| (0.25, 0.333, 0.5) | 0.6546 | 0.7372 | 0.9714 | 3.2044 | 3.4462 | 3.8194 |
| (0.375, 0, 0) | 0.2956 | 0.8799 | 0.9282 | 3.2079 | 3.9348 | 3.9698 |
| (0.375, 0, 0.5) | 0.2956 | 0.8799 | 0.9282 | 3.2079 | 3.9348 | 3.9698 |
| (0.375, −0.333, 0) | 0.4773 | 0.8107 | 0.9251 | 3.0507 | 3.4302 | 3.7915 |
| (0.375, −0.333, 0.5) | 0.4773 | 0.8107 | 0.9251 | 3.0507 | 3.4302 | 3.7915 |
| (0.375, 0.333, 0) | 0.4771 | 0.8121 | 0.9238 | 3.0504 | 3.4311 | 3.7898 |
| (0.375, 0.333, 0.5) | 0.4771 | 0.8121 | 0.9238 | 3.0504 | 3.4311 | 3.7898 |
| (0.5, 0.167, 0) | 0.2026 | 0.9027 | 0.9170 | 3.1980 | 3.8553 | 3.9196 |
| (0.5, 0.167, 0.5) | 0.2026 | 0.9027 | 0.9170 | 3.1980 | 3.8553 | 3.9196 |
| (0.5, 0, 0) | 0.1961 | 0.9026 | 0.9061 | 3.3134 | 3.9337 | 4.0742 |
| (0.5, 0, 0.5) | 0.1961 | 0.9026 | 0.9061 | 3.3134 | 3.9337 | 4.0742 |
| (0.5, 0.333, 0) | 0.3352 | 0.8700 | 0.9060 | 3.0156 | 3.3980 | 3.8247 |
| (0.5, 0.333, 0.5) | 0.3352 | 0.8700 | 0.9060 | 3.0156 | 3.3980 | 3.8247 |
| (0.25, 0.5, 0) | 0.5163 | 0.8686 | 0.8702 | 3.3767 | 3.3784 | 3.9522 |
| (0.25, 0.5, 0.5) | 0.5163 | 0.8686 | 0.8702 | 3.3767 | 3.3784 | 3.9522 |
| (0.375, 0.5, 0) | 0.4822 | 0.8119 | 0.8135 | 3.1507 | 3.1518 | 3.8023 |
| (0.375, 0.5, 0.5) | 0.4822 | 0.8119 | 0.8135 | 3.1507 | 3.1518 | 3.8024 |
| (0.5, 0.5, 0) | 0.5311 | 0.7843 | 0.7854 | 3.0452 | 3.0460 | 3.7245 |
| (0.5, 0.5, 0.5) | 0.5311 | 0.7843 | 0.7854 | 3.0452 | 3.0460 | 3.7245 |

BoltzTraP2 returned 1.2346 eV for the valence band's top and 2.3054 eV for the conduction band's bottom. Their difference is a gap of 1.071 eV, against 1.052 eV in the run that relaxed the cell, which had rVV10 and other settings. A semilocal gap is too narrow, and a hybrid functional widens it by mixing in exact exchange. In separate runs in our DFT code, the dielectric-dependent hybrid of r²SCAN made this state's gap 1.737 eV wider than r²SCAN did, so for transport the two sides were moved that much further apart. That matters only for carriers that heat excites across it, and leaves the masses as they are.

A series can swing between its points, so 32 further k-points beside the edges were calculated and kept out of the fit:

| k | V1 calculated | V1 fitted | C1 calculated | C1 fitted |
| --- | --- | --- | --- | --- |
| (0.004, −0.012, −0.022) | 1.0644 | 1.0642 | 2.3066 | 2.3065 |
| (−0.02, −0.009, 0.056) | 1.0643 | 1.0641 | 2.3216 | 2.3205 |
| (−0.012, 0.032, −0.141) | 1.0617 | 1.0606 | 2.3161 | 2.3157 |
| (−0.051, 0.059, 0.114) | 1.0555 | 1.0554 | 2.4233 | 2.4213 |
| (0.004, −0.012, 0.478) | 1.0644 | 1.0642 | 2.3066 | 2.3065 |
| (−0.02, −0.009, −0.444) | 1.0643 | 1.0641 | 2.3216 | 2.3205 |
| (−0.012, 0.032, 0.359) | 1.0617 | 1.0606 | 2.3161 | 2.3157 |
| (−0.051, 0.059, −0.387) | 1.0555 | 1.0554 | 2.4233 | 2.4213 |
| (0.004, 0.155, −0.022) | 1.0381 | 1.0414 | 2.4135 | 2.4131 |
| (−0.02, 0.158, 0.056) | 1.0413 | 1.0426 | 2.4323 | 2.4310 |
| (−0.012, 0.199, −0.141) | 1.0701 | 1.0649 | 2.4845 | 2.4851 |
| (−0.051, 0.226, 0.114) | 1.0863 | 1.0825 | 2.6171 | 2.6157 |
| (0.004, 0.155, 0.478) | 1.0381 | 1.0414 | 2.4135 | 2.4131 |
| (−0.02, 0.158, −0.444) | 1.0413 | 1.0426 | 2.4323 | 2.4310 |
| (−0.012, 0.199, 0.359) | 1.0701 | 1.0649 | 2.4845 | 2.4851 |
| (−0.051, 0.226, −0.387) | 1.0863 | 1.0825 | 2.6171 | 2.6157 |
| (0.004, 0.322, −0.022) | 1.1640 | 1.1640 | 2.7250 | 2.7222 |
| (−0.02, 0.325, 0.056) | 1.1701 | 1.1634 | 2.7440 | 2.7441 |
| (−0.012, 0.365, −0.141) | 1.1955 | 1.1889 | 2.8280 | 2.8435 |
| (−0.051, 0.392, 0.114) | 1.1878 | 1.1744 | 2.9574 | 2.9956 |
| (0.004, 0.322, 0.478) | 1.1640 | 1.1640 | 2.7250 | 2.7222 |
| (−0.02, 0.325, −0.444) | 1.1701 | 1.1634 | 2.7440 | 2.7441 |
| (−0.012, 0.365, 0.359) | 1.1955 | 1.1889 | 2.8280 | 2.8435 |
| (−0.051, 0.392, −0.387) | 1.1878 | 1.1744 | 2.9574 | 2.9956 |
| (0.004, 0.488, −0.022) | 1.2342 | 1.2341 | 3.0789 | 3.0933 |
| (−0.02, 0.491, 0.056) | 1.2294 | 1.2288 | 3.0932 | 3.1038 |
| (−0.012, −0.468, −0.141) | 1.2307 | 1.2294 | 3.0472 | 3.0807 |
| (−0.051, −0.441, 0.114) | 1.1986 | 1.1903 | 3.0579 | 3.1040 |
| (0.004, 0.488, 0.478) | 1.2342 | 1.2341 | 3.0789 | 3.0933 |
| (−0.02, 0.491, −0.444) | 1.2294 | 1.2288 | 3.0932 | 3.1038 |
| (−0.012, −0.468, 0.359) | 1.2307 | 1.2294 | 3.0472 | 3.0807 |
| (−0.051, −0.441, −0.387) | 1.1986 | 1.1903 | 3.0579 | 3.1040 |

Over all the bands, weighted by how near each level is to its edge, the root mean square miss is 4.7 meV. The series doesn't overshoot the calculated edges.

### Valleys and band edges

A valley is a minimum of a band's distance from the gap. Minima with a barrier of under 15 meV between them count as one valley, which is placed at a point of symmetry if it holds one, and its depth is that of its lowest point. These lie within 0.3 eV of their edge. Copies are those that symmetry makes, less any that are joined in that way, and more copies or bands hold more carriers at the same energy.

| Carriers | k | Depth (eV) | Copies | Bands |
| --- | --- | --- | --- | --- |
| holes | (0, 0.5, 0.5) | 0.000 | 1 | 1 |
| holes | (0, 0.5, 0) | 0.001 | 1 | 1 |
| holes | (0, 0, 0.5) | 0.170 | 1 | 1 |
| holes | (0, 0.167, 0.125) | 0.247 | 2 | 1 |
| electrons | (0, 0, 0) | 0.000 | 1 | 1 |

The highest valence band is 0.45 eV wide among the calculated points, and the lowest conduction band 1.07 eV.

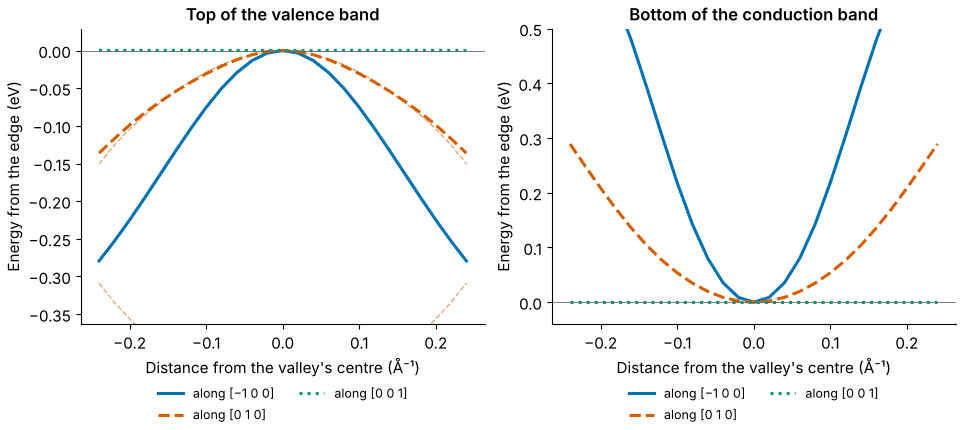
The interpolated bands of Rb3Cu2SeBr3 (S1) near each edge, in r²SCAN, along the three principal axes of that side's conductivity. Thick lines are the band at the edge, and thin ones any of the next three that come into view. The two panels have their own scales.

The band at the holes' edge, in eV from that edge, through k = (0, 0.5, 0.5):

| Distance (Å⁻¹) | Along [−1 0 0] | Along [0 1 0] | Along [0 0 1] |
| --- | --- | --- | --- |
| −0.24 | −0.2794 | −0.1362 | 0.0001 |
| −0.22 | −0.2532 | −0.1171 | 0.0000 |
| −0.20 | −0.2249 | −0.0989 | 0.0001 |
| −0.18 | −0.1950 | −0.0825 | 0.0001 |
| −0.16 | −0.1642 | −0.0677 | 0.0001 |
| −0.14 | −0.1334 | −0.0543 | 0.0001 |
| −0.12 | −0.1035 | −0.0420 | 0.0001 |
| −0.10 | −0.0754 | −0.0308 | 0.0001 |
| −0.08 | −0.0503 | −0.0208 | 0.0001 |
| −0.06 | −0.0293 | −0.0122 | 0.0001 |
| −0.04 | −0.0133 | −0.0056 | 0.0000 |
| −0.02 | −0.0033 | −0.0014 | 0.0001 |
| 0.00 | 0.0001 | 0.0001 | 0.0001 |
| 0.02 | −0.0033 | −0.0014 | 0.0001 |
| 0.04 | −0.0133 | −0.0056 | 0.0000 |
| 0.06 | −0.0293 | −0.0122 | 0.0001 |
| 0.08 | −0.0503 | −0.0208 | 0.0001 |
| 0.10 | −0.0754 | −0.0308 | 0.0001 |
| 0.12 | −0.1035 | −0.0420 | 0.0001 |
| 0.14 | −0.1334 | −0.0543 | 0.0001 |
| 0.16 | −0.1642 | −0.0677 | 0.0001 |
| 0.18 | −0.1950 | −0.0825 | 0.0001 |
| 0.20 | −0.2249 | −0.0989 | 0.0001 |
| 0.22 | −0.2532 | −0.1171 | 0.0000 |
| 0.24 | −0.2794 | −0.1362 | 0.0001 |

Its rise is its mean move away from the gap at ±0.04 Å⁻¹, and a parabola has m/mₑ = 3.81 eV Å² × k² over that rise. These masses are the fitted series' at this one point, and the next section's average over all the warm carriers.

| Along | Rise (meV) | Mass (mₑ) |
| --- | --- | --- |
| [−1 0 0] | 13.40 | 0.45 |
| [0 1 0] | 5.70 | 1.1 |
| [0 0 1] | 0.10 | flat |

The band at the electrons' edge, in eV from that edge, through k = (0, 0, 0):

| Distance (Å⁻¹) | Along [−1 0 0] | Along [0 1 0] | Along [0 0 1] |
| --- | --- | --- | --- |
| −0.24 | 0.6952 | 0.2892 | 0.0000 |
| −0.22 | 0.6620 | 0.2483 | 0.0000 |
| −0.20 | 0.6150 | 0.2085 | 0.0000 |
| −0.18 | 0.5536 | 0.1706 | 0.0000 |
| −0.16 | 0.4787 | 0.1356 | 0.0000 |
| −0.14 | 0.3936 | 0.1041 | 0.0000 |
| −0.12 | 0.3045 | 0.0767 | 0.0000 |
| −0.10 | 0.2184 | 0.0537 | 0.0000 |
| −0.08 | 0.1419 | 0.0347 | 0.0000 |
| −0.06 | 0.0800 | 0.0197 | 0.0000 |
| −0.04 | 0.0354 | 0.0088 | 0.0000 |
| −0.02 | 0.0088 | 0.0022 | 0.0000 |
| 0.00 | 0.0000 | 0.0000 | 0.0000 |
| 0.02 | 0.0088 | 0.0022 | 0.0000 |
| 0.04 | 0.0354 | 0.0088 | 0.0000 |
| 0.06 | 0.0800 | 0.0197 | 0.0000 |
| 0.08 | 0.1419 | 0.0347 | 0.0000 |
| 0.10 | 0.2184 | 0.0537 | 0.0000 |
| 0.12 | 0.3045 | 0.0767 | 0.0000 |
| 0.14 | 0.3936 | 0.1041 | 0.0000 |
| 0.16 | 0.4787 | 0.1356 | 0.0000 |
| 0.18 | 0.5536 | 0.1706 | 0.0000 |
| 0.20 | 0.6150 | 0.2085 | 0.0000 |
| 0.22 | 0.6620 | 0.2483 | 0.0000 |
| 0.24 | 0.6952 | 0.2892 | 0.0000 |

Its rises and masses are found in the same way.

| Along | Rise (meV) | Mass (mₑ) |
| --- | --- | --- |
| [−1 0 0] | 35.40 | 0.17 |
| [0 1 0] | 8.80 | 0.69 |
| [0 0 1] | 0.00 | flat |

### Effective masses

The mass that counts for conduction averages over every valley and band that the carriers occupy. With one time τ between collisions, σ = ne²τ/m, so the calculated σ/τ and n give the tensor 1/m without any knowledge of τ.

For holes at 300 K, BoltzTraP2 returned these densities and conductivities, with σ/τ in 10¹⁶ S/(m s):

| Fermi level into the band (eV) | Holes per cm³ | xx | xy | xz | yy | yz | zz |
| --- | --- | --- | --- | --- | --- | --- | --- |
| −0.210 | 1.41×10¹⁶ | 0.0757 | 0.0000 | 0.0000 | 0.0271 | 0.0000 | 0.0000 |
| −0.190 | 3.05×10¹⁶ | 0.1642 | 0.0001 | 0.0000 | 0.0588 | 0.0000 | 0.0000 |
| −0.170 | 6.62×10¹⁶ | 0.3557 | 0.0002 | 0.0000 | 0.1274 | 0.0000 | 0.0000 |
| −0.150 | 1.43×10¹⁷ | 0.7704 | 0.0004 | 0.0000 | 0.2758 | 0.0000 | 0.0000 |
| −0.130 | 3.10×10¹⁷ | 1.6669 | 0.0009 | 0.0000 | 0.5968 | 0.0000 | 0.0000 |
| −0.110 | 6.70×10¹⁷ | 3.5994 | 0.0020 | 0.0000 | 1.2887 | 0.0000 | 0.0000 |
| −0.090 | 1.44×10¹⁸ | 7.7381 | 0.0043 | 0.0000 | 2.7705 | 0.0000 | 0.0000 |
| −0.070 | 3.07×10¹⁸ | 16.4817 | 0.0091 | 0.0000 | 5.9007 | 0.0000 | 0.0000 |
| −0.050 | 6.45×10¹⁸ | 34.4486 | 0.0185 | 0.0000 | 12.3324 | 0.0000 | 0.0000 |
| −0.030 | 1.31×10¹⁹ | 69.4556 | 0.0353 | 0.0000 | 24.8643 | 0.0000 | 0.0001 |
| −0.010 | 2.51×10¹⁹ | 131.7150 | 0.0601 | 0.0000 | 47.1660 | 0.0000 | 0.0001 |
| +0.010 | 4.45×10¹⁹ | 228.7930 | 0.0842 | 0.0000 | 82.0439 | 0.0000 | 0.0001 |
| +0.030 | 7.20×10¹⁹ | 358.8790 | 0.0813 | 0.0000 | 129.2420 | 0.0000 | 0.0002 |

Between those rows, the 1.0×10¹⁷ holes per cm³ of a net doping of 10¹⁷ have this σ/τ, in the same unit:

```
    0.5376     0.0003     0.0000
    0.0003     0.1925     0.0000
    0.0000     0.0000     0.0000
```

Dividing by ne²/mₑ = 0.2818, also in that unit, gives 1/m in 1/mₑ:

```
    1.908     0.001     0.000
    0.001     0.683     0.000
    0.000     0.000     0.000
```

Its principal masses are 0.52 along [1 0 0], 1.5 along [0 1 0] and over 30 along [0 0 1]. The conductivity mass of grains side by side is their harmonic mean, 1.16 mₑ. The Fermi level lies 0.159 eV from the edge, inside the gap, where one parabolic band of free electrons would hold 5.28×10¹⁶ per cm³. The density-of-states mass is therefore (1.00×10¹⁷/5.28×10¹⁶)^(2/3) = 1.53 mₑ.

With four different tenths of the k-points left out of the fit, though never the two at the edges, the conductivity mass is 1.164, 1.158, 1.160 and 1.161. Its largest change, 0.0056 mₑ, is taken as the error from the sampling.

For electrons at 300 K, BoltzTraP2 returned these densities and conductivities, with σ/τ in 10¹⁶ S/(m s):

| Fermi level into the band (eV) | Electrons per cm³ | xx | xy | xz | yy | yz | zz |
| --- | --- | --- | --- | --- | --- | --- | --- |
| −0.178 | 1.07×10¹⁶ | 0.1738 | 0.0000 | 0.0000 | 0.0419 | 0.0000 | 0.0000 |
| −0.158 | 2.31×10¹⁶ | 0.3765 | 0.0001 | 0.0000 | 0.0908 | 0.0000 | 0.0000 |
| −0.138 | 5.00×10¹⁶ | 0.8151 | 0.0001 | 0.0000 | 0.1966 | 0.0000 | 0.0000 |
| −0.118 | 1.08×10¹⁷ | 1.7618 | 0.0002 | 0.0000 | 0.4248 | 0.0000 | 0.0000 |
| −0.098 | 2.33×10¹⁷ | 3.7961 | 0.0005 | 0.0000 | 0.9153 | 0.0000 | 0.0000 |
| −0.078 | 4.98×10¹⁷ | 8.1236 | 0.0011 | 0.0000 | 1.9582 | 0.0000 | 0.0000 |
| −0.058 | 1.05×10¹⁸ | 17.1415 | 0.0024 | 0.0000 | 4.1300 | 0.0000 | 0.0000 |
| −0.038 | 2.16×10¹⁸ | 35.1846 | 0.0047 | 0.0000 | 8.4691 | 0.0000 | 0.0000 |
| −0.018 | 4.22×10¹⁸ | 68.7436 | 0.0086 | 0.0000 | 16.5171 | 0.0000 | 0.0000 |
| +0.002 | 7.64×10¹⁸ | 124.5160 | 0.0136 | 0.0000 | 29.8314 | 0.0000 | 0.0000 |
| +0.022 | 1.26×10¹⁹ | 205.0980 | 0.0173 | 0.0000 | 48.9559 | 0.0000 | 0.0000 |
| +0.042 | 1.88×10¹⁹ | 306.7550 | 0.0156 | 0.0000 | 72.9652 | 0.0000 | 0.0000 |
| +0.062 | 2.60×10¹⁹ | 422.3500 | 0.0086 | 0.0000 | 100.2260 | 0.0000 | 0.0000 |
| +0.082 | 3.37×10¹⁹ | 545.2350 | 0.0088 | 0.0000 | 129.2520 | 0.0000 | 0.0000 |
| +0.102 | 4.17×10¹⁹ | 670.6970 | 0.0273 | 0.0000 | 158.9420 | 0.0000 | 0.0000 |
| +0.122 | 4.98×10¹⁹ | 796.0320 | 0.0332 | 0.0000 | 188.5940 | 0.0000 | 0.0000 |

Between those rows, the 1.0×10¹⁷ electrons per cm³ of a net doping of 10¹⁷ have this σ/τ, in the same unit:

```
    1.6296     0.0002     0.0000
    0.0002     0.3930     0.0000
    0.0000     0.0000     0.0000
```

Dividing by ne²/mₑ = 0.2818, also in that unit, gives 1/m in 1/mₑ:

```
    5.783     0.001     0.000
    0.001     1.395     0.000
    0.000     0.000     0.000
```

Its principal masses are 0.17 along [1 0 0], 0.72 along [0 1 0] and over 30 along [0 0 1]. The conductivity mass of grains side by side is their harmonic mean, 0.418 mₑ. The Fermi level lies 0.120 eV from the edge, inside the gap, where one parabolic band of free electrons would hold 2.42×10¹⁷ per cm³. The density-of-states mass is therefore (1.00×10¹⁷/2.42×10¹⁷)^(2/3) = 0.554 mₑ.

With four different tenths of the k-points left out of the fit, though never the two at the edges, the conductivity mass is 0.4179, 0.4159, 0.4174 and 0.4146. Its largest change, 0.0034 mₑ, is taken as the error from the sampling. BoltzTraP2's four fits and sums, for both carriers, took 12 s on 4 CPUs (AMD EPYC).

Hotter carriers reach further from the edge, where a band is no longer a parabola and other valleys begin:

| Carriers | T (K) | Lightest | Middle | Heaviest | Conductivity mass | Density-of-states mass |
| --- | --- | --- | --- | --- | --- | --- |
| holes | 300 | 0.524 | 1.46 | over 30 | 1.16 | 1.53 |
| holes | 600 | 0.714 | 1.88 | over 30 | 1.55 | 1.41 |
| holes | 900 | 1.02 | 2.50 | over 30 | 2.17 | 1.48 |
| electrons | 300 | 0.173 | 0.717 | over 30 | 0.418 | 0.554 |
| electrons | 600 | 0.176 | 0.736 | over 30 | 0.425 | 0.443 |
| electrons | 900 | 0.182 | 0.758 | over 30 | 0.440 | 0.391 |

### Polarons

A carrier in a polar crystal polarises the ions round it, and drags that cloud along. The coupling comes from the gap between the electronic permittivity ε∞ and the static one ε₀, which were calculated with the infrared response:

```
    4.322     0.000    -0.012
    0.000     3.819     0.000
   -0.012     0.000     2.870
```

```
    7.001     0.000     0.115
    0.000     5.783     0.000
    0.115     0.000     5.083
```

For long waves along x, y and z the longitudinal modes are the zeros of ε(ω), and each contributes a part of 1/ε∞ − 1/ε₀, here divided by three for the mean over the directions. The strongest are:

| Wave along | Energy (meV) | Frequency (THz) | Part of 1/ε∞ − 1/ε₀ |
| --- | --- | --- | --- |
| z | 16.3 | 3.94 | 0.0313 |
| y | 15.3 | 3.70 | 0.0106 |
| x | 14.0 | 3.39 | 0.0096 |
| y | 14.8 | 3.58 | 0.0073 |
| z | 17.8 | 4.31 | 0.0056 |
| x | 14.3 | 3.47 | 0.0044 |
| y | 13.8 | 3.33 | 0.0044 |
| z | 16.7 | 4.04 | 0.0040 |
| z | 25.1 | 6.07 | 0.0030 |
| x | 13.1 | 3.16 | 0.0026 |
| y | 15.0 | 3.63 | 0.0019 |
| z | 15.3 | 3.70 | 0.0018 |
| x | 16.0 | 3.86 | 0.0017 |
| y | 13.4 | 3.24 | 0.0016 |
| x | 32.1 | 7.77 | 0.0015 |
| x | 6.6 | 1.60 | 0.0011 |
| x | 12.3 | 2.97 | 0.0010 |
| x | 22.5 | 5.44 | 0.0009 |
| x | 6.2 | 1.50 | 0.0007 |
| y | 30.6 | 7.41 | 0.0007 |
| x | 5.3 | 1.28 | 0.0006 |
| x | 7.6 | 1.83 | 0.0006 |
| y | 32.0 | 7.73 | 0.0005 |
| x | 23.0 | 5.56 | 0.0005 |
| z | 10.3 | 2.49 | 0.0004 |
| x | 23.4 | 5.65 | 0.0004 |
| z | 13.2 | 3.19 | 0.0004 |

All of them add up to 0.1097. They are replaced by the one phonon that a slow carrier would absorb as often, which is 14.4 meV at 300 K.

For holes, with their conductivity mass at 300 K, Fröhlich's coupling is α = (1/ε∞ − 1/ε₀) √(m Ry/ħω) = 0.1097 × √(1.16 × 13.606/0.0144) = 3.63. Feynman's model ties the carrier by a spring to a second particle that stands for the cloud, and chooses its two frequencies v and w, in units of ω, to make the energy least. At 0 K they are 3.56 and 2.44, which binds the polaron by 55.2 meV. At 300 K the free energy is least for 14.16 and 10.32. The length √(ħ/mω) is 21.4 Å, so the radius is 21.4 × √(3v/(2(v² − w²))) = 10 Å. That spans many atoms, so the continuum applies. The mass rises by a factor of about (v/w)² = 1.88, and Hellwarth and Biaggio's formula gives a mobility of 6.0 cm²/(V s).

For electrons, with their conductivity mass at 300 K, Fröhlich's coupling is α = (1/ε∞ − 1/ε₀) √(m Ry/ħω) = 0.1097 × √(0.418 × 13.606/0.0144) = 2.18. Feynman's model ties the carrier by a spring to a second particle that stands for the cloud, and chooses its two frequencies v and w, in units of ω, to make the energy least. At 0 K they are 3.27 and 2.70, which binds the polaron by 32.4 meV. At 300 K the free energy is least for 13.09 and 10.95. The length √(ħ/mω) is 35.6 Å, so the radius is 35.6 × √(3v/(2(v² − w²))) = 22 Å. That spans many atoms, so the continuum applies. The mass rises by a factor of about (v/w)² = 1.43, and Hellwarth and Biaggio's formula gives a mobility of 35 cm²/(V s).

| Carriers | T (K) | Phonon (meV) | α | v | w | Radius (Å) | Mobility (cm²/(V s)) |
| --- | --- | --- | --- | --- | --- | --- | --- |
| holes | 300 | 14.4 | 3.63 | 14.16 | 10.32 | 10 | 6.0 |
| holes | 600 | 14.4 | 3.63 | 26.51 | 21.35 | 8.6 | 4.7 |
| holes | 900 | 14.4 | 3.63 | 38.78 | 32.59 | 7.8 | 4.1 |
| electrons | 300 | 14.4 | 2.18 | 13.09 | 10.95 | 22 | 35 |
| electrons | 600 | 14.4 | 2.18 | 25.14 | 22.19 | 18 | 25 |
| electrons | 900 | 14.4 | 2.18 | 37.17 | 33.59 | 17 | 21 |

The model takes one round, parabolic band, with its mass at 300 K in every row, and one phonon, and leaves out the short-range pull of the lattice, which can trap a carrier even where the radius is large. Unlike the Boltzmann solver below, it allows for a collision that only deflects a carrier slightly, and doesn't follow hot carriers into other parts of the bands.

### Deformation potentials

A sound wave scatters a carrier by moving its level. So the cell was stretched and sheared by 1% in each of the six ways, which takes 6 distinct runs, and every level was followed on a 5×3×3 mesh, without spin–orbit coupling. The atoms shift with each strain, as they would in a sound wave, by the linear response of the potential PET-MAD, at most 0.033 Å here. Without rVV10 the cell isn't quite at rest, so a strain can lower the energy. A periodic cell has no vacuum to measure from, so levels are measured from the mean electrostatic potential at the atoms' cores. The table has the highest valence and lowest conduction levels on that mesh.

For the unstrained cell VASP printed:

```
       N       E                     dE             d eps       ncg     rms          rms(c)
DAV:   1    -0.546851796150E+03   -0.54685E+03   -0.12194E+01 11792   0.172E+01    0.739E+01
DAV:   2    -0.546428977716E+03    0.42282E+00   -0.59326E+00 11904   0.194E+01    0.203E+01
DAV:   3    -0.546300344435E+03    0.12863E+00   -0.11333E+00 11160   0.105E+01    0.134E+01
DAV:   4    -0.546281773053E+03    0.18571E-01   -0.33660E-01 13248   0.455E+00    0.910E+00
DAV:   5    -0.546255454807E+03    0.26318E-01   -0.78738E-02 12584   0.157E+00    0.675E+00
DAV:   6    -0.546191496464E+03    0.63958E-01   -0.96370E-02 13816   0.192E+00    0.929E-01
DAV:   7    -0.546185446776E+03    0.60497E-02   -0.51429E-02 12960   0.126E+00    0.196E+00
DAV:   8    -0.546185521801E+03   -0.75025E-04   -0.16259E-02 12544   0.385E-01    0.125E+00
DAV:   9    -0.546183078259E+03    0.24435E-02   -0.22031E-03 12624   0.323E-01    0.460E-01
DAV:  10    -0.546180912305E+03    0.21660E-02   -0.20684E-03 12496   0.467E-01    0.195E-01
DAV:  11    -0.546180434588E+03    0.47772E-03   -0.25355E-03 12000   0.288E-01    0.429E-01
DAV:  12    -0.546180441771E+03   -0.71836E-05   -0.18931E-03  9776   0.130E-01    0.379E-01
DAV:  13    -0.546180368613E+03    0.73158E-04   -0.20848E-04  8224   0.812E-02    0.321E-01
DAV:  14    -0.546180253123E+03    0.11549E-03   -0.60024E-05  6200   0.101E-01    0.181E-01
DAV:  15    -0.546180110940E+03    0.14218E-03   -0.49133E-04 10496   0.250E-01    0.467E-01
DAV:  16    -0.546180156588E+03   -0.45648E-04   -0.71300E-04  9288   0.836E-02    0.458E-01
DAV:  17    -0.546180169310E+03   -0.12722E-04   -0.16868E-04  7664   0.369E-02    0.427E-01
DAV:  18    -0.546180164423E+03    0.48866E-05   -0.16610E-05  5216   0.216E-02
   1 F= -.54618016E+03 E0= -.54618016E+03  d E =-.617860E-30
```

Its potentials at the cores, in eV, are Cu −63.1374, Cu −63.1366, Cu −63.1926, Cu −63.1404, Cu −63.1343, Cu −63.2977, Cu −63.1924, Cu −63.3009, Se −61.2641, Se −61.2647, Se −61.2542, Se −61.2561, Br −68.6173, Br −68.6167, Br −68.8101, Br −68.6180, Br −68.6151, Br −68.8041, Br −68.6067, Br −68.6165, Br −68.5932, Br −68.6085, Br −68.6166, Br −68.5904, Rb −59.8873, Rb −59.8703, Rb −59.8289, Rb −59.8817, Rb −59.8305, Rb −60.0009, Rb −59.8695, Rb −59.8874, Rb −59.8974, Rb −59.8818, Rb −59.9975 and Rb −59.8980. A shift in the table is the change in a level less the change in their mean.

| Strain | Energy change (meV) | Core potential (eV) | Valence top (eV) | Conduction bottom (eV) | Top's shift (meV) | Bottom's shift (meV) |
| --- | --- | --- | --- | --- | --- | --- |
| none | 0.0 | −63.6949 | 1.1771 | 2.3103 | 0.0 | 0.0 |
| +xx | −31.0 | −63.7516 | 1.0857 | 2.2253 | −34.6 | −28.2 |
| +yy | −21.5 | −63.7521 | 1.1118 | 2.2769 | −8.1 | +23.8 |
| +zz | −31.4 | −63.7586 | 1.0792 | 2.2096 | −34.1 | −36.9 |
| +yz | 2.3 | −63.6957 | 1.1737 | 2.3070 | −2.6 | −2.5 |
| +xz | 3.7 | −63.6943 | 1.1826 | 2.3184 | +5.0 | +7.6 |
| +xy | 2.7 | −63.6956 | 1.1756 | 2.3051 | −0.8 | −4.5 |

A deformation potential is the size of a level's shift over the strain. AMSET takes each level's own. To sum them up, each level counts by exp(−ΔE/30 meV), where ΔE is its distance from the edge. These levels have 99% of the weight at the holes' edge, with their potentials in eV:

| Level | k | ΔE (meV) | Weight | xx | yy | zz | yz | xz | xy |
| --- | --- | --- | --- | --- | --- | --- | --- | --- | --- |
| V1 | (0, 0.333, 0) | 0 | 0.084 | 3.46 | 0.81 | 3.41 | 0.26 | 0.50 | 0.08 |
| V1 | (0, 0.333, 0.333) | 0 | 0.084 | 3.46 | 0.81 | 3.41 | 0.26 | 0.50 | 0.08 |
| V1 | (0, 0.333, −0.333) | 0 | 0.084 | 3.46 | 0.81 | 3.41 | 0.26 | 0.50 | 0.08 |
| V1 | (0, −0.333, 0) | 0 | 0.084 | 3.46 | 0.81 | 3.41 | 0.26 | 0.50 | 0.08 |
| V1 | (0, −0.333, 0.333) | 0 | 0.084 | 3.46 | 0.81 | 3.41 | 0.26 | 0.50 | 0.08 |
| V1 | (0, −0.333, −0.333) | 0 | 0.084 | 3.46 | 0.81 | 3.41 | 0.26 | 0.50 | 0.08 |
| V2 | (0, 0.333, 0) | 1 | 0.081 | 3.58 | 0.97 | 3.51 | 0.24 | 0.47 | 0.72 |
| V2 | (0, 0.333, 0.333) | 1 | 0.081 | 3.58 | 0.97 | 3.51 | 0.24 | 0.47 | 0.72 |
| V2 | (0, 0.333, −0.333) | 1 | 0.081 | 3.58 | 0.97 | 3.51 | 0.24 | 0.47 | 0.72 |
| V2 | (0, −0.333, 0) | 1 | 0.081 | 3.58 | 0.97 | 3.51 | 0.24 | 0.47 | 0.72 |
| V2 | (0, −0.333, 0.333) | 1 | 0.081 | 3.58 | 0.97 | 3.51 | 0.24 | 0.47 | 0.72 |
| V2 | (0, −0.333, −0.333) | 1 | 0.081 | 3.58 | 0.97 | 3.51 | 0.24 | 0.47 | 0.72 |
| V1 | (0, 0, 0) | 106 | 0.002 | 2.73 | 0.86 | 3.93 | 0.28 | 1.09 | 0.35 |
| V1 | (0, 0, 0.333) | 106 | 0.002 | 2.73 | 0.86 | 3.93 | 0.28 | 1.09 | 0.35 |
| V1 | (0, 0, −0.333) | 106 | 0.002 | 2.73 | 0.86 | 3.93 | 0.28 | 1.09 | 0.35 |

The mean over all the levels is:

```
    3.51     0.39     0.48
    0.39     0.89     0.25
    0.48     0.25     3.47
```

These levels have 100% of the weight at the electrons' edge, with their potentials in eV:

| Level | k | ΔE (meV) | Weight | xx | yy | zz | yz | xz | xy |
| --- | --- | --- | --- | --- | --- | --- | --- | --- | --- |
| C1 | (0, 0, 0) | 0 | 0.333 | 2.82 | 2.38 | 3.69 | 0.25 | 0.76 | 0.45 |
| C1 | (0, 0, 0.333) | 0 | 0.333 | 2.82 | 2.38 | 3.69 | 0.25 | 0.76 | 0.45 |
| C1 | (0, 0, −0.333) | 0 | 0.333 | 2.82 | 2.38 | 3.69 | 0.25 | 0.76 | 0.45 |

The mean over all the levels is:

```
    2.82     0.45     0.76
    0.45     2.38     0.25
    0.76     0.25     3.69
```

### Mobility from the Boltzmann equation

AMSET 0.6.0 sums each state's rate of scattering into all the others, weighted by the overlaps of their orbitals (from the strained runs' mesh, without spin–orbit coupling), and then solves the Boltzmann equation with each state's own time. It counts polar optical phonons, from the permittivities and the one effective phonon above; sound waves, from the deformation potentials and the elastic constants; their piezoelectric fields; and ionised dopants, screened by the carriers. The carriers aren't allowed to screen the phonons' fields. To shorten its table of energies, AMSET is given a gap of 25 kT at most, which shows in the Fermi levels that it prints and lets heat excite too many carriers. That can spoil the conductivity and the Seebeck coefficient of the lightest doping, of which only the mobility is used. The elastic constants from the calculation of the elasticity, in GPa, were:

```
   26.8     8.2    17.8     0.0    -2.1     0.0
    8.2    40.8     6.0     0.1    -2.2     0.1
   17.8     6.0    30.7     0.0    -2.1    -0.2
    0.0     0.1     0.0     5.1     0.0     0.0
   -2.1    -2.2    -2.1     0.0    11.2     0.1
    0.0     0.1    -0.2     0.0     0.1     6.9
```

The piezoelectric constants from the calculation of the infrared response, in C/m², with rows for x, y and z and columns for the strains xx, yy, zz, yz, xz and xy, were:

```
    0.000     0.000     0.000     0.016     0.000    -0.011
    0.001    -0.026    -0.007     0.000    -0.006     0.000
    0.000     0.000     0.000     0.010     0.000     0.025
```

For holes at 300 K the rates were summed on a 29×21×5 mesh. Its first doping is so light that it stands for the pure crystal, and a negative one means electrons. AMSET printed:

```
DOS parameters:
  ├── emin: -0.67 eV
  ├── emax: 1.10 eV
  ├── dos weight: 2
  └── n points: 410
Generating tetrahedral DOS:
  └── time: 0.2290 s
Intrinsic DOS Fermi level: 0.3231 eV
Calculated Fermi levels:
  conc [cm⁻³]    temp [K]    E_fermi [eV]
-------------  ----------  --------------
     1.00e+15         300          0.2763
     3.00e+17         300          0.1289
     1.00e+18         300          0.0976
     3.00e+18         300          0.0687
     1.00e+19         300          0.0359
     3.00e+19         300          0.0024
     1.00e+20         300         -0.0475
     3.00e+20         300         -0.1228
     1.00e+21         300         -0.2231
Calculated Fermi–Dirac cut-offs:
  ├── min: -0.450 eV
  └── max: 0.719 eV
Scattering mechanisms to be calculated: ADP, IMP, PIE, POP
Initializing deformation potential interpolator
Inverse screening length (β) and impurity concentration (Nᵢᵢ):
  conc [cm⁻³]    temp [K]    β² [a₀⁻²]    Nᵢᵢ [cm⁻³]
-------------  ----------  -----------  ------------
     1.00e+15         300     3.32e-07      1.00e+15
     3.00e+17         300     9.85e-05      3.00e+17
     1.00e+18         300     3.26e-04      1.00e+18
     3.00e+18         300     9.60e-04      3.00e+18
     1.00e+19         300     3.00e-03      1.00e+19
     3.00e+19         300     7.59e-03      3.00e+19
     1.00e+20         300     1.61e-02      1.00e+20
     3.00e+20         300     3.20e-02      3.00e+20
     1.00e+21         300     8.04e-02      1.00e+21
Initializing POP scattering
  ├── average N_po: 1.3415
  ├── ω_po: 21.88 2π THz
  └── ħω: 0.0144 eV
Forking 16 processes to calculate scattering
  └── time: 1.5085 s
Scattering information:
  └── # ir k-points: 1523
Calculating rates for spin-up band 1
  ├── # k-points within Fermi–Dirac cut-offs: 0
  └── time: 0.0014 s
Calculating rates for spin-up band 2
  ├── # k-points within Fermi–Dirac cut-offs: 0
  └── time: 0.0052 s
Calculating rates for spin-up band 3
  ├── # k-points within Fermi–Dirac cut-offs: 605
  └── time: 176.7618 s
Calculating rates for spin-up band 4
  ├── # k-points within Fermi–Dirac cut-offs: 2945
  └── time: 774.1232 s
Calculating rates for spin-up band 5
  ├── # k-points within Fermi–Dirac cut-offs: 3045
  └── time: 707.0816 s
Calculating rates for spin-up band 6
  ├── # k-points within Fermi–Dirac cut-offs: 85
  └── time: 3.7584 s
Interpolating missing scattering rates
  └── time: 0.0637 s
Filling scattering rates [s⁻¹] outside FD cutoffs with:
  conc [cm⁻³]    temp [K]       ADP       IMP       PIE       POP
-------------  ----------  --------  --------  --------  --------
     1.00e+15         300  8.20e+13  5.53e+11  1.80e+11  5.50e+14
     3.00e+17         300  8.20e+13  1.16e+13  1.80e+11  5.50e+14
     1.00e+18         300  8.20e+13  2.20e+13  1.80e+11  5.50e+14
     3.00e+18         300  8.20e+13  3.77e+13  1.80e+11  5.50e+14
     1.00e+19         300  8.20e+13  6.24e+13  1.80e+11  5.50e+14
     3.00e+19         300  8.20e+13  9.36e+13  1.80e+11  5.50e+14
     1.00e+20         300  8.20e+13  1.59e+14  1.80e+11  5.50e+14
     3.00e+20         300  8.20e+13  2.28e+14  1.80e+11  5.49e+14
     1.00e+21         300  8.20e+13  2.39e+14  1.80e+11  5.47e+14
Calculating conductivity, Seebeck, and electronic thermal conductivity
  └── time: 0.3385 s
Calculating overall mobility
  └── time: 0.3407 s
Average conductivity (σ), Seebeck (S) and mobility (μ) results:
  conc [cm⁻³]    temp [K]    σ [S/m]    S [µV/K]    μ [cm²/Vs]
-------------  ----------  ---------  ----------  ------------
     1.00e+15         300   5.94e-02    1.03e+03           3.6
     3.00e+17         300   1.68e+01    5.68e+02           3.5
     1.00e+18         300   5.45e+01    4.67e+02           3.4
     3.00e+18         300   1.57e+02    3.74e+02           3.3
     1.00e+19         300   4.98e+02    2.73e+02           3.1
     3.00e+19         300   1.41e+03    1.88e+02           2.9
     1.00e+20         300   4.14e+03    1.20e+02           2.6
     3.00e+20         300   8.99e+03    6.90e+01           1.9
     1.00e+21         300   1.17e+04    3.87e+01           0.7
```

Without the dopants' scattering, the mobility that it returned for the pure crystal is, in cm²/(V s):

```
    8.02    -0.21     0.00
   -0.21     2.85     0.00
    0.00     0.00     0.00
```

Its mean is 3.62, and a coarser mesh of 23×17×3 gives 3.78. Single entries are less sure, and any that symmetry forbids come from the mesh. By how much the mobility falls as each cause's rates rise, the scattering is 90% by polar optical phonons, 10% by sound waves' deformation of the bands and under 1% by sound waves' piezoelectric fields. With a mass of 1.16 mₑ the time between collisions is τ = μm/e = 2.4 fs. The thermal speed √(3kT/m) is 1.1 Å/fs, so the free path is 2.6 Å. That is no more than an atomic spacing, so the Boltzmann equation has failed here, and the value shows only that the mobility is low. AMSET's two meshes together took 2052 s on 16 CPUs (AMD EPYC).

| Holes per cm³ | Fermi level into the band (eV) | μ xx | μ yy | μ zz | Mean μ | Mean without the dopants' scattering |
| --- | --- | --- | --- | --- | --- | --- |
| 3×10¹⁷ | −0.129 | 7.80 | 2.71 | 7.93×10⁻⁶ | 3.50 | 3.62 |
| 10¹⁸ | −0.098 | 7.59 | 2.62 | 7.63×10⁻⁶ | 3.40 | 3.62 |
| 3×10¹⁸ | −0.069 | 7.31 | 2.51 | 7.26×10⁻⁶ | 3.27 | 3.60 |
| 10¹⁹ | −0.036 | 6.94 | 2.38 | 6.27×10⁻⁶ | 3.11 | 3.56 |
| 3×10¹⁹ | −0.002 | 6.54 | 2.25 | 4.32×10⁻⁶ | 2.93 | 3.45 |
| 10²⁰ | +0.048 | 5.73 | 2.03 | 2.35×10⁻⁶ | 2.58 | 3.17 |
| 3×10²⁰ | +0.123 | 4.06 | 1.55 | 2.43×10⁻⁶ | 1.87 | 2.39 |
| 10²¹ | +0.223 | 1.52 | 0.666 | 2.47×10⁻⁶ | 0.728 | 0.962 |

For holes at 600 K the rates were summed on a 27×19×5 mesh. Its first doping is so light that it stands for the pure crystal, and a negative one means electrons. AMSET printed:

```
Average conductivity (σ), Seebeck (S) and mobility (μ) results:
  conc [cm⁻³]    temp [K]    σ [S/m]    S [µV/K]    μ [cm²/Vs]
-------------  ----------  ---------  ----------  ------------
     1.00e+15         600   2.52e-02    9.21e+02           1.3
     3.00e+17         600   6.10e+00    6.79e+02           1.3
     1.00e+18         600   2.01e+01    5.76e+02           1.3
     3.00e+18         600   5.92e+01    4.83e+02           1.2
     1.00e+19         600   1.90e+02    3.81e+02           1.2
     3.00e+19         600   5.41e+02    2.91e+02           1.1
     1.00e+20         600   1.61e+03    2.00e+02           1.0
     3.00e+20         600   3.68e+03    1.26e+02           0.8
     1.00e+21         600   6.46e+03    6.78e+01           0.4
```

Without the dopants' scattering, the mobility that it returned for the pure crystal is, in cm²/(V s):

```
    2.83    -0.05     0.00
   -0.05     1.03     0.00
    0.00     0.00     0.00
```

Its mean is 1.29, and a coarser mesh of 21×15×3 gives 1.30. By how much the mobility falls as each cause's rates rise, the scattering is 90% by polar optical phonons, 10% by sound waves' deformation of the bands and under 1% by sound waves' piezoelectric fields. With a mass of 1.55 mₑ the time between collisions is τ = μm/e = 1.1 fs. The thermal speed √(3kT/m) is 1.3 Å/fs, so the free path is 1.5 Å. That is no more than an atomic spacing, so the Boltzmann equation has failed here, and the value shows only that the mobility is low. AMSET's two meshes together took 1800 s on 16 CPUs (Intel Xeon).

| Holes per cm³ | Fermi level into the band (eV) | μ xx | μ yy | μ zz | Mean μ | Mean without the dopants' scattering |
| --- | --- | --- | --- | --- | --- | --- |
| 3×10¹⁷ | −0.308 | 2.80 | 1.01 | 1.86×10⁻⁶ | 1.27 | 1.29 |
| 10¹⁸ | −0.246 | 2.77 | 0.997 | 1.82×10⁻⁶ | 1.25 | 1.28 |
| 3×10¹⁸ | −0.189 | 2.71 | 0.977 | 1.79×10⁻⁶ | 1.23 | 1.28 |
| 10¹⁹ | −0.125 | 2.62 | 0.945 | 1.73×10⁻⁶ | 1.19 | 1.27 |
| 3×10¹⁹ | −0.065 | 2.48 | 0.901 | 1.61×10⁻⁶ | 1.13 | 1.24 |
| 10²⁰ | +0.008 | 2.20 | 0.815 | 1.40×10⁻⁶ | 1.01 | 1.14 |
| 3×10²⁰ | +0.091 | 1.66 | 0.639 | 1.30×10⁻⁶ | 0.766 | 0.882 |
| 10²¹ | +0.214 | 0.842 | 0.368 | 1.13×10⁻⁶ | 0.403 | 0.479 |

For holes at 900 K the rates were summed on a 23×17×3 mesh. Its first doping is so light that it stands for the pure crystal, and a negative one means electrons. AMSET printed:

```
Average conductivity (σ), Seebeck (S) and mobility (μ) results:
  conc [cm⁻³]    temp [K]    σ [S/m]    S [µV/K]    μ [cm²/Vs]
-------------  ----------  ---------  ----------  ------------
     1.00e+15         900   1.94e-02    4.15e+02           0.6
     3.00e+17         900   2.76e+00    7.50e+02           0.6
     1.00e+18         900   9.12e+00    6.47e+02           0.6
     3.00e+18         900   2.70e+01    5.53e+02           0.6
     1.00e+19         900   8.75e+01    4.50e+02           0.5
     3.00e+19         900   2.51e+02    3.57e+02           0.5
     1.00e+20         900   7.62e+02    2.59e+02           0.5
     3.00e+20         900   1.88e+03    1.76e+02           0.4
     1.00e+21         900   3.97e+03    9.88e+01           0.2
```

Without the dopants' scattering, the mobility that it returned for the pure crystal is, in cm²/(V s):

```
    1.25    -0.02     0.00
   -0.02     0.49     0.00
    0.00     0.00     0.00
```

Its mean is 0.579, and a coarser mesh of 17×13×3 gives 0.586. By how much the mobility falls as each cause's rates rise, the scattering is 89% by polar optical phonons, 11% by sound waves' deformation of the bands and under 1% by sound waves' piezoelectric fields. With a mass of 2.17 mₑ the time between collisions is τ = μm/e = 0.72 fs. The thermal speed √(3kT/m) is 1.4 Å/fs, so the free path is 0.98 Å. That is no more than an atomic spacing, so the Boltzmann equation has failed here, and the value shows only that the mobility is low. AMSET's two meshes together took 1251 s on 16 CPUs (Intel Xeon @ 2.80GHz).

| Holes per cm³ | Fermi level into the band (eV) | μ xx | μ yy | μ zz | Mean μ | Mean without the dopants' scattering |
| --- | --- | --- | --- | --- | --- | --- |
| 3×10¹⁷ | −0.518 | 1.24 | 0.481 | 1.06×10⁻⁶ | 0.574 | 0.579 |
| 10¹⁸ | −0.425 | 1.23 | 0.476 | 1.04×10⁻⁶ | 0.569 | 0.579 |
| 3×10¹⁸ | −0.340 | 1.22 | 0.469 | 1.03×10⁻⁶ | 0.562 | 0.578 |
| 10¹⁹ | −0.245 | 1.18 | 0.457 | 1.01×10⁻⁶ | 0.546 | 0.574 |
| 3×10¹⁹ | −0.158 | 1.13 | 0.439 | 9.81×10⁻⁷ | 0.522 | 0.562 |
| 10²⁰ | −0.058 | 1.02 | 0.404 | 9.30×10⁻⁷ | 0.476 | 0.526 |
| 3×10²⁰ | +0.044 | 0.833 | 0.342 | 8.72×10⁻⁷ | 0.392 | 0.440 |
| 10²¹ | +0.187 | 0.514 | 0.228 | 8.01×10⁻⁷ | 0.248 | 0.285 |

For electrons at 300 K the rates were summed on a 69×49×9 mesh. Its first doping is so light that it stands for the pure crystal, and a negative one means electrons. AMSET printed:

```
DOS parameters:
  ├── emin: -0.44 eV
  ├── emax: 1.34 eV
  ├── dos weight: 2
  └── n points: 413
Generating tetrahedral DOS:
  └── time: 0.5307 s
Intrinsic DOS Fermi level: 0.3231 eV
Calculated Fermi levels:
  conc [cm⁻³]    temp [K]    E_fermi [eV]
-------------  ----------  --------------
    -1.00e+15         300          0.4092
    -3.00e+17         300          0.5569
    -1.00e+18         300          0.5889
    -3.00e+18         300          0.6199
    -1.00e+19         300          0.6606
    -3.00e+19         300          0.7208
    -1.00e+20         300          0.8871
Calculated Fermi–Dirac cut-offs:
  ├── min: 0.633 eV
  └── max: 1.120 eV
Scattering mechanisms to be calculated: ADP, IMP, PIE, POP
Initializing deformation potential interpolator
Inverse screening length (β) and impurity concentration (Nᵢᵢ):
  conc [cm⁻³]    temp [K]    β² [a₀⁻²]    Nᵢᵢ [cm⁻³]
-------------  ----------  -----------  ------------
    -1.00e+15         300     3.31e-07      1.00e+15
    -3.00e+17         300     9.73e-05      3.00e+17
    -1.00e+18         300     3.14e-04      1.00e+18
    -3.00e+18         300     8.58e-04      3.00e+18
    -1.00e+19         300     2.12e-03      1.00e+19
    -3.00e+19         300     3.28e-03      3.00e+19
    -1.00e+20         300     3.82e-03      1.00e+20
Initializing POP scattering
  ├── average N_po: 1.3415
  ├── ω_po: 21.88 2π THz
  └── ħω: 0.0144 eV
Forking 16 processes to calculate scattering
  └── time: 0.8975 s
Scattering information:
  └── # ir k-points: 15215
Calculating rates for spin-up band 1
  ├── # k-points within Fermi–Dirac cut-offs: 0
  └── time: 0.0079 s
Calculating rates for spin-up band 2
  ├── # k-points within Fermi–Dirac cut-offs: 4347
  └── time: 674.7677 s
Calculating rates for spin-up band 3
  ├── # k-points within Fermi–Dirac cut-offs: 0
  └── time: 0.0092 s
Interpolating missing scattering rates
  └── time: 0.0249 s
Filling scattering rates [s⁻¹] outside FD cutoffs with:
  conc [cm⁻³]    temp [K]       ADP       IMP       PIE       POP
-------------  ----------  --------  --------  --------  --------
    -1.00e+15         300  1.18e+13  4.31e+10  2.84e+10  1.92e+14
    -3.00e+17         300  1.18e+13  1.19e+12  2.84e+10  1.92e+14
    -1.00e+18         300  1.18e+13  2.59e+12  2.84e+10  1.92e+14
    -3.00e+18         300  1.18e+13  5.13e+12  2.84e+10  1.92e+14
    -1.00e+19         300  1.18e+13  1.08e+13  2.84e+10  1.92e+14
    -3.00e+19         300  1.18e+13  2.47e+13  2.84e+10  1.92e+14
    -1.00e+20         300  1.18e+13  7.45e+13  2.84e+10  1.92e+14
Calculating conductivity, Seebeck, and electronic thermal conductivity
  └── time: 0.3051 s
Calculating overall mobility
  └── time: 0.2016 s
Average conductivity (σ), Seebeck (S) and mobility (μ) results:
  conc [cm⁻³]    temp [K]    σ [S/m]    S [µV/K]    μ [cm²/Vs]
-------------  ----------  ---------  ----------  ------------
    -1.00e+15         300   2.61e-01   -6.23e+02          16.2
    -3.00e+17         300   7.26e+01   -4.82e+02          15.1
    -1.00e+18         300   2.32e+02   -3.86e+02          14.5
    -3.00e+18         300   6.70e+02   -2.98e+02          13.9
    -1.00e+19         300   2.17e+03   -2.11e+02          13.5
    -3.00e+19         300   6.66e+03   -1.63e+02          13.9
    -1.00e+20         300   2.55e+04   -1.16e+02          15.9
```

Without the dopants' scattering, the mobility that it returned for the pure crystal is, in cm²/(V s):

```
   40.22    -0.43     0.00
   -0.43     8.65     0.00
    0.00     0.00     0.00
```

Its mean is 16.3, and a coarser mesh of 53×37×7 gives 17.4. By how much the mobility falls as each cause's rates rise, the scattering is 93% by polar optical phonons, 7% by sound waves' deformation of the bands and under 1% by sound waves' piezoelectric fields. With a mass of 0.418 mₑ the time between collisions is τ = μm/e = 3.9 fs. The thermal speed √(3kT/m) is 1.8 Å/fs, so the free path is 7.0 Å. That is only a few atomic spacings, so band transport is doubtful here. AMSET's two meshes together took 903 s on 16 CPUs (AMD EPYC).

| Electrons per cm³ | Fermi level into the band (eV) | μ xx | μ yy | μ zz | Mean μ | Mean without the dopants' scattering |
| --- | --- | --- | --- | --- | --- | --- |
| 3×10¹⁷ | −0.089 | 37.3 | 8.06 | 1.41×10⁻⁷ | 15.1 | 16.3 |
| 10¹⁸ | −0.057 | 35.7 | 7.78 | 1.29×10⁻⁷ | 14.5 | 16.2 |
| 3×10¹⁸ | −0.026 | 34.2 | 7.54 | 1.18×10⁻⁷ | 13.9 | 16.0 |
| 10¹⁹ | +0.014 | 33.2 | 7.36 | 1.07×10⁻⁷ | 13.5 | 16.0 |
| 3×10¹⁹ | +0.074 | 34.1 | 7.48 | 1.21×10⁻⁷ | 13.9 | 17.6 |
| 10²⁰ | +0.241 | 39.7 | 8.02 | 2.97×10⁻⁶ | 15.9 | 21.5 |

For electrons at 600 K the rates were summed on a 47×33×7 mesh. Its first doping is so light that it stands for the pure crystal, and a negative one means electrons. AMSET printed:

```
Average conductivity (σ), Seebeck (S) and mobility (μ) results:
  conc [cm⁻³]    temp [K]    σ [S/m]    S [µV/K]    μ [cm²/Vs]
-------------  ----------  ---------  ----------  ------------
    -1.00e+15         600   1.48e-01   -1.06e+03           9.1
    -3.00e+17         600   4.30e+01   -6.76e+02           8.9
    -1.00e+18         600   1.41e+02   -5.73e+02           8.8
    -3.00e+18         600   4.17e+02   -4.80e+02           8.7
    -1.00e+19         600   1.37e+03   -3.76e+02           8.5
    -3.00e+19         600   4.12e+03   -2.76e+02           8.6
    -1.00e+20         600   1.43e+04   -1.37e+02           8.9
```

Without the dopants' scattering, the mobility that it returned for the pure crystal is, in cm²/(V s):

```
   22.55    -0.29     0.00
   -0.29     4.65     0.00
    0.00     0.00     0.00
```

Its mean is 9.07, and a coarser mesh of 37×27×5 gives 9.49. By how much the mobility falls as each cause's rates rise, the scattering is 94% by polar optical phonons, 6% by sound waves' deformation of the bands and under 1% by sound waves' piezoelectric fields. With a mass of 0.425 mₑ the time between collisions is τ = μm/e = 2.2 fs. The thermal speed √(3kT/m) is 2.5 Å/fs, so the free path is 5.6 Å. That is only a few atomic spacings, so band transport is doubtful here. AMSET's two meshes together took 2750 s on 16 CPUs (AMD EPYC).

| Electrons per cm³ | Fermi level into the band (eV) | μ xx | μ yy | μ zz | Mean μ | Mean without the dopants' scattering |
| --- | --- | --- | --- | --- | --- | --- |
| 3×10¹⁷ | −0.215 | 22.3 | 4.56 | 6.02×10⁻⁷ | 8.94 | 9.07 |
| 10¹⁸ | −0.152 | 22.0 | 4.50 | 6.09×10⁻⁷ | 8.83 | 9.08 |
| 3×10¹⁸ | −0.093 | 21.6 | 4.43 | 6.30×10⁻⁷ | 8.68 | 9.11 |
| 10¹⁹ | −0.022 | 21.2 | 4.37 | 7.25×10⁻⁷ | 8.53 | 9.22 |
| 3×10¹⁹ | +0.063 | 21.3 | 4.41 | 1.15×10⁻⁶ | 8.57 | 9.59 |
| 10²⁰ | +0.239 | 22.2 | 4.61 | 7.47×10⁻⁶ | 8.95 | 10.4 |

For electrons at 900 K the rates were summed on a 35×25×5 mesh. Its first doping is so light that it stands for the pure crystal, and a negative one means electrons. AMSET printed:

```
Average conductivity (σ), Seebeck (S) and mobility (μ) results:
  conc [cm⁻³]    temp [K]    σ [S/m]    S [µV/K]    μ [cm²/Vs]
-------------  ----------  ---------  ----------  ------------
    -1.00e+15         900   1.09e-01   -1.13e+03           6.4
    -3.00e+17         900   3.06e+01   -6.75e+02           6.4
    -1.00e+18         900   1.01e+02   -5.71e+02           6.3
    -3.00e+18         900   3.01e+02   -4.76e+02           6.3
    -1.00e+19         900   9.90e+02   -3.70e+02           6.2
    -3.00e+19         900   2.94e+03   -2.68e+02           6.1
    -1.00e+20         900   9.48e+03   -1.39e+02           5.9
```

Without the dopants' scattering, the mobility that it returned for the pure crystal is, in cm²/(V s):

```
   16.01    -0.23     0.00
   -0.23     3.26     0.00
    0.00     0.00     0.00
```

Its mean is 6.43, and a coarser mesh of 27×19×5 gives 6.85. By how much the mobility falls as each cause's rates rise, the scattering is 94% by polar optical phonons, 6% by sound waves' deformation of the bands and under 1% by sound waves' piezoelectric fields. With a mass of 0.440 mₑ the time between collisions is τ = μm/e = 1.6 fs. The thermal speed √(3kT/m) is 3.0 Å/fs, so the free path is 4.9 Å. That is only a few atomic spacings, so band transport is doubtful here. AMSET's two meshes together took 3003 s on 16 CPUs (AMD EPYC).

| Electrons per cm³ | Fermi level into the band (eV) | μ xx | μ yy | μ zz | Mean μ | Mean without the dopants' scattering |
| --- | --- | --- | --- | --- | --- | --- |
| 3×10¹⁷ | −0.357 | 15.9 | 3.23 | 2.24×10⁻⁶ | 6.38 | 6.43 |
| 10¹⁸ | −0.263 | 15.8 | 3.20 | 2.26×10⁻⁶ | 6.33 | 6.43 |
| 3×10¹⁸ | −0.175 | 15.6 | 3.17 | 2.32×10⁻⁶ | 6.27 | 6.44 |
| 10¹⁹ | −0.073 | 15.4 | 3.14 | 2.56×10⁻⁶ | 6.18 | 6.48 |
| 3×10¹⁹ | +0.037 | 15.2 | 3.14 | 3.43×10⁻⁶ | 6.11 | 6.57 |
| 10²⁰ | +0.229 | 14.6 | 3.19 | 9.39×10⁻⁶ | 5.92 | 6.55 |

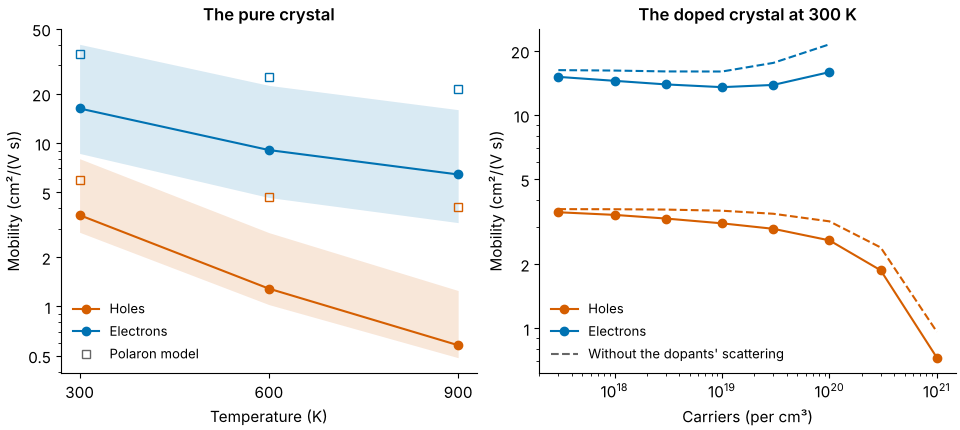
The mobility of holes and electrons in Rb3Cu2SeBr3 (S1), from the Boltzmann equation with calculated scattering rates. Lines are means over the three directions, and the shading on the left runs from the worst direction to the best, leaving out any along which the mass is over 3 at 300 K. Open squares are the polaron model's values, which count polar phonons alone and keep the mass at 300 K. On the right each carrier comes from one singly charged dopant. The free path is too short for the Boltzmann equation for holes at 300, 600 and 900 K.

### Rates of scattering

A carrier can emit a polar phonon only once it has that much energy, so that rate steps up there. Dopants scatter slow carriers most.

At 300 K AMSET returned these rates for holes, per ps, averaged over the states in each range of energy. The dopants' are for 10¹⁹ per cm³.

| Energy from the edge (eV) | States | Deformation | Dopants | Piezoelectric | Polar phonons |
| --- | --- | --- | --- | --- | --- |
| 0.000 | 20 | 13.9 | 112 | 0.195 | 354 |
| 0.016 | 60 | 49.0 | 163 | 0.340 | 378 |
| 0.029 | 40 | 40.8 | 88.8 | 0.243 | 575 |
| 0.033 | 20 | 39.1 | 60.0 | 0.122 | 475 |
| 0.047 | 20 | 43.7 | 56.4 | 0.195 | 500 |
| 0.052 | 20 | 41.9 | 56.4 | 0.174 | 445 |
| 0.063 | 60 | 45.4 | 43.7 | 0.122 | 432 |
| 0.073 | 60 | 43.2 | 34.8 | 0.122 | 448 |
| 0.085 | 30 | 45.0 | 37.6 | 0.133 | 423 |
| 0.091 | 20 | 43.1 | 35.6 | 0.123 | 421 |
| 0.101 | 70 | 41.3 | 23.0 | 0.0899 | 407 |
| 0.120 | 20 | 38.3 | 9.40 | 0.0754 | 432 |
| 0.130 | 90 | 43.1 | 21.9 | 0.0850 | 376 |
| 0.141 | 100 | 39.8 | 19.8 | 0.0750 | 390 |
| 0.149 | 50 | 35.5 | 14.8 | 0.0667 | 417 |
| 0.169 | 85 | 78.7 | 131 | 0.507 | 620 |
| 0.179 | 190 | 182 | 264 | 0.504 | 740 |
| 0.191 | 290 | 308 | 375 | 0.942 | 759 |
| 0.198 | 250 | 130 | 196 | 0.395 | 620 |
| 0.207 | 190 | 99.5 | 128 | 0.260 | 787 |
| 0.218 | 150 | 75.6 | 74.7 | 0.160 | 737 |
| 0.228 | 150 | 72.2 | 64.7 | 0.160 | 706 |

At 300 K AMSET returned these rates for electrons, per ps, averaged over the states in each range of energy. The dopants' are for 10¹⁹ per cm³.

| Energy from the edge (eV) | States | Deformation | Dopants | Piezoelectric | Polar phonons |
| --- | --- | --- | --- | --- | --- |
| 0.005 | 63 | 22.3 | 214 | 0.344 | 160 |
| 0.014 | 90 | 19.1 | 140 | 0.243 | 227 |
| 0.025 | 36 | 19.0 | 96.7 | 0.190 | 349 |
| 0.035 | 108 | 18.9 | 79.9 | 0.132 | 333 |
| 0.042 | 54 | 17.8 | 64.3 | 0.101 | 326 |
| 0.052 | 72 | 17.5 | 55.6 | 0.110 | 307 |
| 0.064 | 54 | 17.6 | 45.6 | 0.0849 | 288 |
| 0.074 | 90 | 16.8 | 38.5 | 0.0777 | 265 |
| 0.080 | 72 | 16.4 | 38.8 | 0.0782 | 266 |
| 0.090 | 54 | 16.1 | 30.8 | 0.0580 | 251 |
| 0.100 | 108 | 15.7 | 29.1 | 0.0675 | 251 |
| 0.120 | 90 | 15.6 | 24.6 | 0.0572 | 237 |
| 0.129 | 90 | 15.0 | 19.3 | 0.0456 | 219 |
| 0.140 | 108 | 14.6 | 19.5 | 0.0444 | 208 |
| 0.150 | 54 | 14.7 | 18.0 | 0.0476 | 230 |
| 0.159 | 108 | 14.4 | 17.0 | 0.0432 | 213 |
| 0.173 | 36 | 14.1 | 15.5 | 0.0370 | 192 |
| 0.181 | 48 | 14.2 | 14.9 | 0.0432 | 220 |
| 0.190 | 114 | 14.1 | 14.2 | 0.0382 | 206 |
| 0.201 | 54 | 12.4 | 8.97 | 0.0222 | 169 |
| 0.210 | 72 | 13.1 | 11.1 | 0.0328 | 190 |
| 0.216 | 126 | 13.3 | 11.6 | 0.0310 | 190 |
| 0.227 | 72 | 12.8 | 9.10 | 0.0261 | 190 |

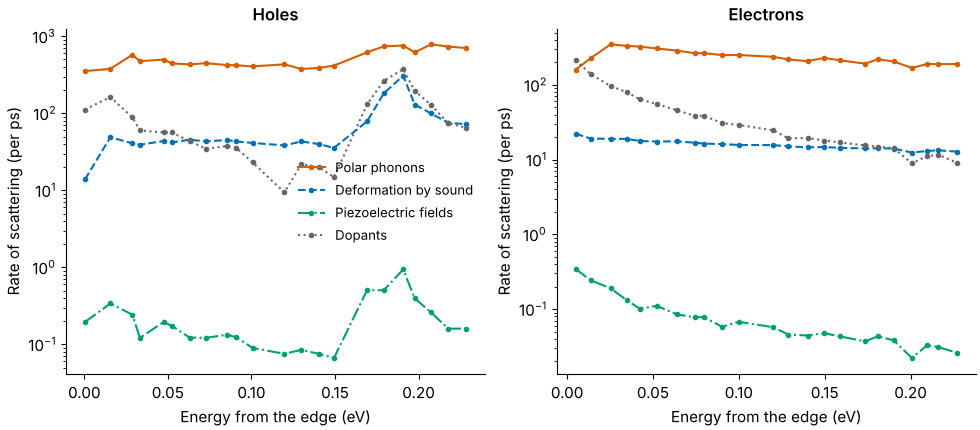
The rates at which holes and electrons in Rb3Cu2SeBr3 (S1) are scattered at 300 K, by cause, averaged over the states at each energy. The dopants' rate is for the doping that the table gives.

### The undoped crystal, and its dopants

A band holds carriers as N = 2(m kT/2πħ²)^(3/2) levels at its edge would, with m the density-of-states mass above. Heat then excites nᵢ = √(N_c N_v) exp(−E_g/2kT) of each kind. The gap is 1.071 + 1.737 = 2.808 eV, with the correction from the dielectric-dependent hybrid of r²SCAN, and is kept at its value for atoms at rest. The conductivity is nᵢe times the sum of the two mobilities. Hybrids differ in how much exact exchange they mix in, and so in the gap. In the calculation of this polymorph's optics, HSE06 widens it by 1.803 − 1.050 = 0.753 eV. That would multiply nᵢ at 300 K by exp((1.737 − 0.753) eV/2kT), which is about 1.8×10⁸, and shows how uncertain nᵢ is.

| T (K) | N_c (per cm³) | N_v (per cm³) | E_g/2kT | nᵢ (per cm³) | Fermi level above the valence top (eV) | Conductivity (S/cm) |
| --- | --- | --- | --- | --- | --- | --- |
| 300 | 1.04×10¹⁹ | 4.75×10¹⁹ | 54.31 | 5.77×10⁻⁵ | 1.424 | 1.84×10⁻²² |
| 600 | 2.09×10¹⁹ | 1.19×10²⁰ | 27.15 | 8.06×10⁷ | 1.449 | 1.34×10⁻¹⁰ |
| 900 | 3.19×10¹⁹ | 2.34×10²⁰ | 18.10 | 1.19×10¹² | 1.481 | 1.33×10⁻⁶ |

A singly charged acceptor that kept the band's shape would hold one of its holes as a hydrogen atom does. With the mean static permittivity of 5.956, it is bound by 13.606 eV × 1.16/5.956² = 444 meV, at a radius of 0.529 Å × 5.956/1.16 = 2.7 Å. That is under 5 Å, too small for this picture, so the real level depends on the dopant and is likely to be deep.

A singly charged donor that kept the band's shape would hold one of its electrons as a hydrogen atom does. With the mean static permittivity of 5.956, it is bound by 13.606 eV × 0.418/5.956² = 160 meV, at a radius of 0.529 Å × 5.956/0.418 = 7.5 Å. The band is far from round, and a carrier that can't spread along one axis is bound more tightly, so this is rough.

Doping fills the band, which moves the absorption edge up once the Fermi level is inside it, and the free carriers reflect light below their plasma energy ħ√((σ/τ)/(ε_vac ε∞)), where ε_vac is the vacuum's permittivity. Carriers with a mass over 3 are left out. With a mean ε∞ of 3.67, at 300 K:

| Carriers | Per cm³ | Fermi level into the band (eV) | Mean σ/τ (10¹⁶ S/(m s)) | Plasma energy (eV) |
| --- | --- | --- | --- | --- |
| holes | 10¹⁸ | −0.100 | 2.43 | 0.0180 |
| holes | 10¹⁹ | −0.038 | 24.1 | 0.0567 |
| holes | 10²⁰ | +0.046 | 219 | 0.171 |
| holes | 10²¹ | +0.224 | 744 | 0.315 |
| electrons | 10¹⁸ | −0.059 | 6.74 | 0.0300 |
| electrons | 10¹⁹ | +0.012 | 67.3 | 0.0947 |
| electrons | 10²⁰ | +0.239 | 609 | 0.285 |

### The Hall effect

With one kind of carrier alone, a Hall measurement gives n/r in place of the carriers' density n. With one time between collisions, the factor r is 1 for a single parabolic band, and departs from it where bands are warped or where light and heavy carriers conduct together. The sums were taken on a mesh of 105×75×15. For each carrier, S is the sum of v²(−∂f/∂E) along an axis, in 1/mₑ, and A is that of the slopes times the band's curvature in the plane of two axes, in 1/mₑ². For a field along axis 3, r₃ = A₁₂/(S₁S₂), and likewise for the others. None is given where the carriers would have to move along an axis with a mass over 3, since they would hop. A time that changes with energy would raise r.

For holes, axes 1, 2 and 3 lie along [−1 0 0], [0 1 0] and [0 0 1].

| T (K) | Per cm³ | S₁ | S₂ | S₃ | A₂₃ | A₁₃ | A₁₂ | r₃ |
| --- | --- | --- | --- | --- | --- | --- | --- | --- |
| 300 | 10¹⁷ | 1.906 | 0.6833 | 2.295×10⁻⁶ | 2.445×10⁻⁶ | 6.488×10⁻⁶ | 1.307 | 1.00 |
| 300 | 10¹⁹ | 1.889 | 0.6769 | 1.857×10⁻⁶ | 1.861×10⁻⁶ | 5.167×10⁻⁶ | 1.283 | 1.00 |
| 300 | 10²⁰ | 1.711 | 0.6204 | 6.381×10⁻⁷ | 3.098×10⁻⁷ | 7.794×10⁻⁷ | 1.057 | 1.00 |
| 600 | 10¹⁷ | 1.401 | 0.5312 | 1.020×10⁻⁶ | 6.185×10⁻⁷ | 1.076×10⁻⁶ | 0.8239 | 1.11 |
| 600 | 10¹⁹ | 1.385 | 0.5262 | 9.815×10⁻⁷ | 5.623×10⁻⁷ | 9.065×10⁻⁷ | 0.8081 | 1.11 |
| 600 | 10²⁰ | 1.235 | 0.4819 | 8.144×10⁻⁷ | 2.938×10⁻⁷ | −6.278×10⁻⁸ | 0.6726 | 1.13 |
| 900 | 10¹⁷ | 0.9802 | 0.3997 | 8.618×10⁻⁷ | 3.150×10⁻⁷ | 1.284×10⁻⁸ | 0.4922 | 1.26 |
| 900 | 10¹⁹ | 0.9704 | 0.3967 | 8.557×10⁻⁷ | 3.043×10⁻⁷ | −2.368×10⁻⁸ | 0.4842 | 1.26 |
| 900 | 10²⁰ | 0.8874 | 0.3711 | 8.226×10⁻⁷ | 2.386×10⁻⁷ | −2.638×10⁻⁷ | 0.4175 | 1.27 |

For electrons, axes 1, 2 and 3 lie along [−1 0 0], [0 1 0] and [0 0 1].

| T (K) | Per cm³ | S₁ | S₂ | S₃ | A₂₃ | A₁₃ | A₁₂ | r₃ |
| --- | --- | --- | --- | --- | --- | --- | --- | --- |
| 300 | 10¹⁷ | 5.793 | 1.395 | 2.039×10⁻⁸ | 3.024×10⁻⁸ | 2.600×10⁻⁸ | 8.084 | 1.00 |
| 300 | 10¹⁹ | 5.785 | 1.384 | 1.748×10⁻⁸ | 2.463×10⁻⁸ | −7.306×10⁻⁹ | 8.009 | 1.00 |
| 300 | 10²⁰ | 5.252 | 1.240 | 2.545×10⁻⁷ | −8.656×10⁻⁷ | −3.909×10⁻⁶ | 6.525 | 1.00 |
| 600 | 10¹⁷ | 5.693 | 1.359 | 9.046×10⁻⁸ | −1.809×10⁻⁷ | −4.922×10⁻⁷ | 7.748 | 1.00 |
| 600 | 10¹⁹ | 5.667 | 1.350 | 1.100×10⁻⁷ | −2.382×10⁻⁷ | −6.311×10⁻⁷ | 7.663 | 1.00 |
| 600 | 10²⁰ | 5.084 | 1.225 | 1.290×10⁻⁶ | −3.336×10⁻⁶ | −5.955×10⁻⁶ | 6.262 | 1.01 |
| 900 | 10¹⁷ | 5.492 | 1.319 | 5.166×10⁻⁷ | −6.488×10⁻⁷ | −1.751×10⁻⁶ | 7.288 | 1.01 |
| 900 | 10¹⁹ | 5.449 | 1.309 | 5.983×10⁻⁷ | −7.539×10⁻⁷ | −2.020×10⁻⁶ | 7.186 | 1.01 |
| 900 | 10²⁰ | 4.776 | 1.201 | 2.496×10⁻⁶ | −2.336×10⁻⁶ | −6.360×10⁻⁶ | 5.839 | 1.02 |

### Limits

A mass's error bar is its largest change when a tenth of the k-points is left out of the fit. An error bar on a value with calculated scattering is its change on a coarser mesh. That covers the sampling alone, and not the functional or the model. The holes' coupling to polar phonons is α = 3.6, and AMSET's rates are only of the first order in it, so their mobility from the Boltzmann equation is rough. The electrons' coupling to polar phonons is α = 2.2, and AMSET's rates are only of the first order in it, so their mobility from the Boltzmann equation is rough. Along [0 0 1] the holes' mass is over 3, so their motion that way would be by hopping, and band transport's values along it aren't to be believed. Along [0 0 1] the electrons' mass is over 3, so their motion that way would be by hopping, and band transport's values along it aren't to be believed. At 300, 600 and 900 K the holes' free path is no more than an atomic spacing, so the Boltzmann equation fails there, with all that rests on it. Two of the holes' bands meet within 0.1 eV of the edge. The series rounds such a crossing, which can move the mass by more than its error bar. Spin–orbit coupling is left out of S1, though heavy elements make up much of a band edge in the run that relaxed the cell, so that side's mass is uncertain. Scattering by optical phonons' short-range forces, by other defects and by grain boundaries is left out, which makes a mobility too high. AMSET counts each collision with a polar phonon in full, though most only deflect a carrier slightly, which makes it too low. These mobilities are of carriers that stay in their bands. One that traps itself on a site hops in every direction, and its band's mobility then doesn't apply. AMSET can't tell whether that happens. Whether the crystal can be doped is a question for its defects.

Further known sources of error: the mesh of k-points or wave vectors; the electrons' incomplete convergence; a numerical error that none of the above covers.

## The gap against temperature of Rb3Cu2SeBr3 in polymorph S1

Structure: S1 (P1), 36 atoms

Atoms move even at 0 K, and that moves the band edges. The shift is found here by freezing the motion. In a supercell every phonon is given its root mean square amplitude at a temperature, with a random sign, and DFT gives the levels of that one arrangement. Each pattern of signs is calculated forward and reversed, which cancels every term that is odd in the displacements, and several patterns show how much is left of the cross terms between modes. The same signs serve at every temperature. Freezing the atoms is sound between levels that lie far more than a phonon's energy apart, and is rough for closer ones.

The levels are from VASP with r²SCAN+rVV10 at a cutoff of 500 eV. The density is summed at the one wave vector (¼, ¼, ¼) of the supercell, which can split degenerate levels a little, and the wave vectors of the band edges are added with no weight. The weighted point alone sets the Fermi level, so the occupations that VASP prints at the others mean nothing, and the edges are found by counting bands. Only differences from the same supercell at rest are used. A single edge's shift is measured from the cell's mean electrostatic potential, and only the gap's is free of that reference.

### The supercells and their phonons

A displaced supercell samples only the phonons whose waves fit it, so it should be wide in every direction. Among the multiples of the cell of its size, the roundest was taken, and a smaller one to show how much the size matters.

| Supercell | Atoms | Rows, in the cell's vectors | Lengths (Å) | Volume (Å³) |
| --- | --- | --- | --- | --- |
| Main | 72 | −1 −1 0; −1 1 0; 0 0 −1 | 8.35, 8.35, 36.32 | 2373 |
| Small | 36 | 1 0 0; 0 1 0; 0 0 1 | 4.77, 6.85, 36.32 | 1187 |

The phonons come from PET-MAD, a potential learned from r²SCAN, which is the one meant here unless another is named, by displacements of 0.02 Å at DFT's lattice. Its atoms were first relaxed, and moved by at most 0.102 Å. The modes are then laid on DFT's own positions. The main supercell has 213 modes besides the translations, all real. Their frequencies in THz are:

```
0.28 0.37 0.45 0.47 0.61 0.70 0.70 0.80 0.88 0.89 0.93 0.96 1.01 1.07 1.08 1.18
1.20 1.21 1.21 1.23 1.25 1.26 1.31 1.33 1.34 1.34 1.36 1.40 1.40 1.42 1.43 1.46
1.46 1.47 1.48 1.52 1.55 1.56 1.56 1.57 1.59 1.59 1.59 1.60 1.65 1.65 1.67 1.67
1.73 1.74 1.74 1.78 1.78 1.79 1.80 1.84 1.89 1.90 1.95 1.96 1.96 2.01 2.01 2.05
2.05 2.05 2.06 2.14 2.14 2.15 2.18 2.18 2.19 2.21 2.23 2.24 2.24 2.25 2.26 2.26
2.28 2.28 2.31 2.31 2.32 2.32 2.33 2.33 2.33 2.34 2.34 2.34 2.34 2.35 2.35 2.35
2.36 2.39 2.40 2.41 2.43 2.44 2.49 2.52 2.57 2.58 2.60 2.64 2.65 2.65 2.67 2.68
2.68 2.69 2.73 2.75 2.75 2.79 2.79 2.81 2.81 2.82 2.83 2.84 2.84 2.84 2.85 2.86
2.87 2.88 2.89 2.89 2.91 2.92 2.92 2.93 2.94 2.95 2.95 2.95 2.96 2.97 2.99 2.99
2.99 3.00 3.02 3.03 3.03 3.04 3.04 3.05 3.05 3.06 3.07 3.13 3.13 3.13 3.14 3.17
3.17 3.20 3.22 3.22 3.25 3.30 3.34 3.42 3.52 3.57 3.59 3.60 3.74 3.77 3.78 3.78
3.79 3.86 3.87 4.01 4.01 4.02 4.07 4.51 4.88 4.95 5.23 5.25 5.34 5.36 5.41 5.49
5.50 5.62 5.66 5.67 5.76 6.41 6.62 6.93 6.95 7.37 7.40 7.41 7.61 7.73 8.21 8.22
8.24 8.76 8.77 8.85 9.03
```

A mode of angular frequency ω has the mean square amplitude σ² = (ħ/2ω) coth(ħω/2kT), in coordinates weighted by the square root of the mass. Summed over the modes, that gives each element's root mean square displacement along one axis, in pm:

| T (K) | Cu | Se | Br | Rb |
| --- | --- | --- | --- | --- |
| 0 | 5.3 | 4.7 | 5.8 | 5.7 |
| 75 | 8.4 | 7.8 | 9.6 | 9.6 |
| 150 | 11.4 | 10.6 | 13.2 | 13.2 |
| 300 | 16.0 | 14.8 | 18.5 | 18.5 |
| 600 | 22.5 | 20.8 | 26.1 | 26.2 |

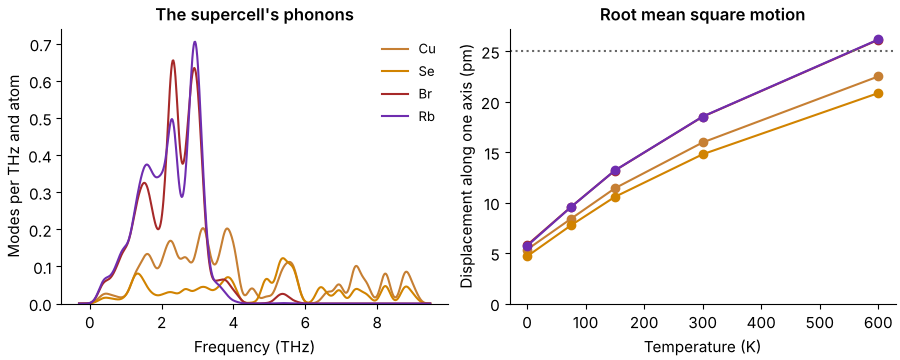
The phonons from which the supercell of 72 atoms is displaced, divided among the elements by their shares of each mode's kinetic energy (left), and each element's harmonic motion (right). Temperatures at which any element passes the dotted line aren't used.

Harmonic motion is taken as a guide only up to 25 pm, and the supercells are displaced as at 0, 150 and 300 K.

### The main supercell, of 72 atoms

At rest its 608 electrons fill 304 bands. VASP's settings, its cycles and its levels round the gap were:

```
ENCUT = 500
EDIFF = 2.16e-05
NBANDS = 369
ISMEAR = 0
SIGMA = 0.02
METAGGA = R2SCAN
LUSE_VDW = True
BPARAM = 11.95
CPARAM = 0.0093
ISYM = -1
```

```
       N       E                     dE             d eps       ncg     rms          rms(c)
DAV:   1    -0.109284596529E+04   -0.10928E+04   -0.17686E+02  3105   0.557E+01    0.747E+01
DAV:   2    -0.110162239053E+04   -0.87764E+01   -0.15045E+02  3075   0.663E+01    0.114E+02
DAV:   3    -0.108174800054E+04    0.19874E+02   -0.41071E+02  3495   0.548E+01    0.383E+01
DAV:   4    -0.107457356380E+04    0.71744E+01   -0.16282E+02  3390   0.354E+01    0.208E+01
DAV:   5    -0.107496624210E+04   -0.39268E+00   -0.18482E+01  3780   0.160E+01    0.155E+01
DAV:   6    -0.107460618917E+04    0.36005E+00   -0.43410E+00  2985   0.133E+01    0.965E+00
DAV:   7    -0.107438018098E+04    0.22601E+00   -0.13839E+00  3240   0.601E+00    0.757E+00
DAV:   8    -0.107428909608E+04    0.91085E-01   -0.41573E-01  3210   0.222E+00    0.624E+00
DAV:   9    -0.107418872642E+04    0.10037E+00   -0.16980E-01  3570   0.162E+00    0.430E+00
DAV:  10    -0.107406929569E+04    0.11943E+00   -0.25201E-01  3270   0.295E+00    0.206E+00
DAV:  11    -0.107406980575E+04   -0.51006E-03   -0.22026E-01  3090   0.148E+00    0.251E+00
DAV:  12    -0.107407841588E+04   -0.86101E-02   -0.62854E-02  3345   0.568E-01    0.269E+00
DAV:  13    -0.107408098789E+04   -0.25720E-02   -0.10340E-02  3405   0.791E-01    0.235E+00
DAV:  14    -0.107407754743E+04    0.34405E-02   -0.29561E-02  3705   0.104E+00    0.132E+00
DAV:  15    -0.107407299077E+04    0.45567E-02   -0.45769E-02  3285   0.490E-01    0.120E+00
DAV:  16    -0.107406259962E+04    0.10391E-01   -0.16177E-02  3315   0.403E-01    0.119E+00
DAV:  17    -0.107405330725E+04    0.92924E-02   -0.45689E-03  3645   0.422E-01    0.132E+00
DAV:  18    -0.107404447053E+04    0.88367E-02   -0.37899E-03  3540   0.379E-01    0.126E+00
DAV:  19    -0.107403365426E+04    0.10816E-01   -0.44595E-03  3435   0.564E-01    0.989E-01
DAV:  20    -0.107402166527E+04    0.11989E-01   -0.24736E-02  3555   0.136E+00    0.353E-01
DAV:  21    -0.107402397068E+04   -0.23054E-02   -0.38907E-02  3435   0.576E-01    0.510E-01
DAV:  22    -0.107402367315E+04    0.29753E-03   -0.99821E-03  2850   0.242E-01    0.502E-01
DAV:  23    -0.107402318973E+04    0.48342E-03   -0.19945E-03  3945   0.129E-01    0.403E-01
DAV:  24    -0.107402332198E+04   -0.13225E-03   -0.72953E-04  2475   0.773E-02    0.389E-01
DAV:  25    -0.107402325298E+04    0.69000E-04   -0.11510E-04  2640   0.428E-02    0.314E-01
DAV:  26    -0.107402358855E+04   -0.33557E-03   -0.62038E-04  3210   0.138E-01    0.147E-01
DAV:  27    -0.107402339118E+04    0.19738E-03   -0.59942E-04  2745   0.100E-01    0.239E-01
DAV:  28    -0.107402304573E+04    0.34545E-03   -0.20215E-04  3090   0.986E-02    0.190E-01
DAV:  29    -0.107402298710E+04    0.58622E-04   -0.10630E-03  3150   0.689E-02    0.152E-01
DAV:  30    -0.107402298613E+04    0.97604E-06   -0.23049E-04  2385   0.623E-02    0.869E-02
DAV:  31    -0.107402305278E+04   -0.66647E-04   -0.95846E-05  2175   0.358E-02    0.810E-02
DAV:  32    -0.107402299866E+04    0.54119E-04   -0.78702E-05  2100   0.515E-02    0.874E-02
DAV:  33    -0.107402289697E+04    0.10169E-03   -0.23114E-05  1800   0.640E-02    0.800E-02
DAV:  34    -0.107402282429E+04    0.72673E-04   -0.10597E-04  2730   0.607E-02    0.692E-02
DAV:  35    -0.107402283091E+04   -0.66140E-05   -0.94459E-05  2085   0.157E-02
   1 F= -.10740228E+04 E0= -.10740228E+04  d E =-.852366E-12
```

```
 k-point     2 :      -0.5000   -0.5000    0.0000
  band No.  band energies     occupation
    299       0.6457      2.00000
    300       0.6479      2.00000
    301       0.8484      2.00000
    302       0.8539      2.00000
    303       1.1833      0.00000
    304       1.1849      0.00000
    305       3.0268      0.00000
    306       3.0309      0.00000
    307       3.2506      0.00000
    308       3.7758      0.00000
    309       3.7794      0.00000
    310       3.8600      0.00000
 k-point     3 :       0.0000    0.0000    0.0000
  band No.  band energies     occupation
    299       0.5372      2.00000
    300       0.7299      2.00000
    301       0.7310      2.00000
    302       0.8375      2.00000
    303       0.9300      2.00000
    304       1.0126      1.69847
    305       2.2316      0.00000
    306       2.8599      0.00000
    307       2.9769      0.00000
    308       2.9777      0.00000
    309       3.0925      0.00000
    310       3.4114      0.00000
```

In the supercell's zone the valence edge lies at (−0.5, −0.5, 0), and the conduction edge at Γ. The gap at rest is 2.2316 − 1.1849 = 1.0467 eV, the energy is −1074.0228 eV, and the root mean square force 0.026 eV/Å.

Vibrations mix levels that are closer than a phonon's energy, which here reaches 37 meV. So each edge is followed as the mean of a group of levels, cut off at the widest spacing that starts within 37 meV of the edge and ends beyond 35 meV. That is the mean of 2 levels within 0.002 eV for the valence edge, at 1.1841 eV, and one level for the conduction edge, at 2.2316 eV. Their separation at rest is 1.0475 eV, and its change is taken as the gap's shift.

#### Main supercell at 0 K

Pattern 1, forward: 12 cycles, energy −1073.3478 eV, root mean square force 0.207 eV/Å.

```
 k-point     2 :      -0.5000   -0.5000    0.0000
  band No.  band energies     occupation
    299       0.6243      2.00000
    300       0.6741      2.00000
    301       0.8455      2.00000
    302       0.8868      2.00000
    303       1.1648      0.00000
    304       1.1988      0.00000
    305       2.9726      0.00000
    306       3.0289      0.00000
    307       3.2289      0.00000
    308       3.6924      0.00000
    309       3.8630      0.00000
    310       3.8872      0.00000
 k-point     3 :       0.0000    0.0000    0.0000
  band No.  band energies     occupation
    299       0.5628      2.00000
    300       0.7077      2.00000
    301       0.7498      2.00000
    302       0.8612      2.00000
    303       0.9115      2.00000
    304       1.0033      1.99944
    305       2.2298      0.00000
    306       2.8145      0.00000
    307       2.9516      0.00000
    308       3.0393      0.00000
    309       3.0577      0.00000
    310       3.4129      0.00000
```

Pattern 1, reversed: 15 cycles, energy −1073.3743 eV, root mean square force 0.194 eV/Å.

```
 k-point     2 :      -0.5000   -0.5000    0.0000
  band No.  band energies     occupation
    299       0.6273      2.00000
    300       0.6712      2.00000
    301       0.8097      2.00000
    302       0.8530      2.00000
    303       1.1625      0.00076
    304       1.1920      0.00000
    305       2.9992      0.00000
    306       3.0742      0.00000
    307       3.2936      0.00000
    308       3.6478      0.00000
    309       3.8147      0.00000
    310       3.8316      0.00000
 k-point     3 :       0.0000    0.0000    0.0000
  band No.  band energies     occupation
    299       0.5687      2.00000
    300       0.7355      2.00000
    301       0.7797      2.00000
    302       0.8442      2.00000
    303       0.9253      2.00000
    304       1.0418      2.00000
    305       2.2261      0.00000
    306       2.7785      0.00000
    307       2.9628      0.00000
    308       3.0206      0.00000
    309       3.1185      0.00000
    310       3.4031      0.00000
```

Pattern 2, forward: 16 cycles, energy −1073.3637 eV, root mean square force 0.196 eV/Å.

```
 k-point     2 :      -0.5000   -0.5000    0.0000
  band No.  band energies     occupation
    299       0.5959      2.00000
    300       0.6327      2.00000
    301       0.7759      2.00000
    302       0.8034      2.00000
    303       1.1417      0.00000
    304       1.1438      0.00000
    305       2.9776      0.00000
    306       2.9993      0.00000
    307       3.1921      0.00000
    308       3.7017      0.00000
    309       3.7397      0.00000
    310       3.8019      0.00000
 k-point     3 :       0.0000    0.0000    0.0000
  band No.  band energies     occupation
    299       0.5333      2.00000
    300       0.6436      2.00000
    301       0.7041      2.00000
    302       0.8148      2.00000
    303       0.8798      2.00000
    304       1.0049      2.00000
    305       2.1946      0.00000
    306       2.7364      0.00000
    307       2.9090      0.00000
    308       2.9585      0.00000
    309       3.0801      0.00000
    310       3.3726      0.00000
```

Pattern 2, reversed: 17 cycles, energy −1073.3529 eV, root mean square force 0.206 eV/Å.

```
 k-point     2 :      -0.5000   -0.5000    0.0000
  band No.  band energies     occupation
    299       0.6834      2.00000
    300       0.7028      2.00000
    301       0.9042      2.00000
    302       0.9452      2.00000
    303       1.2339      0.00000
    304       1.2391      0.00000
    305       3.0691      0.00000
    306       3.0858      0.00000
    307       3.3097      0.00000
    308       3.7965      0.00000
    309       3.8343      0.00000
    310       3.9316      0.00000
 k-point     3 :       0.0000    0.0000    0.0000
  band No.  band energies     occupation
    299       0.5885      2.00000
    300       0.7825      2.00000
    301       0.8330      2.00000
    302       0.8856      2.00000
    303       0.9995      2.00000
    304       1.0346      2.00000
    305       2.2923      0.00000
    306       2.9199      0.00000
    307       2.9785      0.00000
    308       3.0686      0.00000
    309       3.1574      0.00000
    310       3.4431      0.00000
```

Pattern 3, forward: 12 cycles, energy −1073.3617 eV, root mean square force 0.202 eV/Å.

```
 k-point     2 :      -0.5000   -0.5000    0.0000
  band No.  band energies     occupation
    299       0.7949      2.00000
    300       0.8392      2.00000
    301       1.0156      2.00000
    302       1.0507      2.00000
    303       1.3483      0.00000
    304       1.3583      0.00000
    305       3.1530      0.00000
    306       3.1838      0.00000
    307       3.4334      0.00000
    308       3.9440      0.00000
    309       3.9873      0.00000
    310       4.0726      0.00000
 k-point     3 :       0.0000    0.0000    0.0000
  band No.  band energies     occupation
    299       0.7277      2.00000
    300       0.8899      2.00000
    301       0.9298      2.00000
    302       1.0173      2.00000
    303       1.1137      2.00000
    304       1.1882      2.00000
    305       2.3949      0.00000
    306       3.0242      0.00000
    307       3.1685      0.00000
    308       3.2015      0.00000
    309       3.3346      0.00000
    310       3.5421      0.00000
```

Pattern 3, reversed: 12 cycles, energy −1073.3445 eV, root mean square force 0.198 eV/Å.

```
 k-point     2 :      -0.5000   -0.5000    0.0000
  band No.  band energies     occupation
    299       0.4644      2.00000
    300       0.4915      2.00000
    301       0.6574      2.00000
    302       0.6887      2.00000
    303       1.0067      0.11195
    304       1.0196      0.01251
    305       2.8324      0.00000
    306       2.8733      0.00000
    307       3.0840      0.00000
    308       3.5153      0.00000
    309       3.5743      0.00000
    310       3.6729      0.00000
 k-point     3 :       0.0000    0.0000    0.0000
  band No.  band energies     occupation
    299       0.3879      2.00000
    300       0.5528      2.00000
    301       0.5754      2.00000
    302       0.6858      2.00000
    303       0.7400      2.00000
    304       0.8606      2.00000
    305       2.0674      0.00000
    306       2.6003      0.00000
    307       2.7416      0.00000
    308       2.7475      0.00000
    309       2.9481      0.00000
    310       3.2321      0.00000
```

| Pattern | Separation, forward (eV) | Reversed (eV) | Their mean (eV) | Less that at rest (meV) | Valence edge's shift (meV) | Conduction edge's shift (meV) |
| --- | --- | --- | --- | --- | --- | --- |
| 1 | 1.0480 | 1.0489 | 1.0484 | +0.9 | −4.6 | −3.6 |
| 2 | 1.0518 | 1.0558 | 1.0538 | +6.3 | +5.5 | +11.9 |
| 3 | 1.0416 | 1.0543 | 1.0479 | +0.4 | −0.9 | −0.4 |

The mean shift of the gap is +2.6 meV, with a standard error of 1.9 meV over the 3 patterns.

#### Main supercell at 150 K

Pattern 1, forward: 12 cycles, energy −1072.4365 eV, root mean square force 0.262 eV/Å.

```
 k-point     2 :      -0.5000   -0.5000    0.0000
  band No.  band energies     occupation
    299       0.5646      2.00000
    300       0.6432      2.00000
    301       0.7819      2.00000
    302       0.8493      2.00000
    303       1.0966      0.00000
    304       1.1448      0.00000
    305       2.9055      0.00000
    306       2.9514      0.00000
    307       3.1468      0.00000
    308       3.5946      0.00000
    309       3.8082      0.00000
    310       3.8338      0.00000
 k-point     3 :       0.0000    0.0000    0.0000
  band No.  band energies     occupation
    299       0.5313      2.00000
    300       0.6696      2.00000
    301       0.7174      2.00000
    302       0.8196      2.00000
    303       0.8426      2.00000
    304       0.9496      1.99976
    305       2.1774      0.00000
    306       2.7465      0.00000
    307       2.8646      0.00000
    308       2.9367      0.00000
    309       3.0320      0.00000
    310       3.3686      0.00000
```

Pattern 1, reversed: 20 cycles, energy −1072.4763 eV, root mean square force 0.249 eV/Å.

```
 k-point     2 :      -0.5000   -0.5000    0.0000
  band No.  band energies     occupation
    299       0.6405      2.00000
    300       0.6931      2.00000
    301       0.8071      2.00000
    302       0.8665      2.00000
    303       1.1597      0.00000
    304       1.2048      0.00000
    305       3.0046      0.00000
    306       3.1052      0.00000
    307       3.3668      0.00000
    308       3.5845      0.00000
    309       3.7845      0.00000
    310       3.8582      0.00000
 k-point     3 :       0.0000    0.0000    0.0000
  band No.  band energies     occupation
    299       0.6064      2.00000
    300       0.7614      2.00000
    301       0.8026      2.00000
    302       0.8756      2.00000
    303       0.9287      2.00000
    304       1.0719      0.16016
    305       2.2334      0.00000
    306       2.7603      0.00000
    307       2.9796      0.00000
    308       3.0186      0.00000
    309       3.1336      0.00000
    310       3.3992      0.00000
```

Pattern 2, forward: 51 cycles, energy −1072.4748 eV, root mean square force 0.252 eV/Å.

```
 k-point     2 :      -0.5000   -0.5000    0.0000
  band No.  band energies     occupation
    299       0.4896      2.00000
    300       0.5533      2.00000
    301       0.6676      2.00000
    302       0.7126      2.00000
    303       1.0389      0.00000
    304       1.0467      0.00000
    305       2.8627      0.00000
    306       2.9167      0.00000
    307       3.1009      0.00000
    308       3.5881      0.00000
    309       3.6223      0.00000
    310       3.7083      0.00000
 k-point     3 :       0.0000    0.0000    0.0000
  band No.  band energies     occupation
    299       0.4462      2.00000
    300       0.5289      2.00000
    301       0.6199      2.00000
    302       0.7251      2.00000
    303       0.7847      2.00000
    304       0.9282      0.00899
    305       2.1024      0.00000
    306       2.6052      0.00000
    307       2.7997      0.00000
    308       2.8637      0.00000
    309       2.9912      0.00000
    310       3.2837      0.00000
```

Pattern 2, reversed: 12 cycles, energy −1072.4341 eV, root mean square force 0.259 eV/Å.

```
 k-point     2 :      -0.5000   -0.5000    0.0000
  band No.  band energies     occupation
    299       0.6763      2.00000
    300       0.7097      2.00000
    301       0.9071      2.00000
    302       0.9614      2.00000
    303       1.2337      0.00000
    304       1.2440      0.00000
    305       3.0471      0.00000
    306       3.0897      0.00000
    307       3.2992      0.00000
    308       3.7325      0.00000
    309       3.8556      0.00000
    310       3.9458      0.00000
 k-point     3 :       0.0000    0.0000    0.0000
  band No.  band energies     occupation
    299       0.6153      2.00000
    300       0.7946      2.00000
    301       0.8372      2.00000
    302       0.8937      2.00000
    303       1.0100      2.00000
    304       1.0384      2.00000
    305       2.2926      0.00000
    306       2.9187      0.00000
    307       2.9431      0.00000
    308       3.0627      0.00000
    309       3.1662      0.00000
    310       3.4414      0.00000
```

Pattern 3, forward: 12 cycles, energy −1072.4602 eV, root mean square force 0.258 eV/Å.

```
 k-point     2 :      -0.5000   -0.5000    0.0000
  band No.  band energies     occupation
    299       0.8238      2.00000
    300       0.8963      2.00000
    301       1.0415      2.00000
    302       1.1073      2.00000
    303       1.3826      0.00000
    304       1.4079      0.00000
    305       3.1338      0.00000
    306       3.2118      0.00000
    307       3.5027      0.00000
    308       3.9652      0.00000
    309       4.0484      0.00000
    310       4.1375      0.00000
 k-point     3 :       0.0000    0.0000    0.0000
  band No.  band energies     occupation
    299       0.7944      2.00000
    300       0.9245      2.00000
    301       0.9835      2.00000
    302       1.0660      2.00000
    303       1.1538      2.00000
    304       1.2427      2.00000
    305       2.4060      0.00000
    306       3.0622      0.00000
    307       3.2027      0.00000
    308       3.2426      0.00000
    309       3.4140      0.00000
    310       3.5486      0.00000
```

Pattern 3, reversed: 12 cycles, energy −1072.4302 eV, root mean square force 0.252 eV/Å.

```
 k-point     2 :      -0.5000   -0.5000    0.0000
  band No.  band energies     occupation
    299       0.3916      2.00000
    300       0.4192      2.00000
    301       0.5889      2.00000
    302       0.6240      2.00000
    303       0.9344      1.09940
    304       0.9534      0.22332
    305       2.7581      0.00000
    306       2.7849      0.00000
    307       3.0123      0.00000
    308       3.4048      0.00000
    309       3.5076      0.00000
    310       3.6065      0.00000
 k-point     3 :       0.0000    0.0000    0.0000
  band No.  band energies     occupation
    299       0.3298      2.00000
    300       0.4982      2.00000
    301       0.5266      2.00000
    302       0.6165      2.00000
    303       0.6762      2.00000
    304       0.8116      2.00000
    305       1.9928      0.00000
    306       2.4820      0.00000
    307       2.6319      0.00000
    308       2.6802      0.00000
    309       2.8916      0.00000
    310       3.1423      0.00000
```

| Pattern | Separation, forward (eV) | Reversed (eV) | Their mean (eV) | Less that at rest (meV) | Valence edge's shift (meV) | Conduction edge's shift (meV) |
| --- | --- | --- | --- | --- | --- | --- |
| 1 | 1.0567 | 1.0512 | 1.0539 | +6.4 | −32.6 | −26.2 |
| 2 | 1.0596 | 1.0538 | 1.0567 | +9.2 | −43.3 | −34.1 |
| 3 | 1.0108 | 1.0489 | 1.0298 | −17.7 | −14.5 | −32.2 |

The mean shift of the gap is −0.7 meV, with a standard error of 8.5 meV over the 3 patterns.

#### Main supercell at 300 K

Pattern 1, forward: 18 cycles, energy −1070.9947 eV, root mean square force 0.364 eV/Å.

```
 k-point     2 :      -0.5000   -0.5000    0.0000
  band No.  band energies     occupation
    299       0.5164      2.00000
    300       0.6242      2.00000
    301       0.7307      2.00000
    302       0.8200      2.00000
    303       1.0346      1.71663
    304       1.1006      0.00033
    305       2.8393      0.00000
    306       2.8834      0.00000
    307       3.0954      0.00000
    308       3.5027      0.00000
    309       3.7510      0.00000
    310       3.7870      0.00000
 k-point     3 :       0.0000    0.0000    0.0000
  band No.  band energies     occupation
    299       0.5107      2.00000
    300       0.6414      2.00000
    301       0.6915      2.00000
    302       0.7729      2.00000
    303       0.8132      2.00000
    304       0.9089      2.00000
    305       2.1361      0.00000
    306       2.6673      0.00000
    307       2.7729      0.00000
    308       2.8437      0.00000
    309       3.0343      0.00000
    310       3.3304      0.00000
```

Pattern 1, reversed: 46 cycles, energy −1071.0618 eV, root mean square force 0.346 eV/Å.

```
 k-point     2 :      -0.5000   -0.5000    0.0000
  band No.  band energies     occupation
    299       0.6159      2.00000
    300       0.6717      2.00000
    301       0.7655      2.00000
    302       0.8336      2.00000
    303       1.1113      1.33784
    304       1.1701      0.00020
    305       2.9559      0.00000
    306       3.0938      0.00000
    307       3.3811      0.00000
    308       3.4679      0.00000
    309       3.7034      0.00000
    310       3.8336      0.00000
 k-point     3 :       0.0000    0.0000    0.0000
  band No.  band energies     occupation
    299       0.6057      2.00000
    300       0.7591      2.00000
    301       0.7916      2.00000
    302       0.8678      2.00000
    303       0.8901      2.00000
    304       1.0594      1.99996
    305       2.1886      0.00000
    306       2.6944      0.00000
    307       2.9193      0.00000
    308       2.9805      0.00000
    309       3.1382      0.00000
    310       3.3525      0.00000
```

Pattern 2, forward: 97 cycles, energy −1071.0870 eV, root mean square force 0.345 eV/Å.

```
 k-point     2 :      -0.5000   -0.5000    0.0000
  band No.  band energies     occupation
    299       0.4890      2.00000
    300       0.5800      2.00000
    301       0.6625      2.00000
    302       0.7233      2.00000
    303       1.0405      0.00001
    304       1.0544      0.00000
    305       2.8517      0.00000
    306       2.9256      0.00000
    307       3.0937      0.00000
    308       3.5627      0.00000
    309       3.6034      0.00000
    310       3.7086      0.00000
 k-point     3 :       0.0000    0.0000    0.0000
  band No.  band energies     occupation
    299       0.4676      2.00000
    300       0.5268      2.00000
    301       0.6474      2.00000
    302       0.7416      2.00000
    303       0.7963      2.00000
    304       0.9531      1.91694
    305       2.1105      0.00000
    306       2.5559      0.00000
    307       2.7780      0.00000
    308       2.8675      0.00000
    309       2.9982      0.00000
    310       3.2904      0.00000
```

Pattern 2, reversed: 12 cycles, energy −1070.9869 eV, root mean square force 0.357 eV/Å.

```
 k-point     2 :      -0.5000   -0.5000    0.0000
  band No.  band energies     occupation
    299       0.6737      2.00000
    300       0.7114      2.00000
    301       0.9136      2.00000
    302       0.9771      2.00000
    303       1.2346      0.00510
    304       1.2458      0.00033
    305       3.0265      0.00000
    306       3.0876      0.00000
    307       3.2997      0.00000
    308       3.6772      0.00000
    309       3.8539      0.00000
    310       3.9614      0.00000
 k-point     3 :       0.0000    0.0000    0.0000
  band No.  band energies     occupation
    299       0.6445      2.00000
    300       0.7953      2.00000
    301       0.8386      2.00000
    302       0.9108      2.00000
    303       1.0137      2.00000
    304       1.0617      2.00000
    305       2.2978      0.00000
    306       2.8919      0.00000
    307       2.9158      0.00000
    308       3.0545      0.00000
    309       3.1875      0.00000
    310       3.4264      0.00000
```

Pattern 3, forward: 39 cycles, energy −1071.0493 eV, root mean square force 0.353 eV/Å.

```
 k-point     2 :      -0.5000   -0.5000    0.0000
  band No.  band energies     occupation
    299       0.8285      2.00000
    300       0.9264      2.00000
    301       1.0373      2.00000
    302       1.1390      2.00000
    303       1.3878      0.00000
    304       1.4299      0.00000
    305       3.0782      0.00000
    306       3.2119      0.00000
    307       3.5457      0.00000
    308       3.9721      0.00000
    309       4.0763      0.00000
    310       4.1755      0.00000
 k-point     3 :       0.0000    0.0000    0.0000
  band No.  band energies     occupation
    299       0.8437      2.00000
    300       0.9337      2.00000
    301       1.0203      2.00000
    302       1.0903      2.00000
    303       1.1742      2.00000
    304       1.2754      0.30108
    305       2.3877      0.00000
    306       3.0603      0.00000
    307       3.2168      0.00000
    308       3.2544      0.00000
    309       3.4571      0.00000
    310       3.5221      0.00000
```

Pattern 3, reversed: 16 cycles, energy −1071.0181 eV, root mean square force 0.341 eV/Å.

```
 k-point     2 :      -0.5000   -0.5000    0.0000
  band No.  band energies     occupation
    299       0.3050      2.00000
    300       0.3248      2.00000
    301       0.5007      2.00000
    302       0.5481      2.00000
    303       0.8440      0.00000
    304       0.8713      0.00000
    305       2.6505      0.00000
    306       2.6826      0.00000
    307       2.9199      0.00000
    308       3.2628      0.00000
    309       3.3986      0.00000
    310       3.5082      0.00000
 k-point     3 :       0.0000    0.0000    0.0000
  band No.  band energies     occupation
    299       0.2598      2.00000
    300       0.4259      2.00000
    301       0.4637      2.00000
    302       0.5367      2.00000
    303       0.6009      2.00000
    304       0.7456      1.84425
    305       1.8998      0.00000
    306       2.3236      0.00000
    307       2.4994      0.00000
    308       2.5813      0.00000
    309       2.8339      0.00000
    310       3.0246      0.00000
```

| Pattern | Separation, forward (eV) | Reversed (eV) | Their mean (eV) | Less that at rest (meV) | Valence edge's shift (meV) | Conduction edge's shift (meV) |
| --- | --- | --- | --- | --- | --- | --- |
| 1 | 1.0685 | 1.0479 | 1.0582 | +10.7 | −79.9 | −69.2 |
| 2 | 1.0631 | 1.0576 | 1.0603 | +12.8 | −40.3 | −27.4 |
| 3 | 0.9789 | 1.0421 | 1.0105 | −37.0 | −50.9 | −87.8 |

The mean shift of the gap is −4.5 meV, with a standard error of 16.3 meV over the 3 patterns.

### Wider groups of levels

Displacements also make the edge's levels repel those a little further out. That narrows the gap in the real crystal too, but a supercell holds only a few of those levels, and one that happens to lie close can push far too hard. In a flat band the outermost level is also just that of the site which the displacements favour most. The mean of a wider group, cut off at the widest spacing between 0.15 and 0.35 eV from the edge, has none of these effects among its own levels, real or not, though it keeps those with deeper ones, and may take in other bands that move differently. Its difference from the edge's own shift is counted as an error. In the main supercell the wide groups have 2 and 1 of the valence and conduction levels, whose means lie 1.0475 eV apart at rest.

| Supercell | T (K) | Pattern | Separation, forward (eV) | Reversed (eV) | Their mean less that at rest (meV) |
| --- | --- | --- | --- | --- | --- |
| Main | 0 | 1 | 1.0480 | 1.0489 | +0.9 |
| Main | 0 | 2 | 1.0518 | 1.0558 | +6.3 |
| Main | 0 | 3 | 1.0416 | 1.0543 | +0.4 |
| Main | 150 | 1 | 1.0567 | 1.0512 | +6.4 |
| Main | 150 | 2 | 1.0596 | 1.0538 | +9.2 |
| Main | 150 | 3 | 1.0108 | 1.0489 | −17.7 |
| Main | 300 | 1 | 1.0685 | 1.0479 | +10.7 |
| Main | 300 | 2 | 1.0631 | 1.0576 | +12.8 |
| Main | 300 | 3 | 0.9789 | 1.0421 | −37.0 |

### The amplitudes against DFT's forces

The displaced supercells also test the amplitudes. DFT's forces F do the work W = −F·u against the displacements u, which for harmonic motion is twice the energy E above rest. So 2E − W/2 is the quadratic part of DFT's energy, which should equal the potential's harmonic energy, and W/2 − E is the quartic part.

| T (K) | Pattern | Potential's harmonic energy (eV) | E, mean of the pair (eV) | W, mean of the pair (eV) | Quadratic part (eV) | Quartic part (eV) |
| --- | --- | --- | --- | --- | --- | --- |
| 0 | 1 | 0.645 | 0.662 | 1.339 | 0.654 | 0.008 |
| 0 | 2 | 0.645 | 0.665 | 1.339 | 0.660 | 0.005 |
| 0 | 3 | 0.645 | 0.670 | 1.344 | 0.668 | 0.002 |
| 150 | 1 | 1.507 | 1.566 | 3.198 | 1.534 | 0.033 |
| 150 | 2 | 1.507 | 1.568 | 3.199 | 1.537 | 0.031 |
| 150 | 3 | 1.507 | 1.578 | 3.192 | 1.559 | 0.018 |
| 300 | 1 | 2.821 | 2.995 | 6.231 | 2.874 | 0.121 |
| 300 | 2 | 2.821 | 2.986 | 6.179 | 2.882 | 0.103 |
| 300 | 3 | 2.821 | 2.989 | 6.111 | 2.923 | 0.066 |

The mean work over twice the potential's mean harmonic energy is r = 1.039 at 0 K, r = 1.060 at 150 K and r = 1.094 at 300 K. A ratio above 1, from either part, means that DFT's own amplitudes would be smaller. Their squares, and with them the shift, go as 1/√r at 0 K and nearer to 1/r when warm.

### Polar waves longer than the supercell

A periodic supercell holds no wave longer than itself, and so misses the long-range field of those longitudinal optical phonons, which binds a free electron and a free hole. That part is added by Fröhlich's model, to lowest order, over a sphere of wave vectors with the volume of the supercell's zone. Its radius is q = (6π²/2373)^(1/3) = 0.2922 Å⁻¹. A phonon of energy ħω and strength s moves an edge of mass m into the gap by s (e²k/π) [(n + 1) arctan(q/k) + (n/2) ln|(q − k)/(q + k)|], where k = √(2mω/ħ), n is its Bose occupation and e² = 14.400 eV Å. The second term, for absorption, works against the first, so this part need not grow on warming. Its singularity at q = k is rounded off over a tenth of k.

The phonons and strengths are the poles of the inverse of the direction-averaged permittivity, from this structure's Born charges, modes at Γ and electronic permittivity, ε∞ = 3.670. Those three are taken from the calculation of the permittivity and Born charges, by perturbation theory and finite displacements. The strengths add up to 0.1032, which is 1/ε∞ less the inverse of the static permittivity. The bands' curvatures are second differences of VASP's r²SCAN levels in the relaxed structure, at each edge and 0.05 Å⁻¹ to either side of it:

| Inverse mass (1/mₑ) | Along x | Along y | Along z |
| --- | --- | --- | --- |
| Holes | 2.168 | 0.751 | 0.000 |
| Electrons | 6.184 | 1.449 | 0.000 |

The masses are the inverses of these, and are capped at 50 electron masses. An inverse mass under 0.1 means that the level moves by under 1 meV over that step, or the wrong way, so it shows little more than that the band is flat there. The formula is averaged over 400 directions d, along each of which the inverse mass is the sum of d²/m over x, y and z.

| Phonon (meV) | Strength s | Hole at 0 K (meV) | Electron at 0 K (meV) | Hole at 150 K (meV) | Electron at 150 K (meV) | Hole at 300 K (meV) | Electron at 300 K (meV) |
| --- | --- | --- | --- | --- | --- | --- | --- |
| 1.50 | 0.0003 | 0.0 | 0.0 | 0.4 | 0.3 | 0.8 | 0.6 |
| 1.86 | 0.0004 | 0.1 | 0.0 | 0.5 | 0.3 | 0.9 | 0.6 |
| 2.82 | 0.0005 | 0.1 | 0.1 | 0.5 | 0.4 | 1.0 | 0.7 |
| 3.54 | 0.0003 | 0.1 | 0.1 | 0.3 | 0.2 | 0.6 | 0.4 |
| 4.38 | 0.0002 | 0.0 | 0.0 | 0.1 | 0.1 | 0.2 | 0.2 |
| 5.29 | 0.0010 | 0.3 | 0.2 | 0.8 | 0.6 | 1.4 | 1.0 |
| 5.69 | 0.0003 | 0.1 | 0.1 | 0.2 | 0.1 | 0.4 | 0.3 |
| 6.05 | 0.0007 | 0.2 | 0.1 | 0.5 | 0.4 | 0.9 | 0.6 |
| 6.17 | 0.0009 | 0.3 | 0.2 | 0.6 | 0.5 | 1.1 | 0.8 |
| 6.33 | 0.0002 | 0.1 | 0.1 | 0.2 | 0.1 | 0.3 | 0.2 |
| 6.58 | 0.0012 | 0.4 | 0.3 | 0.9 | 0.6 | 1.5 | 1.1 |
| 6.80 | 0.0002 | 0.1 | 0.1 | 0.2 | 0.1 | 0.3 | 0.2 |
| 7.56 | 0.0007 | 0.3 | 0.2 | 0.5 | 0.4 | 0.8 | 0.6 |
| 8.99 | 0.0002 | 0.1 | 0.1 | 0.1 | 0.1 | 0.2 | 0.2 |
| 9.13 | 0.0004 | 0.1 | 0.1 | 0.2 | 0.2 | 0.4 | 0.3 |
| 9.73 | 0.0003 | 0.1 | 0.1 | 0.2 | 0.1 | 0.3 | 0.2 |
| 10.26 | 0.0009 | 0.4 | 0.2 | 0.6 | 0.4 | 0.9 | 0.7 |
| 10.52 | 0.0004 | 0.1 | 0.1 | 0.2 | 0.2 | 0.4 | 0.3 |
| 10.91 | 0.0003 | 0.1 | 0.1 | 0.2 | 0.1 | 0.3 | 0.2 |
| 11.27 | 0.0002 | 0.1 | 0.1 | 0.1 | 0.1 | 0.2 | 0.2 |
| 11.61 | 0.0003 | 0.1 | 0.1 | 0.2 | 0.1 | 0.3 | 0.2 |
| 11.82 | 0.0005 | 0.2 | 0.2 | 0.3 | 0.2 | 0.5 | 0.4 |
| 11.96 | 0.0002 | 0.1 | 0.0 | 0.1 | 0.1 | 0.2 | 0.1 |
| 12.35 | 0.0001 | 0.1 | 0.0 | 0.1 | 0.1 | 0.1 | 0.1 |
| 12.38 | 0.0014 | 0.6 | 0.4 | 0.8 | 0.6 | 1.2 | 0.9 |
| 12.60 | 0.0011 | 0.5 | 0.3 | 0.7 | 0.5 | 1.0 | 0.8 |
| 12.62 | 0.0004 | 0.2 | 0.1 | 0.2 | 0.2 | 0.3 | 0.3 |
| 13.18 | 0.0028 | 1.2 | 0.8 | 1.7 | 1.2 | 2.5 | 1.8 |
| 13.47 | 0.0002 | 0.1 | 0.1 | 0.1 | 0.1 | 0.1 | 0.1 |
| 13.61 | 0.0018 | 0.8 | 0.5 | 1.1 | 0.8 | 1.5 | 1.2 |
| 14.07 | 0.0037 | 1.6 | 1.1 | 2.2 | 1.6 | 3.2 | 2.4 |
| 14.25 | 0.0001 | 0.1 | 0.0 | 0.1 | 0.1 | 0.1 | 0.1 |
| 14.90 | 0.0223 | 10.0 | 7.0 | 13.2 | 9.6 | 18.8 | 14.1 |
| 15.03 | 0.0138 | 6.2 | 4.4 | 8.1 | 5.9 | 11.6 | 8.7 |
| 15.20 | 0.0147 | 6.7 | 4.7 | 8.7 | 6.3 | 12.3 | 9.3 |
| 15.43 | 0.0096 | 4.4 | 3.1 | 5.6 | 4.1 | 8.0 | 6.0 |
| 15.95 | 0.0093 | 4.3 | 3.0 | 5.5 | 4.0 | 7.7 | 5.8 |
| 16.66 | 0.0007 | 0.3 | 0.2 | 0.4 | 0.3 | 0.5 | 0.4 |
| 16.83 | 0.0002 | 0.1 | 0.1 | 0.1 | 0.1 | 0.2 | 0.1 |
| 17.69 | 0.0018 | 0.9 | 0.6 | 1.1 | 0.8 | 1.4 | 1.1 |
| 22.41 | 0.0018 | 0.9 | 0.7 | 1.0 | 0.8 | 1.3 | 1.0 |
| 22.95 | 0.0009 | 0.5 | 0.3 | 0.5 | 0.4 | 0.6 | 0.5 |
| 23.34 | 0.0005 | 0.2 | 0.2 | 0.3 | 0.2 | 0.4 | 0.3 |
| 24.93 | 0.0015 | 0.8 | 0.6 | 0.9 | 0.7 | 1.1 | 0.9 |
| 27.62 | 0.0001 | 0.1 | 0.1 | 0.1 | 0.1 | 0.1 | 0.1 |
| 30.56 | 0.0007 | 0.4 | 0.3 | 0.4 | 0.3 | 0.5 | 0.4 |
| 32.00 | 0.0028 | 1.7 | 1.2 | 1.8 | 1.3 | 2.1 | 1.6 |
| 36.93 | 0.0002 | 0.1 | 0.1 | 0.1 | 0.1 | 0.2 | 0.1 |
| 37.60 | 0.0003 | 0.2 | 0.1 | 0.2 | 0.1 | 0.2 | 0.1 |
| Sum | 0.1032 | 46.2 | 32.6 | 63.0 | 45.8 | 90.9 | 67.9 |

Both edges move into the gap, so its shift is minus their sum. A band isn't parabolic over the whole sphere, so the sum is repeated with every mass halved and doubled, and the larger change is its error bar.

| T (K) | Shift of the gap (meV) | With the masses halved | Doubled | Error bar |
| --- | --- | --- | --- | --- |
| 0 | −78.8 | −59.2 | −102.7 | 23.9 |
| 150 | −108.7 | −84.1 | −136.3 | 27.6 |
| 300 | −158.8 | −125.9 | −192.0 | 33.2 |

Fröhlich's coupling constant, the sum of s e²k/2ħω averaged over directions, is 4.08 for holes and 2.69 for electrons with these masses. The carriers' calculation uses its own bands' thermally averaged masses and one effective phonon, so its constants differ.

### Thermal expansion

The supercells keep the static lattice. In the calculation of compression and biaxial strain, VASP's relaxations under pressure changed this polymorph's gap by dE/d ln V = 1.19 eV. The calculation of thermal expansion and heat capacity works to first order in the phonons' Grüneisen tensors, in the structure search's learned potential, which isn't PET-MAD. It gave the volume's expansion coefficient, in 10⁻⁶/K, as 54.2 at 100 K, 61.2 at 200 K and 62.5 at 300 K. That is joined by straight lines from zero at 0 K and integrated. This leaves out the expansion by zero-point motion, and takes the cell to swell in the shape in which it shrinks under pressure.

| T (K) | ΔV/V | Shift of the gap (meV) |
| --- | --- | --- |
| 150 | 0.00551 | 1.19 eV × 0.00551 = +6.5 |
| 300 | 0.01466 | 1.19 eV × 0.01466 = +17.4 |

### Error bars and the sum

The sampling error is the standard error over the patterns. The error from the choice of levels is the difference from the wide groups' mean shifts, of +2.6 meV at 0 K, −0.7 meV at 150 K and −4.5 meV at 300 K. The error from the amplitudes is the shift times |1/√r − 1| at 0 K, and times |1/r − 1| above.

| T (K) | Sampling (meV) | Choice of levels (meV) | Supercell's size, by the wider groups (meV) | Amplitudes (meV) | In quadrature (meV) | DFT's restoring work over the harmonic one |
| --- | --- | --- | --- | --- | --- | --- |
| 0 | 1.9 | 0.0 | not tested | 0.0 | 1.9 | 1.04 |
| 150 | 8.5 | 0.0 | not tested | 0.0 | 8.5 | 1.06 |
| 300 | 16.3 | 0.0 | not tested | 0.4 | 16.3 | 1.09 |

The parts add up as follows, and their bars in quadrature.

| T (K) | In the supercell (meV) | By longer polar waves (meV) | By expansion (meV) | In all (meV) |
| --- | --- | --- | --- | --- |
| 0 | +3 ± 2 | −79 ± 24 | 0 | −76 ± 24 |
| 150 | −1 ± 9 | −109 ± 28 | +7 | −103 ± 29 |
| 300 | −4 ± 16 | −159 ± 33 | +17 | −146 ± 37 |

Between 150 and 300 K the slope is (−146 − (−103))/150 = −0.287 meV/K. The patterns' own slopes in the supercell are +0.029, +0.024 and −0.129 meV/K, with a standard error of 0.052. The errors from the levels, the size and the amplitudes change between those temperatures by 0.000, 0.000 and 0.002 meV/K, and all four in quadrature give ±0.052 meV/K.

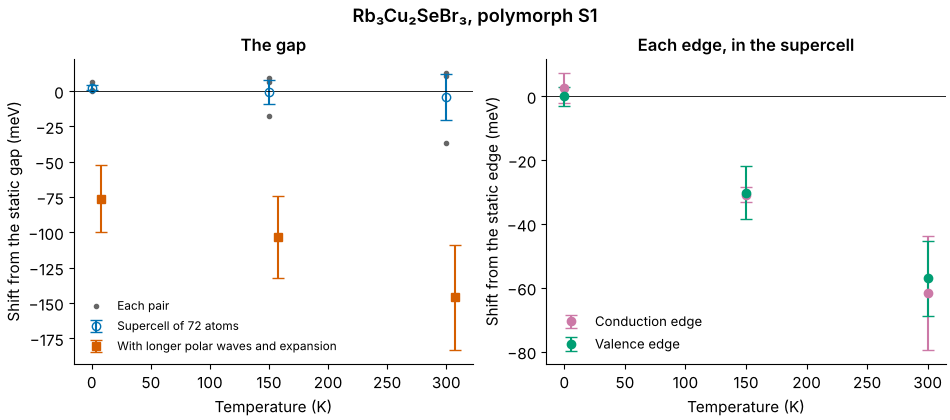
The gap's shift from its value with the atoms at rest, with its error bars (left), and each edge's shift in the main supercell, with its standard error (right). Points of one temperature are set a little apart.

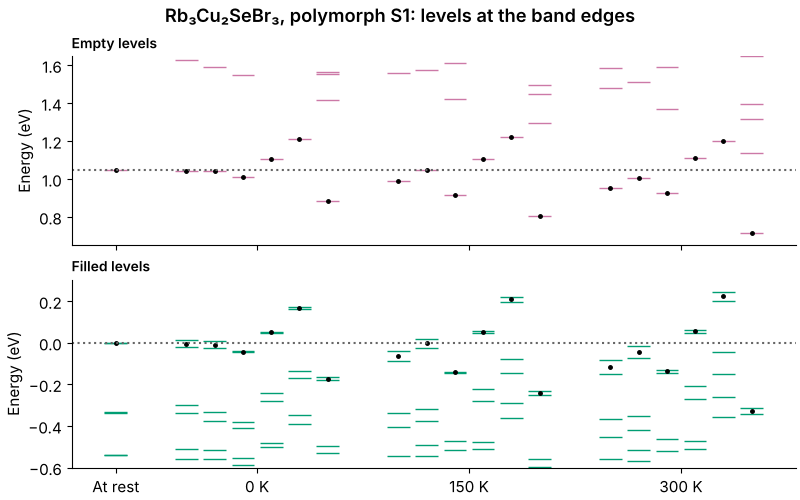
The levels at each band edge's wave vector in the main supercell, at rest and in each displaced arrangement that is used, measured from the highest filled level at rest. Black dots are the means that stand for the edges, and the dotted lines are those at rest.

### Limits

No bar covers the functional's error in the coupling, or the error of the expansion's part. Self-trapping and spin–orbit coupling are left out. Each edge is followed at one wave vector, and another may pass it.

The phonons are those of the potential's own structure, whose atoms lie up to 0.10 Å from DFT's.

Fröhlich's coupling constant is 4.1 for holes, from the masses at the very edges and summed over all polar phonons (thermally averaged masses and one effective phonon, as used for mobility, give other values). The longer polar waves are taken only to lowest order, which no bar covers.

The longer polar waves' part is for a free electron and a free hole, and would be smaller for a bound pair. Its bar is from halving and doubling the masses.

The expansion by zero-point motion is left out.

Harmonic motion would pass 25 pm at 600 K, so no harmonic displacements were made above 300 K.

### Wall time and hardware

Phonons by finite displacements in PET-MAD, supercells of 72 and 36 atoms: 90 s of wall time on 16 virtual x86-64 CPUs (AMD EPYC), loading included

## Molecular dynamics of Rb3Cu2SeBr3, polymorph S1

Classical molecular dynamics in a learned interatomic potential, by velocity Verlet with stochastic rescaling of the velocities and of the cell, which sample the constant-temperature, constant-pressure ensemble. It asks whether the structure survives heat, where it melts, and how its atoms move. The nuclei are classical, which overstates the heat capacity and the expansion of light or stiffly bound atoms near room temperature, and understates their motion. The potential has no explicit electrons. The runs last tens of picoseconds in small boxes, so surviving them shows that nothing happens quickly, and says nothing of slow decomposition.

### The box

Relaxed again in the learned potential, the cell has 36 atoms, with a = 4.875, b = 6.788 and c = 35.777 Å, α = 90.0°, β = 91.6° and γ = 90.0°. Its volume is 32.874 Å³ per atom, 0.3% less than in r²SCAN+rVV10. This is the smallest cell with its shortest edges, and all directions below refer to it.

| Atom | Element | x | y | z |
| --- | --- | --- | --- | --- |
| 1 | Cu | 0.2343 | 0.5036 | 0.4317 |
| 2 | Cu | 0.2567 | 0.0134 | 0.5406 |
| 3 | Cu | 0.1865 | 0.3315 | 0.4966 |
| 4 | Cu | 0.7657 | 0.0036 | 0.5683 |
| 5 | Cu | 0.7433 | 0.5134 | 0.4594 |
| 6 | Cu | 0.3057 | 0.7276 | 0.4885 |
| 7 | Cu | 0.8135 | 0.8315 | 0.5034 |
| 8 | Cu | 0.6943 | 0.2276 | 0.5115 |
| 9 | Se | 0.4947 | 0.2230 | 0.4521 |
| 10 | Se | 0.5053 | 0.7230 | 0.5479 |
| 11 | Se | 0.9746 | 0.7980 | 0.4423 |
| 12 | Se | 0.0254 | 0.2980 | 0.5577 |
| 13 | Br | 0.7100 | 0.9825 | 0.7668 |
| 14 | Br | 0.7313 | 0.9828 | 0.9001 |
| 15 | Br | 0.3003 | 0.4832 | 0.3634 |
| 16 | Br | 0.2900 | 0.4825 | 0.2332 |
| 17 | Br | 0.7582 | 0.9830 | 0.0339 |
| 18 | Br | 0.6997 | 0.9832 | 0.6366 |
| 19 | Br | 0.2121 | 0.4825 | 0.8320 |
| 20 | Br | 0.2418 | 0.4830 | 0.9661 |
| 21 | Br | 0.8281 | 0.9830 | 0.3028 |
| 22 | Br | 0.7879 | 0.9825 | 0.1680 |
| 23 | Br | 0.2687 | 0.4828 | 0.0999 |
| 24 | Br | 0.1719 | 0.4830 | 0.6972 |
| 25 | Rb | 0.2723 | 0.9828 | 0.1009 |
| 26 | Rb | 0.2196 | 0.9825 | 0.8334 |
| 27 | Rb | 0.7970 | 0.4830 | 0.2997 |
| 28 | Rb | 0.2442 | 0.9830 | 0.9669 |
| 29 | Rb | 0.2030 | 0.9830 | 0.7003 |
| 30 | Rb | 0.6432 | 0.4799 | 0.6300 |
| 31 | Rb | 0.7804 | 0.4825 | 0.1666 |
| 32 | Rb | 0.7277 | 0.4828 | 0.8991 |
| 33 | Rb | 0.3053 | 0.9825 | 0.2352 |
| 34 | Rb | 0.7558 | 0.4830 | 0.0331 |
| 35 | Rb | 0.3568 | 0.9799 | 0.3700 |
| 36 | Rb | 0.6947 | 0.4825 | 0.7648 |

It was repeated 3×2×1 times, which gives 216 atoms and a box 13.6 Å wide at its narrowest. The time step was 3 fs, set by the lightest atom.

### Heating until it flows

Three independent runs began at 100 K and were heated at 20 K/ps at zero pressure, with the cell free to change size and shape. The first run's table has every element. Each row is a mean over 2 ps. An element's order is the projection of its 20 strongest Bragg amplitudes on those of the crystal at rest, Re Σ F(hkl) F₀(hkl)* / Σ |F₀(hkl)|². Vibration lowers it gently, and melting takes it to 0. Its move is the mean squared shift, in Å², of its atoms' mean positions since two rows before. The order counts as lost from where its mean over the atoms stays under 0.25, which sliding layers or turning groups can bring about too. The box flows from where every element's move stays over 1.5 Å².

| T (K) | Enthalpy (meV/atom) | V (Å³/atom) | Cu order | Se order | Br order | Rb order | Mean order | Cu move | Se move | Br move | Rb move |
| --- | --- | --- | --- | --- | --- | --- | --- | --- | --- | --- | --- |
| 120 | 0.0 | 33.215 | 0.99 | 0.99 | 0.97 | 0.97 | 0.97 | 0.00 | 0.00 | 0.00 | 0.00 |
| 160 | 11.0 | 33.327 | 0.98 | 0.99 | 0.95 | 0.95 | 0.96 | 0.00 | 0.00 | 0.01 | 0.01 |
| 199 | 20.1 | 33.288 | 0.97 | 0.98 | 0.95 | 0.95 | 0.96 | 0.00 | 0.00 | 0.00 | 0.00 |
| 239 | 30.2 | 33.326 | 0.96 | 0.98 | 0.94 | 0.93 | 0.95 | 0.00 | 0.00 | 0.00 | 0.00 |
| 279 | 37.7 | 33.355 | 0.96 | 0.98 | 0.93 | 0.93 | 0.94 | 0.00 | 0.00 | 0.00 | 0.00 |
| 319 | 51.8 | 33.759 | 0.96 | 0.98 | 0.92 | 0.91 | 0.93 | 0.01 | 0.00 | 0.01 | 0.01 |
| 358 | 60.8 | 33.737 | 0.94 | 0.97 | 0.91 | 0.90 | 0.92 | 0.01 | 0.00 | 0.00 | 0.01 |
| 398 | 77.2 | 34.097 | 0.95 | 0.97 | 0.89 | 0.88 | 0.91 | 0.01 | 0.01 | 0.01 | 0.01 |
| 438 | 87.3 | 34.322 | 0.95 | 0.97 | 0.86 | 0.85 | 0.89 | 0.02 | 0.01 | 0.01 | 0.02 |
| 478 | 99.0 | 34.402 | 0.92 | 0.95 | 0.84 | 0.83 | 0.87 | 0.01 | 0.01 | 0.01 | 0.01 |
| 518 | 106.9 | 34.680 | 0.92 | 0.97 | 0.81 | 0.79 | 0.85 | 0.03 | 0.02 | 0.02 | 0.04 |
| 557 | 119.5 | 34.903 | 0.95 | 0.96 | 0.81 | 0.81 | 0.86 | 0.04 | 0.03 | 0.02 | 0.02 |
| 597 | 130.7 | 34.988 | 0.92 | 0.95 | 0.84 | 0.83 | 0.87 | 0.12 | 0.08 | 0.06 | 0.09 |
| 637 | 152.7 | 34.857 | 0.82 | 0.93 | 0.81 | 0.79 | 0.82 | 0.15 | 0.05 | 0.04 | 0.03 |
| 677 | 162.1 | 34.789 | 0.77 | 0.89 | 0.75 | 0.74 | 0.77 | 0.50 | 0.07 | 0.08 | 0.07 |
| 716 | 173.2 | 34.648 | 0.61 | 0.85 | 0.71 | 0.71 | 0.70 | 1.45 | 0.18 | 0.16 | 0.14 |
| 756 | 188.8 | 35.112 | 0.59 | 0.85 | 0.71 | 0.72 | 0.70 | 2.02 | 0.13 | 0.04 | 0.04 |
| 796 | 205.2 | 35.102 | 0.57 | 0.83 | 0.63 | 0.64 | 0.64 | 2.72 | 0.16 | 0.07 | 0.06 |
| 836 | 210.9 | 34.869 | 0.57 | 0.83 | 0.60 | 0.62 | 0.62 | 2.56 | 0.31 | 0.13 | 0.09 |
| 876 | 220.0 | 34.848 | 0.49 | 0.84 | 0.66 | 0.66 | 0.64 | 2.79 | 0.23 | 0.13 | 0.09 |
| 915 | 236.3 | 35.471 | 0.51 | 0.85 | 0.66 | 0.66 | 0.65 | 2.61 | 0.31 | 0.16 | 0.12 |
| 955 | 259.0 | 35.439 | 0.46 | 0.81 | 0.62 | 0.63 | 0.61 | 3.20 | 0.50 | 0.32 | 0.12 |
| 995 | 261.2 | 35.468 | 0.38 | 0.53 | 0.58 | 0.57 | 0.53 | 7.15 | 1.25 | 0.14 | 0.20 |
| 1035 | 291.8 | 36.393 | 0.39 | 0.01 | 0.56 | 0.52 | 0.45 | 11.50 | 5.21 | 0.28 | 0.48 |
| 1074 | 305.0 | 36.840 | 0.32 | 0.08 | 0.46 | 0.43 | 0.38 | 10.59 | 6.49 | 0.39 | 0.74 |
| 1114 | 319.8 | 37.454 | 0.26 | 0.39 | 0.51 | 0.48 | 0.43 | 9.63 | 3.73 | 1.05 | 0.62 |
| 1154 | 342.1 | 37.950 | 0.31 | 0.50 | 0.46 | 0.46 | 0.43 | 6.33 | 1.25 | 1.35 | 1.36 |
| 1194 | 356.4 | 37.832 | 0.33 | 0.43 | 0.29 | 0.29 | 0.31 | 7.32 | 1.26 | 1.97 | 2.12 |
| 1234 | 380.1 | 38.414 | 0.28 | 0.26 | 0.17 | 0.17 | 0.20 | 9.16 | 1.24 | 3.13 | 3.66 |
| 1273 | 409.3 | 38.150 | 0.29 | 0.29 | 0.04 | 0.05 | 0.13 | 7.93 | 1.16 | 4.52 | 4.65 |
| 1313 | 432.8 | 38.045 | 0.29 | 0.11 | 0.02 | 0.03 | 0.09 | 12.50 | 4.18 | 8.02 | 8.74 |
| 1353 | 450.7 | 40.272 | 0.24 | 0.08 | 0.03 | 0.02 | 0.08 | 18.22 | 5.69 | 9.60 | 9.82 |
| 1393 | 474.5 | 41.194 | 0.24 | 0.03 | 0.01 | 0.00 | 0.06 | 15.82 | 6.35 | 12.81 | 11.93 |
| 1433 | 492.8 | 42.299 | 0.21 | 0.06 | 0.01 | 0.01 | 0.06 | 12.48 | 4.53 | 12.12 | 14.00 |
| 1472 | 497.8 | 42.189 | 0.21 | 0.14 | 0.01 | 0.00 | 0.07 | 19.86 | 8.18 | 16.33 | 18.66 |
| 1512 | 516.6 | 42.701 | 0.23 | 0.03 | 0.03 | -0.01 | 0.06 | 16.39 | 9.60 | 27.87 | 30.61 |

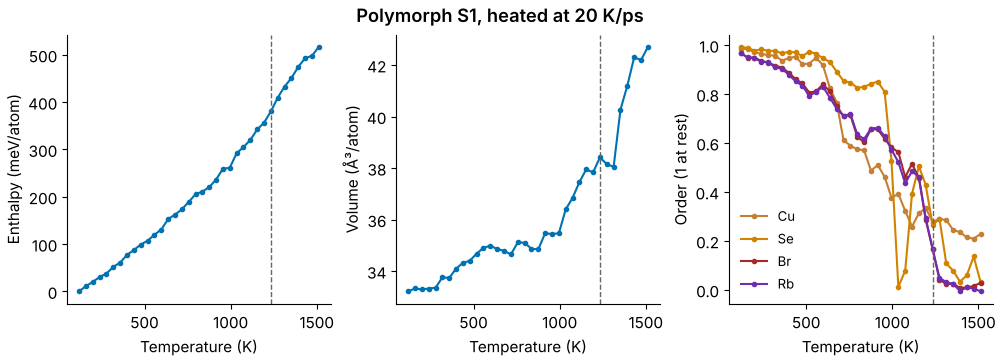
The enthalpy (from the first point), volume and each element's order as polymorph S1 is heated at 20 K/ps in the learned potential. The dashed line, at 1234 K, is where the order's mean over the atoms falls under 0.25 for good.

Heated at 20 K/ps, the crystal lost its order at about 1234 K, and all its atoms flowed from about 1313 K. A perfect crystal with no surface superheats at this rate, so it would melt below where it flowed.



### The crystal beside its own melt

A second copy of the box was melted, and cooled to 960 K. That melt and the crystal were each followed there for 8 ps at zero pressure. The enthalpy is from the crystal at rest. Errors are from five blocks, and are doubled, since blocks so short are correlated.

|  | Enthalpy (meV/atom) | V (Å³/atom) |
| --- | --- | --- |
| Crystal | 291.4 ± 4.9 | 35.632 ± 0.168 |
| Melt | 377.8 ± 8.1 | 40.388 ± 1.251 |

So the heat of melting at that temperature is 377.8 − 291.4 = 86 ± 9 meV per atom, and the volume changes by 40.388/35.632 − 1 = 13%. A melt that is thick at that temperature may not have had time to settle, which those errors leave out.

A surface takes away the barrier to melting, so such a melt was stacked on a slab of the crystal 76.5 Å thick, cut across the c axis where that leaves the least dipole. That gave 648 atoms, 120.2 Å long, with two interfaces of 200 Å². Copies settled for 4 ps at each temperature and then ran for 40 ps at zero pressure. Melting takes up heat and freezing gives it out, so the enthalpy shows which side grows. The table has it in meV per atom, from the mean of each run's first three values.

| Time (ps) | 760 K | 850 K | 950 K | 1040 K | 1140 K | 1230 K |
| --- | --- | --- | --- | --- | --- | --- |
| 1 | -2.1 | -6.3 | -1.8 | -6.0 | -2.3 | 0.0 |
| 3 | 2.4 | 7.2 | -2.7 | 0.7 | 2.1 | 1.8 |
| 5 | -0.3 | -0.8 | 4.5 | 5.2 | 0.3 | -1.7 |
| 7 | 3.3 | -5.3 | 4.3 | 11.1 | 7.5 | 6.0 |
| 9 | -1.1 | -5.8 | 7.0 | 12.3 | 0.4 | 2.6 |
| 11 | -5.7 | -7.1 | 13.2 | 8.3 | 12.5 | 18.2 |
| 13 | -10.6 | -10.1 | 7.2 | 18.0 | 17.6 | 22.4 |
| 15 | -14.6 | -7.2 | 13.0 | 9.6 | 16.1 | 29.4 |
| 17 | -16.2 | 0.5 | 11.2 | 10.8 | 18.4 | 28.4 |
| 19 | -17.1 | 0.1 | 3.3 | 23.0 | 21.5 | 28.4 |
| 21 | -17.5 | -8.9 | 2.4 | 14.0 | 24.4 | 28.2 |
| 23 | -16.1 | -13.7 | -1.2 | 19.7 | 36.3 | 38.7 |
| 25 | -15.5 | -6.2 | 9.9 | 15.1 | 26.2 | 37.5 |
| 27 | -17.7 | -8.9 | 9.6 | 14.1 | 35.1 | 23.5 |
| 29 | -18.3 | -5.2 | 5.4 | 12.4 | 30.0 | 27.3 |
| 31 | -16.7 | -8.2 | 9.7 | 19.1 | 33.7 | 28.1 |
| 33 | -22.2 | -12.6 | 3.3 | 17.3 | 35.2 | 30.8 |
| 35 | -19.0 | -10.8 | 3.4 | 19.2 | 34.7 | 24.1 |
| 37 | -20.0 | -5.4 | 9.2 | 19.2 | 41.4 | 27.2 |
| 39 | -22.8 | -3.9 | 5.4 | 19.8 | 43.7 | 29.8 |

The mean of the last three values, over the heat of melting of 86 meV per atom, is the run's rise, which is about the share of the box that melted between those times. It misses what melted sooner, so it can be small in a hot run whose slab has gone. Its error is from the scatter between successive values, taken 1.6 times since they are correlated. The table also gives the share of each element's atoms in the slab that ended within 1.5 Å of where they began, and the share of the melt's atoms within 0.7 Å of the crystal's lattice, carried on beyond its faces, at the start and at the end. A run melts if its rise is over 6% and over twice its error. If instead no element kept 30% of its places, its slab counts as gone, by melting while it settled, provided that a colder run melted. Otherwise it has only left its places, as sliding would do too. It grows if half the melt ends on the lattice, or if the enthalpy fell by 6% and the share on the lattice rose by 10 points, since a cold melt also gives out heat by relaxing.

| T (K) | Rise (%) | Cu kept (%) | Se kept (%) | Br kept (%) | Rb kept (%) | Melt on the lattice (%) | Verdict |
| --- | --- | --- | --- | --- | --- | --- | --- |
| 760 | -24 ± 3 | 10 | 50 | 72 | 79 | 3 to 0 | steady |
| 850 | -8 ± 6 | 5 | 4 | 50 | 49 | 2 to 3 | steady |
| 950 | 7 ± 5 | 2 | 2 | 47 | 44 | 3 to 0 | steady |
| 1040 | 22 ± 6 | 0 | 0 | 26 | 27 | 1 to 1 | melts |
| 1140 | 46 ± 6 | 0 | 2 | 1 | 1 | 2 to 1 | melts |
| 1230 | 31 ± 7 | 0 | 4 | 1 | 1 | 2 to 1 | melts |

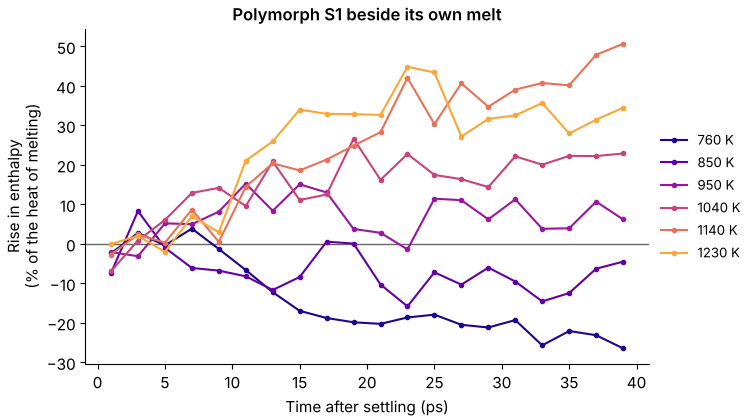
The enthalpy of a box of polymorph S1 and its melt against time, at 6 temperatures, from each run's start and as a share of the heat of melting. A rising line is melting, and a falling one is growth or a relaxing melt. A level line is a slab that neither melts nor grows, or one that has already gone.

Beside its own melt it melted from 1040 K, and at 950 K did not clearly melt in 40 ps. It was never seen to grow, so the melting point may be well below 1040 K, and below runs in which the slab stood. A complex crystal grows far more slowly than it melts, and a slab this thin can melt a little below the bulk. This is melting to a liquid of the same composition, and a real sample may first split into other compounds, which takes longer than any of these runs.

### Runs at fixed temperatures

Independent runs began from the crystal at rest. Each settled for 10 ps and was measured for 20 ps at zero pressure, and then ran for 20 ps in its mean cell with a weak thermostat, so that the vibrations are undisturbed. The temperatures were chosen from the runs above. The enthalpy is measured from the crystal at rest, and errors are from five blocks.

| T set (K) | T found (K) | Enthalpy (meV/atom) | V (Å³/atom) | a (Å) | b (Å) | c (Å) | α (°) | β (°) | γ (°) |
| --- | --- | --- | --- | --- | --- | --- | --- | --- | --- |
| 300 | 299 | 79.9 ± 0.6 | 33.760 ± 0.049 | 4.895 ± 0.003 | 6.844 ± 0.004 | 36.310 ± 0.066 | 89.22 ± 0.19 | 91.81 ± 0.19 | 90.13 ± 0.18 |
| 450 | 449 | 122.1 ± 0.8 | 34.241 ± 0.066 | 4.955 ± 0.008 | 6.866 ± 0.008 | 36.261 ± 0.074 | 90.32 ± 0.17 | 91.83 ± 0.17 | 89.74 ± 0.17 |
| 600 | 597 | 172.6 ± 1.8 | 34.375 ± 0.095 | 4.867 ± 0.015 | 6.902 ± 0.016 | 36.873 ± 0.151 | 90.67 ± 0.35 | 91.98 ± 0.26 | 90.29 ± 0.17 |
| 725 | 739 | 218.7 ± 2.8 | 34.731 ± 0.148 | 4.893 ± 0.022 | 6.878 ± 0.017 | 37.194 ± 0.102 | 88.64 ± 0.16 | 91.53 ± 0.59 | 89.98 ± 0.28 |
| 875 | 864 | 264.4 ± 3.2 | 35.499 ± 0.071 | 4.938 ± 0.008 | 6.980 ± 0.017 | 37.146 ± 0.121 | 88.65 ± 0.67 | 88.45 ± 0.58 | 88.29 ± 0.27 |

A run that is still changing shows a drift. These are successive tenths of each measured stretch, as the enthalpy in meV per atom and V in Å³ per atom.

| Tenth | 300 K | 450 K | 600 K | 725 K | 875 K |
| --- | --- | --- | --- | --- | --- |
| 1 | 81.6, 33.900 | 119.6, 34.270 | 170.9, 34.411 | 208.3, 34.967 | 269.7, 35.825 |
| 2 | 80.0, 33.985 | 123.0, 34.324 | 169.0, 34.772 | 217.6, 34.639 | 265.8, 35.627 |
| 3 | 78.2, 33.768 | 124.1, 34.199 | 176.6, 34.165 | 226.5, 35.347 | 275.9, 35.353 |
| 4 | 78.4, 33.704 | 125.4, 34.373 | 181.2, 33.967 | 221.5, 35.193 | 273.7, 35.478 |
| 5 | 81.5, 33.831 | 119.1, 34.103 | 170.3, 34.226 | 214.0, 34.732 | 253.6, 35.376 |
| 6 | 77.2, 33.675 | 123.6, 33.859 | 176.6, 34.439 | 208.0, 34.482 | 260.6, 35.227 |
| 7 | 81.0, 33.763 | 118.5, 34.119 | 172.4, 34.348 | 217.1, 34.479 | 264.2, 35.760 |
| 8 | 82.1, 33.683 | 122.4, 34.580 | 171.7, 34.309 | 229.8, 34.623 | 252.3, 35.339 |
| 9 | 82.1, 33.678 | 122.7, 34.283 | 169.3, 34.780 | 223.2, 34.377 | 256.2, 35.136 |
| 10 | 76.6, 33.614 | 122.9, 34.300 | 167.9, 34.338 | 220.5, 34.473 | 271.6, 35.866 |

Straight lines were put through the runs at 300 and 450 K. They take the two coldest runs, and further ones for as long as the framework stands, no element diffuses and the relaxed frame stays within 3 meV per atom of the coldest's (below). A line's slope is Σ (T − T̄) y / Σ (T − T̄)², where T is the temperature found and Σ (T − T̄)² = 11250 K². With y = ln V, the volume's expansion is 1.061/11250 = 94 ± 16 × 10⁻⁶/K. The same for a, b and c gives 81 ± 12, 22 ± 9 and -9 ± 18 × 10⁻⁶/K. With y the enthalpy in meV, the heat capacity is 3169/11250 = 0.2817 meV/K per atom, or 3.27 ± 0.07 k. The errors are from the blocks' errors, or from the points' scatter about the line where that is larger. These are means over that range with classical nuclei, and a classical harmonic crystal has exactly 3 k.

### Whether it survives

The last frame of each run was relaxed at 0 K, cell and all. A crystal that only vibrated returns to its starting energy, one that gathered defects ends above it, and an end below it is a lower structure or distortion that this box can hold. The framework counts as standing if the order's mean over the atoms is over 0.2 and some element's is over 0.3.

| T (K) | Cu order | Se order | Br order | Rb order | Mean order | Relaxed energy (meV/atom) | Relaxed V (Å³/atom) | Atoms off their sites |
| --- | --- | --- | --- | --- | --- | --- | --- | --- |
| 300 | 0.95 | 0.97 | 0.91 | 0.91 | 0.92 | 0.0 | 32.881 | 0 |
| 450 | 0.93 | 0.95 | 0.86 | 0.85 | 0.88 | 0.0 | 32.887 | 0 |
| 600 | 0.59 | 0.86 | 0.81 | 0.80 | 0.76 | 5.9 | 32.317 | 28 Cu, 1 Se |
| 725 | 0.52 | -0.17 | 0.71 | 0.71 | 0.57 | 6.0 | 32.237 | 31 Cu, 24 Se, 1 Br |
| 875 | 0.41 | 0.72 | 0.52 | 0.49 | 0.51 | 12.0 | 32.266 | 39 Cu, 11 Se, 40 Br, 40 Rb |

The framework stood for 50 ps at 300, 450, 600, 725 and 875 K. Relaxed at 0 K, the last frame from 300 and 450 K returned to the starting structure. That from 875 K ended 12.0 meV per atom above the starting structure, with 130 atoms more than 0.7 Å from any starting site of their element, and 600 and 725 K gave a higher state too. Cu diffused through the standing framework at 600, 725 and 875 K, with D = 1.6 × 10⁻⁵ cm²/s at 875 K. Se changed place at 725 and 875 K without travelling far, whether by hops, by groups that turn or by a part that slid.

### Thermal motion

The atoms' paths were followed over the last 40 ps of each run.

The mean squared displacement of Cu, in Å²:

| Time (ps) | 300 K | 450 K | 600 K | 725 K | 875 K |
| --- | --- | --- | --- | --- | --- |
| 0.05 | 0.026 | 0.040 | 0.053 | 0.068 | 0.084 |
| 0.10 | 0.071 | 0.114 | 0.153 | 0.200 | 0.250 |
| 0.15 | 0.115 | 0.187 | 0.255 | 0.341 | 0.430 |
| 0.26 | 0.164 | 0.277 | 0.417 | 0.589 | 0.754 |
| 0.46 | 0.200 | 0.360 | 0.617 | 0.955 | 1.229 |
| 0.77 | 0.183 | 0.380 | 0.781 | 1.367 | 1.736 |
| 1.33 | 0.164 | 0.336 | 0.985 | 1.901 | 2.556 |
| 2.29 | 0.164 | 0.349 | 1.287 | 2.707 | 3.737 |
| 3.98 | 0.164 | 0.365 | 1.711 | 3.822 | 5.396 |
| 6.02 | 0.178 | 0.349 | 2.184 | 5.341 | 7.547 |
| 8.01 | 0.167 | 0.343 | 2.565 | 6.460 | 9.581 |
| 10.00 | 0.166 | 0.348 | 2.917 | 7.746 | 11.550 |
| 11.98 | 0.164 | 0.361 | 3.272 | 9.301 | 13.443 |
| 13.97 | 0.161 | 0.332 | 3.790 | 10.531 | 15.212 |
| 16.01 | 0.177 | 0.386 | 4.260 | 12.022 | 17.274 |

The mean squared displacement of Se, in Å²:

| Time (ps) | 300 K | 450 K | 600 K | 725 K | 875 K |
| --- | --- | --- | --- | --- | --- |
| 0.05 | 0.020 | 0.032 | 0.040 | 0.053 | 0.064 |
| 0.10 | 0.047 | 0.076 | 0.100 | 0.135 | 0.166 |
| 0.15 | 0.065 | 0.104 | 0.141 | 0.196 | 0.244 |
| 0.26 | 0.101 | 0.161 | 0.217 | 0.312 | 0.385 |
| 0.46 | 0.134 | 0.221 | 0.309 | 0.474 | 0.576 |
| 0.77 | 0.114 | 0.216 | 0.370 | 0.641 | 0.742 |
| 1.33 | 0.105 | 0.199 | 0.428 | 0.814 | 0.952 |
| 2.29 | 0.108 | 0.194 | 0.461 | 1.027 | 1.182 |
| 3.98 | 0.104 | 0.208 | 0.463 | 1.180 | 1.239 |
| 6.02 | 0.112 | 0.190 | 0.507 | 1.557 | 1.636 |
| 8.01 | 0.103 | 0.183 | 0.490 | 1.789 | 1.835 |
| 10.00 | 0.105 | 0.198 | 0.532 | 2.265 | 1.972 |
| 11.98 | 0.102 | 0.191 | 0.514 | 2.722 | 2.335 |
| 13.97 | 0.113 | 0.178 | 0.544 | 3.300 | 2.369 |
| 16.01 | 0.121 | 0.195 | 0.619 | 3.552 | 2.697 |

The mean squared displacement of Br, in Å²:

| Time (ps) | 300 K | 450 K | 600 K | 725 K | 875 K |
| --- | --- | --- | --- | --- | --- |
| 0.05 | 0.023 | 0.035 | 0.046 | 0.056 | 0.067 |
| 0.10 | 0.080 | 0.122 | 0.160 | 0.192 | 0.231 |
| 0.15 | 0.143 | 0.220 | 0.289 | 0.350 | 0.423 |
| 0.26 | 0.214 | 0.342 | 0.453 | 0.565 | 0.700 |
| 0.46 | 0.229 | 0.383 | 0.499 | 0.657 | 0.830 |
| 0.77 | 0.213 | 0.372 | 0.492 | 0.679 | 0.889 |
| 1.33 | 0.174 | 0.295 | 0.442 | 0.613 | 0.862 |
| 2.29 | 0.189 | 0.308 | 0.475 | 0.679 | 0.976 |
| 3.98 | 0.197 | 0.323 | 0.447 | 0.658 | 0.924 |
| 6.02 | 0.200 | 0.312 | 0.498 | 0.693 | 1.089 |
| 8.01 | 0.201 | 0.334 | 0.474 | 0.688 | 1.095 |
| 10.00 | 0.191 | 0.332 | 0.489 | 0.717 | 1.207 |
| 11.98 | 0.194 | 0.344 | 0.488 | 0.676 | 1.206 |
| 13.97 | 0.190 | 0.289 | 0.483 | 0.666 | 1.296 |
| 16.01 | 0.214 | 0.361 | 0.493 | 0.757 | 1.285 |

The mean squared displacement of Rb, in Å²:

| Time (ps) | 300 K | 450 K | 600 K | 725 K | 875 K |
| --- | --- | --- | --- | --- | --- |
| 0.05 | 0.022 | 0.033 | 0.044 | 0.053 | 0.063 |
| 0.10 | 0.075 | 0.116 | 0.152 | 0.184 | 0.220 |
| 0.15 | 0.138 | 0.214 | 0.280 | 0.341 | 0.410 |
| 0.26 | 0.215 | 0.345 | 0.454 | 0.570 | 0.703 |
| 0.46 | 0.237 | 0.394 | 0.507 | 0.690 | 0.869 |
| 0.77 | 0.221 | 0.372 | 0.478 | 0.691 | 0.901 |
| 1.33 | 0.181 | 0.301 | 0.435 | 0.638 | 0.886 |
| 2.29 | 0.192 | 0.309 | 0.462 | 0.707 | 0.990 |
| 3.98 | 0.200 | 0.330 | 0.434 | 0.716 | 0.951 |
| 6.02 | 0.202 | 0.323 | 0.484 | 0.786 | 1.114 |
| 8.01 | 0.204 | 0.338 | 0.475 | 0.822 | 1.159 |
| 10.00 | 0.196 | 0.338 | 0.468 | 0.900 | 1.234 |
| 11.98 | 0.200 | 0.354 | 0.468 | 0.870 | 1.315 |
| 13.97 | 0.198 | 0.292 | 0.464 | 0.897 | 1.308 |
| 16.01 | 0.212 | 0.359 | 0.465 | 1.025 | 1.452 |

U is the variance of an atom's position along one direction, for the atoms that kept to one site, with their mean position over each picosecond within 1 Å of it, and B = 8π²U is the thermal factor that diffraction would measure. Their errors are from the scatter among copies of one site, and from how far the run was off its temperature, and are doubled, since the copies don't move independently. The counts and the furthest move compare an atom's mean position in the last picosecond with that in the first, so they leave out vibration and fast turning. D is a sixth of the slope of the mean squared displacement, between a tenth and four tenths of the run. It is resolved if it's over three times its error, from resampling the atoms, and ten atoms went beyond 2 Å, or if it's over twice its error and five went beyond 6 Å. The element then diffuses if two went beyond 6 Å, and otherwise D is an upper limit. Short of that, it changes place if any atom went beyond 2 Å, and strays if over a quarter of its atoms didn't keep to one site. Otherwise it vibrates, off its site if half its atoms ended over 0.5 Å from any.

| T (K) | Element | Atoms | Kept one site | Median from a site (Å) | U (Å²) | B (Å²) | Over 2 Å | Over 6 Å | Furthest (Å) | D (cm²/s) | Verdict |
| --- | --- | --- | --- | --- | --- | --- | --- | --- | --- | --- | --- |
| 300 | Cu | 48 | 47 | 0.13 | 0.0275 ± 0.0008 | 2.17 ± 0.06 | 0 | 0 | 1.1 | not resolved | vibrates |
| 300 | Se | 24 | 24 | 0.13 | 0.0176 ± 0.0006 | 1.39 ± 0.05 | 0 | 0 | 0.3 | not resolved | vibrates |
| 300 | Br | 72 | 72 | 0.10 | 0.0326 ± 0.0006 | 2.57 ± 0.04 | 0 | 0 | 0.3 | not resolved | vibrates |
| 300 | Rb | 72 | 72 | 0.11 | 0.0331 ± 0.0006 | 2.62 ± 0.04 | 0 | 0 | 0.3 | not resolved | vibrates |
| 450 | Cu | 48 | 43 | 0.16 | 0.0537 ± 0.0018 | 4.24 ± 0.14 | 0 | 0 | 0.7 | not resolved | vibrates |
| 450 | Se | 24 | 24 | 0.16 | 0.0319 ± 0.0010 | 2.52 ± 0.08 | 0 | 0 | 0.3 | not resolved | vibrates |
| 450 | Br | 72 | 72 | 0.16 | 0.0548 ± 0.0010 | 4.33 ± 0.08 | 0 | 0 | 0.3 | not resolved | vibrates |
| 450 | Rb | 72 | 72 | 0.16 | 0.0554 ± 0.0009 | 4.38 ± 0.07 | 0 | 0 | 0.4 | not resolved | vibrates |
| 600 | Cu | 48 | 3 | 0.97 | none | none | 27 | 3 | 7.7 | 3.44e-6 ± 6.13e-7 | diffuses |
| 600 | Se | 24 | 21 | 0.44 | 0.0876 ± 0.0049 | 6.92 ± 0.39 | 0 | 0 | 1.3 | not resolved | vibrates |
| 600 | Br | 72 | 70 | 0.18 | 0.0775 ± 0.0016 | 6.12 ± 0.12 | 0 | 0 | 1.1 | not resolved | vibrates |
| 600 | Rb | 72 | 71 | 0.19 | 0.0769 ± 0.0015 | 6.07 ± 0.12 | 0 | 0 | 0.9 | not resolved | vibrates |
| 725 | Cu | 48 | 0 | 1.17 | none | none | 43 | 15 | 9.6 | 1.13e-5 ± 1.26e-6 | diffuses |
| 725 | Se | 24 | 0 | 2.21 | none | none | 23 | 0 | 3.3 | at most 3.43e-6 ± 1.41e-7 | changes place |
| 725 | Br | 72 | 58 | 0.46 | 0.1040 ± 0.0043 | 8.21 ± 0.34 | 0 | 0 | 1.7 | not resolved | vibrates |
| 725 | Rb | 72 | 61 | 0.48 | 0.1063 ± 0.0044 | 8.39 ± 0.35 | 3 | 0 | 5.5 | not resolved | changes place |
| 875 | Cu | 48 | 0 | 1.12 | none | none | 45 | 21 | 10.8 | 1.63e-5 ± 1.83e-6 | diffuses |
| 875 | Se | 24 | 0 | 0.88 | none | none | 10 | 0 | 2.6 | at most 1.89e-6 ± 1.99e-7 | changes place |
| 875 | Br | 72 | 42 | 0.58 | 0.1258 ± 0.0037 | 9.94 ± 0.29 | 5 | 0 | 3.3 | not resolved | changes place |
| 875 | Rb | 72 | 41 | 0.62 | 0.1231 ± 0.0041 | 9.72 ± 0.32 | 3 | 0 | 4.0 | not resolved | changes place |

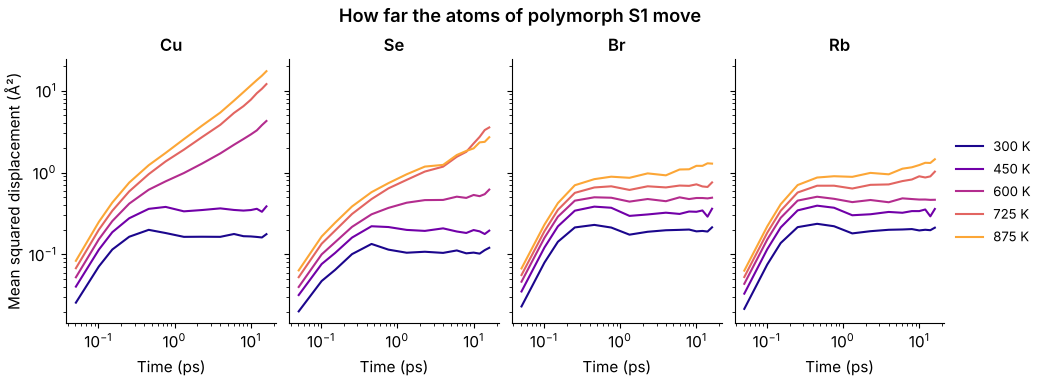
Each element's mean squared displacement against time in polymorph S1, with no defects put in. A level line is bounded motion, such as vibration or a group's turning, and one that keeps rising is hopping, diffusion or the sliding of layers or chains.

### Radial distributions

g(r) is the density of one element's atoms at a distance r from another's, over their mean density. It was gathered in the mean cell in steps of 0.05 Å, and is printed in steps of 0.1 Å from the first that isn't empty.

At 300 K:

| r (Å) | Cu–Cu | Cu–Se | Cu–Br | Cu–Rb | Se–Se | Se–Br | Se–Rb | Br–Br | Br–Rb | Rb–Rb |
| --- | --- | --- | --- | --- | --- | --- | --- | --- | --- | --- |
| 2.15 | 0 | 0.78 | 0 | 0 | 0 | 0 | 0 | 0 | 0 | 0 |
| 2.25 | 0.02 | 20.01 | 0.03 | 0 | 0 | 0 | 0 | 0 | 0 | 0 |
| 2.35 | 1.12 | 43.20 | 0.52 | 0 | 0 | 0 | 0 | 0 | 0 | 0 |
| 2.45 | 8.61 | 18.73 | 1.25 | 0 | 0 | 0 | 0 | 0 | 0 | 0 |
| 2.55 | 20.32 | 3.86 | 0.96 | 0 | 0 | 0 | 0 | 0 | 0 | 0 |
| 2.65 | 23.05 | 0.38 | 0.39 | 0 | 0 | 0 | 0 | 0 | 0 | 0 |
| 2.75 | 17.39 | 0.11 | 0.09 | 0 | 0 | 0 | 0 | 0 | 0 | 0 |
| 2.85 | 10.49 | 0.03 | 0 | 0 | 0 | 0 | 0 | 0 | 0 | 0 |
| 2.95 | 5.94 | 0.16 | 0 | 0 | 0 | 0 | 0 | 0 | 0.02 | 0 |
| 3.05 | 3.82 | 0.22 | 0 | 0 | 0 | 0 | 0 | 0 | 0.26 | 0 |
| 3.15 | 2.93 | 0.42 | 0 | 0 | 0 | 0 | 0.14 | 0 | 1.97 | 0 |
| 3.25 | 2.99 | 0.72 | 0 | 0 | 0.04 | 0 | 0.55 | 0 | 5.73 | 0 |
| 3.35 | 2.62 | 1.40 | 0.01 | 0 | 0 | 0.02 | 1.32 | 0 | 8.94 | 0 |
| 3.45 | 2.16 | 2.12 | 0.01 | 0.01 | 0.41 | 0.05 | 1.71 | 0 | 8.85 | 0 |
| 3.55 | 1.52 | 3.43 | 0.02 | 0.01 | 1.69 | 0.23 | 1.46 | 0 | 6.60 | 0 |
| 3.65 | 1.03 | 4.80 | 0.09 | 0.05 | 4.10 | 0.77 | 1.05 | 0 | 3.58 | 0 |
| 3.75 | 1.42 | 6.04 | 0.11 | 0.12 | 7.15 | 1.09 | 0.71 | 0 | 1.64 | 0 |
| 3.85 | 2.10 | 6.11 | 0.20 | 0.20 | 7.25 | 1.29 | 0.47 | 0 | 0.60 | 0 |
| 3.95 | 3.42 | 6.36 | 0.27 | 0.34 | 6.15 | 0.92 | 0.39 | 0.02 | 0.23 | 0 |
| 4.05 | 4.05 | 6.08 | 0.19 | 0.40 | 3.52 | 0.73 | 0.34 | 0.03 | 0.09 | 0.01 |
| 4.15 | 3.75 | 5.72 | 0.26 | 0.43 | 1.58 | 0.27 | 0.29 | 0.10 | 0.03 | 0.03 |
| 4.25 | 3.48 | 5.18 | 0.25 | 0.43 | 1.18 | 0.11 | 0.21 | 0.28 | 0.01 | 0.17 |
| 4.35 | 2.92 | 4.39 | 0.23 | 0.42 | 2.46 | 0.08 | 0.20 | 0.71 | 0 | 0.54 |
| 4.45 | 2.65 | 3.92 | 0.25 | 0.34 | 10.44 | 0.16 | 0.09 | 1.50 | 0 | 1.16 |
| 4.55 | 2.52 | 3.76 | 0.25 | 0.34 | 17.66 | 0.24 | 0.08 | 2.74 | 0 | 2.45 |
| 4.65 | 2.57 | 4.07 | 0.31 | 0.31 | 15.83 | 0.28 | 0.04 | 4.59 | 0 | 4.23 |
| 4.75 | 3.28 | 4.06 | 0.40 | 0.33 | 10.14 | 0.36 | 0.04 | 5.86 | 0 | 5.88 |
| 4.85 | 4.09 | 4.27 | 0.44 | 0.36 | 7.79 | 0.33 | 0.01 | 6.31 | 0 | 6.55 |
| 4.95 | 4.47 | 4.14 | 0.47 | 0.48 | 5.79 | 0.36 | 0.03 | 5.93 | 0 | 6.15 |
| 5.05 | 4.74 | 4.38 | 0.42 | 0.59 | 3.96 | 0.41 | 0.05 | 4.39 | 0.02 | 4.64 |
| 5.15 | 5.17 | 4.12 | 0.25 | 0.61 | 2.43 | 0.40 | 0.08 | 2.75 | 0.03 | 2.91 |
| 5.25 | 4.85 | 3.61 | 0.16 | 0.68 | 2.10 | 0.43 | 0.19 | 1.47 | 0.09 | 1.50 |
| 5.35 | 4.20 | 3.07 | 0.10 | 0.82 | 1.94 | 0.45 | 0.29 | 0.65 | 0.21 | 0.69 |
| 5.45 | 3.33 | 2.56 | 0.08 | 0.87 | 1.97 | 0.49 | 0.37 | 0.24 | 0.45 | 0.31 |
| 5.55 | 2.84 | 2.15 | 0.11 | 0.93 | 1.12 | 0.49 | 0.45 | 0.06 | 0.82 | 0.10 |
| 5.65 | 2.95 | 1.94 | 0.18 | 0.87 | 0.77 | 0.57 | 0.47 | 0.02 | 1.29 | 0.04 |
| 5.75 | 3.47 | 1.98 | 0.36 | 0.76 | 0.36 | 0.52 | 0.54 | 0 | 1.82 | 0.01 |
| 5.85 | 3.47 | 2.12 | 0.49 | 0.61 | 0.05 | 0.54 | 0.57 | 0 | 2.36 | 0 |
| 5.95 | 3.43 | 2.33 | 0.64 | 0.52 | 0.02 | 0.63 | 0.60 | 0 | 2.48 | 0 |

At 450 K:

| r (Å) | Cu–Cu | Cu–Se | Cu–Br | Cu–Rb | Se–Se | Se–Br | Se–Rb | Br–Br | Br–Rb | Rb–Rb |
| --- | --- | --- | --- | --- | --- | --- | --- | --- | --- | --- |
| 2.05 | 0 | 0.05 | 0 | 0 | 0 | 0 | 0 | 0 | 0 | 0 |
| 2.15 | 0 | 2.66 | 0 | 0 | 0 | 0 | 0 | 0 | 0 | 0 |
| 2.25 | 0.30 | 21.09 | 0.08 | 0 | 0 | 0 | 0 | 0 | 0 | 0 |
| 2.35 | 2.81 | 34.91 | 0.59 | 0 | 0 | 0 | 0 | 0 | 0 | 0 |
| 2.45 | 10.61 | 20.96 | 1.11 | 0 | 0 | 0 | 0 | 0 | 0 | 0 |
| 2.55 | 16.96 | 6.51 | 0.84 | 0 | 0 | 0 | 0 | 0 | 0 | 0 |
| 2.65 | 17.95 | 1.71 | 0.45 | 0 | 0 | 0 | 0 | 0 | 0 | 0 |
| 2.75 | 14.83 | 0.52 | 0.13 | 0 | 0 | 0 | 0 | 0 | 0 | 0 |
| 2.85 | 10.25 | 0.35 | 0.05 | 0 | 0 | 0 | 0 | 0 | 0.01 | 0 |
| 2.95 | 7.50 | 0.59 | 0.01 | 0 | 0 | 0 | 0 | 0 | 0.11 | 0 |
| 3.05 | 5.12 | 0.70 | 0.01 | 0 | 0 | 0 | 0.05 | 0 | 0.87 | 0 |
| 3.15 | 3.83 | 0.74 | 0 | 0 | 0 | 0.01 | 0.27 | 0 | 2.86 | 0 |
| 3.25 | 3.58 | 1.29 | 0.02 | 0 | 0.08 | 0.01 | 0.72 | 0 | 5.72 | 0 |
| 3.35 | 2.73 | 1.53 | 0.02 | 0.01 | 0.04 | 0.04 | 1.13 | 0 | 7.31 | 0 |
| 3.45 | 2.53 | 2.14 | 0.06 | 0.02 | 0.91 | 0.12 | 1.39 | 0 | 7.33 | 0 |
| 3.55 | 2.43 | 3.00 | 0.09 | 0.04 | 1.48 | 0.31 | 1.24 | 0 | 5.70 | 0 |
| 3.65 | 2.04 | 3.77 | 0.13 | 0.09 | 2.59 | 0.68 | 1.09 | 0 | 3.93 | 0 |
| 3.75 | 2.10 | 4.60 | 0.15 | 0.18 | 4.68 | 0.99 | 0.86 | 0 | 2.35 | 0 |
| 3.85 | 2.39 | 5.43 | 0.20 | 0.21 | 5.96 | 1.09 | 0.74 | 0.02 | 1.25 | 0.01 |
| 3.95 | 2.66 | 5.50 | 0.18 | 0.38 | 5.97 | 1.01 | 0.43 | 0.03 | 0.64 | 0.02 |
| 4.05 | 3.22 | 5.88 | 0.21 | 0.35 | 4.38 | 0.70 | 0.36 | 0.10 | 0.31 | 0.08 |
| 4.15 | 3.78 | 5.37 | 0.22 | 0.37 | 3.42 | 0.40 | 0.29 | 0.26 | 0.14 | 0.17 |
| 4.25 | 3.34 | 5.46 | 0.19 | 0.46 | 3.53 | 0.22 | 0.22 | 0.59 | 0.07 | 0.49 |
| 4.35 | 3.04 | 4.91 | 0.24 | 0.45 | 5.51 | 0.19 | 0.12 | 1.09 | 0.04 | 0.92 |
| 4.45 | 2.69 | 4.74 | 0.22 | 0.42 | 10.95 | 0.24 | 0.08 | 1.87 | 0.02 | 1.71 |
| 4.55 | 2.66 | 4.46 | 0.27 | 0.39 | 16.05 | 0.22 | 0.07 | 2.89 | 0.01 | 2.60 |
| 4.65 | 2.80 | 4.18 | 0.36 | 0.39 | 14.71 | 0.29 | 0.06 | 3.88 | 0.01 | 3.62 |
| 4.75 | 2.93 | 4.11 | 0.39 | 0.40 | 9.31 | 0.29 | 0.03 | 4.71 | 0.01 | 4.71 |
| 4.85 | 3.55 | 3.92 | 0.42 | 0.43 | 6.23 | 0.32 | 0.04 | 5.33 | 0.01 | 5.25 |
| 4.95 | 4.23 | 4.00 | 0.40 | 0.48 | 4.81 | 0.40 | 0.05 | 4.90 | 0.02 | 5.12 |
| 5.05 | 4.47 | 3.81 | 0.33 | 0.51 | 3.86 | 0.39 | 0.08 | 4.29 | 0.06 | 4.33 |
| 5.15 | 4.39 | 3.76 | 0.26 | 0.61 | 3.18 | 0.38 | 0.15 | 3.14 | 0.11 | 3.29 |
| 5.25 | 4.42 | 3.44 | 0.21 | 0.66 | 2.74 | 0.36 | 0.18 | 2.05 | 0.20 | 2.30 |
| 5.35 | 4.26 | 3.19 | 0.16 | 0.78 | 2.23 | 0.44 | 0.25 | 1.35 | 0.34 | 1.40 |
| 5.45 | 4.15 | 2.80 | 0.13 | 0.80 | 2.04 | 0.43 | 0.32 | 0.73 | 0.61 | 0.78 |
| 5.55 | 3.64 | 2.50 | 0.21 | 0.87 | 1.45 | 0.42 | 0.39 | 0.36 | 0.85 | 0.41 |
| 5.65 | 3.46 | 2.14 | 0.29 | 0.83 | 1.10 | 0.44 | 0.46 | 0.16 | 1.23 | 0.18 |
| 5.75 | 3.19 | 2.12 | 0.32 | 0.70 | 0.57 | 0.48 | 0.53 | 0.06 | 1.55 | 0.08 |
| 5.85 | 3.22 | 2.12 | 0.50 | 0.63 | 0.28 | 0.63 | 0.54 | 0.02 | 1.88 | 0.04 |
| 5.95 | 3.40 | 2.38 | 0.52 | 0.55 | 0.12 | 0.59 | 0.58 | 0.01 | 2.04 | 0.01 |

At 600 K:

| r (Å) | Cu–Cu | Cu–Se | Cu–Br | Cu–Rb | Se–Se | Se–Br | Se–Rb | Br–Br | Br–Rb | Rb–Rb |
| --- | --- | --- | --- | --- | --- | --- | --- | --- | --- | --- |
| 2.05 | 0 | 0.02 | 0 | 0 | 0 | 0 | 0 | 0 | 0 | 0 |
| 2.15 | 0.02 | 2.57 | 0 | 0 | 0 | 0 | 0 | 0 | 0 | 0 |
| 2.25 | 0.51 | 16.05 | 0.15 | 0 | 0 | 0 | 0 | 0 | 0 | 0 |
| 2.35 | 4.18 | 27.17 | 0.61 | 0 | 0 | 0 | 0 | 0 | 0 | 0 |
| 2.45 | 9.61 | 23.79 | 0.86 | 0 | 0 | 0 | 0 | 0 | 0 | 0 |
| 2.55 | 14.87 | 13.13 | 0.67 | 0 | 0 | 0 | 0 | 0 | 0 | 0 |
| 2.65 | 14.90 | 6.58 | 0.41 | 0 | 0 | 0 | 0 | 0 | 0 | 0 |
| 2.75 | 13.62 | 4.02 | 0.22 | 0 | 0 | 0 | 0 | 0 | 0 | 0 |
| 2.85 | 11.41 | 2.51 | 0.14 | 0 | 0 | 0 | 0 | 0 | 0.03 | 0 |
| 2.95 | 8.05 | 1.72 | 0.09 | 0 | 0 | 0 | 0.01 | 0 | 0.25 | 0 |
| 3.05 | 5.72 | 1.75 | 0.06 | 0 | 0 | 0 | 0.11 | 0 | 1.24 | 0 |
| 3.15 | 5.15 | 1.58 | 0.05 | 0.01 | 0.04 | 0.01 | 0.29 | 0 | 3.30 | 0 |
| 3.25 | 3.72 | 1.76 | 0.06 | 0 | 0.20 | 0.01 | 0.54 | 0 | 5.36 | 0 |
| 3.35 | 3.44 | 2.07 | 0.05 | 0.03 | 0.48 | 0.10 | 0.92 | 0 | 6.51 | 0 |
| 3.45 | 3.19 | 2.01 | 0.07 | 0.05 | 1.08 | 0.25 | 1.23 | 0 | 6.34 | 0 |
| 3.55 | 2.69 | 2.24 | 0.07 | 0.14 | 1.66 | 0.43 | 1.20 | 0.01 | 5.35 | 0 |
| 3.65 | 2.83 | 2.77 | 0.08 | 0.16 | 2.94 | 0.60 | 1.04 | 0.01 | 3.93 | 0.01 |
| 3.75 | 2.66 | 3.04 | 0.08 | 0.23 | 3.63 | 0.82 | 0.91 | 0 | 2.54 | 0 |
| 3.85 | 2.72 | 3.81 | 0.11 | 0.28 | 5.22 | 1.07 | 0.74 | 0.02 | 1.49 | 0.03 |
| 3.95 | 3.06 | 4.10 | 0.09 | 0.29 | 5.98 | 0.86 | 0.58 | 0.11 | 0.93 | 0.05 |
| 4.05 | 3.25 | 4.75 | 0.16 | 0.40 | 6.17 | 0.83 | 0.45 | 0.20 | 0.55 | 0.14 |
| 4.15 | 3.31 | 5.07 | 0.19 | 0.43 | 7.49 | 0.53 | 0.26 | 0.46 | 0.31 | 0.31 |
| 4.25 | 3.71 | 5.05 | 0.21 | 0.50 | 8.27 | 0.49 | 0.19 | 0.73 | 0.18 | 0.61 |
| 4.35 | 3.96 | 4.82 | 0.22 | 0.46 | 8.77 | 0.32 | 0.13 | 1.40 | 0.10 | 1.19 |
| 4.45 | 3.87 | 4.97 | 0.25 | 0.42 | 10.46 | 0.27 | 0.11 | 1.99 | 0.05 | 1.79 |
| 4.55 | 3.62 | 4.75 | 0.26 | 0.43 | 12.41 | 0.27 | 0.10 | 2.78 | 0.03 | 2.53 |
| 4.65 | 3.73 | 4.65 | 0.34 | 0.48 | 12.15 | 0.25 | 0.11 | 3.52 | 0.01 | 3.63 |
| 4.75 | 3.78 | 4.66 | 0.37 | 0.45 | 8.42 | 0.24 | 0.13 | 4.18 | 0.03 | 4.11 |
| 4.85 | 3.98 | 3.90 | 0.38 | 0.42 | 5.87 | 0.28 | 0.10 | 4.41 | 0.03 | 4.51 |
| 4.95 | 4.03 | 3.98 | 0.35 | 0.43 | 4.34 | 0.24 | 0.11 | 4.26 | 0.05 | 4.44 |
| 5.05 | 4.12 | 3.71 | 0.41 | 0.49 | 2.69 | 0.28 | 0.16 | 4.03 | 0.10 | 4.02 |
| 5.15 | 3.98 | 3.62 | 0.33 | 0.54 | 2.18 | 0.37 | 0.20 | 3.25 | 0.15 | 3.44 |
| 5.25 | 4.31 | 2.96 | 0.30 | 0.56 | 1.84 | 0.33 | 0.20 | 2.42 | 0.28 | 2.45 |
| 5.35 | 3.88 | 3.02 | 0.31 | 0.62 | 1.55 | 0.31 | 0.25 | 1.70 | 0.41 | 1.80 |
| 5.45 | 3.68 | 2.48 | 0.30 | 0.63 | 1.52 | 0.33 | 0.33 | 1.08 | 0.61 | 1.04 |
| 5.55 | 3.76 | 2.46 | 0.38 | 0.70 | 1.52 | 0.39 | 0.31 | 0.55 | 0.86 | 0.61 |
| 5.65 | 3.10 | 2.55 | 0.36 | 0.66 | 1.10 | 0.39 | 0.40 | 0.31 | 1.19 | 0.35 |
| 5.75 | 2.96 | 2.63 | 0.42 | 0.67 | 1.08 | 0.49 | 0.44 | 0.16 | 1.41 | 0.21 |
| 5.85 | 3.04 | 2.77 | 0.51 | 0.65 | 0.82 | 0.55 | 0.48 | 0.08 | 1.67 | 0.07 |
| 5.95 | 2.92 | 3.19 | 0.52 | 0.61 | 0.74 | 0.60 | 0.56 | 0.04 | 1.76 | 0.05 |

At 725 K:

| r (Å) | Cu–Cu | Cu–Se | Cu–Br | Cu–Rb | Se–Se | Se–Br | Se–Rb | Br–Br | Br–Rb | Rb–Rb |
| --- | --- | --- | --- | --- | --- | --- | --- | --- | --- | --- |
| 2.05 | 0 | 0.22 | 0 | 0 | 0 | 0 | 0 | 0 | 0 | 0 |
| 2.15 | 0.14 | 3.48 | 0.05 | 0 | 0 | 0 | 0 | 0 | 0 | 0 |
| 2.25 | 1.34 | 16.23 | 0.28 | 0 | 0 | 0 | 0 | 0 | 0 | 0 |
| 2.35 | 5.41 | 24.75 | 0.82 | 0 | 0 | 0 | 0 | 0 | 0 | 0 |
| 2.45 | 10.43 | 21.93 | 0.65 | 0 | 0 | 0 | 0 | 0 | 0 | 0 |
| 2.55 | 12.39 | 14.01 | 0.52 | 0 | 0 | 0 | 0 | 0 | 0 | 0 |
| 2.65 | 13.41 | 8.47 | 0.35 | 0 | 0 | 0 | 0 | 0 | 0 | 0 |
| 2.75 | 11.54 | 5.12 | 0.27 | 0 | 0 | 0 | 0 | 0 | 0 | 0 |
| 2.85 | 9.36 | 3.41 | 0.18 | 0 | 0 | 0 | 0.01 | 0 | 0.05 | 0 |
| 2.95 | 7.61 | 2.40 | 0.06 | 0 | 0 | 0 | 0.03 | 0 | 0.37 | 0 |
| 3.05 | 5.75 | 1.99 | 0.05 | 0.02 | 0 | 0 | 0.15 | 0 | 1.60 | 0 |
| 3.15 | 5.02 | 2.11 | 0.08 | 0.01 | 0.17 | 0.01 | 0.40 | 0 | 3.46 | 0 |
| 3.25 | 4.17 | 1.92 | 0.05 | 0.06 | 0.16 | 0.03 | 0.66 | 0 | 5.27 | 0 |
| 3.35 | 3.74 | 2.23 | 0.07 | 0.04 | 0.49 | 0.13 | 0.72 | 0 | 5.99 | 0 |
| 3.45 | 3.54 | 2.29 | 0.07 | 0.08 | 1.00 | 0.25 | 0.88 | 0 | 5.90 | 0 |
| 3.55 | 3.39 | 2.35 | 0.08 | 0.13 | 1.68 | 0.45 | 0.92 | 0 | 4.93 | 0 |
| 3.65 | 3.17 | 2.69 | 0.08 | 0.22 | 3.59 | 0.47 | 0.94 | 0.02 | 3.71 | 0.01 |
| 3.75 | 3.05 | 2.93 | 0.09 | 0.28 | 4.09 | 0.68 | 0.83 | 0.05 | 2.52 | 0.02 |
| 3.85 | 3.20 | 3.33 | 0.15 | 0.31 | 5.87 | 0.83 | 0.62 | 0.13 | 1.80 | 0.09 |
| 3.95 | 3.25 | 3.78 | 0.15 | 0.34 | 5.99 | 0.95 | 0.49 | 0.22 | 1.14 | 0.16 |
| 4.05 | 3.59 | 4.00 | 0.15 | 0.41 | 6.88 | 0.75 | 0.40 | 0.37 | 0.68 | 0.33 |
| 4.15 | 3.72 | 4.32 | 0.19 | 0.44 | 8.21 | 0.61 | 0.33 | 0.59 | 0.46 | 0.51 |
| 4.25 | 3.97 | 4.58 | 0.19 | 0.39 | 8.76 | 0.46 | 0.23 | 0.97 | 0.27 | 0.88 |
| 4.35 | 3.90 | 4.74 | 0.19 | 0.44 | 10.11 | 0.40 | 0.26 | 1.45 | 0.19 | 1.26 |
| 4.45 | 3.77 | 4.70 | 0.31 | 0.43 | 10.83 | 0.33 | 0.24 | 2.05 | 0.13 | 1.93 |
| 4.55 | 4.21 | 4.56 | 0.25 | 0.46 | 12.42 | 0.31 | 0.21 | 2.71 | 0.08 | 2.64 |
| 4.65 | 3.94 | 4.95 | 0.33 | 0.43 | 9.88 | 0.25 | 0.17 | 3.16 | 0.06 | 3.19 |
| 4.75 | 3.87 | 4.32 | 0.34 | 0.42 | 7.52 | 0.21 | 0.17 | 3.65 | 0.06 | 3.70 |
| 4.85 | 3.89 | 4.22 | 0.37 | 0.41 | 5.64 | 0.22 | 0.18 | 3.97 | 0.07 | 3.96 |
| 4.95 | 3.69 | 4.17 | 0.37 | 0.45 | 3.46 | 0.23 | 0.14 | 4.05 | 0.13 | 3.94 |
| 5.05 | 3.81 | 3.70 | 0.35 | 0.48 | 2.75 | 0.30 | 0.20 | 3.62 | 0.15 | 3.84 |
| 5.15 | 3.95 | 3.29 | 0.34 | 0.55 | 2.35 | 0.23 | 0.17 | 3.08 | 0.22 | 3.07 |
| 5.25 | 3.69 | 3.22 | 0.29 | 0.49 | 1.80 | 0.26 | 0.23 | 2.50 | 0.38 | 2.45 |
| 5.35 | 3.73 | 2.88 | 0.31 | 0.59 | 2.00 | 0.38 | 0.26 | 1.84 | 0.51 | 1.97 |
| 5.45 | 3.23 | 2.85 | 0.35 | 0.58 | 1.54 | 0.40 | 0.35 | 1.33 | 0.65 | 1.30 |
| 5.55 | 3.31 | 2.94 | 0.38 | 0.65 | 1.47 | 0.40 | 0.35 | 0.82 | 0.88 | 0.93 |
| 5.65 | 3.21 | 2.88 | 0.40 | 0.64 | 1.27 | 0.41 | 0.34 | 0.58 | 1.08 | 0.58 |
| 5.75 | 3.17 | 3.00 | 0.44 | 0.60 | 1.06 | 0.46 | 0.41 | 0.34 | 1.28 | 0.38 |
| 5.85 | 3.06 | 3.00 | 0.46 | 0.58 | 0.88 | 0.55 | 0.48 | 0.18 | 1.46 | 0.20 |
| 5.95 | 2.84 | 3.29 | 0.57 | 0.57 | 0.94 | 0.55 | 0.58 | 0.12 | 1.52 | 0.11 |

At 875 K:

| r (Å) | Cu–Cu | Cu–Se | Cu–Br | Cu–Rb | Se–Se | Se–Br | Se–Rb | Br–Br | Br–Rb | Rb–Rb |
| --- | --- | --- | --- | --- | --- | --- | --- | --- | --- | --- |
| 2.05 | 0 | 0.38 | 0.01 | 0 | 0 | 0 | 0 | 0 | 0 | 0 |
| 2.15 | 0.19 | 4.62 | 0.09 | 0 | 0 | 0 | 0 | 0 | 0 | 0 |
| 2.25 | 2.03 | 15.87 | 0.47 | 0 | 0 | 0 | 0 | 0 | 0 | 0 |
| 2.35 | 5.79 | 23.49 | 0.79 | 0 | 0 | 0 | 0 | 0 | 0 | 0 |
| 2.45 | 9.34 | 21.16 | 0.68 | 0 | 0 | 0 | 0 | 0 | 0 | 0 |
| 2.55 | 12.10 | 14.72 | 0.49 | 0 | 0 | 0 | 0 | 0 | 0 | 0 |
| 2.65 | 11.82 | 8.77 | 0.36 | 0 | 0 | 0 | 0 | 0 | 0 | 0 |
| 2.75 | 10.01 | 5.04 | 0.20 | 0 | 0 | 0 | 0 | 0 | 0.01 | 0 |
| 2.85 | 8.58 | 3.46 | 0.15 | 0 | 0 | 0 | 0.02 | 0 | 0.11 | 0 |
| 2.95 | 7.62 | 2.69 | 0.09 | 0.01 | 0 | 0 | 0.03 | 0 | 0.64 | 0 |
| 3.05 | 5.98 | 2.54 | 0.11 | 0.03 | 0 | 0 | 0.19 | 0 | 1.93 | 0 |
| 3.15 | 5.10 | 2.34 | 0.07 | 0.06 | 0.09 | 0.04 | 0.40 | 0 | 3.52 | 0 |
| 3.25 | 4.49 | 2.48 | 0.11 | 0.09 | 0 | 0.06 | 0.61 | 0 | 4.91 | 0 |
| 3.35 | 3.98 | 2.18 | 0.05 | 0.17 | 0.35 | 0.15 | 0.73 | 0.01 | 5.41 | 0 |
| 3.45 | 3.76 | 2.19 | 0.09 | 0.21 | 0.69 | 0.27 | 0.90 | 0.02 | 5.12 | 0.01 |
| 3.55 | 3.57 | 2.47 | 0.09 | 0.21 | 1.27 | 0.42 | 0.90 | 0.02 | 4.47 | 0.02 |
| 3.65 | 3.76 | 2.63 | 0.07 | 0.26 | 2.56 | 0.57 | 0.87 | 0.04 | 3.45 | 0.05 |
| 3.75 | 3.35 | 2.92 | 0.11 | 0.27 | 3.65 | 0.77 | 0.79 | 0.13 | 2.73 | 0.07 |
| 3.85 | 3.16 | 3.47 | 0.07 | 0.30 | 4.70 | 0.73 | 0.72 | 0.24 | 2.02 | 0.20 |
| 3.95 | 3.56 | 3.55 | 0.12 | 0.34 | 5.98 | 0.69 | 0.58 | 0.34 | 1.36 | 0.24 |
| 4.05 | 3.74 | 3.65 | 0.13 | 0.41 | 8.09 | 0.69 | 0.40 | 0.49 | 0.98 | 0.40 |
| 4.15 | 3.86 | 4.29 | 0.16 | 0.43 | 8.40 | 0.79 | 0.33 | 0.75 | 0.69 | 0.69 |
| 4.25 | 3.68 | 4.24 | 0.19 | 0.45 | 9.31 | 0.58 | 0.28 | 1.12 | 0.49 | 0.96 |
| 4.35 | 4.01 | 4.34 | 0.22 | 0.45 | 10.50 | 0.47 | 0.25 | 1.42 | 0.35 | 1.33 |
| 4.45 | 3.92 | 4.14 | 0.26 | 0.43 | 11.40 | 0.42 | 0.26 | 1.91 | 0.23 | 1.84 |
| 4.55 | 4.08 | 4.53 | 0.25 | 0.48 | 10.82 | 0.38 | 0.26 | 2.44 | 0.17 | 2.42 |
| 4.65 | 3.98 | 4.32 | 0.30 | 0.40 | 9.60 | 0.29 | 0.21 | 2.86 | 0.12 | 2.89 |
| 4.75 | 3.88 | 4.69 | 0.31 | 0.52 | 7.79 | 0.25 | 0.19 | 3.17 | 0.15 | 3.38 |
| 4.85 | 3.92 | 4.28 | 0.37 | 0.43 | 5.74 | 0.25 | 0.19 | 3.50 | 0.17 | 3.39 |
| 4.95 | 3.69 | 3.78 | 0.37 | 0.48 | 4.37 | 0.21 | 0.17 | 3.59 | 0.17 | 3.32 |
| 5.05 | 3.79 | 3.74 | 0.33 | 0.48 | 3.04 | 0.23 | 0.19 | 3.32 | 0.23 | 3.41 |
| 5.15 | 3.71 | 3.51 | 0.43 | 0.50 | 2.64 | 0.23 | 0.19 | 2.90 | 0.31 | 2.92 |
| 5.25 | 3.64 | 3.20 | 0.41 | 0.52 | 1.88 | 0.31 | 0.25 | 2.57 | 0.41 | 2.55 |
| 5.35 | 3.37 | 3.15 | 0.41 | 0.57 | 1.75 | 0.32 | 0.29 | 2.07 | 0.52 | 2.17 |
| 5.45 | 3.45 | 3.03 | 0.40 | 0.55 | 1.85 | 0.29 | 0.26 | 1.58 | 0.64 | 1.54 |
| 5.55 | 3.06 | 3.21 | 0.43 | 0.58 | 1.21 | 0.31 | 0.34 | 1.26 | 0.80 | 1.21 |
| 5.65 | 3.11 | 2.83 | 0.44 | 0.55 | 1.15 | 0.33 | 0.38 | 0.86 | 0.92 | 0.97 |
| 5.75 | 3.08 | 2.85 | 0.50 | 0.57 | 1.26 | 0.42 | 0.45 | 0.64 | 1.10 | 0.61 |
| 5.85 | 3.11 | 3.09 | 0.50 | 0.54 | 1.12 | 0.44 | 0.47 | 0.37 | 1.24 | 0.45 |
| 5.95 | 2.89 | 3.15 | 0.51 | 0.54 | 1.23 | 0.48 | 0.55 | 0.24 | 1.38 | 0.29 |

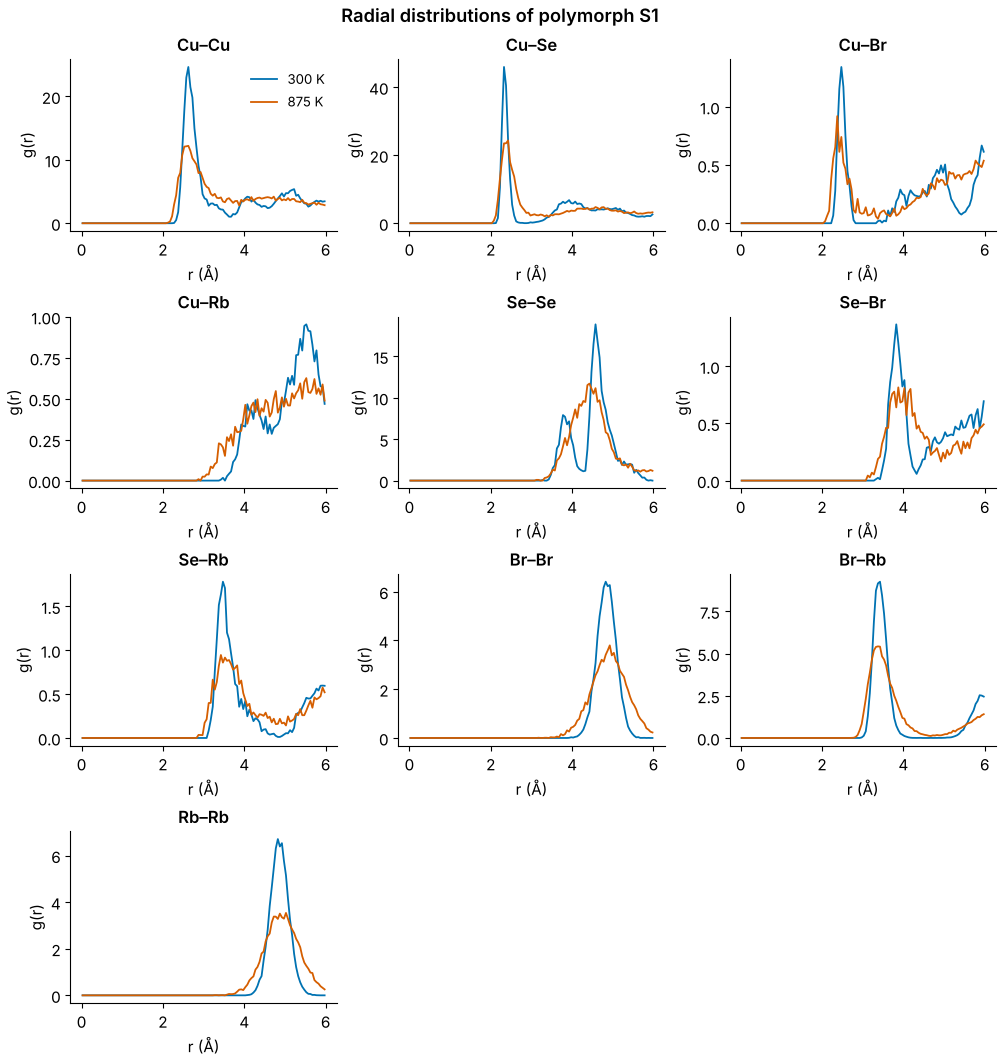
The radial distribution of each pair of elements in polymorph S1, at 300 and 875 K.

The number of neighbours is the integral of 4πr²ρ g(r) out to the minimum after the first peak, on the finer steps. A peak under 0.8 doesn't count, and a pair is left out unless g(r), smoothed, then falls to under 1 and under 0.6 of the peak within the range gathered.

| T (K) | Pair | Peak (Å) | Height | Minimum (Å) | Of the second round the first | Of the first round the second |
| --- | --- | --- | --- | --- | --- | --- |
| 300 | Cu–Se | 2.33 | 45.9 | 2.85 | 2.00 | 4.01 |
| 450 | Cu–Se | 2.33 | 36.0 | 2.85 | 2.03 | 4.06 |
| 300 | Cu–Br | 2.48 | 1.3 | 2.95 | 0.25 | 0.17 |
| 450 | Cu–Br | 2.43 | 1.2 | 3.10 | 0.25 | 0.17 |
| 300 | Se–Br | 3.83 | 1.4 | 4.35 | 1.02 | 0.34 |
| 450 | Se–Br | 3.88 | 1.1 | 4.35 | 1.03 | 0.34 |
| 600 | Se–Br | 3.88 | 1.1 | 4.80 | 1.44 | 0.48 |
| 725 | Se–Br | 3.98 | 1.1 | 4.80 | 1.39 | 0.46 |
| 300 | Se–Rb | 3.48 | 1.8 | 4.90 | 1.50 | 0.50 |
| 450 | Se–Rb | 3.48 | 1.5 | 4.85 | 1.50 | 0.50 |
| 600 | Se–Rb | 3.43 | 1.3 | 4.55 | 1.43 | 0.48 |
| 725 | Se–Rb | 3.68 | 1.0 | 4.85 | 1.48 | 0.49 |
| 875 | Se–Rb | 3.43 | 0.9 | 4.95 | 1.57 | 0.52 |
| 300 | Br–Rb | 3.43 | 9.3 | 4.60 | 5.67 | 5.67 |
| 450 | Br–Rb | 3.38 | 7.8 | 4.75 | 5.67 | 5.67 |
| 600 | Br–Rb | 3.38 | 6.6 | 4.70 | 5.67 | 5.67 |
| 725 | Br–Rb | 3.38 | 6.1 | 4.75 | 5.68 | 5.68 |
| 875 | Br–Rb | 3.38 | 5.4 | 4.70 | 5.65 | 5.65 |

### Vibrational spectra

Each element's spectrum is the power of the Fourier transform of its velocities, in overlapping windows of 4 ps, with the frequencies corrected for the time step. For comparison the 648 harmonic modes of the same box were found at 0 K by finite displacements, up to 9.2 THz, and none is imaginary beyond 0.3i THz. The difference between the two is from expansion and anharmonic motion.

The spectrum of Cu in 1/THz, smoothed by a Gaussian of σ = 0.15 THz, up to 10.4 THz and without the empty rows:

| THz | Harmonic | 300 K | 450 K | 600 K | 725 K | 875 K |
| --- | --- | --- | --- | --- | --- | --- |
| 0.12 | 0.011 | 0.007 | 0.016 | 0.047 | 0.077 | 0.090 |
| 0.38 | 0.014 | 0.024 | 0.047 | 0.079 | 0.122 | 0.123 |
| 0.62 | 0.026 | 0.070 | 0.099 | 0.127 | 0.167 | 0.165 |
| 0.88 | 0.082 | 0.131 | 0.143 | 0.179 | 0.191 | 0.204 |
| 1.12 | 0.167 | 0.162 | 0.161 | 0.206 | 0.202 | 0.222 |
| 1.38 | 0.151 | 0.168 | 0.181 | 0.208 | 0.212 | 0.221 |
| 1.62 | 0.172 | 0.189 | 0.219 | 0.205 | 0.211 | 0.213 |
| 1.88 | 0.220 | 0.211 | 0.222 | 0.203 | 0.207 | 0.210 |
| 2.12 | 0.260 | 0.204 | 0.196 | 0.200 | 0.201 | 0.206 |
| 2.38 | 0.175 | 0.195 | 0.192 | 0.196 | 0.188 | 0.196 |
| 2.62 | 0.218 | 0.194 | 0.196 | 0.196 | 0.176 | 0.182 |
| 2.88 | 0.196 | 0.186 | 0.199 | 0.189 | 0.168 | 0.163 |
| 3.12 | 0.177 | 0.186 | 0.206 | 0.174 | 0.160 | 0.147 |
| 3.38 | 0.234 | 0.201 | 0.202 | 0.156 | 0.144 | 0.135 |
| 3.62 | 0.224 | 0.202 | 0.176 | 0.138 | 0.124 | 0.122 |
| 3.88 | 0.235 | 0.166 | 0.135 | 0.124 | 0.109 | 0.109 |
| 4.12 | 0.169 | 0.113 | 0.098 | 0.110 | 0.094 | 0.097 |
| 4.38 | 0.072 | 0.070 | 0.076 | 0.095 | 0.085 | 0.084 |
| 4.62 | 0.010 | 0.059 | 0.074 | 0.084 | 0.080 | 0.075 |
| 4.88 | 0.008 | 0.076 | 0.076 | 0.076 | 0.076 | 0.070 |
| 5.12 | 0.074 | 0.081 | 0.069 | 0.071 | 0.073 | 0.065 |
| 5.38 | 0.135 | 0.061 | 0.057 | 0.069 | 0.070 | 0.062 |
| 5.62 | 0.058 | 0.045 | 0.051 | 0.067 | 0.066 | 0.062 |
| 5.88 | 0.032 | 0.043 | 0.051 | 0.066 | 0.062 | 0.062 |
| 6.12 | 0.021 | 0.048 | 0.053 | 0.065 | 0.060 | 0.059 |
| 6.38 | 0.032 | 0.060 | 0.054 | 0.061 | 0.059 | 0.058 |
| 6.62 | 0.057 | 0.063 | 0.049 | 0.056 | 0.057 | 0.057 |
| 6.88 | 0.066 | 0.051 | 0.045 | 0.053 | 0.056 | 0.054 |
| 7.12 | 0.028 | 0.050 | 0.049 | 0.050 | 0.055 | 0.052 |
| 7.38 | 0.014 | 0.068 | 0.059 | 0.051 | 0.055 | 0.052 |
| 7.62 | 0.080 | 0.082 | 0.067 | 0.051 | 0.054 | 0.050 |
| 7.88 | 0.120 | 0.083 | 0.070 | 0.053 | 0.052 | 0.046 |
| 8.12 | 0.088 | 0.085 | 0.072 | 0.054 | 0.046 | 0.041 |
| 8.38 | 0.092 | 0.081 | 0.077 | 0.050 | 0.039 | 0.036 |
| 8.62 | 0.063 | 0.077 | 0.073 | 0.041 | 0.034 | 0.030 |
| 8.88 | 0.083 | 0.078 | 0.058 | 0.031 | 0.028 | 0.024 |
| 9.12 | 0.103 | 0.054 | 0.037 | 0.022 | 0.019 | 0.017 |
| 9.38 | 0.026 | 0.023 | 0.021 | 0.014 | 0.014 | 0.013 |
| 9.62 | 0.001 | 0.010 | 0.013 | 0.010 | 0.010 | 0.011 |
| 9.88 | 0.000 | 0.006 | 0.009 | 0.007 | 0.008 | 0.009 |
| 10.12 | 0.000 | 0.004 | 0.006 | 0.005 | 0.006 | 0.007 |
| 10.38 | 0.000 | 0.003 | 0.005 | 0.004 | 0.005 | 0.006 |

The spectrum of Se in 1/THz, smoothed by a Gaussian of σ = 0.15 THz, up to 10.4 THz and without the empty rows:

| THz | Harmonic | 300 K | 450 K | 600 K | 725 K | 875 K |
| --- | --- | --- | --- | --- | --- | --- |
| 0.12 | 0.014 | 0.006 | 0.011 | 0.021 | 0.031 | 0.032 |
| 0.38 | 0.017 | 0.022 | 0.033 | 0.043 | 0.065 | 0.060 |
| 0.62 | 0.030 | 0.059 | 0.069 | 0.077 | 0.097 | 0.095 |
| 0.88 | 0.083 | 0.106 | 0.111 | 0.114 | 0.116 | 0.121 |
| 1.12 | 0.175 | 0.132 | 0.134 | 0.130 | 0.125 | 0.132 |
| 1.38 | 0.135 | 0.134 | 0.131 | 0.126 | 0.127 | 0.138 |
| 1.62 | 0.126 | 0.125 | 0.130 | 0.122 | 0.127 | 0.143 |
| 1.88 | 0.129 | 0.114 | 0.124 | 0.127 | 0.137 | 0.148 |
| 2.12 | 0.118 | 0.097 | 0.107 | 0.133 | 0.146 | 0.151 |
| 2.38 | 0.072 | 0.087 | 0.098 | 0.129 | 0.141 | 0.142 |
| 2.62 | 0.089 | 0.088 | 0.107 | 0.129 | 0.129 | 0.133 |
| 2.88 | 0.084 | 0.103 | 0.123 | 0.136 | 0.125 | 0.128 |
| 3.12 | 0.115 | 0.119 | 0.128 | 0.136 | 0.130 | 0.127 |
| 3.38 | 0.139 | 0.126 | 0.123 | 0.129 | 0.134 | 0.132 |
| 3.62 | 0.120 | 0.129 | 0.123 | 0.122 | 0.129 | 0.135 |
| 3.88 | 0.128 | 0.131 | 0.119 | 0.123 | 0.123 | 0.136 |
| 4.12 | 0.185 | 0.110 | 0.099 | 0.131 | 0.130 | 0.139 |
| 4.38 | 0.075 | 0.076 | 0.092 | 0.142 | 0.145 | 0.149 |
| 4.62 | 0.008 | 0.100 | 0.126 | 0.155 | 0.156 | 0.162 |
| 4.88 | 0.067 | 0.187 | 0.188 | 0.167 | 0.165 | 0.168 |
| 5.12 | 0.328 | 0.233 | 0.225 | 0.179 | 0.175 | 0.165 |
| 5.38 | 0.259 | 0.200 | 0.226 | 0.196 | 0.177 | 0.157 |
| 5.62 | 0.154 | 0.200 | 0.215 | 0.187 | 0.164 | 0.141 |
| 5.88 | 0.224 | 0.201 | 0.181 | 0.154 | 0.141 | 0.123 |
| 6.12 | 0.161 | 0.148 | 0.132 | 0.129 | 0.117 | 0.105 |
| 6.38 | 0.085 | 0.110 | 0.094 | 0.103 | 0.094 | 0.091 |
| 6.62 | 0.079 | 0.089 | 0.068 | 0.079 | 0.080 | 0.080 |
| 6.88 | 0.084 | 0.063 | 0.054 | 0.067 | 0.071 | 0.073 |
| 7.12 | 0.039 | 0.053 | 0.052 | 0.060 | 0.064 | 0.067 |
| 7.38 | 0.014 | 0.065 | 0.058 | 0.056 | 0.061 | 0.061 |
| 7.62 | 0.072 | 0.077 | 0.065 | 0.054 | 0.057 | 0.055 |
| 7.88 | 0.109 | 0.077 | 0.067 | 0.055 | 0.053 | 0.049 |
| 8.12 | 0.083 | 0.079 | 0.068 | 0.056 | 0.046 | 0.043 |
| 8.38 | 0.093 | 0.077 | 0.072 | 0.051 | 0.039 | 0.037 |
| 8.62 | 0.067 | 0.075 | 0.068 | 0.042 | 0.034 | 0.032 |
| 8.88 | 0.090 | 0.076 | 0.054 | 0.031 | 0.028 | 0.025 |
| 9.12 | 0.112 | 0.051 | 0.035 | 0.022 | 0.020 | 0.019 |
| 9.38 | 0.028 | 0.022 | 0.020 | 0.015 | 0.015 | 0.014 |
| 9.62 | 0.001 | 0.009 | 0.012 | 0.010 | 0.011 | 0.011 |
| 9.88 | 0.000 | 0.006 | 0.008 | 0.008 | 0.008 | 0.009 |
| 10.12 | 0.000 | 0.004 | 0.006 | 0.006 | 0.007 | 0.008 |
| 10.38 | 0.000 | 0.003 | 0.005 | 0.005 | 0.005 | 0.006 |

The spectrum of Br in 1/THz, smoothed by a Gaussian of σ = 0.15 THz, up to 10.4 THz and without the empty rows:

| THz | Harmonic | 300 K | 450 K | 600 K | 725 K | 875 K |
| --- | --- | --- | --- | --- | --- | --- |
| 0.12 | 0.014 | 0.006 | 0.011 | 0.013 | 0.022 | 0.026 |
| 0.38 | 0.022 | 0.035 | 0.042 | 0.045 | 0.066 | 0.073 |
| 0.62 | 0.085 | 0.121 | 0.132 | 0.122 | 0.148 | 0.164 |
| 0.88 | 0.191 | 0.200 | 0.216 | 0.207 | 0.226 | 0.242 |
| 1.12 | 0.213 | 0.240 | 0.265 | 0.268 | 0.285 | 0.290 |
| 1.38 | 0.260 | 0.281 | 0.293 | 0.311 | 0.324 | 0.334 |
| 1.62 | 0.256 | 0.294 | 0.293 | 0.325 | 0.341 | 0.371 |
| 1.88 | 0.222 | 0.319 | 0.340 | 0.367 | 0.388 | 0.416 |
| 2.12 | 0.330 | 0.431 | 0.454 | 0.460 | 0.452 | 0.442 |
| 2.38 | 0.564 | 0.542 | 0.513 | 0.506 | 0.447 | 0.412 |
| 2.62 | 0.550 | 0.532 | 0.465 | 0.444 | 0.372 | 0.325 |
| 2.88 | 0.535 | 0.406 | 0.352 | 0.306 | 0.278 | 0.231 |
| 3.12 | 0.449 | 0.227 | 0.203 | 0.174 | 0.182 | 0.161 |
| 3.38 | 0.150 | 0.098 | 0.099 | 0.101 | 0.112 | 0.110 |
| 3.62 | 0.051 | 0.052 | 0.062 | 0.069 | 0.075 | 0.079 |
| 3.88 | 0.024 | 0.036 | 0.048 | 0.054 | 0.055 | 0.062 |
| 4.12 | 0.007 | 0.028 | 0.039 | 0.045 | 0.043 | 0.050 |
| 4.38 | 0.001 | 0.025 | 0.034 | 0.039 | 0.035 | 0.040 |
| 4.62 | 0.000 | 0.026 | 0.032 | 0.032 | 0.030 | 0.032 |
| 4.88 | 0.002 | 0.030 | 0.028 | 0.025 | 0.025 | 0.025 |
| 5.12 | 0.022 | 0.026 | 0.021 | 0.018 | 0.019 | 0.020 |
| 5.38 | 0.031 | 0.015 | 0.014 | 0.014 | 0.014 | 0.016 |
| 5.62 | 0.010 | 0.007 | 0.009 | 0.011 | 0.010 | 0.013 |
| 5.88 | 0.001 | 0.004 | 0.006 | 0.008 | 0.008 | 0.010 |
| 6.12 | 0.000 | 0.003 | 0.004 | 0.006 | 0.006 | 0.008 |
| 6.38 | 0.000 | 0.002 | 0.003 | 0.004 | 0.005 | 0.006 |
| 6.62 | 0.000 | 0.001 | 0.002 | 0.003 | 0.004 | 0.005 |
| 6.88 | 0.000 | 0.001 | 0.002 | 0.003 | 0.003 | 0.004 |
| 7.12 | 0.000 | 0.001 | 0.001 | 0.002 | 0.003 | 0.003 |
| 7.38 | 0.000 | 0.001 | 0.001 | 0.002 | 0.002 | 0.003 |
| 7.62 | 0.000 | 0.001 | 0.001 | 0.001 | 0.002 | 0.002 |
| 7.88 | 0.000 | 0.000 | 0.001 | 0.001 | 0.001 | 0.002 |
| 8.12 | 0.000 | 0.000 | 0.001 | 0.001 | 0.001 | 0.002 |
| 8.38 | 0.000 | 0.000 | 0.001 | 0.001 | 0.001 | 0.001 |
| 8.62 | 0.000 | 0.000 | 0.000 | 0.001 | 0.001 | 0.001 |
| 8.88 | 0.000 | 0.000 | 0.000 | 0.000 | 0.001 | 0.001 |
| 9.12 | 0.000 | 0.000 | 0.000 | 0.000 | 0.000 | 0.001 |
| 9.38 | 0.000 | 0.000 | 0.000 | 0.000 | 0.000 | 0.001 |

The spectrum of Rb in 1/THz, smoothed by a Gaussian of σ = 0.15 THz, up to 10.4 THz and without the empty rows:

| THz | Harmonic | 300 K | 450 K | 600 K | 725 K | 875 K |
| --- | --- | --- | --- | --- | --- | --- |
| 0.12 | 0.015 | 0.008 | 0.012 | 0.013 | 0.025 | 0.029 |
| 0.38 | 0.025 | 0.041 | 0.045 | 0.046 | 0.073 | 0.081 |
| 0.62 | 0.094 | 0.136 | 0.139 | 0.128 | 0.165 | 0.184 |
| 0.88 | 0.205 | 0.220 | 0.232 | 0.222 | 0.256 | 0.276 |
| 1.12 | 0.231 | 0.266 | 0.297 | 0.301 | 0.331 | 0.337 |
| 1.38 | 0.292 | 0.332 | 0.349 | 0.369 | 0.385 | 0.390 |
| 1.62 | 0.318 | 0.378 | 0.364 | 0.394 | 0.384 | 0.409 |
| 1.88 | 0.327 | 0.383 | 0.379 | 0.397 | 0.378 | 0.413 |
| 2.12 | 0.349 | 0.405 | 0.429 | 0.435 | 0.415 | 0.410 |
| 2.38 | 0.448 | 0.457 | 0.464 | 0.465 | 0.418 | 0.382 |
| 2.62 | 0.464 | 0.476 | 0.435 | 0.418 | 0.352 | 0.312 |
| 2.88 | 0.541 | 0.401 | 0.343 | 0.297 | 0.269 | 0.222 |
| 3.12 | 0.473 | 0.232 | 0.199 | 0.169 | 0.176 | 0.149 |
| 3.38 | 0.155 | 0.093 | 0.093 | 0.092 | 0.103 | 0.099 |
| 3.62 | 0.035 | 0.043 | 0.053 | 0.059 | 0.064 | 0.068 |
| 3.88 | 0.013 | 0.029 | 0.038 | 0.044 | 0.045 | 0.052 |
| 4.12 | 0.003 | 0.023 | 0.029 | 0.035 | 0.033 | 0.041 |
| 4.38 | 0.000 | 0.018 | 0.023 | 0.027 | 0.026 | 0.032 |
| 4.62 | 0.000 | 0.014 | 0.018 | 0.020 | 0.021 | 0.024 |
| 4.88 | 0.000 | 0.011 | 0.014 | 0.016 | 0.017 | 0.017 |
| 5.12 | 0.001 | 0.009 | 0.010 | 0.012 | 0.013 | 0.013 |
| 5.38 | 0.001 | 0.006 | 0.007 | 0.008 | 0.010 | 0.010 |
| 5.62 | 0.001 | 0.004 | 0.005 | 0.006 | 0.007 | 0.008 |
| 5.88 | 0.000 | 0.002 | 0.003 | 0.004 | 0.005 | 0.006 |
| 6.12 | 0.000 | 0.001 | 0.002 | 0.003 | 0.004 | 0.005 |
| 6.38 | 0.000 | 0.001 | 0.002 | 0.002 | 0.003 | 0.004 |
| 6.62 | 0.000 | 0.001 | 0.001 | 0.002 | 0.002 | 0.003 |
| 6.88 | 0.000 | 0.001 | 0.001 | 0.001 | 0.002 | 0.002 |
| 7.12 | 0.000 | 0.000 | 0.001 | 0.001 | 0.001 | 0.002 |
| 7.38 | 0.000 | 0.000 | 0.001 | 0.001 | 0.001 | 0.001 |
| 7.62 | 0.000 | 0.000 | 0.001 | 0.001 | 0.001 | 0.001 |
| 7.88 | 0.000 | 0.000 | 0.000 | 0.001 | 0.001 | 0.001 |
| 8.12 | 0.000 | 0.000 | 0.000 | 0.000 | 0.001 | 0.001 |
| 8.38 | 0.000 | 0.000 | 0.000 | 0.000 | 0.000 | 0.001 |

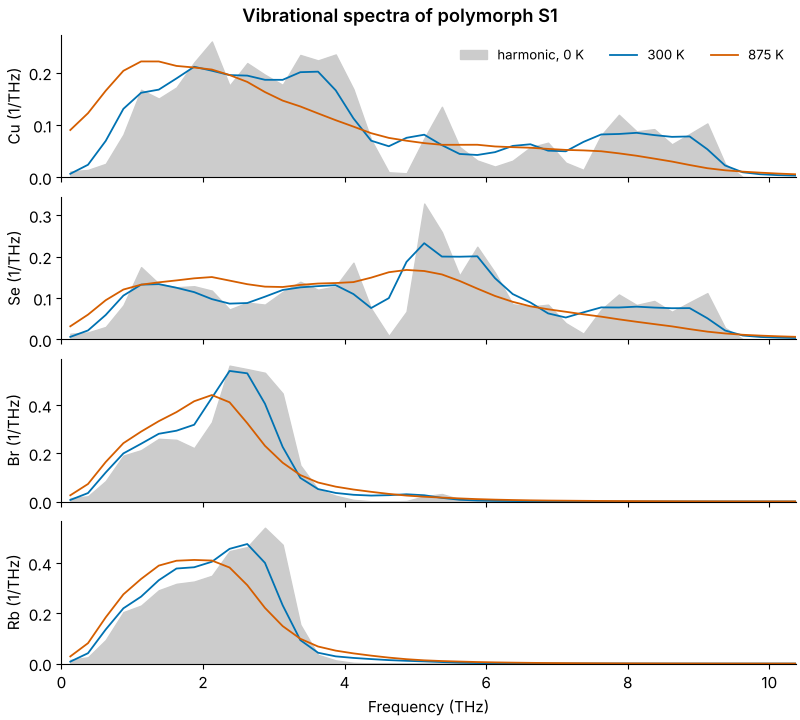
Each element's vibrational spectrum in polymorph S1, from its velocities at 300 and 875 K, over the harmonic spectrum of the same box at 0 K (grey). Each curve has an area of 1.

Each element's mean frequency is the first moment of its spectrum before smoothing, from 0.2 THz to a quarter above the highest harmonic mode. Broad tails count in it, so it can rise while the peaks fall. The table has it in THz, with the error from the scatter between parts of the run, and its change from the harmonic one.

| Element | Harmonic | 300 K | 450 K | 600 K | 725 K | 875 K |
| --- | --- | --- | --- | --- | --- | --- |
| Cu | 4.01 | 3.99 ± 0.03 (−0.5%) | 3.80 ± 0.02 (−5.2%) | 3.53 ± 0.04 (−11.9%) | 3.42 ± 0.03 (−14.7%) | 3.34 ± 0.03 (−16.8%) |
| Se | 4.71 | 4.68 ± 0.01 (−0.6%) | 4.51 ± 0.04 (−4.2%) | 4.30 ± 0.04 (−8.7%) | 4.19 ± 0.04 (−11.1%) | 4.11 ± 0.05 (−12.6%) |
| Br | 2.31 | 2.25 ± 0.01 (−2.8%) | 2.23 ± 0.01 (−3.6%) | 2.23 ± 0.01 (−3.8%) | 2.18 ± 0.02 (−5.8%) | 2.16 ± 0.03 (−6.5%) |
| Rb | 2.21 | 2.12 ± 0.01 (−3.7%) | 2.11 ± 0.01 (−4.3%) | 2.11 ± 0.01 (−4.3%) | 2.06 ± 0.01 (−6.7%) | 2.03 ± 0.01 (−7.9%) |

Further known sources of error: the dynamics' short sampling or drift.

## Ion migration in Rb3Cu2SeBr3, polymorph S1

Barriers to a vacancy's hops by the climbing-image nudged elastic band, and its diffusion by molecular dynamics, in a learned interatomic potential that is given the cell's charge. It asks whether any ion moves easily enough to conduct. Only single vacancies are followed. Interstitials, the cost of making a vacancy, its trapping by dopants, grain boundaries and electronic conduction are left out, and the nuclei are classical. Runs with vacancies were made only for Cu, which needn't be the most mobile ion. One hop of Cu was checked in DFT.

### The cell

The hops below are between the numbered atoms of the cell as the potential relaxed it.

Relaxed again in the learned potential, the cell has 36 atoms, with a = 4.875, b = 6.788 and c = 35.777 Å, α = 90.0°, β = 91.6° and γ = 90.0°. Its volume is 32.874 Å³ per atom, 0.3% less than in r²SCAN+rVV10. This is the smallest cell with its shortest edges, and all directions below refer to it.

(This table is printed above, under “Molecular dynamics of Rb3Cu2SeBr3, polymorph S1”.)

### Hops of a Cu vacancy

Taking out one Cu ion leaves a cell of charge -1, by the nominal charges, and that was given to the potential. The box was 3×2×1 cells, with 216 sites and a width of 13.6 Å. All energies are differences at one charge. In P2_1 the cell's 8 Cu sites are of 4 kinds, with 55 distinct hops of up to 6.5 Å. The shortest, and any others needed to join the sites, were calculated, 24 in all. A longer hop, or a way through another element's sites, can be easier, so the barriers below are upper bounds in that respect.

For each hop both ends were relaxed, and a band of seven images between them was relaxed with its highest image climbing to the saddle, until no nudged force was over 0.03 eV/Å. Each band follows, with the moving ion's fractional coordinates. Energies are measured from the lowest point of all the bands, which is the vacancy's lowest form and can lie between two sites. A band can settle on a ridge or fail to converge, so those that failed, and those within 0.25 eV of the highest crossing, were tried twice more from other starts. The lowest is kept.

Hop 1 takes the ion from the site of atom 6 in cell [0 0 0] to that of atom 1. At the highest image its neighbours are Se at 2.31, Se at 2.42, Cu at 2.51, Cu at 2.52, Cu at 2.61, Cu at 2.96 Å. The tries that converged had saddles at 0.206, 0.209 and 0.206 eV.

| Path (Å) | x | y | z | Energy (eV) |
| --- | --- | --- | --- | --- |
| 0.00 | 0.296 | 0.717 | 0.487 | 0.082 |
| 0.66 | 0.297 | 0.691 | 0.482 | 0.108 |
| 1.31 | 0.306 | 0.639 | 0.474 | 0.167 |
| 1.95 | 0.290 | 0.600 | 0.461 | 0.206 |
| 2.29 | 0.275 | 0.580 | 0.453 | 0.176 |
| 2.64 | 0.262 | 0.560 | 0.447 | 0.125 |
| 3.00 | 0.252 | 0.542 | 0.440 | 0.066 |
| 3.37 | 0.245 | 0.531 | 0.437 | 0.021 |
| 3.76 | 0.240 | 0.524 | 0.434 | 0.002 |

Hop 2 takes the ion from the site of atom 7 in cell [−1 0 0] to that of atom 6. At the highest image its neighbours are Se at 2.32, Se at 2.39, Cu at 2.60, Cu at 2.72, Cu at 2.79, Cu at 3.00 Å. The tries that converged had saddles at 0.149, 0.148 and 0.148 eV.

| Path (Å) | x | y | z | Energy (eV) |
| --- | --- | --- | --- | --- |
| 0.00 | -0.128 | 0.790 | 0.506 | 0.001 |
| 0.35 | -0.091 | 0.778 | 0.508 | 0.013 |
| 0.69 | -0.053 | 0.767 | 0.510 | 0.032 |
| 1.03 | -0.014 | 0.759 | 0.510 | 0.054 |
| 1.35 | 0.033 | 0.754 | 0.507 | 0.105 |
| 1.68 | 0.087 | 0.752 | 0.502 | 0.148 |
| 2.08 | 0.151 | 0.751 | 0.497 | 0.111 |
| 2.49 | 0.212 | 0.749 | 0.493 | 0.069 |
| 2.89 | 0.241 | 0.742 | 0.491 | 0.073 |

Hop 3 takes the ion from the site of atom 3 in cell [0 0 0] to that of atom 1. At the highest image its neighbours are Se at 2.35, Cu at 2.50, Cu at 2.52, Se at 2.57, Cu at 2.72, Cu at 2.72 Å. The tries that converged had saddles at 0.286, 0.287 and 0.286 eV.

| Path (Å) | x | y | z | Energy (eV) |
| --- | --- | --- | --- | --- |
| 0.00 | 0.191 | 0.337 | 0.501 | 0.081 |
| 0.99 | 0.179 | 0.326 | 0.499 | 0.070 |
| 1.99 | 0.173 | 0.369 | 0.490 | 0.177 |
| 2.98 | 0.187 | 0.422 | 0.473 | 0.286 |
| 3.56 | 0.199 | 0.440 | 0.460 | 0.244 |
| 4.12 | 0.213 | 0.460 | 0.447 | 0.171 |
| 4.69 | 0.227 | 0.481 | 0.437 | 0.091 |
| 5.25 | 0.229 | 0.494 | 0.434 | 0.073 |
| 5.81 | 0.230 | 0.501 | 0.433 | 0.071 |

Hop 4 takes the ion from the site of atom 8 in cell [0 0 0] to that of atom 3. At the highest image its neighbours are Se at 2.35, Se at 2.42, Cu at 2.63, Cu at 2.81, Se at 2.92, Cu at 2.93 Å. The tries that converged had saddles at 0.126, 0.126 and 0.126 eV.

| Path (Å) | x | y | z | Energy (eV) |
| --- | --- | --- | --- | --- |
| 0.00 | 0.653 | 0.258 | 0.515 | 0.071 |
| 0.46 | 0.640 | 0.271 | 0.516 | 0.069 |
| 0.91 | 0.610 | 0.288 | 0.519 | 0.077 |
| 1.36 | 0.548 | 0.298 | 0.522 | 0.076 |
| 1.79 | 0.494 | 0.318 | 0.523 | 0.090 |
| 2.20 | 0.425 | 0.329 | 0.518 | 0.126 |
| 2.64 | 0.353 | 0.328 | 0.512 | 0.081 |
| 3.07 | 0.288 | 0.325 | 0.506 | 0.019 |
| 3.51 | 0.238 | 0.323 | 0.502 | 0.001 |

Hop 5 takes the ion from the site of atom 4 in cell [−1 0 0] to that of atom 2. At the highest image its neighbours are Se at 2.37, Se at 2.44, Cu at 2.53, Cu at 2.60, Se at 2.84, Br at 3.01 Å. The tries that converged had saddles at 0.339, 0.341 and 0.341 eV.

| Path (Å) | x | y | z | Energy (eV) |
| --- | --- | --- | --- | --- |
| 0.00 | -0.199 | -0.005 | 0.566 | 0.247 |
| 0.46 | -0.178 | -0.008 | 0.565 | 0.245 |
| 0.91 | -0.132 | -0.020 | 0.562 | 0.296 |
| 1.35 | -0.071 | -0.036 | 0.557 | 0.339 |
| 1.82 | -0.003 | -0.049 | 0.551 | 0.291 |
| 2.29 | 0.066 | -0.043 | 0.547 | 0.237 |
| 2.77 | 0.140 | -0.019 | 0.545 | 0.160 |
| 3.26 | 0.200 | 0.001 | 0.543 | 0.090 |
| 3.77 | 0.224 | 0.003 | 0.543 | 0.086 |

Hop 6 takes the ion from the site of atom 5 in cell [0 0 0] to that of atom 1. At the highest image its neighbours are Se at 2.42, Cu at 2.49, Br at 2.60, Se at 2.66, Se at 2.67, Cu at 2.93 Å. The tries that converged had saddles at 0.394, 0.396 and 0.393 eV.

| Path (Å) | x | y | z | Energy (eV) |
| --- | --- | --- | --- | --- |
| 0.00 | 0.720 | 0.519 | 0.455 | 0.094 |
| 0.53 | 0.718 | 0.518 | 0.455 | 0.078 |
| 1.05 | 0.681 | 0.520 | 0.450 | 0.121 |
| 1.57 | 0.622 | 0.530 | 0.442 | 0.233 |
| 2.08 | 0.541 | 0.546 | 0.437 | 0.351 |
| 2.58 | 0.449 | 0.551 | 0.437 | 0.393 |
| 3.05 | 0.365 | 0.529 | 0.436 | 0.336 |
| 3.51 | 0.299 | 0.510 | 0.435 | 0.254 |
| 3.98 | 0.268 | 0.504 | 0.433 | 0.243 |

Hop 7 takes the ion from the site of atom 3 in cell [0 0 0] to that of atom 2. At the highest image its neighbours are Se at 2.30, Se at 2.34, Cu at 2.50, Cu at 2.55, Cu at 2.91, Cu at 2.92 Å. The tries that converged had saddles at 0.286, 0.287 and 0.285 eV.

| Path (Å) | x | y | z | Energy (eV) |
| --- | --- | --- | --- | --- |
| 0.00 | 0.194 | 0.309 | 0.498 | 0.247 |
| 0.45 | 0.196 | 0.293 | 0.498 | 0.241 |
| 0.88 | 0.200 | 0.237 | 0.501 | 0.272 |
| 1.30 | 0.207 | 0.180 | 0.503 | 0.285 |
| 1.82 | 0.231 | 0.125 | 0.508 | 0.267 |
| 2.33 | 0.259 | 0.083 | 0.515 | 0.176 |
| 2.84 | 0.268 | 0.054 | 0.524 | 0.111 |
| 3.33 | 0.261 | 0.027 | 0.534 | 0.077 |
| 3.83 | 0.259 | 0.007 | 0.539 | 0.071 |

Hop 8 takes the ion from the site of atom 6 in cell [0 −1 0] to that of atom 2. At the highest image its neighbours are Se at 2.32, Se at 2.34, Cu at 2.51, Cu at 2.57, Cu at 2.71, Cu at 2.75 Å. The tries that converged had saddles at 0.249, 0.250 and 0.249 eV.

| Path (Å) | x | y | z | Energy (eV) |
| --- | --- | --- | --- | --- |
| 0.00 | 0.292 | -0.249 | 0.488 | 0.241 |
| 0.65 | 0.289 | -0.217 | 0.486 | 0.240 |
| 1.31 | 0.299 | -0.166 | 0.484 | 0.249 |
| 1.92 | 0.308 | -0.087 | 0.485 | 0.195 |
| 2.54 | 0.299 | -0.038 | 0.487 | 0.136 |
| 3.17 | 0.269 | -0.005 | 0.496 | 0.156 |
| 3.79 | 0.255 | 0.018 | 0.511 | 0.153 |
| 4.42 | 0.250 | 0.021 | 0.527 | 0.056 |
| 5.04 | 0.250 | 0.021 | 0.538 | 0.001 |

Hop 9 takes the ion from the site of atom 8 in cell [0 1 0] to that of atom 7. At the highest image its neighbours are Se at 2.37, Cu at 2.42, Se at 2.53, Cu at 2.66, Cu at 2.70, Cu at 2.76 Å. The tries that converged had saddles at 0.142, 0.141 and 0.140 eV.

| Path (Å) | x | y | z | Energy (eV) |
| --- | --- | --- | --- | --- |
| 0.00 | 0.692 | 1.221 | 0.512 | 0.070 |
| 0.36 | 0.697 | 1.188 | 0.510 | 0.082 |
| 0.71 | 0.701 | 1.145 | 0.509 | 0.121 |
| 1.05 | 0.705 | 1.102 | 0.508 | 0.140 |
| 1.40 | 0.720 | 1.060 | 0.506 | 0.125 |
| 1.75 | 0.744 | 1.023 | 0.502 | 0.084 |
| 2.09 | 0.768 | 0.990 | 0.499 | 0.029 |
| 2.44 | 0.780 | 0.963 | 0.498 | 0.003 |
| 2.79 | 0.785 | 0.939 | 0.497 | 0.002 |

Hop 10 takes the ion from the site of atom 7 in cell [−1 −1 0] to that of atom 2. At the highest image its neighbours are Cu at 2.43, Cu at 2.44, Se at 2.54, Se at 2.55, Cu at 2.71, Se at 2.91 Å.

| Path (Å) | x | y | z | Energy (eV) |
| --- | --- | --- | --- | --- |
| 0.00 | -0.196 | -0.164 | 0.501 | 0.248 |
| 0.51 | -0.167 | -0.161 | 0.503 | 0.257 |
| 1.02 | -0.108 | -0.149 | 0.508 | 0.353 |
| 1.53 | -0.037 | -0.128 | 0.515 | 0.436 |
| 2.05 | 0.011 | -0.099 | 0.523 | 0.470 |
| 2.66 | 0.060 | -0.070 | 0.532 | 0.425 |
| 3.28 | 0.150 | -0.030 | 0.538 | 0.314 |
| 3.89 | 0.230 | 0.004 | 0.542 | 0.115 |
| 4.50 | 0.267 | 0.023 | 0.544 | 0.075 |

Hop 11 takes the ion from the site of atom 6 in cell [0 0 0] to that of atom 5. At the highest image its neighbours are Se at 2.41, Cu at 2.43, Cu at 2.46, Se at 2.48, Cu at 2.69, Se at 2.80 Å. The tries that converged had saddles at 0.383, 0.379 and 0.389 eV.

| Path (Å) | x | y | z | Energy (eV) |
| --- | --- | --- | --- | --- |
| 0.00 | 0.300 | 0.724 | 0.490 | 0.242 |
| 0.53 | 0.323 | 0.723 | 0.489 | 0.245 |
| 1.04 | 0.372 | 0.702 | 0.485 | 0.316 |
| 1.55 | 0.442 | 0.671 | 0.481 | 0.379 |
| 2.24 | 0.531 | 0.613 | 0.479 | 0.332 |
| 2.93 | 0.616 | 0.581 | 0.479 | 0.203 |
| 3.61 | 0.706 | 0.553 | 0.472 | 0.128 |
| 4.29 | 0.748 | 0.523 | 0.462 | 0.047 |
| 4.95 | 0.754 | 0.499 | 0.457 | 0.005 |

Hop 12 takes the ion from the site of atom 8 in cell [−1 0 0] to that of atom 2. At the highest image its neighbours are Se at 2.35, Se at 2.45, Cu at 2.51, Cu at 2.52, Cu at 2.56, Cu at 2.60 Å.

| Path (Å) | x | y | z | Energy (eV) |
| --- | --- | --- | --- | --- |
| 0.00 | -0.302 | 0.237 | 0.513 | 0.247 |
| 1.74 | -0.289 | 0.244 | 0.514 | 0.151 |
| 3.46 | -0.177 | 0.245 | 0.507 | 0.406 |
| 5.18 | 0.048 | 0.193 | 0.486 | 0.624 |
| 6.89 | 0.186 | 0.120 | 0.502 | 0.760 |
| 7.75 | 0.243 | 0.078 | 0.516 | 0.606 |
| 8.61 | 0.258 | 0.051 | 0.530 | 0.277 |
| 9.48 | 0.256 | 0.032 | 0.540 | 0.047 |
| 10.35 | 0.256 | 0.013 | 0.543 | 0.002 |

Hop 13 takes the ion from the site of atom 5 in cell [0 0 0] to that of atom 3. At the highest image its neighbours are Se at 2.34, Se at 2.34, Cu at 2.42, Cu at 2.52, Cu at 2.61, Cu at 2.63 Å.

| Path (Å) | x | y | z | Energy (eV) |
| --- | --- | --- | --- | --- |
| 0.00 | 0.740 | 0.509 | 0.457 | 0.076 |
| 0.85 | 0.735 | 0.523 | 0.462 | 0.134 |
| 1.69 | 0.694 | 0.545 | 0.471 | 0.415 |
| 2.52 | 0.579 | 0.557 | 0.484 | 0.724 |
| 3.34 | 0.452 | 0.534 | 0.492 | 0.798 |
| 4.17 | 0.333 | 0.488 | 0.499 | 0.720 |
| 5.01 | 0.247 | 0.424 | 0.503 | 0.437 |
| 5.85 | 0.215 | 0.366 | 0.499 | 0.280 |
| 6.69 | 0.193 | 0.323 | 0.496 | 0.245 |

Hop 14 takes the ion from the site of atom 7 in cell [−1 −1 0] to that of atom 3. At the highest image its neighbours are Se at 2.45, Cu at 2.55, Cu at 2.57, Cu at 2.58, Se at 2.58, Cu at 2.69 Å.

| Path (Å) | x | y | z | Energy (eV) |
| --- | --- | --- | --- | --- |
| 0.00 | -0.186 | -0.162 | 0.503 | 0.074 |
| 0.82 | -0.196 | -0.104 | 0.499 | 0.120 |
| 1.64 | -0.183 | -0.024 | 0.496 | 0.348 |
| 2.47 | -0.098 | 0.052 | 0.492 | 0.555 |
| 3.25 | 0.013 | 0.100 | 0.485 | 0.463 |
| 4.03 | 0.092 | 0.109 | 0.484 | 0.387 |
| 4.80 | 0.139 | 0.171 | 0.488 | 0.325 |
| 5.57 | 0.161 | 0.264 | 0.493 | 0.157 |
| 6.32 | 0.183 | 0.326 | 0.497 | 0.076 |

Hop 15 takes the ion from the site of atom 8 in cell [0 1 0] to that of atom 6. At the highest image its neighbours are Se at 2.35, Cu at 2.51, Se at 2.53, Cu at 2.53, Cu at 2.54, Se at 2.89 Å.

| Path (Å) | x | y | z | Energy (eV) |
| --- | --- | --- | --- | --- |
| 0.00 | 0.688 | 1.221 | 0.511 | 0.002 |
| 0.84 | 0.691 | 1.158 | 0.509 | 0.130 |
| 1.68 | 0.683 | 1.074 | 0.505 | 0.457 |
| 2.54 | 0.626 | 0.988 | 0.497 | 0.585 |
| 3.41 | 0.496 | 0.954 | 0.490 | 0.534 |
| 4.27 | 0.374 | 0.926 | 0.484 | 0.216 |
| 5.13 | 0.325 | 0.914 | 0.482 | 0.098 |
| 5.97 | 0.321 | 0.824 | 0.482 | 0.081 |
| 6.81 | 0.308 | 0.750 | 0.486 | 0.002 |

Hop 16 takes the ion from the site of atom 7 in cell [−1 0 0] to that of atom 1. At the highest image its neighbours are Se at 2.43, Se at 2.46, Cu at 2.55, Cu at 2.55, Cu at 2.60, Cu at 2.65 Å.

| Path (Å) | x | y | z | Energy (eV) |
| --- | --- | --- | --- | --- |
| 0.00 | -0.195 | 0.832 | 0.504 | 0.093 |
| 1.75 | -0.156 | 0.817 | 0.506 | 0.204 |
| 3.51 | -0.083 | 0.781 | 0.512 | 0.377 |
| 5.26 | 0.061 | 0.705 | 0.506 | 0.586 |
| 7.00 | 0.297 | 0.611 | 0.482 | 0.639 |
| 8.32 | 0.287 | 0.590 | 0.468 | 0.572 |
| 9.64 | 0.239 | 0.540 | 0.443 | 0.353 |
| 10.96 | 0.218 | 0.510 | 0.434 | 0.077 |
| 12.28 | 0.224 | 0.509 | 0.432 | 0.071 |

Hop 17 takes the ion from the site of atom 8 in cell [0 0 0] to that of atom 1. At the highest image its neighbours are Se at 2.37, Se at 2.40, Cu at 2.49, Cu at 2.53, Cu at 2.72, Cu at 2.88 Å.

| Path (Å) | x | y | z | Energy (eV) |
| --- | --- | --- | --- | --- |
| 0.00 | 0.704 | 0.228 | 0.512 | 0.087 |
| 1.25 | 0.684 | 0.304 | 0.517 | 0.072 |
| 2.52 | 0.661 | 0.435 | 0.516 | 0.060 |
| 3.78 | 0.572 | 0.449 | 0.510 | 0.523 |
| 5.03 | 0.406 | 0.494 | 0.498 | 0.840 |
| 6.22 | 0.320 | 0.554 | 0.481 | 0.533 |
| 7.41 | 0.273 | 0.529 | 0.457 | 0.302 |
| 8.58 | 0.252 | 0.502 | 0.440 | 0.171 |
| 9.75 | 0.251 | 0.482 | 0.434 | 0.002 |

Hop 18 takes the ion from the site of atom 6 in cell [0 −1 0] to that of atom 3. At the highest image its neighbours are Se at 2.38, Cu at 2.52, Cu at 2.54, Se at 2.58, Se at 2.63, Cu at 2.65 Å. The tries that converged had saddles at 0.222, 0.217 and 0.221 eV.

| Path (Å) | x | y | z | Energy (eV) |
| --- | --- | --- | --- | --- |
| 0.00 | 0.304 | -0.269 | 0.487 | 0.076 |
| 0.92 | 0.324 | -0.192 | 0.482 | 0.135 |
| 1.83 | 0.332 | -0.081 | 0.481 | 0.122 |
| 2.74 | 0.293 | -0.024 | 0.480 | 0.156 |
| 3.66 | 0.200 | 0.059 | 0.478 | 0.214 |
| 4.59 | 0.137 | 0.131 | 0.483 | 0.217 |
| 5.26 | 0.145 | 0.216 | 0.488 | 0.203 |
| 5.94 | 0.168 | 0.294 | 0.492 | 0.051 |
| 6.63 | 0.187 | 0.343 | 0.497 | 0.001 |

Hop 19 takes the ion from the site of atom 8 in cell [−1 0 0] to that of atom 1. At the highest image its neighbours are Se at 2.37, Se at 2.39, Cu at 2.47, Cu at 2.48, Se at 3.18, Br at 3.19 Å.

| Path (Å) | x | y | z | Energy (eV) |
| --- | --- | --- | --- | --- |
| 0.00 | -0.303 | 0.236 | 0.513 | 0.083 |
| 1.07 | -0.219 | 0.234 | 0.508 | 0.186 |
| 2.13 | -0.075 | 0.205 | 0.494 | 0.487 |
| 3.21 | -0.006 | 0.157 | 0.472 | 0.563 |
| 4.29 | -0.008 | 0.175 | 0.455 | 0.579 |
| 5.38 | 0.013 | 0.273 | 0.440 | 0.789 |
| 6.32 | 0.058 | 0.377 | 0.432 | 0.564 |
| 7.25 | 0.167 | 0.469 | 0.434 | 0.131 |
| 8.18 | 0.225 | 0.503 | 0.432 | 0.001 |

Hop 20 takes the ion from the site of atom 4 in cell [0 0 0] to that of atom 3. At the highest image its neighbours are Se at 2.33, Se at 2.37, Cu at 2.43, Cu at 2.52, Se at 3.02, Rb at 3.21 Å.

| Path (Å) | x | y | z | Energy (eV) |
| --- | --- | --- | --- | --- |
| 0.00 | 0.759 | 0.005 | 0.568 | 0.068 |
| 0.89 | 0.708 | 0.032 | 0.568 | 0.167 |
| 1.77 | 0.595 | 0.096 | 0.573 | 0.447 |
| 2.66 | 0.547 | 0.188 | 0.573 | 0.700 |
| 3.54 | 0.523 | 0.283 | 0.562 | 0.969 |
| 4.59 | 0.499 | 0.363 | 0.547 | 0.839 |
| 5.65 | 0.417 | 0.390 | 0.523 | 0.610 |
| 6.72 | 0.276 | 0.365 | 0.507 | 0.210 |
| 7.80 | 0.193 | 0.327 | 0.498 | 0.085 |

Hop 21 takes the ion from the site of atom 7 in cell [0 −1 0] to that of atom 3. At the highest image its neighbours are Se at 2.31, Cu at 2.39, Cu at 2.50, Cu at 2.55, Cu at 2.55, Se at 2.57 Å.

| Path (Å) | x | y | z | Energy (eV) |
| --- | --- | --- | --- | --- |
| 0.00 | 0.807 | -0.146 | 0.502 | 0.077 |
| 0.96 | 0.777 | -0.076 | 0.497 | 0.073 |
| 1.91 | 0.713 | -0.019 | 0.497 | 0.216 |
| 2.87 | 0.582 | 0.026 | 0.504 | 0.572 |
| 3.82 | 0.433 | 0.059 | 0.508 | 0.796 |
| 4.97 | 0.291 | 0.115 | 0.510 | 0.464 |
| 6.13 | 0.223 | 0.217 | 0.504 | 0.333 |
| 7.29 | 0.180 | 0.285 | 0.498 | 0.197 |
| 8.45 | 0.186 | 0.327 | 0.497 | 0.075 |

Hop 22 takes the ion from the site of atom 8 in cell [−1 1 0] to that of atom 6. At the highest image its neighbours are Se at 2.32, Se at 2.36, Cu at 2.50, Cu at 2.51, Cu at 2.58, Cu at 3.19 Å.

| Path (Å) | x | y | z | Energy (eV) |
| --- | --- | --- | --- | --- |
| 0.00 | -0.299 | 1.219 | 0.511 | 0.000 |
| 1.06 | -0.233 | 1.156 | 0.503 | 0.118 |
| 2.13 | -0.110 | 1.103 | 0.487 | 0.290 |
| 3.20 | -0.001 | 1.113 | 0.468 | 0.375 |
| 4.26 | 0.150 | 1.037 | 0.471 | 0.598 |
| 5.23 | 0.277 | 0.968 | 0.477 | 0.375 |
| 6.19 | 0.326 | 0.914 | 0.481 | 0.182 |
| 7.17 | 0.315 | 0.792 | 0.484 | 0.102 |
| 8.16 | 0.257 | 0.742 | 0.490 | 0.001 |

Hop 23 takes the ion from the site of atom 1 in cell [−1 0 0] to that of atom 1. At the highest image its neighbours are Br at 2.39, Se at 2.41, Cu at 2.46, Se at 2.79, Br at 3.01, Rb at 3.70 Å.

| Path (Å) | x | y | z | Energy (eV) |
| --- | --- | --- | --- | --- |
| 0.00 | -0.752 | 0.504 | 0.432 | 0.080 |
| 1.25 | -0.638 | 0.543 | 0.428 | 0.348 |
| 2.49 | -0.432 | 0.562 | 0.420 | 0.704 |
| 3.73 | -0.260 | 0.531 | 0.408 | 0.796 |
| 5.01 | -0.137 | 0.549 | 0.394 | 0.677 |
| 6.27 | -0.089 | 0.542 | 0.393 | 0.684 |
| 7.54 | 0.108 | 0.514 | 0.414 | 0.586 |
| 8.83 | 0.217 | 0.503 | 0.430 | 0.087 |
| 10.10 | 0.229 | 0.501 | 0.432 | 0.094 |

A hop's forward barrier is its saddle less its start, and its backward one the saddle less its end. The last column is the furthest that any other atom ends from where it began, which is large when the hop rearranges its surroundings.

| Hop | Length (Å) | Start (eV) | Saddle (eV) | End (eV) | Forward (eV) | Back (eV) | Steps | Others move (Å) |
| --- | --- | --- | --- | --- | --- | --- | --- | --- |
| 1 | 2.55 | 0.082 | 0.206 | 0.002 | 0.123 | 0.204 | 63 | 0.70 |
| 2 | 2.57 | 0.001 | 0.148 | 0.073 | 0.147 | 0.074 | 40 | 0.74 |
| 3 | 2.61 | 0.081 | 0.286 | 0.071 | 0.206 | 0.215 | 90 | 0.38 |
| 4 | 2.62 | 0.071 | 0.126 | 0.001 | 0.055 | 0.125 | 55 | 0.54 |
| 5 | 2.62 | 0.247 | 0.339 | 0.086 | 0.092 | 0.254 | 62 | 0.26 |
| 6 | 2.65 | 0.094 | 0.393 | 0.243 | 0.299 | 0.150 | 61 | 0.19 |
| 7 | 2.69 | 0.247 | 0.285 | 0.071 | 0.038 | 0.213 | 70 | 0.37 |
| 8 | 2.71 | 0.241 | 0.249 | 0.001 | 0.008 | 0.248 | 69 | 0.59 |
| 9 | 2.77 | 0.070 | 0.140 | 0.002 | 0.071 | 0.138 | 49 | 0.41 |
| 10 | 2.79 | 0.248 | 0.470 | 0.075 | 0.223 | 0.395 | 64 | 0.31 |
| 11 | 2.80 | 0.242 | 0.379 | 0.005 | 0.137 | 0.375 | 58 | 0.78 |
| 12 | 3.25 | 0.247 | 0.760 | 0.002 | 0.513 | 0.758 | 168 | 0.69 |
| 13 | 3.29 | 0.076 | 0.798 | 0.245 | 0.723 | 0.554 | 71 | 0.33 |
| 14 | 3.86 | 0.074 | 0.555 | 0.076 | 0.482 | 0.480 | 64 | 0.39 |
| 15 | 3.96 | 0.002 | 0.585 | 0.002 | 0.583 | 0.583 | 86 | 0.78 |
| 16 | 4.00 | 0.093 | 0.639 | 0.071 | 0.546 | 0.568 | 189 | 0.36 |
| 17 | 4.04 | 0.087 | 0.840 | 0.002 | 0.753 | 0.839 | 59 | 0.63 |
| 18 | 4.15 | 0.076 | 0.217 | 0.001 | 0.142 | 0.216 | 110 | 0.74 |
| 19 | 4.36 | 0.083 | 0.789 | 0.001 | 0.706 | 0.787 | 71 | 0.74 |
| 20 | 4.37 | 0.068 | 0.969 | 0.085 | 0.901 | 0.884 | 88 | 0.38 |
| 21 | 4.57 | 0.077 | 0.796 | 0.075 | 0.719 | 0.721 | 125 | 0.36 |
| 22 | 4.61 | 0.000 | 0.598 | 0.001 | 0.598 | 0.597 | 58 | 1.15 |
| 23 | 4.87 | 0.080 | 0.796 | 0.094 | 0.715 | 0.701 | 137 | 0.27 |
| 24 | 4.87 | did not converge |  |  |  |  |  |  |

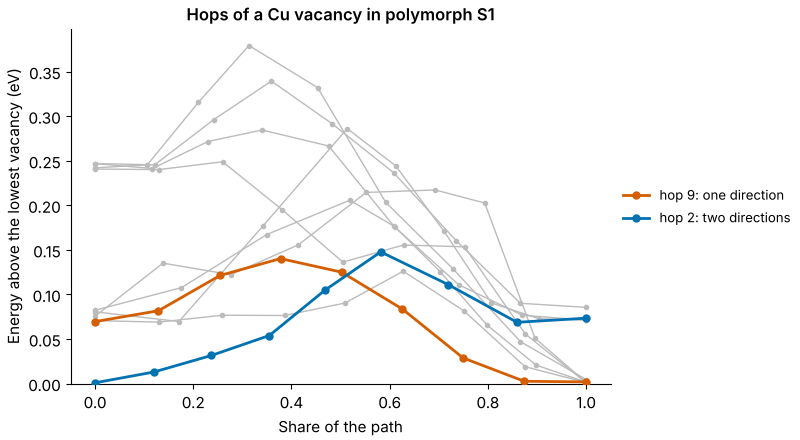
The energy along the ten lowest hops of a Cu vacancy in polymorph S1, with a point for each image of the band. The coloured ones are those that first open a way across the crystal.

The ends also give a vacancy's energy on each kind of site. Where the lowest and highest differ, the vacancy can relax in more than one way.

| Atoms | Lowest end (eV) | Highest end (eV) |
| --- | --- | --- |
| 6 and 8 | 0.000 | 0.005 |
| 3 and 7 | 0.068 | 0.077 |
| 1 and 4 | 0.080 | 0.094 |
| 2 and 5 | 0.241 | 0.248 |

An easy hop may only rattle a vacancy between two sites. So the hops and their copies under the symmetry were added in order of their saddles, until they joined a site to its own image in another cell. That saddle, measured from the lowest vacancy, is the barrier to crossing the crystal.

| Crosses | Barrier (eV) | Set by hop |
| --- | --- | --- |
| along [0 1 0] | 0.140 | 9 |
| within the (0 0 1) planes | 0.148 | 2 |

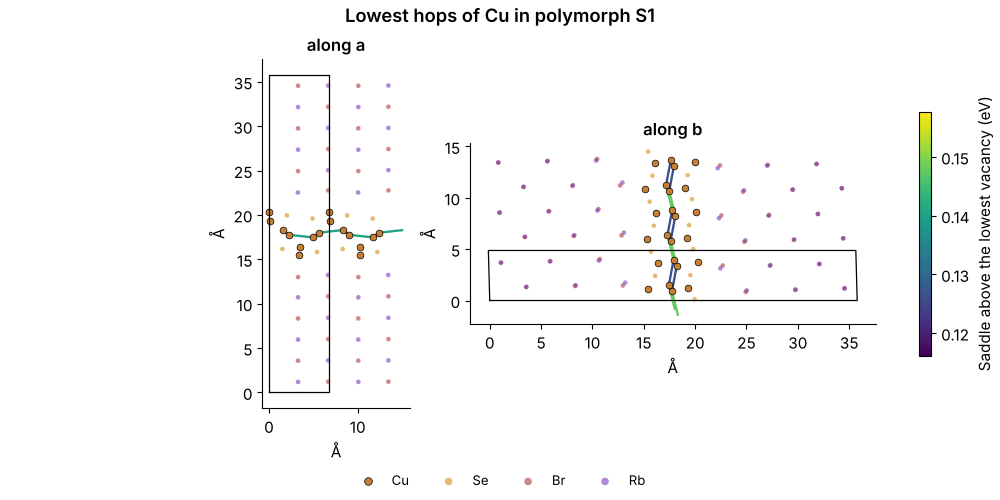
The Cu sites of polymorph S1 (outlined) and the hops between them whose saddles lie at most 0.15 eV above the lowest vacancy, drawn as straight lines and coloured by that height. They cross the crystal within the (0 0 1) planes. The black outline is the smallest cell (a, b, c = 4.87, 6.79, 35.78 Å; α, β, γ = 90°, 92°, 90°), whose axes needn't be the conventional cell's. Hops that overlap in projection may lie at different depths.

A vacancy's strain and charge reach its images, so the limiting hops were found again in 4×3×1 cells (432 sites, 19.5 Å wide). The largest of the changes in a hop's forward barrier, its backward barrier and its saddle's height above the band's lowest point is taken as the error, or 0.01 eV if it's less.

| Hop | The band's energies in the larger box (eV) | Forward and back there (eV) | In the first box (eV) |
| --- | --- | --- | --- |
| 2 | 0.000, 0.014, 0.034, 0.056, 0.107, 0.148, 0.111, 0.069, 0.071 | 0.148, 0.077 | 0.147, 0.074 |
| 9 | 0.000, 0.008, 0.046, 0.063, 0.045, 0.004, -0.048, -0.071, -0.071 | 0.063, 0.134 | 0.071, 0.138 |

A Cu vacancy crosses the crystal along [0 1 0] over 0.14 ± 0.01 eV and within the (0 0 1) planes over 0.15 ± 0.01 eV. The error is the change in the limiting hop's own barrier in a larger box,
  though a way in more directions may need an earlier row's hop too, and share its error. It leaves out any change in that hop's height above the lowest vacancy, and the potential's own error. No chain of the hops tried crosses it in the third direction. Of the 24 bands, 1 did not converge and is left out, so an easier way may exist.

With no vacancies put in, the molecular dynamics of the perfect crystal resolved a D for Cu at 600, 725 and 875 K. At 875 K it was 1.6 × 10⁻⁵ cm²/s, with 45 of 48 atoms beyond 2 Å and 21 beyond 6 Å. Of the other atoms 11% went beyond 2 Å, so this may be a part of the box that slid, and not this ion's own motion.



### Hops of a Br vacancy

Taking out one Br ion leaves a cell of charge +1, by the nominal charges, and that was given to the potential. The box was 3×2×1 cells, with 216 sites and a width of 13.6 Å. All energies are differences at one charge. In P2_1 the cell's 12 Br sites are of 6 kinds, with 33 distinct hops of up to 6.5 Å. All were calculated. A longer hop, or a way through another element's sites, can be easier, so the barriers below are upper bounds in that respect.

For each hop both ends were relaxed, and a band of seven images between them was relaxed with its highest image climbing to the saddle, until no nudged force was over 0.03 eV/Å. Each band follows, with the moving ion's fractional coordinates. Energies are measured from the lowest point of all the bands, which is the vacancy's lowest form and can lie between two sites. A band can settle on a ridge or fail to converge, so those that failed, and those within 0.25 eV of the highest crossing, were tried twice more from other starts. The lowest is kept.

Hop 1 takes the ion from the site of atom 21 in cell [−1 0 0] to that of atom 15. At the highest image its neighbours are Rb at 3.14, Rb at 3.15, Rb at 3.54, Cu at 3.60, Se at 3.89, Rb at 4.07 Å. The tries that converged had saddles at 0.723, 0.724 and 0.724 eV.

| Path (Å) | x | y | z | Energy (eV) |
| --- | --- | --- | --- | --- |
| 0.00 | -0.153 | 0.973 | 0.306 | 0.000 |
| 0.72 | -0.114 | 0.949 | 0.308 | 0.027 |
| 1.45 | -0.049 | 0.910 | 0.315 | 0.158 |
| 2.18 | 0.021 | 0.846 | 0.322 | 0.377 |
| 2.92 | 0.094 | 0.771 | 0.329 | 0.600 |
| 3.67 | 0.155 | 0.692 | 0.340 | 0.723 |
| 4.53 | 0.199 | 0.610 | 0.354 | 0.544 |
| 5.41 | 0.254 | 0.526 | 0.360 | 0.319 |
| 6.28 | 0.287 | 0.488 | 0.362 | 0.276 |

Hop 2 takes the ion from the site of atom 24 in cell [1 0 0] to that of atom 18. At the highest image its neighbours are Rb at 3.15, Rb at 3.18, Cu at 3.68, Rb at 3.73, Rb at 3.83, Se at 4.10 Å. The tries that converged had saddles at 0.655, 0.652 and 0.657 eV.

| Path (Å) | x | y | z | Energy (eV) |
| --- | --- | --- | --- | --- |
| 0.00 | 1.147 | 0.490 | 0.693 | 0.001 |
| 0.69 | 1.094 | 0.513 | 0.689 | 0.048 |
| 1.36 | 1.030 | 0.557 | 0.682 | 0.195 |
| 2.01 | 0.970 | 0.617 | 0.675 | 0.387 |
| 2.66 | 0.917 | 0.682 | 0.665 | 0.569 |
| 3.31 | 0.878 | 0.747 | 0.654 | 0.652 |
| 4.07 | 0.840 | 0.819 | 0.642 | 0.531 |
| 4.84 | 0.777 | 0.898 | 0.638 | 0.327 |
| 5.62 | 0.718 | 0.951 | 0.637 | 0.275 |

Hop 3 takes the ion from the site of atom 18 in cell [0 0 0] to that of atom 13. At the highest image its neighbours are Rb at 3.08, Rb at 3.09, Rb at 3.71, Rb at 3.92, Br at 4.11, Rb at 4.12 Å. The tries that converged had saddles at 0.857, 0.859 and 0.857 eV.

| Path (Å) | x | y | z | Energy (eV) |
| --- | --- | --- | --- | --- |
| 0.00 | 0.698 | 0.982 | 0.638 | 0.365 |
| 0.91 | 0.689 | 0.984 | 0.650 | 0.511 |
| 1.83 | 0.683 | 0.986 | 0.670 | 0.750 |
| 2.73 | 0.687 | 1.006 | 0.694 | 0.857 |
| 3.41 | 0.692 | 1.001 | 0.712 | 0.742 |
| 4.08 | 0.698 | 0.991 | 0.729 | 0.494 |
| 4.75 | 0.704 | 0.986 | 0.745 | 0.228 |
| 5.42 | 0.707 | 0.984 | 0.758 | 0.043 |
| 6.09 | 0.713 | 0.983 | 0.764 | 0.007 |

Hop 4 takes the ion from the site of atom 19 in cell [1 0 0] to that of atom 13. At the highest image its neighbours are Rb at 3.13, Rb at 3.14, Rb at 3.74, Rb at 3.80, Br at 4.14, Br at 4.16 Å.

| Path (Å) | x | y | z | Energy (eV) |
| --- | --- | --- | --- | --- |
| 0.00 | 1.203 | 0.491 | 0.831 | 0.364 |
| 0.83 | 1.164 | 0.520 | 0.827 | 0.403 |
| 1.67 | 1.093 | 0.575 | 0.819 | 0.602 |
| 2.50 | 1.008 | 0.652 | 0.810 | 0.879 |
| 3.32 | 0.911 | 0.735 | 0.802 | 1.009 |
| 4.13 | 0.853 | 0.816 | 0.789 | 0.872 |
| 4.93 | 0.791 | 0.890 | 0.778 | 0.610 |
| 5.72 | 0.737 | 0.945 | 0.770 | 0.423 |
| 6.50 | 0.717 | 0.974 | 0.768 | 0.396 |

Hop 5 takes the ion from the site of atom 19 in cell [1 1 0] to that of atom 13. At the highest image its neighbours are Rb at 3.13, Rb at 3.14, Rb at 3.85, Rb at 3.85, Rb at 4.10, Rb at 4.15 Å.

| Path (Å) | x | y | z | Energy (eV) |
| --- | --- | --- | --- | --- |
| 0.00 | 1.201 | 1.473 | 0.830 | 0.368 |
| 0.82 | 1.166 | 1.445 | 0.827 | 0.403 |
| 1.64 | 1.099 | 1.392 | 0.819 | 0.594 |
| 2.47 | 1.020 | 1.317 | 0.810 | 0.869 |
| 3.29 | 0.929 | 1.233 | 0.801 | 1.015 |
| 4.09 | 0.863 | 1.152 | 0.789 | 0.889 |
| 4.88 | 0.798 | 1.077 | 0.779 | 0.636 |
| 5.66 | 0.740 | 1.021 | 0.771 | 0.436 |
| 6.44 | 0.718 | 0.993 | 0.768 | 0.395 |

Hop 6 takes the ion from the site of atom 14 in cell [0 0 0] to that of atom 13. At the highest image its neighbours are Rb at 3.09, Rb at 3.11, Rb at 3.75, Rb at 3.93, Rb at 4.13, Br at 4.14 Å.

| Path (Å) | x | y | z | Energy (eV) |
| --- | --- | --- | --- | --- |
| 0.00 | 0.732 | 0.981 | 0.897 | 0.366 |
| 0.69 | 0.731 | 0.984 | 0.886 | 0.449 |
| 1.38 | 0.728 | 0.986 | 0.871 | 0.669 |
| 2.07 | 0.722 | 0.995 | 0.854 | 0.916 |
| 2.77 | 0.718 | 1.009 | 0.836 | 1.030 |
| 3.46 | 0.713 | 0.999 | 0.817 | 0.932 |
| 4.17 | 0.709 | 0.988 | 0.799 | 0.708 |
| 4.90 | 0.706 | 0.984 | 0.782 | 0.488 |
| 5.64 | 0.710 | 0.983 | 0.770 | 0.419 |

Hop 7 takes the ion from the site of atom 23 in cell [0 0 1] to that of atom 20. At the highest image its neighbours are Rb at 3.11, Rb at 3.11, Rb at 3.76, Rb at 3.82, Br at 4.12, Br at 4.13 Å. The tries that converged had saddles at 0.993, 0.994 and 0.991 eV.

| Path (Å) | x | y | z | Energy (eV) |
| --- | --- | --- | --- | --- |
| 0.00 | 0.267 | 0.482 | 1.097 | 0.380 |
| 0.69 | 0.267 | 0.486 | 1.086 | 0.444 |
| 1.39 | 0.263 | 0.490 | 1.070 | 0.658 |
| 2.11 | 0.259 | 0.502 | 1.052 | 0.892 |
| 2.83 | 0.256 | 0.517 | 1.033 | 0.991 |
| 3.52 | 0.252 | 0.499 | 1.015 | 0.922 |
| 4.23 | 0.248 | 0.490 | 0.997 | 0.709 |
| 4.93 | 0.245 | 0.486 | 0.981 | 0.492 |
| 5.63 | 0.243 | 0.482 | 0.969 | 0.420 |

Hop 8 takes the ion from the site of atom 20 in cell [1 0 0] to that of atom 14. At the highest image its neighbours are Rb at 3.12, Rb at 3.13, Rb at 3.87, Rb at 3.88, Rb at 4.07, Rb at 4.17 Å.

| Path (Å) | x | y | z | Energy (eV) |
| --- | --- | --- | --- | --- |
| 0.00 | 1.234 | 0.490 | 0.965 | 0.419 |
| 0.81 | 1.211 | 0.518 | 0.962 | 0.451 |
| 1.63 | 1.149 | 0.569 | 0.953 | 0.640 |
| 2.45 | 1.078 | 0.646 | 0.943 | 0.924 |
| 3.29 | 1.004 | 0.730 | 0.931 | 1.066 |
| 4.12 | 0.911 | 0.813 | 0.922 | 0.914 |
| 4.94 | 0.830 | 0.890 | 0.913 | 0.625 |
| 5.76 | 0.765 | 0.944 | 0.905 | 0.421 |
| 6.57 | 0.739 | 0.973 | 0.901 | 0.380 |

Hop 9 takes the ion from the site of atom 23 in cell [1 0 0] to that of atom 17. At the highest image its neighbours are Rb at 3.11, Rb at 3.12, Rb at 3.81, Rb at 3.82, Br at 4.15, Rb at 4.15 Å.

| Path (Å) | x | y | z | Energy (eV) |
| --- | --- | --- | --- | --- |
| 0.00 | 1.260 | 0.491 | 0.099 | 0.379 |
| 0.81 | 1.230 | 0.523 | 0.095 | 0.428 |
| 1.62 | 1.163 | 0.579 | 0.087 | 0.641 |
| 2.43 | 1.079 | 0.655 | 0.078 | 0.929 |
| 3.24 | 0.984 | 0.736 | 0.070 | 1.068 |
| 4.05 | 0.919 | 0.816 | 0.058 | 0.933 |
| 4.85 | 0.853 | 0.892 | 0.047 | 0.655 |
| 5.65 | 0.792 | 0.944 | 0.039 | 0.459 |
| 6.45 | 0.767 | 0.973 | 0.035 | 0.419 |

Hop 10 takes the ion from the site of atom 22 in cell [0 0 0] to that of atom 17. At the highest image its neighbours are Rb at 3.10, Rb at 3.11, Rb at 3.83, Rb at 3.95, Rb at 4.09, Br at 4.18 Å. The tries that converged had saddles at 0.987, 0.987 and 0.987 eV.

| Path (Å) | x | y | z | Energy (eV) |
| --- | --- | --- | --- | --- |
| 0.00 | 0.786 | 0.982 | 0.165 | 0.380 |
| 0.74 | 0.782 | 0.982 | 0.154 | 0.446 |
| 1.48 | 0.778 | 0.979 | 0.136 | 0.656 |
| 2.23 | 0.774 | 0.973 | 0.117 | 0.880 |
| 2.98 | 0.771 | 0.965 | 0.097 | 0.987 |
| 3.66 | 0.768 | 0.974 | 0.079 | 0.878 |
| 4.34 | 0.765 | 0.980 | 0.062 | 0.654 |
| 5.02 | 0.762 | 0.982 | 0.047 | 0.454 |
| 5.71 | 0.759 | 0.983 | 0.037 | 0.394 |

Hop 11 takes the ion from the site of atom 24 in cell [1 0 0] to that of atom 13. At the highest image its neighbours are Rb at 3.12, Rb at 3.13, Rb at 3.52, Rb at 3.81, Br at 4.02, Br at 4.11 Å.

| Path (Å) | x | y | z | Energy (eV) |
| --- | --- | --- | --- | --- |
| 0.00 | 1.165 | 0.492 | 0.698 | 0.366 |
| 0.73 | 1.144 | 0.514 | 0.701 | 0.402 |
| 1.48 | 1.113 | 0.562 | 0.711 | 0.596 |
| 2.23 | 1.078 | 0.629 | 0.723 | 0.880 |
| 3.01 | 1.037 | 0.703 | 0.736 | 1.010 |
| 3.89 | 0.936 | 0.793 | 0.745 | 0.896 |
| 4.79 | 0.838 | 0.878 | 0.753 | 0.580 |
| 5.69 | 0.758 | 0.939 | 0.762 | 0.326 |
| 6.60 | 0.718 | 0.976 | 0.766 | 0.277 |

Hop 12 takes the ion from the site of atom 23 in cell [0 1 0] to that of atom 17. At the highest image its neighbours are Rb at 3.11, Rb at 3.11, Rb at 3.80, Rb at 4.01, Rb at 4.11, Rb at 4.12 Å.

| Path (Å) | x | y | z | Energy (eV) |
| --- | --- | --- | --- | --- |
| 0.00 | 0.276 | 1.474 | 0.099 | 0.380 |
| 0.84 | 0.306 | 1.440 | 0.094 | 0.438 |
| 1.67 | 0.369 | 1.379 | 0.085 | 0.665 |
| 2.49 | 0.434 | 1.303 | 0.074 | 0.949 |
| 3.29 | 0.507 | 1.222 | 0.063 | 1.076 |
| 4.09 | 0.594 | 1.142 | 0.055 | 0.921 |
| 4.88 | 0.668 | 1.070 | 0.046 | 0.641 |
| 5.66 | 0.727 | 1.019 | 0.038 | 0.456 |
| 6.43 | 0.750 | 0.991 | 0.035 | 0.420 |

Hop 13 takes the ion from the site of atom 23 in cell [0 0 0] to that of atom 17. At the highest image its neighbours are Rb at 3.12, Rb at 3.12, Rb at 3.87, Rb at 3.90, Rb at 4.03, Rb at 4.20 Å.

| Path (Å) | x | y | z | Energy (eV) |
| --- | --- | --- | --- | --- |
| 0.00 | 0.275 | 0.490 | 0.098 | 0.380 |
| 0.82 | 0.306 | 0.525 | 0.094 | 0.432 |
| 1.64 | 0.370 | 0.582 | 0.086 | 0.653 |
| 2.46 | 0.447 | 0.658 | 0.077 | 0.940 |
| 3.27 | 0.536 | 0.738 | 0.068 | 1.076 |
| 4.07 | 0.604 | 0.819 | 0.057 | 0.933 |
| 4.86 | 0.669 | 0.891 | 0.047 | 0.656 |
| 5.65 | 0.726 | 0.943 | 0.039 | 0.460 |
| 6.42 | 0.752 | 0.974 | 0.035 | 0.419 |

Hop 14 takes the ion from the site of atom 21 in cell [−1 0 0] to that of atom 16. At the highest image its neighbours are Rb at 3.12, Rb at 3.13, Rb at 3.51, Rb at 3.79, Br at 4.01, Br at 4.10 Å. The tries that converged had saddles at 1.005, 1.005 and 1.004 eV.

| Path (Å) | x | y | z | Energy (eV) |
| --- | --- | --- | --- | --- |
| 0.00 | -0.167 | 0.975 | 0.302 | 0.367 |
| 0.76 | -0.145 | 0.946 | 0.299 | 0.395 |
| 1.53 | -0.111 | 0.895 | 0.290 | 0.585 |
| 2.30 | -0.078 | 0.828 | 0.277 | 0.872 |
| 3.07 | -0.039 | 0.755 | 0.264 | 1.004 |
| 3.93 | 0.061 | 0.670 | 0.255 | 0.907 |
| 4.79 | 0.158 | 0.589 | 0.247 | 0.610 |
| 5.67 | 0.238 | 0.526 | 0.239 | 0.347 |
| 6.55 | 0.283 | 0.490 | 0.234 | 0.275 |

Hop 15 takes the ion from the site of atom 24 in cell [0 1 0] to that of atom 18. At the highest image its neighbours are Rb at 3.14, Rb at 3.14, Rb at 3.41, Rb at 3.85, Br at 4.07, Br at 4.12 Å. The tries that converged had saddles at 0.884, 0.883 and 0.885 eV.

| Path (Å) | x | y | z | Energy (eV) |
| --- | --- | --- | --- | --- |
| 0.00 | 0.175 | 1.474 | 0.697 | 0.003 |
| 0.77 | 0.221 | 1.455 | 0.694 | 0.050 |
| 1.54 | 0.291 | 1.423 | 0.688 | 0.235 |
| 2.32 | 0.383 | 1.364 | 0.681 | 0.546 |
| 3.09 | 0.482 | 1.294 | 0.676 | 0.792 |
| 3.88 | 0.558 | 1.215 | 0.667 | 0.883 |
| 4.84 | 0.598 | 1.127 | 0.650 | 0.736 |
| 5.81 | 0.648 | 1.047 | 0.639 | 0.371 |
| 6.79 | 0.688 | 0.994 | 0.637 | 0.278 |

Hop 16 takes the ion from the site of atom 24 in cell [0 0 0] to that of atom 18. At the highest image its neighbours are Rb at 3.09, Rb at 3.09, Rb at 3.34, Rb at 3.75, Br at 3.93, Br at 3.97 Å. The tries that converged had saddles at 0.945, 0.944 and 0.945 eV.

| Path (Å) | x | y | z | Energy (eV) |
| --- | --- | --- | --- | --- |
| 0.00 | 0.174 | 0.487 | 0.697 | 0.002 |
| 0.93 | 0.221 | 0.528 | 0.694 | 0.070 |
| 1.86 | 0.326 | 0.605 | 0.688 | 0.457 |
| 2.79 | 0.450 | 0.689 | 0.683 | 0.846 |
| 3.73 | 0.548 | 0.777 | 0.672 | 0.944 |
| 4.50 | 0.584 | 0.850 | 0.659 | 0.833 |
| 5.28 | 0.621 | 0.911 | 0.647 | 0.574 |
| 6.05 | 0.663 | 0.954 | 0.639 | 0.320 |
| 6.82 | 0.693 | 0.979 | 0.637 | 0.276 |

Hop 17 takes the ion from the site of atom 19 in cell [0 0 0] to that of atom 13. At the highest image its neighbours are Rb at 3.12, Rb at 3.12, Rb at 3.81, Rb at 3.95, Rb at 4.03, Rb at 4.13 Å.

| Path (Å) | x | y | z | Energy (eV) |
| --- | --- | --- | --- | --- |
| 0.00 | 0.218 | 0.490 | 0.831 | 0.364 |
| 0.79 | 0.245 | 0.518 | 0.828 | 0.404 |
| 1.60 | 0.304 | 0.569 | 0.820 | 0.597 |
| 2.41 | 0.380 | 0.644 | 0.811 | 0.894 |
| 3.23 | 0.470 | 0.725 | 0.803 | 1.058 |
| 4.06 | 0.543 | 0.808 | 0.791 | 0.929 |
| 4.89 | 0.611 | 0.886 | 0.781 | 0.662 |
| 5.72 | 0.670 | 0.941 | 0.772 | 0.451 |
| 6.56 | 0.702 | 0.975 | 0.768 | 0.394 |

Hop 18 takes the ion from the site of atom 19 in cell [0 1 0] to that of atom 13. At the highest image its neighbours are Rb at 3.12, Rb at 3.13, Rb at 3.75, Rb at 3.85, Rb at 4.12, Br at 4.15 Å.

| Path (Å) | x | y | z | Energy (eV) |
| --- | --- | --- | --- | --- |
| 0.00 | 0.220 | 1.475 | 0.831 | 0.367 |
| 0.79 | 0.249 | 1.444 | 0.828 | 0.406 |
| 1.59 | 0.311 | 1.392 | 0.820 | 0.608 |
| 2.40 | 0.391 | 1.318 | 0.812 | 0.903 |
| 3.21 | 0.486 | 1.238 | 0.804 | 1.055 |
| 4.03 | 0.549 | 1.156 | 0.792 | 0.925 |
| 4.84 | 0.612 | 1.080 | 0.781 | 0.665 |
| 5.66 | 0.670 | 1.026 | 0.773 | 0.455 |
| 6.47 | 0.701 | 0.992 | 0.768 | 0.395 |

Hop 19 takes the ion from the site of atom 24 in cell [0 0 0] to that of atom 19. At the highest image its neighbours are Rb at 3.10, Rb at 3.11, Rb at 3.91, Rb at 3.96, Rb at 4.04, Rb at 4.11 Å. The tries that converged had saddles at 0.898, 0.900 and 0.898 eV.

| Path (Å) | x | y | z | Energy (eV) |
| --- | --- | --- | --- | --- |
| 0.00 | 0.176 | 0.483 | 0.700 | 0.394 |
| 0.73 | 0.190 | 0.481 | 0.710 | 0.445 |
| 1.46 | 0.197 | 0.482 | 0.727 | 0.617 |
| 2.20 | 0.196 | 0.484 | 0.745 | 0.808 |
| 2.94 | 0.196 | 0.487 | 0.764 | 0.898 |
| 3.63 | 0.197 | 0.484 | 0.783 | 0.804 |
| 4.34 | 0.197 | 0.483 | 0.801 | 0.573 |
| 5.05 | 0.201 | 0.483 | 0.818 | 0.349 |
| 5.77 | 0.210 | 0.483 | 0.829 | 0.276 |

Hop 20 takes the ion from the site of atom 23 in cell [1 0 0] to that of atom 22. At the highest image its neighbours are Rb at 3.12, Rb at 3.12, Rb at 3.93, Rb at 3.94, Rb at 4.06, Rb at 4.12 Å.

| Path (Å) | x | y | z | Energy (eV) |
| --- | --- | --- | --- | --- |
| 0.00 | 1.261 | 0.490 | 0.101 | 0.396 |
| 0.83 | 1.234 | 0.520 | 0.104 | 0.440 |
| 1.66 | 1.171 | 0.575 | 0.113 | 0.657 |
| 2.49 | 1.096 | 0.651 | 0.122 | 0.964 |
| 3.32 | 1.014 | 0.734 | 0.133 | 1.116 |
| 4.15 | 0.943 | 0.817 | 0.144 | 0.949 |
| 4.97 | 0.875 | 0.892 | 0.155 | 0.658 |
| 5.78 | 0.817 | 0.945 | 0.163 | 0.459 |
| 6.58 | 0.793 | 0.974 | 0.167 | 0.419 |

Hop 21 takes the ion from the site of atom 20 in cell [1 0 −1] to that of atom 17. At the highest image its neighbours are Rb at 3.11, Rb at 3.11, Rb at 3.99, Rb at 4.00, Rb at 4.02, Rb at 4.02 Å.

| Path (Å) | x | y | z | Energy (eV) |
| --- | --- | --- | --- | --- |
| 0.00 | 1.235 | 0.489 | -0.033 | 0.380 |
| 0.81 | 1.207 | 0.522 | -0.029 | 0.427 |
| 1.62 | 1.147 | 0.575 | -0.020 | 0.637 |
| 2.44 | 1.077 | 0.650 | -0.010 | 0.927 |
| 3.26 | 1.001 | 0.733 | 0.000 | 1.067 |
| 4.07 | 0.924 | 0.813 | 0.011 | 0.927 |
| 4.87 | 0.854 | 0.888 | 0.021 | 0.642 |
| 5.68 | 0.793 | 0.942 | 0.029 | 0.430 |
| 6.48 | 0.764 | 0.974 | 0.033 | 0.379 |

Hop 22 takes the ion from the site of atom 19 in cell [1 0 0] to that of atom 14. At the highest image its neighbours are Rb at 3.12, Rb at 3.12, Rb at 3.83, Rb at 3.85, Br at 4.13, Rb at 4.15 Å.

| Path (Å) | x | y | z | Energy (eV) |
| --- | --- | --- | --- | --- |
| 0.00 | 1.207 | 0.490 | 0.833 | 0.419 |
| 0.80 | 1.180 | 0.523 | 0.837 | 0.468 |
| 1.60 | 1.123 | 0.576 | 0.846 | 0.675 |
| 2.41 | 1.062 | 0.651 | 0.857 | 0.960 |
| 3.23 | 0.999 | 0.733 | 0.869 | 1.115 |
| 4.06 | 0.910 | 0.815 | 0.878 | 0.966 |
| 4.87 | 0.832 | 0.890 | 0.887 | 0.663 |
| 5.69 | 0.768 | 0.943 | 0.896 | 0.446 |
| 6.49 | 0.739 | 0.975 | 0.899 | 0.394 |

Hop 23 takes the ion from the site of atom 20 in cell [0 0 −1] to that of atom 17. At the highest image its neighbours are Rb at 3.11, Rb at 3.11, Rb at 3.92, Rb at 4.00, Rb at 4.05, Rb at 4.06 Å.

| Path (Å) | x | y | z | Energy (eV) |
| --- | --- | --- | --- | --- |
| 0.00 | 0.250 | 0.490 | -0.033 | 0.380 |
| 0.81 | 0.277 | 0.520 | -0.029 | 0.423 |
| 1.62 | 0.341 | 0.573 | -0.021 | 0.627 |
| 2.43 | 0.417 | 0.647 | -0.011 | 0.918 |
| 3.25 | 0.503 | 0.729 | -0.001 | 1.071 |
| 4.07 | 0.581 | 0.811 | 0.009 | 0.941 |
| 4.90 | 0.655 | 0.888 | 0.020 | 0.649 |
| 5.72 | 0.721 | 0.943 | 0.029 | 0.429 |
| 6.56 | 0.750 | 0.974 | 0.033 | 0.380 |

Hop 24 takes the ion from the site of atom 23 in cell [0 0 0] to that of atom 22. At the highest image its neighbours are Rb at 3.11, Rb at 3.11, Rb at 3.74, Rb at 3.78, Br at 4.06, Br at 4.13 Å.

| Path (Å) | x | y | z | Energy (eV) |
| --- | --- | --- | --- | --- |
| 0.00 | 0.273 | 0.489 | 0.101 | 0.396 |
| 0.78 | 0.311 | 0.527 | 0.105 | 0.449 |
| 1.56 | 0.382 | 0.584 | 0.113 | 0.687 |
| 2.35 | 0.470 | 0.657 | 0.121 | 0.999 |
| 3.13 | 0.565 | 0.732 | 0.128 | 1.130 |
| 3.91 | 0.623 | 0.809 | 0.140 | 0.981 |
| 4.70 | 0.683 | 0.882 | 0.152 | 0.695 |
| 5.49 | 0.743 | 0.937 | 0.161 | 0.477 |
| 6.26 | 0.780 | 0.975 | 0.167 | 0.419 |

Hop 25 takes the ion from the site of atom 19 in cell [0 0 0] to that of atom 14. At the highest image its neighbours are Rb at 3.12, Rb at 3.12, Rb at 3.85, Rb at 3.94, Rb at 4.12, Rb at 4.13 Å.

| Path (Å) | x | y | z | Energy (eV) |
| --- | --- | --- | --- | --- |
| 0.00 | 0.221 | 0.490 | 0.833 | 0.419 |
| 0.84 | 0.251 | 0.523 | 0.838 | 0.473 |
| 1.67 | 0.316 | 0.577 | 0.847 | 0.684 |
| 2.50 | 0.386 | 0.654 | 0.858 | 0.969 |
| 3.33 | 0.461 | 0.736 | 0.869 | 1.121 |
| 4.16 | 0.553 | 0.818 | 0.879 | 0.956 |
| 4.97 | 0.633 | 0.892 | 0.888 | 0.646 |
| 5.77 | 0.697 | 0.944 | 0.896 | 0.438 |
| 6.57 | 0.727 | 0.974 | 0.899 | 0.395 |

Hop 26 takes the ion from the site of atom 13 in cell [−1 0 0] to that of atom 13. At the highest image its neighbours are Rb at 3.14, Rb at 3.17, Rb at 3.84, Rb at 3.93, Rb at 4.14, Br at 4.15 Å.

| Path (Å) | x | y | z | Energy (eV) |
| --- | --- | --- | --- | --- |
| 0.00 | -0.272 | 0.983 | 0.767 | 0.367 |
| 0.77 | -0.205 | 0.982 | 0.765 | 0.416 |
| 1.54 | -0.092 | 0.980 | 0.762 | 0.635 |
| 2.31 | 0.050 | 0.974 | 0.762 | 0.905 |
| 3.10 | 0.202 | 0.964 | 0.762 | 1.033 |
| 3.90 | 0.356 | 0.975 | 0.762 | 0.908 |
| 4.68 | 0.498 | 0.980 | 0.763 | 0.655 |
| 5.45 | 0.618 | 0.982 | 0.765 | 0.425 |
| 6.22 | 0.691 | 0.983 | 0.767 | 0.364 |

Hop 27 takes the ion from the site of atom 15 in cell [−1 0 0] to that of atom 15. At the highest image its neighbours are Cu at 3.14, Rb at 3.16, Cu at 3.36, Cu at 3.38, Se at 3.55, Rb at 3.61 Å. The tries that converged had saddles at 0.757, 0.756 and 0.755 eV.

| Path (Å) | x | y | z | Energy (eV) |
| --- | --- | --- | --- | --- |
| 0.00 | -0.693 | 0.486 | 0.363 | 0.001 |
| 0.70 | -0.635 | 0.486 | 0.365 | 0.035 |
| 1.38 | -0.534 | 0.486 | 0.368 | 0.218 |
| 2.05 | -0.415 | 0.480 | 0.372 | 0.556 |
| 2.72 | -0.294 | 0.467 | 0.373 | 0.755 |
| 3.62 | -0.133 | 0.428 | 0.375 | 0.518 |
| 4.51 | 0.027 | 0.434 | 0.370 | 0.307 |
| 5.41 | 0.182 | 0.463 | 0.364 | 0.088 |
| 6.30 | 0.290 | 0.483 | 0.363 | 0.004 |

Hop 28 takes the ion from the site of atom 17 in cell [−1 0 0] to that of atom 17. At the highest image its neighbours are Rb at 3.10, Rb at 3.11, Rb at 4.03, Rb at 4.03, Rb at 4.04, Rb at 4.05 Å.

| Path (Å) | x | y | z | Energy (eV) |
| --- | --- | --- | --- | --- |
| 0.00 | -0.227 | 0.982 | 0.034 | 0.381 |
| 0.73 | -0.148 | 0.981 | 0.034 | 0.451 |
| 1.46 | -0.028 | 0.981 | 0.034 | 0.697 |
| 2.20 | 0.107 | 0.981 | 0.034 | 0.959 |
| 2.94 | 0.254 | 0.980 | 0.034 | 1.088 |
| 3.68 | 0.400 | 0.981 | 0.034 | 0.969 |
| 4.42 | 0.538 | 0.981 | 0.034 | 0.707 |
| 5.17 | 0.661 | 0.982 | 0.034 | 0.457 |
| 5.91 | 0.744 | 0.981 | 0.034 | 0.380 |

Hop 29 takes the ion from the site of atom 14 in cell [−1 0 0] to that of atom 14. At the highest image its neighbours are Rb at 3.11, Rb at 3.12, Rb at 3.94, Rb at 3.95, Rb at 4.12, Rb at 4.14 Å.

| Path (Å) | x | y | z | Energy (eV) |
| --- | --- | --- | --- | --- |
| 0.00 | -0.256 | 0.981 | 0.900 | 0.419 |
| 0.73 | -0.173 | 0.981 | 0.900 | 0.492 |
| 1.45 | -0.053 | 0.980 | 0.900 | 0.747 |
| 2.20 | 0.084 | 0.976 | 0.900 | 1.025 |
| 2.95 | 0.230 | 0.970 | 0.900 | 1.168 |
| 3.70 | 0.377 | 0.976 | 0.900 | 1.028 |
| 4.45 | 0.514 | 0.980 | 0.900 | 0.751 |
| 5.18 | 0.636 | 0.981 | 0.900 | 0.495 |
| 5.91 | 0.718 | 0.982 | 0.900 | 0.419 |

Hop 30 takes the ion from the site of atom 19 in cell [−1 0 0] to that of atom 19. At the highest image its neighbours are Rb at 3.11, Rb at 3.12, Rb at 4.01, Rb at 4.01, Rb at 4.05, Rb at 4.06 Å.

| Path (Å) | x | y | z | Energy (eV) |
| --- | --- | --- | --- | --- |
| 0.00 | -0.772 | 0.482 | 0.832 | 0.396 |
| 0.74 | -0.702 | 0.483 | 0.833 | 0.451 |
| 1.49 | -0.581 | 0.483 | 0.833 | 0.684 |
| 2.26 | -0.439 | 0.483 | 0.832 | 0.952 |
| 3.04 | -0.287 | 0.483 | 0.832 | 1.088 |
| 3.83 | -0.133 | 0.483 | 0.832 | 0.944 |
| 4.61 | 0.010 | 0.483 | 0.831 | 0.665 |
| 5.37 | 0.133 | 0.483 | 0.832 | 0.437 |
| 6.13 | 0.198 | 0.483 | 0.832 | 0.396 |

Hop 31 takes the ion from the site of atom 21 in cell [−1 0 0] to that of atom 21. At the highest image its neighbours are Rb at 3.11, Rb at 3.13, Rb at 3.89, Rb at 3.91, Br at 4.13, Rb at 4.14 Å. The tries that converged had saddles at 0.943, 0.942 and 0.942 eV.

| Path (Å) | x | y | z | Energy (eV) |
| --- | --- | --- | --- | --- |
| 0.00 | -0.151 | 0.984 | 0.303 | 0.274 |
| 0.78 | -0.075 | 0.979 | 0.304 | 0.316 |
| 1.56 | 0.046 | 0.978 | 0.304 | 0.526 |
| 2.33 | 0.185 | 0.976 | 0.302 | 0.807 |
| 3.10 | 0.330 | 0.974 | 0.300 | 0.942 |
| 3.87 | 0.480 | 0.975 | 0.298 | 0.822 |
| 4.64 | 0.623 | 0.976 | 0.297 | 0.558 |
| 5.43 | 0.748 | 0.976 | 0.298 | 0.338 |
| 6.22 | 0.822 | 0.981 | 0.302 | 0.276 |

Hop 32 takes the ion from the site of atom 24 in cell [0 0 0] to that of atom 13. At the highest image its neighbours are Rb at 3.11, Rb at 3.12, Rb at 3.72, Rb at 3.73, Br at 4.06, Br at 4.10 Å.

| Path (Å) | x | y | z | Energy (eV) |
| --- | --- | --- | --- | --- |
| 0.00 | 0.181 | 0.490 | 0.698 | 0.366 |
| 0.83 | 0.220 | 0.515 | 0.703 | 0.427 |
| 1.67 | 0.283 | 0.566 | 0.712 | 0.621 |
| 2.51 | 0.343 | 0.645 | 0.724 | 0.911 |
| 3.35 | 0.403 | 0.729 | 0.738 | 1.058 |
| 4.20 | 0.507 | 0.812 | 0.746 | 0.909 |
| 5.06 | 0.601 | 0.889 | 0.754 | 0.571 |
| 5.91 | 0.673 | 0.942 | 0.762 | 0.331 |
| 6.76 | 0.708 | 0.976 | 0.766 | 0.276 |

Hop 33 takes the ion from the site of atom 24 in cell [0 1 0] to that of atom 13. At the highest image its neighbours are Rb at 3.11, Rb at 3.11, Rb at 3.66, Rb at 3.71, Br at 4.04, Br at 4.08 Å.

| Path (Å) | x | y | z | Energy (eV) |
| --- | --- | --- | --- | --- |
| 0.00 | 0.180 | 1.477 | 0.698 | 0.363 |
| 0.87 | 0.217 | 1.445 | 0.704 | 0.425 |
| 1.73 | 0.280 | 1.394 | 0.713 | 0.626 |
| 2.59 | 0.339 | 1.314 | 0.726 | 0.924 |
| 3.44 | 0.398 | 1.230 | 0.740 | 1.057 |
| 4.29 | 0.504 | 1.147 | 0.747 | 0.894 |
| 5.14 | 0.601 | 1.071 | 0.755 | 0.555 |
| 5.97 | 0.673 | 1.020 | 0.763 | 0.329 |
| 6.79 | 0.707 | 0.990 | 0.766 | 0.276 |

A hop's forward barrier is its saddle less its start, and its backward one the saddle less its end. The last column is the furthest that any other atom ends from where it began, which is large when the hop rearranges its surroundings.

| Hop | Length (Å) | Start (eV) | Saddle (eV) | End (eV) | Forward (eV) | Back (eV) | Steps | Others move (Å) |
| --- | --- | --- | --- | --- | --- | --- | --- | --- |
| 1 | 4.61 | 0.000 | 0.723 | 0.276 | 0.723 | 0.447 | 58 | 0.52 |
| 2 | 4.61 | 0.001 | 0.652 | 0.275 | 0.652 | 0.377 | 52 | 0.47 |
| 3 | 4.66 | 0.365 | 0.857 | 0.007 | 0.492 | 0.850 | 56 | 0.39 |
| 4 | 4.76 | 0.364 | 1.009 | 0.396 | 0.645 | 0.614 | 50 | 0.33 |
| 5 | 4.76 | 0.368 | 1.015 | 0.395 | 0.647 | 0.620 | 47 | 0.33 |
| 6 | 4.77 | 0.366 | 1.030 | 0.419 | 0.664 | 0.611 | 31 | 0.39 |
| 7 | 4.78 | 0.380 | 0.991 | 0.420 | 0.611 | 0.572 | 43 | 0.38 |
| 8 | 4.79 | 0.419 | 1.066 | 0.380 | 0.647 | 0.686 | 51 | 0.32 |
| 9 | 4.79 | 0.379 | 1.068 | 0.419 | 0.689 | 0.649 | 45 | 0.31 |
| 10 | 4.80 | 0.380 | 0.987 | 0.394 | 0.606 | 0.593 | 44 | 0.39 |
| 11 | 4.80 | 0.366 | 1.010 | 0.277 | 0.644 | 0.733 | 57 | 0.53 |
| 12 | 4.80 | 0.380 | 1.076 | 0.420 | 0.696 | 0.657 | 49 | 0.32 |
| 13 | 4.81 | 0.380 | 1.076 | 0.419 | 0.696 | 0.657 | 50 | 0.32 |
| 14 | 4.81 | 0.367 | 1.004 | 0.275 | 0.637 | 0.729 | 49 | 0.56 |
| 15 | 4.81 | 0.003 | 0.883 | 0.278 | 0.880 | 0.606 | 67 | 0.57 |
| 16 | 4.81 | 0.002 | 0.944 | 0.276 | 0.942 | 0.668 | 60 | 0.58 |
| 17 | 4.81 | 0.364 | 1.058 | 0.394 | 0.693 | 0.664 | 44 | 0.32 |
| 18 | 4.81 | 0.367 | 1.055 | 0.395 | 0.689 | 0.661 | 50 | 0.31 |
| 19 | 4.82 | 0.394 | 0.898 | 0.276 | 0.505 | 0.622 | 41 | 0.54 |
| 20 | 4.82 | 0.396 | 1.116 | 0.419 | 0.720 | 0.697 | 56 | 0.32 |
| 21 | 4.82 | 0.380 | 1.067 | 0.379 | 0.688 | 0.689 | 48 | 0.33 |
| 22 | 4.82 | 0.419 | 1.115 | 0.394 | 0.697 | 0.722 | 47 | 0.33 |
| 23 | 4.84 | 0.380 | 1.071 | 0.380 | 0.691 | 0.691 | 44 | 0.32 |
| 24 | 4.85 | 0.396 | 1.130 | 0.419 | 0.735 | 0.712 | 36 | 0.33 |
| 25 | 4.85 | 0.419 | 1.121 | 0.395 | 0.702 | 0.726 | 50 | 0.32 |
| 26 | 4.87 | 0.367 | 1.033 | 0.364 | 0.666 | 0.669 | 36 | 0.37 |
| 27 | 4.87 | 0.001 | 0.755 | 0.004 | 0.755 | 0.751 | 67 | 0.50 |
| 28 | 4.87 | 0.381 | 1.088 | 0.380 | 0.707 | 0.708 | 31 | 0.41 |
| 29 | 4.87 | 0.419 | 1.168 | 0.419 | 0.748 | 0.749 | 37 | 0.39 |
| 30 | 4.87 | 0.396 | 1.088 | 0.396 | 0.692 | 0.693 | 42 | 0.38 |
| 31 | 4.87 | 0.274 | 0.942 | 0.276 | 0.668 | 0.666 | 42 | 0.63 |
| 32 | 4.92 | 0.366 | 1.058 | 0.276 | 0.692 | 0.782 | 48 | 0.52 |
| 33 | 4.93 | 0.363 | 1.057 | 0.276 | 0.694 | 0.781 | 48 | 0.54 |

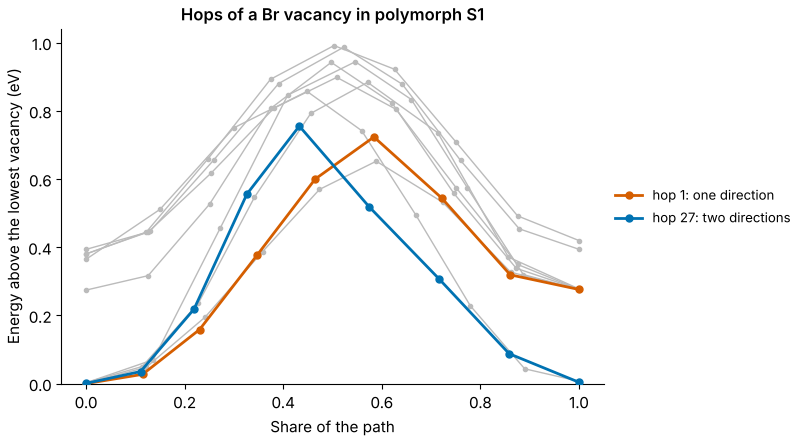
The energy along the ten lowest hops of a Br vacancy in polymorph S1, with a point for each image of the band. The coloured ones are those that first open a way across the crystal.

The ends also give a vacancy's energy on each kind of site. Where the lowest and highest differ, the vacancy can relax in more than one way.

| Atoms | Lowest end (eV) | Highest end (eV) |
| --- | --- | --- |
| 15 and 18 | 0.000 | 0.007 |
| 21 and 24 | 0.274 | 0.278 |
| 13 and 16 | 0.363 | 0.368 |
| 17 and 20 | 0.379 | 0.381 |
| 19 and 22 | 0.394 | 0.396 |
| 14 and 23 | 0.419 | 0.420 |

An easy hop may only rattle a vacancy between two sites. So the hops and their copies under the symmetry were added in order of their saddles, until they joined a site to its own image in another cell. That saddle, measured from the lowest vacancy, is the barrier to crossing the crystal.

| Crosses | Barrier (eV) | Set by hop |
| --- | --- | --- |
| along [0 1 0] | 0.723 | 1 |
| within the (0 0 1) planes | 0.755 | 27 |

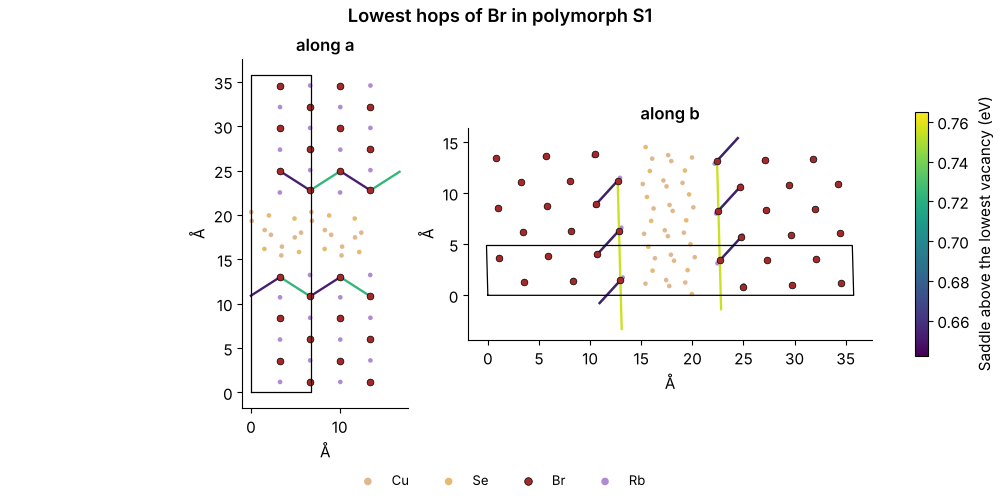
The Br sites of polymorph S1 (outlined) and the hops between them whose saddles lie at most 0.76 eV above the lowest vacancy, drawn as straight lines and coloured by that height. They cross the crystal within the (0 0 1) planes. The black outline is the smallest cell (a, b, c = 4.87, 6.79, 35.78 Å; α, β, γ = 90°, 92°, 90°), whose axes needn't be the conventional cell's. Hops that overlap in projection may lie at different depths.

A vacancy's strain and charge reach its images, so the limiting hops were found again in 4×3×1 cells (432 sites, 19.5 Å wide). The largest of the changes in a hop's forward barrier, its backward barrier and its saddle's height above the band's lowest point is taken as the error, or 0.01 eV if it's less.

| Hop | The band's energies in the larger box (eV) | Forward and back there (eV) | In the first box (eV) |
| --- | --- | --- | --- |
| 1 | 0.000, 0.023, 0.156, 0.377, 0.593, 0.718, 0.548, 0.293, 0.252 | 0.718, 0.466 | 0.723, 0.447 |
| 27 | 0.000, 0.091, 0.472, 0.756, 0.578, 0.376, 0.234, 0.055, -0.002 | 0.756, 0.757 | 0.755, 0.751 |

A Br vacancy crosses the crystal along [0 1 0] over 0.72 ± 0.02 eV and within the (0 0 1) planes over 0.76 ± 0.01 eV. The error is the change in the limiting hop's own barrier in a larger box,
  though a way in more directions may need an earlier row's hop too, and share its error. It leaves out any change in that hop's height above the lowest vacancy, and the potential's own error. No chain of the hops tried crosses it in the third direction.

With no vacancies put in, no diffusion of Br through the framework was resolved in 40 ps at up to 875 K.

### Hops of an Rb vacancy

Taking out one Rb ion leaves a cell of charge -1, by the nominal charges, and that was given to the potential. The box was 3×2×1 cells, with 216 sites and a width of 13.6 Å. All energies are differences at one charge. In P2_1 the cell's 12 Rb sites are of 6 kinds, with 33 distinct hops of up to 6.5 Å. All were calculated. A longer hop, or a way through another element's sites, can be easier, so the barriers below are upper bounds in that respect.

For each hop both ends were relaxed, and a band of seven images between them was relaxed with its highest image climbing to the saddle, until no nudged force was over 0.03 eV/Å. Each band follows, with the moving ion's fractional coordinates. Energies are measured from the lowest point of all the bands, which is the vacancy's lowest form and can lie between two sites. A band can settle on a ridge or fail to converge, so those that failed, and those within 0.25 eV of the highest crossing, were tried twice more from other starts. The lowest is kept.

Hop 1 takes the ion from the site of atom 36 in cell [0 1 0] to that of atom 29. At the highest image its neighbours are Br at 3.14, Br at 3.15, Br at 3.68, Br at 3.69, Rb at 4.05, Rb at 4.10 Å. The tries that converged had saddles at 0.641, 0.642 and 0.647 eV.

| Path (Å) | x | y | z | Energy (eV) |
| --- | --- | --- | --- | --- |
| 0.00 | 0.684 | 1.474 | 0.763 | 0.087 |
| 0.82 | 0.647 | 1.446 | 0.760 | 0.121 |
| 1.63 | 0.575 | 1.393 | 0.752 | 0.291 |
| 2.45 | 0.488 | 1.318 | 0.744 | 0.528 |
| 3.26 | 0.386 | 1.236 | 0.737 | 0.641 |
| 4.02 | 0.334 | 1.160 | 0.725 | 0.531 |
| 4.79 | 0.281 | 1.087 | 0.713 | 0.260 |
| 5.57 | 0.234 | 1.023 | 0.705 | 0.073 |
| 6.36 | 0.213 | 0.996 | 0.702 | 0.035 |

Hop 2 takes the ion from the site of atom 33 in cell [0 −1 0] to that of atom 27. At the highest image its neighbours are Br at 3.14, Br at 3.15, Br at 3.72, Br at 3.77, Rb at 4.09, Br at 4.13 Å. The tries that converged had saddles at 0.655, 0.660 and 0.656 eV.

| Path (Å) | x | y | z | Energy (eV) |
| --- | --- | --- | --- | --- |
| 0.00 | 0.319 | -0.007 | 0.237 | 0.089 |
| 0.82 | 0.360 | 0.026 | 0.241 | 0.139 |
| 1.63 | 0.431 | 0.081 | 0.250 | 0.329 |
| 2.42 | 0.512 | 0.155 | 0.258 | 0.556 |
| 3.21 | 0.607 | 0.235 | 0.265 | 0.655 |
| 3.95 | 0.661 | 0.309 | 0.277 | 0.533 |
| 4.70 | 0.717 | 0.379 | 0.288 | 0.267 |
| 5.45 | 0.765 | 0.440 | 0.295 | 0.078 |
| 6.20 | 0.789 | 0.471 | 0.298 | 0.036 |

Hop 3 takes the ion from the site of atom 30 in cell [0 1 0] to that of atom 29. At the highest image its neighbours are Br at 3.22, Br at 3.24, Br at 3.37, Se at 3.73, Cu at 3.77, Cu at 3.99 Å. The tries that converged had saddles at 0.383, 0.388 and 0.385 eV.

| Path (Å) | x | y | z | Energy (eV) |
| --- | --- | --- | --- | --- |
| 0.00 | 0.629 | 1.467 | 0.632 | 0.087 |
| 0.78 | 0.590 | 1.419 | 0.632 | 0.126 |
| 1.56 | 0.528 | 1.341 | 0.634 | 0.258 |
| 2.34 | 0.447 | 1.255 | 0.638 | 0.358 |
| 3.13 | 0.388 | 1.172 | 0.647 | 0.383 |
| 3.89 | 0.367 | 1.107 | 0.663 | 0.337 |
| 4.67 | 0.328 | 1.049 | 0.678 | 0.184 |
| 5.45 | 0.267 | 1.016 | 0.690 | 0.048 |
| 6.25 | 0.215 | 0.995 | 0.698 | 0.000 |

Hop 4 takes the ion from the site of atom 31 in cell [0 0 0] to that of atom 27. At the highest image its neighbours are Br at 3.10, Br at 3.11, Br at 3.53, Br at 3.62, Rb at 3.90, Rb at 3.95 Å. The tries that converged had saddles at 0.716, 0.714 and 0.716 eV.

| Path (Å) | x | y | z | Energy (eV) |
| --- | --- | --- | --- | --- |
| 0.00 | 0.780 | 0.483 | 0.170 | 0.087 |
| 0.68 | 0.781 | 0.474 | 0.181 | 0.159 |
| 1.37 | 0.785 | 0.462 | 0.197 | 0.390 |
| 2.06 | 0.789 | 0.438 | 0.214 | 0.630 |
| 2.76 | 0.794 | 0.407 | 0.232 | 0.714 |
| 3.50 | 0.799 | 0.432 | 0.251 | 0.619 |
| 4.22 | 0.803 | 0.460 | 0.269 | 0.361 |
| 4.93 | 0.800 | 0.476 | 0.285 | 0.131 |
| 5.63 | 0.797 | 0.483 | 0.296 | 0.076 |

Hop 5 takes the ion from the site of atom 28 in cell [0 0 0] to that of atom 26. At the highest image its neighbours are Br at 3.12, Br at 3.12, Br at 3.59, Br at 3.62, Rb at 3.96, Rb at 3.97 Å. The tries that converged had saddles at 0.716, 0.710 and 0.717 eV.

| Path (Å) | x | y | z | Energy (eV) |
| --- | --- | --- | --- | --- |
| 0.00 | 0.244 | 0.983 | 0.964 | 0.077 |
| 0.70 | 0.243 | 0.988 | 0.953 | 0.133 |
| 1.41 | 0.241 | 0.998 | 0.937 | 0.351 |
| 2.15 | 0.236 | 1.020 | 0.919 | 0.600 |
| 2.89 | 0.232 | 1.049 | 0.900 | 0.710 |
| 3.60 | 0.228 | 1.022 | 0.882 | 0.639 |
| 4.32 | 0.224 | 0.999 | 0.864 | 0.414 |
| 5.04 | 0.221 | 0.989 | 0.847 | 0.198 |
| 5.75 | 0.221 | 0.983 | 0.837 | 0.141 |

Hop 6 takes the ion from the site of atom 32 in cell [0 0 0] to that of atom 26. At the highest image its neighbours are Br at 3.14, Br at 3.14, Br at 3.63, Br at 3.64, Rb at 3.99, Rb at 4.04 Å.

| Path (Å) | x | y | z | Energy (eV) |
| --- | --- | --- | --- | --- |
| 0.00 | 0.717 | 0.493 | 0.897 | 0.076 |
| 0.82 | 0.687 | 0.525 | 0.894 | 0.122 |
| 1.64 | 0.616 | 0.580 | 0.886 | 0.327 |
| 2.46 | 0.523 | 0.656 | 0.879 | 0.611 |
| 3.28 | 0.414 | 0.736 | 0.873 | 0.736 |
| 4.08 | 0.362 | 0.815 | 0.859 | 0.614 |
| 4.87 | 0.307 | 0.889 | 0.847 | 0.341 |
| 5.66 | 0.253 | 0.944 | 0.839 | 0.143 |
| 6.43 | 0.229 | 0.973 | 0.835 | 0.098 |

Hop 7 takes the ion from the site of atom 31 in cell [0 0 0] to that of atom 25. At the highest image its neighbours are Br at 3.13, Br at 3.14, Br at 3.77, Br at 3.79, Rb at 4.09, Rb at 4.14 Å.

| Path (Å) | x | y | z | Energy (eV) |
| --- | --- | --- | --- | --- |
| 0.00 | 0.771 | 0.492 | 0.165 | 0.099 |
| 0.77 | 0.737 | 0.531 | 0.160 | 0.151 |
| 1.54 | 0.679 | 0.587 | 0.152 | 0.367 |
| 2.29 | 0.619 | 0.658 | 0.141 | 0.626 |
| 3.04 | 0.560 | 0.732 | 0.130 | 0.741 |
| 3.80 | 0.467 | 0.808 | 0.123 | 0.614 |
| 4.57 | 0.387 | 0.880 | 0.115 | 0.346 |
| 5.35 | 0.319 | 0.936 | 0.107 | 0.131 |
| 6.14 | 0.282 | 0.973 | 0.102 | 0.076 |

Hop 8 takes the ion from the site of atom 35 in cell [0 −1 0] to that of atom 27. At the highest image its neighbours are Br at 3.15, Br at 3.19, Br at 3.29, Se at 3.65, Cu at 4.03, Cu at 4.10 Å. The tries that converged had saddles at 0.475, 0.475 and 0.473 eV.

| Path (Å) | x | y | z | Energy (eV) |
| --- | --- | --- | --- | --- |
| 0.00 | 0.364 | -0.010 | 0.368 | 0.088 |
| 0.87 | 0.424 | 0.026 | 0.366 | 0.147 |
| 1.74 | 0.529 | 0.105 | 0.364 | 0.356 |
| 2.64 | 0.633 | 0.198 | 0.362 | 0.440 |
| 3.54 | 0.672 | 0.291 | 0.353 | 0.473 |
| 4.31 | 0.683 | 0.355 | 0.336 | 0.417 |
| 5.08 | 0.709 | 0.413 | 0.320 | 0.204 |
| 5.85 | 0.755 | 0.452 | 0.308 | 0.043 |
| 6.61 | 0.789 | 0.474 | 0.302 | 0.000 |

Hop 9 takes the ion from the site of atom 34 in cell [0 0 1] to that of atom 32. At the highest image its neighbours are Br at 3.12, Br at 3.12, Br at 3.61, Br at 3.67, Rb at 3.98, Rb at 3.99 Å.

| Path (Å) | x | y | z | Energy (eV) |
| --- | --- | --- | --- | --- |
| 0.00 | 0.755 | 0.482 | 1.030 | 0.099 |
| 0.70 | 0.753 | 0.479 | 1.018 | 0.168 |
| 1.40 | 0.750 | 0.470 | 1.002 | 0.386 |
| 2.12 | 0.746 | 0.449 | 0.984 | 0.625 |
| 2.85 | 0.743 | 0.424 | 0.965 | 0.728 |
| 3.55 | 0.739 | 0.454 | 0.947 | 0.641 |
| 4.25 | 0.736 | 0.473 | 0.930 | 0.419 |
| 4.94 | 0.733 | 0.480 | 0.914 | 0.211 |
| 5.63 | 0.729 | 0.483 | 0.903 | 0.141 |

Hop 10 takes the ion from the site of atom 34 in cell [0 0 1] to that of atom 28. At the highest image its neighbours are Br at 3.12, Br at 3.13, Br at 3.62, Br at 3.65, Rb at 3.98, Rb at 4.03 Å.

| Path (Å) | x | y | z | Energy (eV) |
| --- | --- | --- | --- | --- |
| 0.00 | 0.746 | 0.492 | 1.032 | 0.141 |
| 0.79 | 0.715 | 0.524 | 1.028 | 0.190 |
| 1.58 | 0.644 | 0.578 | 1.021 | 0.398 |
| 2.38 | 0.550 | 0.653 | 1.014 | 0.687 |
| 3.19 | 0.444 | 0.732 | 1.008 | 0.825 |
| 3.99 | 0.391 | 0.811 | 0.994 | 0.685 |
| 4.79 | 0.338 | 0.886 | 0.982 | 0.397 |
| 5.58 | 0.281 | 0.941 | 0.972 | 0.189 |
| 6.38 | 0.255 | 0.973 | 0.969 | 0.143 |

Hop 11 takes the ion from the site of atom 36 in cell [0 0 0] to that of atom 32. At the highest image its neighbours are Br at 3.12, Br at 3.13, Br at 3.63, Br at 3.71, Rb at 4.01, Rb at 4.04 Å. The tries that converged had saddles at 0.648, 0.646 and 0.646 eV.

| Path (Å) | x | y | z | Energy (eV) |
| --- | --- | --- | --- | --- |
| 0.00 | 0.699 | 0.484 | 0.769 | 0.099 |
| 0.71 | 0.706 | 0.481 | 0.779 | 0.156 |
| 1.42 | 0.710 | 0.474 | 0.796 | 0.354 |
| 2.13 | 0.712 | 0.460 | 0.813 | 0.564 |
| 2.83 | 0.715 | 0.432 | 0.831 | 0.646 |
| 3.58 | 0.718 | 0.455 | 0.851 | 0.547 |
| 4.31 | 0.721 | 0.473 | 0.869 | 0.314 |
| 5.02 | 0.724 | 0.480 | 0.885 | 0.100 |
| 5.71 | 0.727 | 0.483 | 0.896 | 0.035 |

Hop 12 takes the ion from the site of atom 34 in cell [−1 1 1] to that of atom 28. At the highest image its neighbours are Br at 3.12, Br at 3.12, Br at 3.63, Br at 3.72, Rb at 4.01, Rb at 4.04 Å.

| Path (Å) | x | y | z | Energy (eV) |
| --- | --- | --- | --- | --- |
| 0.00 | -0.236 | 1.474 | 1.032 | 0.141 |
| 0.75 | -0.203 | 1.435 | 1.027 | 0.195 |
| 1.51 | -0.150 | 1.378 | 1.017 | 0.416 |
| 2.28 | -0.101 | 1.306 | 1.005 | 0.700 |
| 3.06 | -0.051 | 1.229 | 0.993 | 0.834 |
| 3.80 | 0.045 | 1.157 | 0.987 | 0.704 |
| 4.56 | 0.131 | 1.087 | 0.980 | 0.420 |
| 5.32 | 0.199 | 1.031 | 0.973 | 0.196 |
| 6.07 | 0.235 | 0.993 | 0.968 | 0.141 |

Hop 13 takes the ion from the site of atom 32 in cell [−1 0 0] to that of atom 26. At the highest image its neighbours are Br at 3.13, Br at 3.13, Br at 3.59, Br at 3.66, Rb at 3.98, Rb at 4.03 Å.

| Path (Å) | x | y | z | Energy (eV) |
| --- | --- | --- | --- | --- |
| 0.00 | -0.265 | 0.491 | 0.898 | 0.077 |
| 0.85 | -0.240 | 0.519 | 0.895 | 0.105 |
| 1.70 | -0.172 | 0.573 | 0.888 | 0.301 |
| 2.55 | -0.079 | 0.650 | 0.880 | 0.602 |
| 3.40 | 0.033 | 0.732 | 0.874 | 0.743 |
| 4.23 | 0.085 | 0.815 | 0.860 | 0.614 |
| 5.06 | 0.138 | 0.892 | 0.848 | 0.338 |
| 5.87 | 0.191 | 0.946 | 0.839 | 0.142 |
| 6.69 | 0.211 | 0.975 | 0.835 | 0.099 |

Hop 14 takes the ion from the site of atom 32 in cell [−1 1 0] to that of atom 26. At the highest image its neighbours are Br at 3.13, Br at 3.13, Br at 3.59, Br at 3.67, Rb at 3.98, Rb at 4.02 Å.

| Path (Å) | x | y | z | Energy (eV) |
| --- | --- | --- | --- | --- |
| 0.00 | -0.264 | 1.474 | 0.898 | 0.076 |
| 0.82 | -0.240 | 1.449 | 0.895 | 0.107 |
| 1.65 | -0.173 | 1.396 | 0.888 | 0.295 |
| 2.48 | -0.080 | 1.319 | 0.881 | 0.593 |
| 3.33 | 0.031 | 1.238 | 0.875 | 0.738 |
| 4.17 | 0.083 | 1.155 | 0.860 | 0.613 |
| 5.00 | 0.137 | 1.077 | 0.848 | 0.333 |
| 5.84 | 0.192 | 1.022 | 0.839 | 0.136 |
| 6.68 | 0.212 | 0.992 | 0.835 | 0.099 |

Hop 15 takes the ion from the site of atom 33 in cell [0 −1 0] to that of atom 31. At the highest image its neighbours are Br at 3.13, Br at 3.14, Br at 3.56, Br at 3.61, Rb at 3.94, Rb at 4.01 Å. The tries that converged had saddles at 0.715, 0.723 and 0.717 eV.

| Path (Å) | x | y | z | Energy (eV) |
| --- | --- | --- | --- | --- |
| 0.00 | 0.313 | -0.007 | 0.233 | 0.077 |
| 0.80 | 0.324 | 0.019 | 0.230 | 0.108 |
| 1.62 | 0.371 | 0.071 | 0.221 | 0.295 |
| 2.44 | 0.415 | 0.146 | 0.207 | 0.587 |
| 3.27 | 0.457 | 0.227 | 0.193 | 0.715 |
| 4.13 | 0.567 | 0.311 | 0.186 | 0.593 |
| 4.99 | 0.662 | 0.389 | 0.178 | 0.296 |
| 5.84 | 0.736 | 0.445 | 0.171 | 0.080 |
| 6.69 | 0.771 | 0.474 | 0.168 | 0.035 |

Hop 16 takes the ion from the site of atom 33 in cell [0 0 0] to that of atom 31. At the highest image its neighbours are Br at 3.13, Br at 3.14, Br at 3.53, Br at 3.64, Rb at 3.93, Rb at 4.01 Å. The tries that converged had saddles at 0.721, 0.739 and 0.740 eV.

| Path (Å) | x | y | z | Energy (eV) |
| --- | --- | --- | --- | --- |
| 0.00 | 0.311 | 0.974 | 0.233 | 0.076 |
| 0.77 | 0.327 | 0.948 | 0.230 | 0.114 |
| 1.55 | 0.371 | 0.897 | 0.221 | 0.304 |
| 2.35 | 0.413 | 0.824 | 0.208 | 0.589 |
| 3.15 | 0.451 | 0.747 | 0.193 | 0.721 |
| 4.02 | 0.560 | 0.661 | 0.186 | 0.609 |
| 4.89 | 0.658 | 0.581 | 0.179 | 0.309 |
| 5.75 | 0.733 | 0.523 | 0.171 | 0.082 |
| 6.62 | 0.770 | 0.491 | 0.168 | 0.035 |

Hop 17 takes the ion from the site of atom 34 in cell [0 0 0] to that of atom 25. At the highest image its neighbours are Br at 3.13, Br at 3.13, Br at 3.61, Br at 3.65, Rb at 3.96, Rb at 4.05 Å.

| Path (Å) | x | y | z | Energy (eV) |
| --- | --- | --- | --- | --- |
| 0.00 | 0.748 | 0.490 | 0.034 | 0.099 |
| 0.85 | 0.722 | 0.520 | 0.037 | 0.136 |
| 1.71 | 0.653 | 0.575 | 0.045 | 0.346 |
| 2.56 | 0.560 | 0.654 | 0.053 | 0.658 |
| 3.42 | 0.450 | 0.737 | 0.060 | 0.807 |
| 4.26 | 0.405 | 0.819 | 0.075 | 0.661 |
| 5.09 | 0.353 | 0.895 | 0.087 | 0.367 |
| 5.90 | 0.300 | 0.946 | 0.096 | 0.177 |
| 6.71 | 0.280 | 0.974 | 0.099 | 0.141 |

Hop 18 takes the ion from the site of atom 36 in cell [0 0 0] to that of atom 30. At the highest image its neighbours are Br at 3.12, Br at 3.13, Br at 3.62, Br at 3.68, Rb at 3.94, Rb at 4.07 Å. The tries that converged had saddles at 0.598, 0.600 and 0.597 eV.

| Path (Å) | x | y | z | Energy (eV) |
| --- | --- | --- | --- | --- |
| 0.00 | 0.693 | 0.484 | 0.762 | 0.001 |
| 0.70 | 0.684 | 0.479 | 0.752 | 0.064 |
| 1.42 | 0.680 | 0.472 | 0.736 | 0.276 |
| 2.15 | 0.678 | 0.454 | 0.718 | 0.507 |
| 2.88 | 0.678 | 0.430 | 0.699 | 0.597 |
| 3.60 | 0.676 | 0.456 | 0.680 | 0.506 |
| 4.32 | 0.674 | 0.475 | 0.662 | 0.293 |
| 5.03 | 0.669 | 0.483 | 0.645 | 0.096 |
| 5.73 | 0.656 | 0.484 | 0.634 | 0.035 |

Hop 19 takes the ion from the site of atom 36 in cell [−1 1 0] to that of atom 29. At the highest image its neighbours are Br at 3.13, Br at 3.14, Br at 3.66, Br at 3.84, Br at 4.06, Rb at 4.07 Å.

| Path (Å) | x | y | z | Energy (eV) |
| --- | --- | --- | --- | --- |
| 0.00 | -0.299 | 1.474 | 0.764 | 0.086 |
| 0.80 | -0.264 | 1.446 | 0.761 | 0.132 |
| 1.60 | -0.201 | 1.396 | 0.754 | 0.323 |
| 2.41 | -0.120 | 1.325 | 0.745 | 0.596 |
| 3.22 | -0.021 | 1.246 | 0.738 | 0.734 |
| 4.05 | 0.050 | 1.163 | 0.726 | 0.601 |
| 4.88 | 0.112 | 1.087 | 0.715 | 0.310 |
| 5.71 | 0.169 | 1.028 | 0.706 | 0.085 |
| 6.56 | 0.194 | 0.993 | 0.702 | 0.036 |

Hop 20 takes the ion from the site of atom 32 in cell [0 0 0] to that of atom 28. At the highest image its neighbours are Br at 3.12, Br at 3.13, Br at 3.57, Br at 3.60, Rb at 3.92, Rb at 4.00 Å.

| Path (Å) | x | y | z | Energy (eV) |
| --- | --- | --- | --- | --- |
| 0.00 | 0.719 | 0.491 | 0.901 | 0.141 |
| 0.82 | 0.702 | 0.517 | 0.904 | 0.171 |
| 1.65 | 0.652 | 0.570 | 0.913 | 0.358 |
| 2.49 | 0.606 | 0.646 | 0.927 | 0.659 |
| 3.33 | 0.564 | 0.728 | 0.942 | 0.805 |
| 4.18 | 0.454 | 0.809 | 0.948 | 0.671 |
| 5.02 | 0.354 | 0.887 | 0.955 | 0.359 |
| 5.87 | 0.281 | 0.944 | 0.963 | 0.141 |
| 6.72 | 0.253 | 0.974 | 0.965 | 0.099 |

Hop 21 takes the ion from the site of atom 33 in cell [1 −1 0] to that of atom 27. At the highest image its neighbours are Br at 3.12, Br at 3.13, Br at 3.57, Br at 3.74, Rb at 3.99, Rb at 4.03 Å.

| Path (Å) | x | y | z | Energy (eV) |
| --- | --- | --- | --- | --- |
| 0.00 | 1.297 | -0.007 | 0.236 | 0.088 |
| 0.81 | 1.265 | 0.021 | 0.238 | 0.114 |
| 1.61 | 1.200 | 0.072 | 0.245 | 0.295 |
| 2.42 | 1.110 | 0.145 | 0.252 | 0.586 |
| 3.25 | 1.003 | 0.223 | 0.258 | 0.736 |
| 4.06 | 0.943 | 0.305 | 0.271 | 0.623 |
| 4.88 | 0.888 | 0.381 | 0.283 | 0.335 |
| 5.71 | 0.832 | 0.444 | 0.293 | 0.093 |
| 6.56 | 0.806 | 0.476 | 0.298 | 0.035 |

Hop 22 takes the ion from the site of atom 34 in cell [−1 0 0] to that of atom 25. At the highest image its neighbours are Br at 3.12, Br at 3.12, Br at 3.56, Br at 3.62, Rb at 3.91, Rb at 3.98 Å.

| Path (Å) | x | y | z | Energy (eV) |
| --- | --- | --- | --- | --- |
| 0.00 | -0.237 | 0.492 | 0.034 | 0.099 |
| 0.74 | -0.195 | 0.531 | 0.039 | 0.161 |
| 1.50 | -0.120 | 0.586 | 0.046 | 0.402 |
| 2.26 | -0.025 | 0.656 | 0.051 | 0.702 |
| 3.01 | 0.077 | 0.727 | 0.057 | 0.834 |
| 3.80 | 0.124 | 0.803 | 0.071 | 0.730 |
| 4.58 | 0.171 | 0.876 | 0.084 | 0.435 |
| 5.35 | 0.226 | 0.934 | 0.094 | 0.203 |
| 6.12 | 0.263 | 0.974 | 0.099 | 0.141 |

Hop 23 takes the ion from the site of atom 32 in cell [−1 0 0] to that of atom 28. At the highest image its neighbours are Br at 3.12, Br at 3.12, Br at 3.57, Br at 3.59, Rb at 3.91, Rb at 3.98 Å.

| Path (Å) | x | y | z | Energy (eV) |
| --- | --- | --- | --- | --- |
| 0.00 | -0.262 | 0.492 | 0.901 | 0.141 |
| 0.79 | -0.238 | 0.522 | 0.905 | 0.184 |
| 1.60 | -0.184 | 0.574 | 0.914 | 0.384 |
| 2.41 | -0.134 | 0.649 | 0.927 | 0.684 |
| 3.24 | -0.086 | 0.729 | 0.942 | 0.824 |
| 4.06 | 0.025 | 0.808 | 0.948 | 0.695 |
| 4.89 | 0.127 | 0.884 | 0.955 | 0.382 |
| 5.72 | 0.203 | 0.941 | 0.962 | 0.153 |
| 6.55 | 0.235 | 0.974 | 0.965 | 0.100 |

Hop 24 takes the ion from the site of atom 33 in cell [1 −1 0] to that of atom 31. At the highest image its neighbours are Br at 3.12, Br at 3.13, Br at 3.57, Br at 3.62, Rb at 3.94, Rb at 3.99 Å.

| Path (Å) | x | y | z | Energy (eV) |
| --- | --- | --- | --- | --- |
| 0.00 | 1.295 | -0.009 | 0.233 | 0.076 |
| 0.85 | 1.262 | 0.025 | 0.229 | 0.127 |
| 1.70 | 1.206 | 0.078 | 0.219 | 0.339 |
| 2.54 | 1.155 | 0.157 | 0.206 | 0.629 |
| 3.37 | 1.102 | 0.238 | 0.191 | 0.740 |
| 4.20 | 0.992 | 0.317 | 0.185 | 0.604 |
| 5.02 | 0.894 | 0.392 | 0.178 | 0.298 |
| 5.83 | 0.821 | 0.445 | 0.171 | 0.083 |
| 6.65 | 0.788 | 0.475 | 0.168 | 0.035 |

Hop 25 takes the ion from the site of atom 36 in cell [−1 1 0] to that of atom 26. At the highest image its neighbours are Br at 3.12, Br at 3.12, Br at 3.58, Br at 3.58, Rb at 3.93, Rb at 3.99 Å.

| Path (Å) | x | y | z | Energy (eV) |
| --- | --- | --- | --- | --- |
| 0.00 | -0.293 | 1.476 | 0.767 | 0.076 |
| 0.81 | -0.265 | 1.447 | 0.771 | 0.127 |
| 1.63 | -0.210 | 1.395 | 0.781 | 0.328 |
| 2.45 | -0.160 | 1.318 | 0.794 | 0.621 |
| 3.30 | -0.109 | 1.236 | 0.809 | 0.749 |
| 4.15 | 0.004 | 1.155 | 0.815 | 0.621 |
| 5.00 | 0.105 | 1.077 | 0.822 | 0.303 |
| 5.85 | 0.181 | 1.023 | 0.829 | 0.081 |
| 6.70 | 0.213 | 0.991 | 0.832 | 0.035 |

Hop 26 takes the ion from the site of atom 25 in cell [−1 0 0] to that of atom 25. At the highest image its neighbours are Br at 3.12, Br at 3.13, Br at 3.61, Br at 3.68, Rb at 3.95, Rb at 3.98 Å.

| Path (Å) | x | y | z | Energy (eV) |
| --- | --- | --- | --- | --- |
| 0.00 | -0.710 | 0.983 | 0.101 | 0.099 |
| 0.78 | -0.628 | 0.980 | 0.101 | 0.182 |
| 1.55 | -0.500 | 0.972 | 0.101 | 0.448 |
| 2.30 | -0.361 | 0.951 | 0.101 | 0.725 |
| 3.05 | -0.219 | 0.924 | 0.101 | 0.822 |
| 3.79 | -0.078 | 0.953 | 0.100 | 0.699 |
| 4.53 | 0.058 | 0.973 | 0.100 | 0.420 |
| 5.28 | 0.180 | 0.980 | 0.100 | 0.170 |
| 6.02 | 0.257 | 0.983 | 0.101 | 0.099 |

Hop 27 takes the ion from the site of atom 26 in cell [−1 0 0] to that of atom 26. At the highest image its neighbours are Br at 3.12, Br at 3.12, Br at 3.56, Br at 3.62, Rb at 3.90, Rb at 3.96 Å.

| Path (Å) | x | y | z | Energy (eV) |
| --- | --- | --- | --- | --- |
| 0.00 | -0.765 | 0.983 | 0.834 | 0.074 |
| 0.78 | -0.685 | 0.989 | 0.833 | 0.145 |
| 1.56 | -0.556 | 1.000 | 0.833 | 0.422 |
| 2.33 | -0.417 | 1.026 | 0.833 | 0.720 |
| 3.09 | -0.273 | 1.054 | 0.834 | 0.818 |
| 3.84 | -0.133 | 1.023 | 0.834 | 0.704 |
| 4.58 | 0.002 | 0.999 | 0.834 | 0.412 |
| 5.34 | 0.126 | 0.989 | 0.834 | 0.149 |
| 6.08 | 0.204 | 0.984 | 0.834 | 0.077 |

Hop 28 takes the ion from the site of atom 27 in cell [−1 0 0] to that of atom 27. At the highest image its neighbours are Br at 3.12, Br at 3.12, Br at 3.44, Br at 3.96, Rb at 3.98, Rb at 4.03 Å.

| Path (Å) | x | y | z | Energy (eV) |
| --- | --- | --- | --- | --- |
| 0.00 | -0.191 | 0.483 | 0.299 | 0.088 |
| 0.88 | -0.168 | 0.484 | 0.294 | 0.155 |
| 1.75 | -0.080 | 0.491 | 0.290 | 0.414 |
| 2.61 | 0.063 | 0.508 | 0.294 | 0.796 |
| 3.47 | 0.220 | 0.538 | 0.300 | 0.955 |
| 4.43 | 0.401 | 0.523 | 0.303 | 0.807 |
| 5.38 | 0.563 | 0.493 | 0.305 | 0.442 |
| 6.33 | 0.693 | 0.483 | 0.302 | 0.159 |
| 7.27 | 0.776 | 0.483 | 0.300 | 0.087 |

Hop 29 takes the ion from the site of atom 28 in cell [−1 0 0] to that of atom 28. At the highest image its neighbours are Br at 3.13, Br at 3.14, Br at 3.64, Br at 3.68, Rb at 3.96, Rb at 3.99 Å.

| Path (Å) | x | y | z | Energy (eV) |
| --- | --- | --- | --- | --- |
| 0.00 | -0.740 | 0.983 | 0.967 | 0.141 |
| 0.77 | -0.656 | 0.980 | 0.967 | 0.222 |
| 1.53 | -0.529 | 0.972 | 0.967 | 0.491 |
| 2.28 | -0.392 | 0.952 | 0.967 | 0.773 |
| 3.02 | -0.251 | 0.927 | 0.967 | 0.886 |
| 3.75 | -0.112 | 0.953 | 0.967 | 0.764 |
| 4.48 | 0.022 | 0.972 | 0.967 | 0.485 |
| 5.22 | 0.144 | 0.980 | 0.967 | 0.224 |
| 5.98 | 0.228 | 0.983 | 0.967 | 0.141 |

Hop 30 takes the ion from the site of atom 30 in cell [−1 0 0] to that of atom 30. At the highest image its neighbours are Br at 3.21, Se at 3.30, Se at 3.35, Br at 3.50, Br at 3.71, Rb at 4.12 Å. The tries that converged had saddles at 0.227, 0.227 and 0.227 eV.

| Path (Å) | x | y | z | Energy (eV) |
| --- | --- | --- | --- | --- |
| 0.00 | -0.322 | 0.485 | 0.631 | 0.001 |
| 0.79 | -0.236 | 0.505 | 0.632 | 0.031 |
| 1.57 | -0.107 | 0.537 | 0.628 | 0.164 |
| 2.35 | 0.030 | 0.583 | 0.623 | 0.220 |
| 3.13 | 0.156 | 0.607 | 0.622 | 0.201 |
| 3.92 | 0.269 | 0.565 | 0.625 | 0.227 |
| 4.64 | 0.384 | 0.507 | 0.626 | 0.161 |
| 5.36 | 0.505 | 0.477 | 0.627 | 0.042 |
| 6.10 | 0.610 | 0.476 | 0.630 | 0.000 |

Hop 31 takes the ion from the site of atom 33 in cell [−1 0 0] to that of atom 33. At the highest image its neighbours are Br at 3.13, Br at 3.17, Br at 3.62, Br at 3.68, Rb at 3.96, Rb at 4.03 Å. The tries that converged had saddles at 0.695, 0.701 and 0.693 eV.

| Path (Å) | x | y | z | Energy (eV) |
| --- | --- | --- | --- | --- |
| 0.00 | -0.679 | 0.982 | 0.235 | 0.034 |
| 0.77 | -0.604 | 0.987 | 0.236 | 0.101 |
| 1.54 | -0.480 | 0.995 | 0.237 | 0.339 |
| 2.31 | -0.341 | 1.016 | 0.237 | 0.597 |
| 3.08 | -0.194 | 1.041 | 0.236 | 0.693 |
| 3.85 | -0.047 | 1.014 | 0.236 | 0.590 |
| 4.61 | 0.090 | 0.994 | 0.235 | 0.335 |
| 5.37 | 0.210 | 0.987 | 0.235 | 0.099 |
| 6.12 | 0.286 | 0.984 | 0.235 | 0.034 |

Hop 32 takes the ion from the site of atom 30 in cell [−1 1 0] to that of atom 29. At the highest image its neighbours are Br at 3.10, Br at 3.12, Se at 3.37, Br at 3.67, Cu at 3.77, Rb at 4.08 Å. The tries that converged had saddles at 0.718, 0.712 and 0.709 eV.

| Path (Å) | x | y | z | Energy (eV) |
| --- | --- | --- | --- | --- |
| 0.00 | -0.339 | 1.476 | 0.632 | 0.088 |
| 0.86 | -0.291 | 1.469 | 0.635 | 0.113 |
| 1.71 | -0.228 | 1.429 | 0.641 | 0.259 |
| 2.57 | -0.139 | 1.356 | 0.647 | 0.540 |
| 3.44 | -0.023 | 1.272 | 0.651 | 0.709 |
| 4.40 | 0.051 | 1.172 | 0.663 | 0.618 |
| 5.37 | 0.101 | 1.086 | 0.680 | 0.319 |
| 6.36 | 0.167 | 1.025 | 0.694 | 0.056 |
| 7.35 | 0.200 | 0.992 | 0.700 | 0.002 |

Hop 33 takes the ion from the site of atom 30 in cell [−1 0 0] to that of atom 29. At the highest image its neighbours are Br at 3.15, Br at 3.20, Br at 3.33, Cu at 3.58, Rb at 3.89, Cu at 4.07 Å. The tries that converged had saddles at 0.610, 0.613 and 0.718 eV.

| Path (Å) | x | y | z | Energy (eV) |
| --- | --- | --- | --- | --- |
| 0.00 | -0.333 | 0.491 | 0.632 | 0.088 |
| 1.00 | -0.257 | 0.533 | 0.635 | 0.134 |
| 2.01 | -0.126 | 0.608 | 0.632 | 0.374 |
| 3.01 | 0.017 | 0.703 | 0.631 | 0.533 |
| 4.01 | 0.078 | 0.804 | 0.646 | 0.610 |
| 4.79 | 0.096 | 0.868 | 0.663 | 0.505 |
| 5.56 | 0.121 | 0.923 | 0.680 | 0.237 |
| 6.33 | 0.166 | 0.957 | 0.693 | 0.044 |
| 7.10 | 0.196 | 0.977 | 0.699 | 0.002 |

A hop's forward barrier is its saddle less its start, and its backward one the saddle less its end. The last column is the furthest that any other atom ends from where it began, which is large when the hop rearranges its surroundings.

| Hop | Length (Å) | Start (eV) | Saddle (eV) | End (eV) | Forward (eV) | Back (eV) | Steps | Others move (Å) |
| --- | --- | --- | --- | --- | --- | --- | --- | --- |
| 1 | 4.72 | 0.087 | 0.641 | 0.035 | 0.554 | 0.606 | 55 | 0.28 |
| 2 | 4.72 | 0.089 | 0.655 | 0.036 | 0.566 | 0.619 | 47 | 0.27 |
| 3 | 4.75 | 0.087 | 0.383 | 0.000 | 0.296 | 0.383 | 46 | 0.29 |
| 4 | 4.76 | 0.087 | 0.714 | 0.076 | 0.627 | 0.638 | 43 | 0.26 |
| 5 | 4.78 | 0.077 | 0.710 | 0.141 | 0.633 | 0.569 | 43 | 0.27 |
| 6 | 4.78 | 0.076 | 0.736 | 0.098 | 0.660 | 0.638 | 56 | 0.25 |
| 7 | 4.78 | 0.099 | 0.741 | 0.076 | 0.642 | 0.665 | 45 | 0.26 |
| 8 | 4.79 | 0.088 | 0.473 | 0.000 | 0.386 | 0.473 | 55 | 0.27 |
| 9 | 4.79 | 0.099 | 0.728 | 0.141 | 0.628 | 0.587 | 42 | 0.30 |
| 10 | 4.80 | 0.141 | 0.825 | 0.143 | 0.684 | 0.682 | 45 | 0.23 |
| 11 | 4.80 | 0.099 | 0.646 | 0.035 | 0.547 | 0.610 | 43 | 0.31 |
| 12 | 4.80 | 0.141 | 0.834 | 0.141 | 0.693 | 0.693 | 35 | 0.24 |
| 13 | 4.81 | 0.077 | 0.743 | 0.099 | 0.666 | 0.643 | 50 | 0.24 |
| 14 | 4.81 | 0.076 | 0.738 | 0.099 | 0.662 | 0.639 | 50 | 0.24 |
| 15 | 4.82 | 0.077 | 0.715 | 0.035 | 0.638 | 0.681 | 54 | 0.24 |
| 16 | 4.82 | 0.076 | 0.721 | 0.035 | 0.645 | 0.686 | 55 | 0.26 |
| 17 | 4.82 | 0.099 | 0.807 | 0.141 | 0.707 | 0.666 | 60 | 0.24 |
| 18 | 4.82 | 0.001 | 0.597 | 0.035 | 0.596 | 0.562 | 41 | 0.37 |
| 19 | 4.82 | 0.086 | 0.734 | 0.036 | 0.648 | 0.698 | 56 | 0.26 |
| 20 | 4.83 | 0.141 | 0.805 | 0.099 | 0.664 | 0.706 | 46 | 0.24 |
| 21 | 4.83 | 0.088 | 0.736 | 0.035 | 0.648 | 0.701 | 55 | 0.26 |
| 22 | 4.84 | 0.099 | 0.834 | 0.141 | 0.735 | 0.694 | 35 | 0.25 |
| 23 | 4.84 | 0.141 | 0.824 | 0.100 | 0.683 | 0.724 | 52 | 0.22 |
| 24 | 4.87 | 0.076 | 0.740 | 0.035 | 0.664 | 0.705 | 47 | 0.25 |
| 25 | 4.87 | 0.076 | 0.749 | 0.035 | 0.673 | 0.714 | 51 | 0.25 |
| 26 | 4.87 | 0.099 | 0.822 | 0.099 | 0.723 | 0.723 | 45 | 0.31 |
| 27 | 4.87 | 0.074 | 0.818 | 0.077 | 0.744 | 0.742 | 36 | 0.28 |
| 28 | 4.87 | 0.088 | 0.955 | 0.087 | 0.866 | 0.867 | 101 | 0.28 |
| 29 | 4.87 | 0.141 | 0.886 | 0.141 | 0.746 | 0.746 | 38 | 0.30 |
| 30 | 4.87 | 0.001 | 0.227 | 0.000 | 0.226 | 0.227 | 54 | 0.35 |
| 31 | 4.87 | 0.034 | 0.693 | 0.034 | 0.659 | 0.659 | 31 | 0.32 |
| 32 | 4.98 | 0.088 | 0.709 | 0.002 | 0.621 | 0.707 | 83 | 0.32 |
| 33 | 5.01 | 0.088 | 0.610 | 0.002 | 0.522 | 0.608 | 75 | 0.29 |

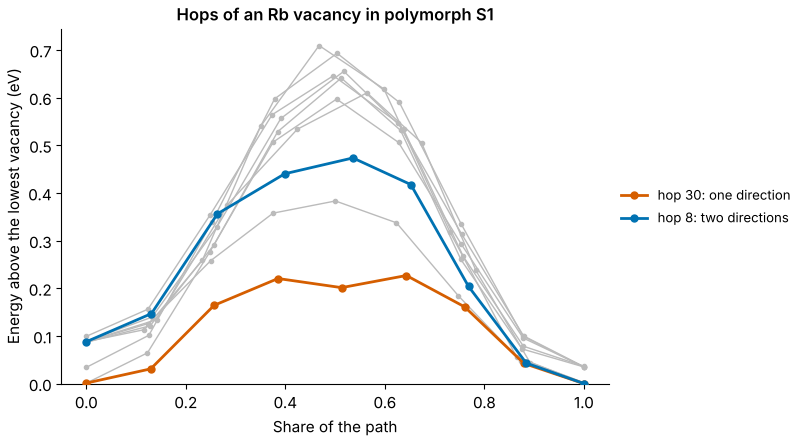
The energy along the ten lowest hops of an Rb vacancy in polymorph S1, with a point for each image of the band. The coloured ones are those that first open a way across the crystal.

The ends also give a vacancy's energy on each kind of site. Where the lowest and highest differ, the vacancy can relax in more than one way.

| Atoms | Lowest end (eV) | Highest end (eV) |
| --- | --- | --- |
| 30 and 35 | 0.000 | 0.002 |
| 33 and 36 | 0.034 | 0.036 |
| 26 and 31 | 0.074 | 0.077 |
| 27 and 29 | 0.086 | 0.089 |
| 25 and 32 | 0.098 | 0.100 |
| 28 and 34 | 0.141 | 0.143 |

An easy hop may only rattle a vacancy between two sites. So the hops and their copies under the symmetry were added in order of their saddles, until they joined a site to its own image in another cell. That saddle, measured from the lowest vacancy, is the barrier to crossing the crystal.

| Crosses | Barrier (eV) | Set by hop |
| --- | --- | --- |
| along [1 0 0] | 0.227 | 30 |
| within the (0 0 1) planes | 0.473 | 8 |

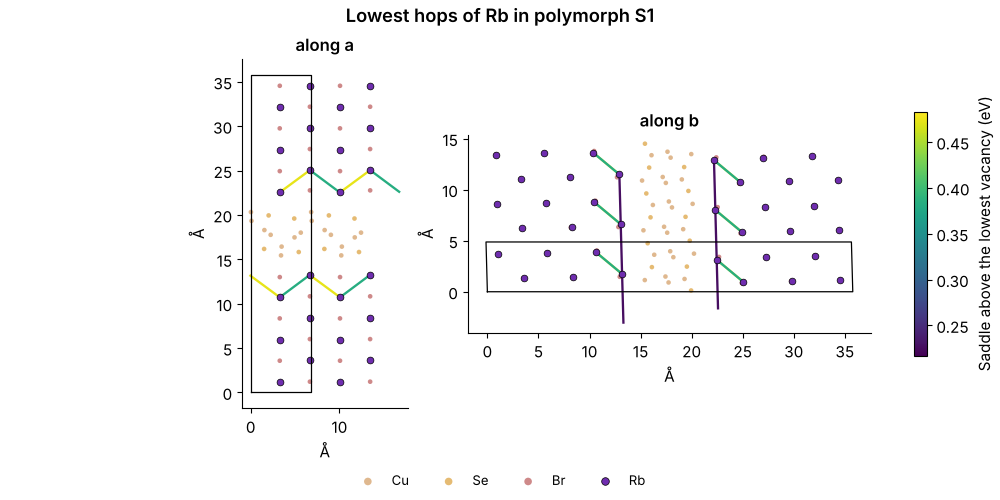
The Rb sites of polymorph S1 (outlined) and the hops between them whose saddles lie at most 0.47 eV above the lowest vacancy, drawn as straight lines and coloured by that height. They cross the crystal within the (0 0 1) planes. The black outline is the smallest cell (a, b, c = 4.87, 6.79, 35.78 Å; α, β, γ = 90°, 92°, 90°), whose axes needn't be the conventional cell's. Hops that overlap in projection may lie at different depths.

A vacancy's strain and charge reach its images, so the limiting hops were found again in 4×3×1 cells (432 sites, 19.5 Å wide). The largest of the changes in a hop's forward barrier, its backward barrier and its saddle's height above the band's lowest point is taken as the error, or 0.01 eV if it's less.

| Hop | The band's energies in the larger box (eV) | Forward and back there (eV) | In the first box (eV) |
| --- | --- | --- | --- |
| 8 | 0.000, 0.045, 0.227, 0.322, 0.352, 0.383, 0.261, 0.005, -0.076 | 0.383, 0.459 | 0.386, 0.473 |
| 30 | 0.000, 0.016, 0.136, 0.197, 0.169, 0.188, 0.140, 0.029, -0.003 | 0.197, 0.200 | 0.226, 0.227 |

An Rb vacancy crosses the crystal along [1 0 0] over 0.23 ± 0.03 eV and within the (0 0 1) planes over 0.47 ± 0.01 eV. The error is the change in the limiting hop's own barrier in a larger box,
  though a way in more directions may need an earlier row's hop too, and share its error. It leaves out any change in that hop's height above the lowest vacancy, and the potential's own error. No chain of the hops tried crosses it in the third direction.

With no vacancies put in, no diffusion of Rb through the framework was resolved in 40 ps at up to 875 K.

### Hops of an Se vacancy

Taking out one Se ion leaves a cell of charge +2, by the nominal charges, and that was given to the potential. The box was 3×2×1 cells, with 216 sites and a width of 13.6 Å. All energies are differences at one charge. In P2_1 the cell's 4 Se sites are of 2 kinds, with 10 distinct hops of up to 6.5 Å. All were calculated. A longer hop, or a way through another element's sites, can be easier, so the barriers below are upper bounds in that respect.

For each hop both ends were relaxed, and a band of seven images between them was relaxed with its highest image climbing to the saddle, until no nudged force was over 0.03 eV/Å. Each band follows, with the moving ion's fractional coordinates. Energies are measured from the lowest point of all the bands, which is the vacancy's lowest form and can lie between two sites. A band can settle on a ridge or fail to converge, so those that failed, and those within 0.25 eV of the highest crossing, were tried twice more from other starts. The lowest is kept.

Hop 2 takes the ion from the site of atom 12 in cell [1 0 0] to that of atom 10. At the highest image its neighbours are Cu at 2.30, Cu at 2.37, Cu at 2.42, Cu at 2.57, Rb at 3.34, Cu at 3.37 Å.

| Path (Å) | x | y | z | Energy (eV) |
| --- | --- | --- | --- | --- |
| 0.00 | 1.027 | 0.280 | 0.557 | 0.120 |
| 1.92 | 1.019 | 0.304 | 0.554 | 0.533 |
| 3.84 | 0.990 | 0.328 | 0.553 | 0.805 |
| 5.76 | 0.969 | 0.314 | 0.552 | 0.816 |
| 7.70 | 0.907 | 0.375 | 0.551 | 0.928 |
| 9.65 | 0.844 | 0.430 | 0.549 | 1.001 |
| 13.02 | 0.748 | 0.591 | 0.546 | 0.529 |
| 16.39 | 0.542 | 0.708 | 0.548 | 0.474 |
| 19.76 | 0.504 | 0.725 | 0.547 | 0.183 |

Hop 3 takes the ion from the site of atom 12 in cell [0 0 0] to that of atom 9. At the highest image its neighbours are Cu at 2.30, Cu at 2.32, Cu at 2.34, Cu at 2.47, Cu at 2.85, Cu at 3.46 Å.

| Path (Å) | x | y | z | Energy (eV) |
| --- | --- | --- | --- | --- |
| 0.00 | 0.041 | 0.300 | 0.550 | 0.123 |
| 1.98 | 0.072 | 0.279 | 0.529 | 0.532 |
| 3.98 | 0.173 | 0.223 | 0.480 | 0.715 |
| 6.31 | 0.348 | 0.237 | 0.469 | 0.515 |
| 8.65 | 0.436 | 0.218 | 0.459 | 0.284 |
| 10.97 | 0.350 | 0.240 | 0.465 | 0.601 |
| 13.29 | 0.357 | 0.238 | 0.460 | 0.263 |
| 15.62 | 0.396 | 0.221 | 0.457 | 0.501 |
| 17.96 | 0.443 | 0.221 | 0.457 | 0.182 |

Hop 4 takes the ion from the site of atom 11 in cell [−1 0 0] to that of atom 10. At the highest image its neighbours are Cu at 2.36, Cu at 2.36, Cu at 2.37, Cu at 2.47, Cu at 2.59, Cu at 3.13 Å. The tries that converged had saddles at 0.557 and 0.558 eV.

| Path (Å) | x | y | z | Energy (eV) |
| --- | --- | --- | --- | --- |
| 0.00 | 0.029 | 0.804 | 0.453 | 0.123 |
| 2.39 | 0.049 | 0.807 | 0.454 | 0.100 |
| 4.77 | 0.151 | 0.735 | 0.494 | 0.349 |
| 7.16 | 0.140 | 0.754 | 0.482 | 0.376 |
| 9.54 | 0.155 | 0.759 | 0.483 | 0.465 |
| 11.90 | 0.289 | 0.731 | 0.505 | 0.557 |
| 14.69 | 0.465 | 0.732 | 0.532 | 0.130 |
| 17.48 | 0.483 | 0.719 | 0.542 | 0.000 |
| 20.28 | 0.485 | 0.738 | 0.544 | 0.183 |

Hop 5 takes the ion from the site of atom 11 in cell [0 0 0] to that of atom 9. At the highest image its neighbours are Cu at 2.25, Cu at 2.38, Cu at 2.39, Cu at 2.54, Cu at 2.68, Se at 3.43 Å. The tries that converged had saddles at 0.698 and 0.724 eV.

| Path (Å) | x | y | z | Energy (eV) |
| --- | --- | --- | --- | --- |
| 0.00 | 0.919 | 0.745 | 0.445 | 0.121 |
| 2.12 | 0.902 | 0.714 | 0.442 | 0.220 |
| 4.24 | 0.891 | 0.652 | 0.437 | 0.462 |
| 6.37 | 0.835 | 0.437 | 0.442 | 0.698 |
| 8.14 | 0.712 | 0.347 | 0.440 | 0.400 |
| 9.92 | 0.595 | 0.277 | 0.450 | 0.165 |
| 11.71 | 0.597 | 0.273 | 0.450 | 0.168 |
| 13.52 | 0.579 | 0.272 | 0.449 | 0.111 |
| 15.32 | 0.570 | 0.260 | 0.451 | 0.181 |

Hop 6 takes the ion from the site of atom 11 in cell [−1 0 0] to that of atom 9. At the highest image its neighbours are Cu at 2.25, Cu at 2.46, Cu at 2.49, Cu at 2.51, Cu at 2.76, Cu at 2.93 Å.

| Path (Å) | x | y | z | Energy (eV) |
| --- | --- | --- | --- | --- |
| 0.00 | 0.007 | 0.751 | 0.446 | 0.120 |
| 2.05 | -0.027 | 0.801 | 0.449 | 0.417 |
| 4.09 | 0.019 | 0.760 | 0.452 | 0.272 |
| 6.14 | 0.092 | 0.708 | 0.454 | 0.433 |
| 8.17 | 0.204 | 0.633 | 0.460 | 0.799 |
| 10.17 | 0.318 | 0.505 | 0.464 | 1.192 |
| 11.66 | 0.392 | 0.398 | 0.457 | 0.902 |
| 13.14 | 0.441 | 0.318 | 0.454 | 0.372 |
| 14.61 | 0.467 | 0.264 | 0.453 | 0.182 |

Hop 7 takes the ion from the site of atom 10 in cell [0 0 0] to that of atom 9. At the highest image its neighbours are Cu at 2.29, Cu at 2.36, Cu at 2.38, Cu at 2.43, Cu at 2.69, Cu at 3.09 Å.

| Path (Å) | x | y | z | Energy (eV) |
| --- | --- | --- | --- | --- |
| 0.00 | 0.509 | 0.740 | 0.547 | 0.123 |
| 1.84 | 0.482 | 0.725 | 0.548 | 0.334 |
| 3.67 | 0.474 | 0.707 | 0.539 | 0.634 |
| 5.50 | 0.423 | 0.666 | 0.524 | 1.400 |
| 7.33 | 0.380 | 0.588 | 0.509 | 1.679 |
| 8.86 | 0.393 | 0.498 | 0.503 | 1.642 |
| 10.40 | 0.444 | 0.323 | 0.481 | 1.528 |
| 11.94 | 0.492 | 0.237 | 0.462 | 0.472 |
| 13.49 | 0.508 | 0.205 | 0.451 | 0.119 |

Hop 10 takes the ion from the site of atom 12 in cell [1 0 0] to that of atom 11. At the highest image its neighbours are Cu at 2.34, Cu at 2.38, Cu at 2.47, Cu at 2.49, Cu at 2.50, Cu at 2.53 Å.

| Path (Å) | x | y | z | Energy (eV) |
| --- | --- | --- | --- | --- |
| 0.00 | 1.007 | 0.261 | 0.561 | 0.187 |
| 2.45 | 0.992 | 0.292 | 0.553 | 0.220 |
| 4.91 | 1.008 | 0.309 | 0.548 | 0.608 |
| 7.40 | 1.045 | 0.331 | 0.543 | 0.871 |
| 9.90 | 1.146 | 0.388 | 0.520 | 1.532 |
| 12.38 | 1.167 | 0.468 | 0.505 | 1.875 |
| 14.77 | 1.048 | 0.655 | 0.469 | 1.429 |
| 17.17 | 0.984 | 0.765 | 0.449 | 0.526 |
| 19.56 | 0.977 | 0.822 | 0.442 | 0.181 |

A hop's forward barrier is its saddle less its start, and its backward one the saddle less its end. The last column is the furthest that any other atom ends from where it began, which is large when the hop rearranges its surroundings.

| Hop | Length (Å) | Start (eV) | Saddle (eV) | End (eV) | Forward (eV) | Back (eV) | Steps | Others move (Å) |
| --- | --- | --- | --- | --- | --- | --- | --- | --- |
| 1 | 3.74 | did not converge |  |  |  |  |  |  |
| 2 | 3.85 | 0.120 | 1.001 | 0.183 | 0.881 | 0.818 | 249 | 1.54 |
| 3 | 4.50 | 0.123 | 0.715 | 0.182 | 0.592 | 0.533 | 228 | 2.36 |
| 4 | 4.55 | 0.123 | 0.557 | 0.183 | 0.434 | 0.374 | 246 | 1.93 |
| 5 | 4.57 | 0.121 | 0.698 | 0.181 | 0.576 | 0.516 | 380 | 1.61 |
| 6 | 4.66 | 0.120 | 1.192 | 0.182 | 1.072 | 1.011 | 125 | 2.66 |
| 7 | 4.82 | 0.123 | 1.679 | 0.119 | 1.556 | 1.559 | 116 | 1.73 |
| 8 | 4.87 | did not converge |  |  |  |  |  |  |
| 9 | 4.87 | did not converge |  |  |  |  |  |  |
| 10 | 5.34 | 0.187 | 1.875 | 0.181 | 1.687 | 1.693 | 333 | 1.60 |

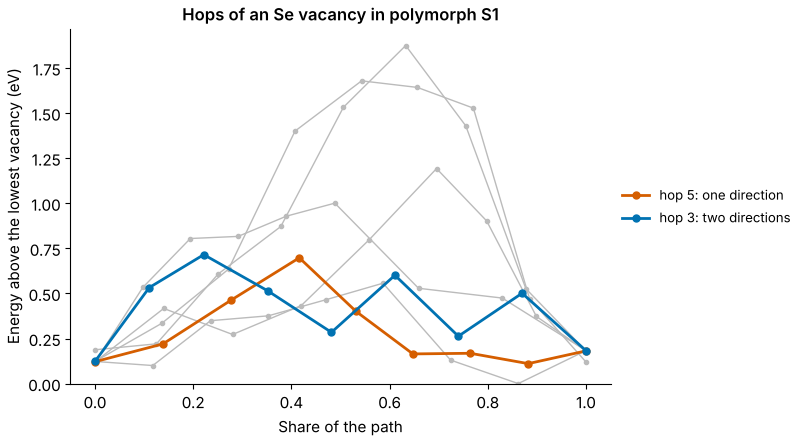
The energy along 7 hops of an Se vacancy in polymorph S1, with a point for each image of the band. The coloured ones are those that first open a way across the crystal.

The ends also give a vacancy's energy on each kind of site. Where the lowest and highest differ, the vacancy can relax in more than one way.

| Atoms | Lowest end (eV) | Highest end (eV) |
| --- | --- | --- |
| 9 and 10 | 0.119 | 0.123 |
| 11 and 12 | 0.181 | 0.187 |

An easy hop may only rattle a vacancy between two sites. So the hops and their copies under the symmetry were added in order of their saddles, until they joined a site to its own image in another cell. That saddle, measured from the lowest vacancy, is the barrier to crossing the crystal.

| Crosses | Barrier (eV) | Set by hop |
| --- | --- | --- |
| along [0 1 0] | 0.698 | 5 |
| within the (0 0 1) planes | 0.715 | 3 |

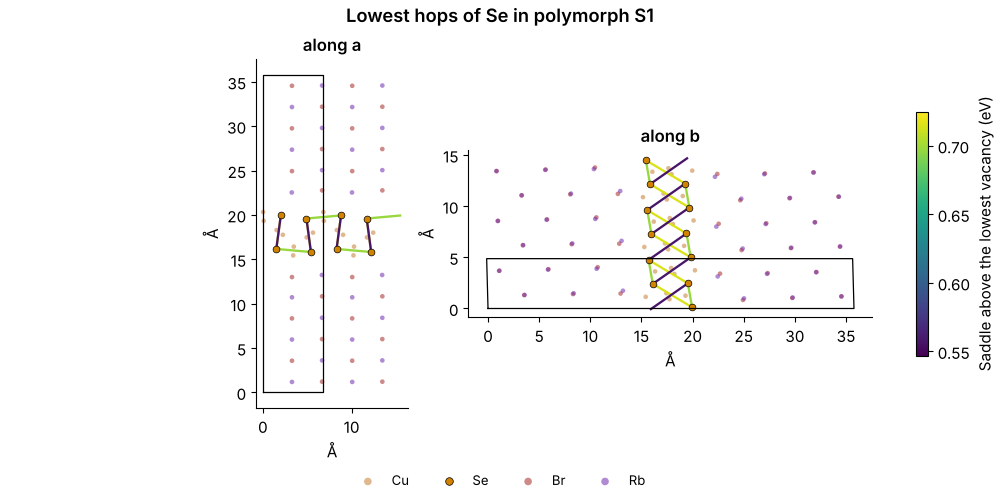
The Se sites of polymorph S1 (outlined) and the hops between them whose saddles lie at most 0.72 eV above the lowest vacancy, drawn as straight lines and coloured by that height. They cross the crystal within the (0 0 1) planes. The black outline is the smallest cell (a, b, c = 4.87, 6.79, 35.78 Å; α, β, γ = 90°, 92°, 90°), whose axes needn't be the conventional cell's. Hops that overlap in projection may lie at different depths.

A vacancy's strain and charge reach its images, so the limiting hop was found again in 4×3×1 cells (432 sites, 19.5 Å wide). The largest of the changes in a hop's forward barrier, its backward barrier and its saddle's height above the band's lowest point is taken as the error, or 0.01 eV if it's less.

| Hop | The band's energies in the larger box (eV) | Forward and back there (eV) | In the first box (eV) |
| --- | --- | --- | --- |
| 5 | 0.000, 0.083, 0.106, 0.294, 0.538, 0.461, 0.111, 0.034, 0.065 | 0.538, 0.474 | 0.576, 0.516 |

An Se vacancy crosses the crystal along [0 1 0] over 0.70 ± 0.05 eV and within the (0 0 1) planes over 0.72 eV. The error is the change in the limiting hop's own barrier in a larger box,
  though a way in more directions may need an earlier row's hop too, and share its error. It leaves out any change in that hop's height above the lowest vacancy, and the potential's own error. No chain of the hops tried crosses it in the third direction. Of the 10 bands, 3 did not converge and are left out, so an easier way may exist.

With no vacancies put in, the molecular dynamics of the perfect crystal resolved a D for Se at 725 and 875 K (only as an upper limit at 725 and 875 K). At 875 K it was at most 1.9 × 10⁻⁶ cm²/s, with 10 of 24 atoms beyond 2 Å and 0 beyond 6 Å. Of the other atoms 28% went beyond 2 Å, so this may be a part of the box that slid, and not this ion's own motion.

### Diffusion of Cu with vacancies

A perfect crystal this small has no vacancies, so 1 of its 48 Cu ions was taken out, at random, and the cell was given a charge of -1. That stands for a doped sample whose dopants don't trap the vacancies. Each run had the lattice of the perfect crystal at its temperature, settled for 10 ps and was followed for 120 ps. D is a sixth of the slope of the mean squared displacement, between a tenth and four tenths of the run, with an error from resampling the ions. A hop is a move of over 1.8 Å in 2 ps. A run counts if under a tenth of the other atoms ended over 2 Å from where they began, and either D is over three times its error with ten ions beyond 2 Å, or over twice its error with five beyond 6 Å.

| Time (ps) | 300 K (Å²) | 440 K (Å²) | 590 K (Å²) | 730 K (Å²) | 880 K (Å²) |
| --- | --- | --- | --- | --- | --- |
| 0.1 | 0.076 | 0.111 | 0.151 | 0.187 | 0.227 |
| 0.2 | 0.164 | 0.253 | 0.350 | 0.443 | 0.551 |
| 0.3 | 0.209 | 0.344 | 0.488 | 0.638 | 0.819 |
| 0.6 | 0.262 | 0.489 | 0.734 | 1.025 | 1.404 |
| 1.1 | 0.265 | 0.585 | 0.946 | 1.450 | 2.156 |
| 2.0 | 0.281 | 0.718 | 1.233 | 2.061 | 3.292 |
| 3.7 | 0.296 | 0.868 | 1.572 | 3.021 | 4.715 |
| 6.6 | 0.331 | 1.161 | 2.223 | 4.840 | 7.353 |
| 12.0 | 0.374 | 1.642 | 3.423 | 7.841 | 11.333 |
| 18.0 | 0.423 | 2.122 | 4.630 | 11.144 | 15.379 |
| 24.0 | 0.507 | 2.616 | 5.604 | 14.751 | 18.834 |
| 30.0 | 0.543 | 3.104 | 6.703 | 18.150 | 22.326 |
| 36.0 | 0.590 | 3.536 | 7.714 | 21.144 | 25.551 |
| 42.0 | 0.691 | 3.872 | 8.600 | 22.904 | 28.557 |
| 48.0 | 0.784 | 4.240 | 9.515 | 25.324 | 32.121 |

The Nernst–Einstein conductivity is σ = n q² D / kT, which takes the ions to move independently. The second conductivity uses the displacement of all the ions together over 5 ps, which includes their correlations but is noisier, and counts hops that are later undone. Where under two ions went beyond 6 Å, the motion may be only local, and both are upper limits.

| T (K) | Hops | Ions beyond 2 Å | Beyond 6 Å | Other atoms moved (%) | D (cm²/s) | Principal values of D (cm²/s) | σ, independent (S/cm) | σ, together (S/cm) |
| --- | --- | --- | --- | --- | --- | --- | --- | --- |
| 300 | 3 | 5 | 0 | 0 | not resolved |  |  |  |
| 440 | 35 | 33 | 2 | 0 | 1.21e-6 ± 1.64e-7 | 1.62e-6, 1.44e-6, 5.66e-7 | 3.27e-2 | 3.21e-1 ± 6.75e-2 |
| 590 | 119 | 41 | 6 | 0 | 2.81e-6 ± 3.54e-7 | 4.21e-6, 2.85e-6, 1.37e-6 | 5.60e-2 | 3.97e-1 ± 6.83e-2 |
| 730 | 329 | 46 | 28 | 19 | not given |  |  |  |
| 880 | 719 | 45 | 26 | 7 | 9.46e-6 ± 1.27e-6 | 1.60e-5, 1.06e-5, 1.75e-6 | 1.23e-1 | 1.08e0 ± 1.87e-1 |

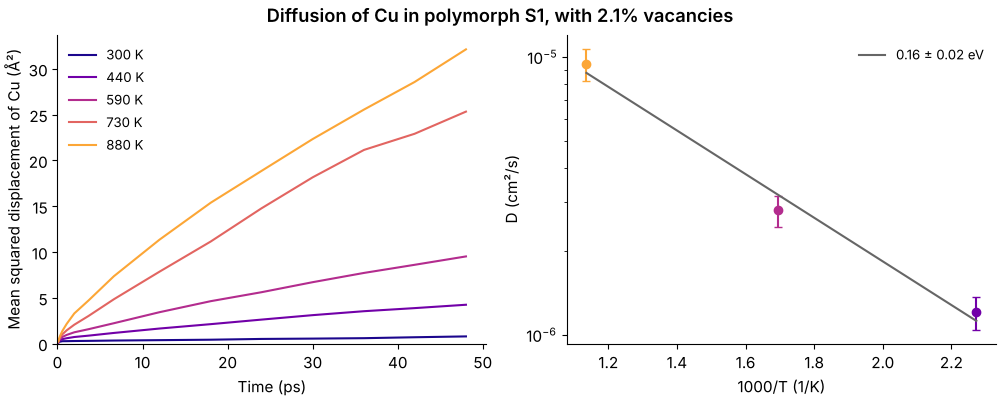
The mean squared displacement of Cu in polymorph S1 with 2.1% of its sites empty, and its diffusion coefficient against inverse temperature in the runs with a resolved D and an intact framework, with the fitted line.

At 880 K the slope is 0.5678 Å²/ps, so D = 0.5678/6 Å²/ps = 9.46 × 10⁻⁶ cm²/s. There n = 47/7662 Å³ = 6.13 × 10²¹ cm⁻³, q = e and kT = 0.0758 eV. So σ = 6.13 × 10²¹ × 1.602 × 10⁻¹⁹ × 9.46 × 10⁻⁶ / 0.0758 = 1.23 × 10⁻¹ S/cm.

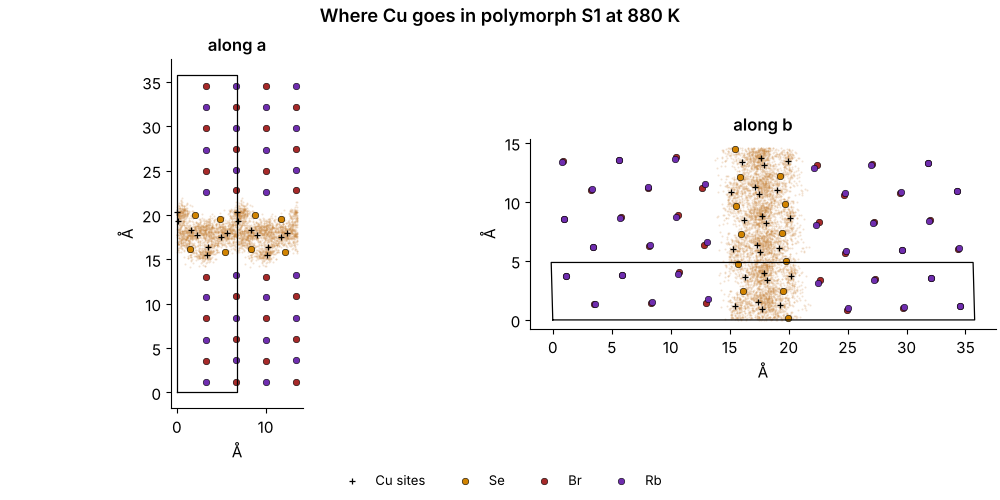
The positions that Cu took in polymorph S1 at 880 K (small dots), from 41 frames folded into one cell and repeated. Crosses are its sites at rest, and circles the other atoms.

A line through ln D against 1/kT, for the 3 runs that count and have two ions beyond 6 Å, gives D = 6.9 × 10⁻⁵ cm²/s × exp(−0.156 eV / kT), with χ² = 1.7 for each degree of freedom. The line's errors come from those of its points, enlarged if they scatter by more.

With 1 vacancy on 48 Cu sites (2.1%), Cu has a D of 9.5 × 10⁻⁶ cm²/s at 880 K, which by Nernst and Einstein is a conductivity of 1.2 × 10⁻¹ S/cm. From the runs at 440, 590 and 880 K the activation energy is 0.16 ± 0.02 eV. That error takes the ions as independent, and so is too small where few vacancies make all the hops. The runs span too little to carry that line further. The number of vacancies was chosen and not calculated. The perfect crystal's D at 875 K is 1.63 × 10⁻⁵/9.46 × 10⁻⁶ = 172% of that with vacancies at 880 K. So there much of the motion needs no vacancy put in, and a colder crystal need not follow the same trend.

## NMR shieldings of Rb3Cu2SeBr3, polymorph S1

A magnetic field drives currents in the electrons, whose own field at a nucleus is −σB. The shielding tensor σ has principal values σ₁₁ ≤ σ₂₂ ≤ σ₃₃. Their mean is the isotropic shielding, which places a line under fast spinning. The span σ₃₃ − σ₁₁ and the skew, 3(mean − σ₂₂)/span, give the shape of a powder's line at rest. A spectrum shows shifts and not shieldings, δ = σ(reference) − σ, so each reference here is calculated too.

VASP finds the currents by linear response with gauge-including projectors (GIPAW), at a cutoff of 600 eV and with scalar relativity. It has that response neither for hybrids nor with the kinetic-energy density, so the functional is r²SCAN-L, the form of r²SCAN that takes the density's Laplacian in its place, on the structures as r²SCAN+rVV10 relaxed them. Its gaps are too narrow, which tends to stretch the differences between sites. The k-meshes are moved off Γ, which makes them converge faster, and each crystal is run on two. Their difference is the error bar, which leaves out the functional's error, vibrations and spin–orbit coupling. That last omission matters at and beside Se, Br.

VASP lists each atom's tensor without and with the field of the sample's own magnetisation. The first is used here, and that field is added for a sphere from the valence electrons' susceptibility, since spherical cores add nothing to another nucleus's isotropic shielding. VASP has two approximations to that susceptibility, and this is the one called vGv, whereas its own second column takes pGv. The tensors are then averaged over the crystal's symmetry, of which VASP may use only a part.

Polymorph S1 has the space group P1 and 36 atoms in its cell. Taken as metals: Cu3Se2, Cu. Within 0.1 Å S1 has the symmetry P21, so small splittings between sites which that makes alike may be left over from the relaxation. Rb has a softer PAW file than is usual for shieldings, and ± leaves out any error from that.

For reference, RbBr, Cu3Se2 and Cu are relaxed in the same way and put through the same calculation. They made up the lowest mixture of competing phases at 0 K in the learned potential of the structure search. DFT may favour another mixture, so a sample that split could hold other phases, with other spectra.

### Rb3Cu2SeBr3, polymorph S1

Within 0.02 Å its space group is P1, and its cell of 36 atoms has these vectors in Å, which fix x, y and z: a₁ = (4.7746, 0.0000, 0.0000); a₂ = (-0.0002, 6.8455, 0.0000); a₃ = (-0.8941, -0.0007, 36.3088). Each atom's number in VASP's tables for this cell (a supercell has its own), its site and its fractional coordinates are:

```
  1 Cu1   0.51408 0.50427 0.86201
  2 Cu2   0.54004 0.01740 0.96107
  3 Cu3   0.48359 0.34351 0.92420
  4 Cu4   0.05202 0.00430 0.99268
  5 Cu5   0.02657 0.51722 0.89376
  6 Cu6   0.57306 0.71656 0.91676
  7 Cu7   0.08285 0.84382 0.93048
  8 Cu8   0.99291 0.21628 0.93787
  9 Se1   0.78908 0.22612 0.87958
 10 Se2   0.77711 0.72610 0.97505
 11 Se3   0.24499 0.79752 0.87041
 12 Se4   0.32067 0.29762 0.98426
 13 Br1   0.00160 0.98229 0.19220
 14 Br2   0.01738 0.98340 0.32674
 15 Br3   0.56395 0.47991 0.79478
 16 Br4   0.55992 0.48227 0.66266
 17 Br5   0.04080 0.98358 0.46156
 18 Br6   0.99928 0.97994 0.05991
 19 Br7   0.49097 0.48298 0.25827
 20 Br8   0.52007 0.48356 0.39340
 21 Br9   0.11324 0.98131 0.73226
 22 Br10  0.07027 0.98296 0.59666
 23 Br11  0.54336 0.48339 0.52820
 24 Br12  0.44896 0.48123 0.12256
 25 Rb1   0.55428 0.98344 0.52905
 26 Rb2   0.50783 0.98304 0.25941
 27 Rb3   0.06440 0.48133 0.72973
 28 Rb4   0.52821 0.98362 0.39411
 29 Rb5   0.49799 0.98126 0.12506
 30 Rb6   0.91733 0.47524 0.05449
 31 Rb7   0.05325 0.48301 0.59551
 32 Rb8   0.00672 0.48345 0.32590
 33 Rb9   0.58835 0.98232 0.66432
 34 Rb10  0.03256 0.48363 0.46085
 35 Rb11  0.64525 0.97550 0.80023
 36 Rb12  0.97332 0.48234 0.19056
```

| Site | Atoms in the cell | Neighbours (within 1.2 times either atom's nearest, as they are or scaled by covalent radii, with no atom but hydrogen between; a cation among anions lists only those) |
| --- | --- | --- |
| Cu1 | 1 | 2 Se at 2.39–2.41 Å; 1 Br at 2.46 Å |
| Cu2 | 1 | 2 Se at 2.34–2.35 Å |
| Cu3 | 1 | 2 Se at 2.35–2.35 Å |
| Cu4 | 1 | 2 Se at 2.39–2.41 Å; 1 Br at 2.47 Å |
| Cu5 | 1 | 2 Se at 2.34–2.35 Å |
| Cu6 | 1 | 2 Se at 2.31–2.34 Å |
| Cu7 | 1 | 2 Se at 2.35–2.35 Å |
| Cu8 | 1 | 2 Se at 2.31–2.34 Å |
| Se1 | 1 | 4 Cu at 2.31–2.39 Å; 1 Rb at 3.41 Å |
| Se2 | 1 | 4 Cu at 2.31–2.39 Å; 1 Rb at 3.41 Å |
| Se3 | 1 | 4 Cu at 2.34–2.41 Å; 1 Rb at 3.45 Å; 1 Rb at 3.98 Å |
| Se4 | 1 | 4 Cu at 2.34–2.41 Å; 1 Rb at 3.45 Å; 1 Rb at 3.97 Å |
| Br1 | 1 | 6 Rb at 3.38–3.44 Å |
| Br2 | 1 | 6 Rb at 3.41–3.43 Å |
| Br3 | 1 | 1 Cu at 2.46 Å; 4 Rb at 3.32–3.48 Å |
| Br4 | 1 | 6 Rb at 3.38–3.44 Å |
| Br5 | 1 | 6 Rb at 3.42–3.42 Å |
| Br6 | 1 | 1 Cu at 2.47 Å; 4 Rb at 3.32–3.48 Å |
| Br7 | 1 | 6 Rb at 3.41–3.44 Å |
| Br8 | 1 | 6 Rb at 3.42 Å |
| Br9 | 1 | 6 Rb at 3.37–3.50 Å |
| Br10 | 1 | 6 Rb at 3.41–3.44 Å |
| Br11 | 1 | 6 Rb at 3.41–3.43 Å |
| Br12 | 1 | 6 Rb at 3.37–3.50 Å |
| Rb1 | 1 | 6 Br at 3.41–3.44 Å |
| Rb2 | 1 | 6 Br at 3.39–3.44 Å |
| Rb3 | 1 | 6 Br at 3.32–3.44 Å |
| Rb4 | 1 | 6 Br at 3.41–3.42 Å |
| Rb5 | 1 | 6 Br at 3.32–3.44 Å |
| Rb6 | 1 | 4 Br at 3.37–3.50 Å; 2 Se at 3.41–3.45 Å; 1 Se at 3.97 Å |
| Rb7 | 1 | 6 Br at 3.39–3.43 Å |
| Rb8 | 1 | 6 Br at 3.41–3.44 Å |
| Rb9 | 1 | 6 Br at 3.39–3.47 Å |
| Rb10 | 1 | 6 Br at 3.41–3.42 Å |
| Rb11 | 1 | 4 Br at 3.37–3.50 Å; 2 Se at 3.41–3.45 Å; 1 Se at 3.98 Å |
| Rb12 | 1 | 6 Br at 3.40–3.47 Å |

The main mesh makes the crystal repeat after at least 13.7 Å, with 6 k-points. On it r²SCAN-L's least direct gap is 2.03 eV. The ground state ran out of cycles before it met its tolerance, and is used because its last five changed the energy by at most 1 μeV per atom. VASP's susceptibility, in 10⁻⁶ cm³ per mole of cells, and its tensors, in ppm, are:

```
Approximate magnetic susceptibility, vGv (10^-6 cm^3/mole)
     1       -659.297064         -0.369498        -11.373288
     2         -0.842669       -597.856964          0.975960
     3        -11.463031          0.227722       -611.157350

CSA tensor (J. Mason, Solid State Nucl. Magn. Reson. 2, 285 (1993))
  for chemical shielding  (including the isotropic core contribution)
  BDIR labels direction of applied magnetic field (i.e. B0)
  For BDIR==1, B0 along x-axis, etc.
  Induced field listed along cartesian directions for each BDIR
 ------------------------------------------------------------------------------------------
                 EXCLUDING G=0 CONTRIBUTION              INCLUDING G=0 CONTRIBUTION
 ------------------------------------------------------------------------------------------
  ion  BDIR            X           Y           Z                X           Y           Z
          (   iso_shield        span        skew ) (   iso_shield        span        skew )
 ------------------------------------------------------------------------------------------
    1     1    -200.5481   -657.9608     28.4446        -190.0488   -657.9590     28.5130
          2    -618.6170    686.4809     12.0472        -618.6105    696.4175     12.0351
          3      36.4401    -11.0111    583.1290          36.5105    -11.0165    592.7723
          (     356.3539   1555.7379     -0.4378 ) (     366.3803   1555.4160     -0.4372 )
    2     1     325.0536   -489.2079   -114.0001         335.5529   -489.2061   -113.9317
          2    -600.6214    800.9503    107.6065        -600.6150    810.8869    107.5944
          3     -31.8810    104.0326    117.6871         -31.8107    104.0272    127.3304
          (     414.5637   1204.9135      0.7779 ) (     424.5901   1204.6602      0.7790 )
    3     1     -52.5308   -256.8388   -589.7205         -42.0315   -256.8370   -589.6520
          2    -348.6376    128.2701   -144.3363        -348.6312    138.2067   -144.3484
          3    -555.6710    106.1219    774.2043        -555.6006    106.1165    783.8476
          (     283.3145   1559.0183      0.0790 ) (     293.3409   1558.4830      0.0791 )
    4     1    -201.1989    659.2239     27.5921        -190.6995    659.2257     27.6606
          2     619.2005    686.5973     -8.6947         619.2069    696.5339     -8.7069
          3      34.3785     13.1524    582.0286          34.4488     13.1470    591.6719
          (     355.8090   1557.6869     -0.4357 ) (     365.8354   1557.3777     -0.4351 )
    5     1     326.1437    484.6041   -112.2875         336.6430    484.6059   -112.2191
          2     597.9260    799.3663   -105.8757         597.9325    809.3030   -105.8878
          3     -30.7645   -104.5662    119.3022         -30.6942   -104.5717    128.9455
          (     414.9374   1196.9002      0.7796 ) (     424.9638   1196.6657      0.7806 )
    6     1      87.3185   -230.0402    582.9012          97.8178   -230.0384    582.9697
          2    -320.6947    143.4127    132.1540        -320.6883    153.3493    132.1418
          3     652.8340   -119.8584    748.8228         652.9044   -119.8639    758.4661
          (     326.5180   1530.5879      0.1824 ) (     336.5444   1530.3417      0.1826 )
    7     1     -54.7312    257.3083   -590.5371         -44.2318    257.3101   -590.4687
          2     348.2605    127.5304    145.1514         348.2669    137.4671    145.1393
          3    -557.4112   -104.9700    772.8021        -557.3408   -104.9754    782.4454
          (     281.8671   1561.2594      0.0773 ) (     291.8936   1560.7292      0.0774 )
    8     1      85.3558    230.1109    581.5257          95.8551    230.1127    581.5941
          2     320.8489    144.4438   -132.1693         320.8553    154.3804   -132.1814
          3     651.7681    121.4908    749.0392         651.8384    121.4853    758.6825
          (     326.2796   1529.3109      0.1811 ) (     336.3060   1529.0718      0.1813 )
    9     1    2284.4855    -76.7224    149.1060        2294.9848    -76.7206    149.1744
          2     -93.9671   1764.4917   -119.9967         -93.9607   1774.4284   -120.0089
          3     -52.7262     68.4081   1958.9850         -52.6559     68.4027   1968.6283
          (    2002.6540    556.5557      0.2685 ) (    2012.6805    557.0925      0.2703 )
   10     1    2282.5498     74.6492    149.8541        2293.0491     74.6510    149.9226
          2      92.7482   1766.9561    117.2619          92.7546   1776.8927    117.2498
          3     -53.3950    -71.5899   1957.6882         -53.3247    -71.5954   1967.3315
          (    2002.3980    550.8071      0.2787 ) (    2012.4244    551.3455      0.2806 )
   11     1    2359.9327    -11.8465   -142.2709        2370.4320    -11.8447   -142.2025
          2     121.6716   1870.4409    -86.6429         121.6780   1880.3775    -86.6551
          3     -46.3361   -221.6327   1991.9026         -46.2657   -221.6382   2001.5459
          (    2074.0920    633.8187      0.0777 ) (    2084.1185    634.3589      0.0784 )
   12     1    2360.6299      9.3591   -140.6207        2371.1292      9.3609   -140.5523
          2    -123.0153   1867.9037     85.6969        -123.0089   1877.8403     85.6848
          3     -43.3611    221.2600   1989.7099         -43.2908    221.2545   1999.3532
          (    2072.7478    635.2791      0.0806 ) (    2082.7742    635.8019      0.0814 )
   13     1    2664.5757      1.4353     13.2134        2675.0750      1.4370     13.2818
          2       0.5413   2658.8775     -0.0205           0.5477   2668.8142     -0.0326
          3      13.3285     -0.7331   2677.5518          13.3988     -0.7386   2687.1951
          (    2667.0017     29.9108      0.7784 ) (    2677.0281     29.7049      0.7894 )
   14     1    2665.1191     -0.1243      4.3041        2675.6184     -0.1225      4.3725
          2      -0.2631   2666.2644     -0.0107          -0.2567   2676.2010     -0.0229
          3       4.3078     -0.0763   2677.7960           4.3781     -0.0818   2687.4393
          (    2669.7265     15.3382      0.6750 ) (    2679.7529     14.7215      0.7213 )
   15     1    2703.9089    271.2726     -1.8202        2714.4082    271.2744     -1.7517
          2     -65.9532   2734.8400    -15.9932         -65.9468   2744.7767    -16.0053
          3      10.1603      1.1781   2654.5788          10.2307      1.1727   2664.2221
          (    2697.7759    209.2611      0.5974 ) (    2707.8023    209.2314      0.6023 )
   16     1    2664.0762     -1.4550     12.2391        2674.5755     -1.4532     12.3076
          2      -0.5580   2657.4785      0.0052          -0.5516   2667.4151     -0.0070
          3      12.3683      0.7242   2676.8175          12.4387      0.7188   2686.4608
          (    2666.1241     28.4084      0.8396 ) (    2676.1505     28.2273      0.8465 )
   17     1    2666.1683      0.0559     -1.3444        2676.6676      0.0577     -1.2759
          2       0.1093   2668.0759     -0.0535           0.1157   2678.0126     -0.0656
          3      -1.4877      0.0240   2679.2673          -1.4173      0.0186   2688.9106
          (    2671.1705     13.4048      0.6919 ) (    2681.1969     12.5405      0.7607 )
   18     1    2702.4232   -272.6983      0.1424        2712.9226   -272.6965      0.2109
          2      64.4263   2733.8166     16.5755          64.4327   2743.7533     16.5634
          3      11.4552     -0.1753   2655.4914          11.5256     -0.1808   2665.1347
          (    2697.2438    212.7805      0.5593 ) (    2707.2702    212.7367      0.5641 )
   19     1    2668.7732     -0.0866     -9.6929        2679.2725     -0.0848     -9.6245
          2      -0.3235   2671.0029      0.1270          -0.3171   2680.9395      0.1149
          3      -9.9922     -0.0581   2682.8092          -9.9218     -0.0635   2692.4525
          (    2674.1951     24.1814      0.3957 ) (    2684.2215     23.5796      0.4172 )
   20     1    2666.1998     -0.0828     -1.1206        2676.6991     -0.0810     -1.0522
          2      -0.1229   2668.0545      0.0152          -0.1165   2677.9911      0.0031
          3      -1.2579     -0.0547   2679.1882          -1.1875     -0.0602   2688.8315
          (    2671.1475     13.2099      0.7012 ) (    2681.1739     12.3447      0.7717 )
   21     1    2673.0037     -7.3037    -37.1606        2683.5030     -7.3019    -37.0922
          2     -10.5065   2641.2753     -0.7369         -10.5001   2651.2120     -0.7490
          3     -38.0196     -1.1143   2691.2653         -37.9493     -1.1198   2700.9086
          (    2668.5148     86.5455      0.6460 ) (    2678.5412     86.3723      0.6452 )
   22     1    2668.3150      0.0459    -10.1932        2678.8143      0.0477    -10.1248
          2       0.3023   2670.1203     -0.1177           0.3087   2680.0570     -0.1298
          3     -10.4947      0.0695   2682.4253         -10.4244      0.0640   2692.0686
          (    2673.6202     25.0452      0.4190 ) (    2683.6466     24.4566      0.4401 )
   23     1    2664.9555      0.0817      4.0824        2675.4548      0.0835      4.1508
          2       0.2460   2665.7313     -0.0198           0.2524   2675.6679     -0.0320
          3       4.0744      0.0643   2677.5256           4.1448      0.0588   2687.1689
          (    2669.4041     14.9964      0.7325 ) (    2679.4305     14.3700      0.7823 )
   24     1    2673.8714      7.3204    -36.4540        2684.3707      7.3222    -36.3855
          2      10.5767   2643.2406      0.8851          10.5831   2653.1772      0.8730
          3     -37.4168      1.2265   2692.1615         -37.3465      1.2211   2701.8048
          (    2669.7578     85.1383      0.6359 ) (    2679.7842     84.9572      0.6354 )
   25     1    3092.2252      0.1416     -1.9151        3102.7245      0.1434     -1.8466
          2       0.3100   3098.9399     -0.0896           0.3164   3108.8765     -0.1017
          3      -1.9277      0.0057   3100.9391          -1.8574      0.0002   3110.5824
          (    3097.3680      9.5331     -0.4956 ) (    3107.3945      8.6988     -0.5119 )
   26     1    3090.7744     -0.1748      4.5207        3101.2737     -0.1730      4.5892
          2      -0.4845   3095.0876      0.1479          -0.4781   3105.0243      0.1358
          3       4.1494     -0.0269   3099.2160           4.2198     -0.0324   3108.8593
          (    3095.0260     12.1192     -0.0193 ) (    3105.0524     11.6437      0.0031 )
   27     1    3092.1298     -4.2349     13.6515        3102.6291     -4.2331     13.7199
          2      -1.3836   3079.2327      1.9685          -1.3772   3089.1693      1.9564
          3      11.8421      1.0722   3094.6852          11.9125      1.0667   3104.3285
          (    3088.6826     29.5141      0.5692 ) (    3098.7090     29.6266      0.5722 )
   28     1    3091.3940     -0.0514      0.8931        3101.8933     -0.0496      0.9615
          2      -0.1064   3096.8986      0.0193          -0.1000   3106.8352      0.0072
          3       0.7626     -0.0093   3099.8123           0.8330     -0.0147   3109.4556
          (    3096.0350      8.5808     -0.3023 ) (    3106.0614      7.7735     -0.2990 )
   29     1    3092.5485      4.1780     14.6819        3103.0478      4.1798     14.7504
          2       1.3447   3080.5925     -1.9944           1.3511   3090.5292     -2.0066
          3      12.8835     -1.0935   3095.5077          12.9538     -1.0990   3105.1510
          (    3089.5496     30.6294      0.5962 ) (    3099.5760     30.7397      0.5984 )
   30     1    3110.0741    -28.6065    -23.1284        3120.5734    -28.6047    -23.0599
          2      14.6677   3154.1138    -16.6686          14.6742   3164.0505    -16.6807
          3     -15.7372    -16.9104   3154.3296         -15.6669    -16.9159   3163.9729
          (    3139.5058     72.7619     -0.2784 ) (    3149.5323     72.1522     -0.2763 )
   31     1    3090.4906      0.1589      4.0819        3100.9899      0.1607      4.1504
          2       0.4739   3094.3880     -0.1552           0.4803   3104.3246     -0.1673
          3       3.7226      0.0179   3098.7921           3.7929      0.0124   3108.4354
          (    3094.5569     11.4132      0.0396 ) (    3104.5833     10.9085      0.0656 )
   32     1    3092.3128     -0.1459     -1.7102        3102.8121     -0.1441     -1.6417
          2      -0.3161   3099.2345      0.0778          -0.3097   3109.1712      0.0657
          3      -1.7189     -0.0121   3101.0943          -1.6485     -0.0176   3110.7376
          (    3097.5472      9.4366     -0.5377 ) (    3107.5736      8.5908     -0.5595 )
   33     1    3093.9337     -0.2411     -8.4318        3104.4330     -0.2393     -8.3634
          2       0.6725   3101.5244     -0.4289           0.6789   3111.4611     -0.4410
          3      -8.0126      0.0158   3103.5132          -7.9423      0.0103   3113.1565
          (    3099.6571     19.0440     -0.2923 ) (    3109.6835     18.5065     -0.2861 )
   34     1    3091.3546      0.0397      0.9657        3101.8539      0.0415      1.0342
          2       0.0958   3096.7620     -0.0237           0.1022   3106.6986     -0.0358
          3       0.8105      0.0140   3099.7599           0.8808      0.0085   3109.4032
          (    3095.9589      8.5918     -0.2807 ) (    3105.9853      7.7895     -0.2752 )
   35     1    3109.2742     29.0020    -23.8102        3119.7735     29.0038    -23.7418
          2     -14.3493   3152.4470     16.2516         -14.3429   3162.3836     16.2395
          3     -16.4303     16.3758   3153.3096         -16.3600     16.3704   3162.9529
          (    3138.3436     72.5766     -0.3084 ) (    3148.3700     71.9489     -0.3078 )
   36     1    3094.2571      0.2309     -7.8373        3104.7564      0.2327     -7.7689
          2      -0.6723   3102.4256      0.4406          -0.6659   3112.3622      0.4285
          3      -7.4226      0.0004   3103.9889          -7.3523     -0.0050   3113.6322
          (    3100.2239     18.1152     -0.3621 ) (    3110.2503     17.5494     -0.3585 )
```

The susceptibility's mean is -622.8. For a cell of 1186.7 Å³ that is -0.871×10⁻⁶ by volume, so the sample's own field adds −(8π/3) × (-0.871) = 7.30 ppm. Atom 1's tensor without that term has the diagonal -200.55, 686.48, 583.13, whose mean is 356.35. With the term, and averaged over like atoms, Cu1 has 363.65 ppm. Like atoms differ by at most 0.00 ppm before they are averaged.

| Site | σ₁₁ | σ₂₂ | σ₃₃ | Isotropic |
| --- | --- | --- | --- | --- |
| Cu1 | -527.5 | 590.6 | 1027.9 | 363.7 |
| Cu2 | -24.1 | 109.3 | 1180.4 | 421.9 |
| Cu3 | -468.1 | 249.4 | 1090.5 | 290.6 |
| Cu4 | -528.6 | 589.2 | 1028.7 | 363.1 |
| Cu5 | -20.5 | 111.1 | 1176.1 | 422.2 |
| Cu6 | -384.8 | 240.5 | 1145.8 | 333.8 |
| Cu7 | -471.1 | 248.8 | 1089.8 | 289.2 |
| Cu8 | -384.8 | 241.0 | 1144.5 | 333.6 |
| Se1 | 1756.3 | 1960.0 | 2313.6 | 2010.0 |
| Se2 | 1759.6 | 1958.4 | 2311.1 | 2009.7 |
| Se3 | 1772.4 | 2064.9 | 2406.8 | 2081.4 |
| Se4 | 1770.7 | 2062.9 | 2406.5 | 2080.0 |
| Br1 | 2663.3 | 2666.3 | 2693.3 | 2674.3 |
| Br2 | 2671.4 | 2673.3 | 2686.4 | 2677.0 |
| Br3 | 2621.3 | 2663.3 | 2830.6 | 2705.1 |
| Br4 | 2663.2 | 2665.3 | 2691.7 | 2673.4 |
| Br5 | 2673.8 | 2675.1 | 2686.6 | 2678.5 |
| Br6 | 2618.1 | 2664.8 | 2830.8 | 2704.5 |
| Br7 | 2671.4 | 2678.0 | 2695.1 | 2681.5 |
| Br8 | 2673.8 | 2675.1 | 2686.4 | 2678.4 |
| Br9 | 2641.8 | 2657.2 | 2728.4 | 2675.8 |
| Br10 | 2670.6 | 2677.1 | 2695.1 | 2680.9 |
| Br11 | 2671.3 | 2672.8 | 2686.0 | 2676.7 |
| Br12 | 2643.5 | 2659.1 | 2728.6 | 2677.1 |
| Rb1 | 3099.6 | 3106.0 | 3108.5 | 3104.7 |
| Rb2 | 3096.5 | 3102.1 | 3108.4 | 3102.3 |
| Rb3 | 3083.9 | 3090.3 | 3113.8 | 3096.0 |
| Rb4 | 3099.0 | 3103.9 | 3107.1 | 3103.3 |
| Rb5 | 3084.5 | 3090.6 | 3115.5 | 3096.8 |
| Rb6 | 3107.4 | 3153.4 | 3179.6 | 3146.8 |
| Rb7 | 3096.5 | 3101.4 | 3107.7 | 3101.9 |
| Rb8 | 3099.7 | 3106.2 | 3108.6 | 3104.8 |
| Rb9 | 3096.9 | 3108.5 | 3115.4 | 3107.0 |
| Rb10 | 3099.0 | 3103.8 | 3107.1 | 3103.3 |
| Rb11 | 3106.0 | 3152.9 | 3178.0 | 3145.6 |
| Rb12 | 3097.8 | 3109.4 | 3115.4 | 3107.5 |

The coarser mesh makes the crystal repeat after at least 9.5 Å, with 4 k-points. On it r²SCAN-L's least direct gap is 2.01 eV. The ground state ran out of cycles before it met its tolerance, and is used because its last five changed the energy by at most 1.1 μeV per atom. VASP's susceptibility, in 10⁻⁶ cm³ per mole of cells, and its tensors, in ppm, are:

```
Approximate magnetic susceptibility, vGv (10^-6 cm^3/mole)
     1       -684.968830         -0.644159          3.409623
     2         -0.376167       -595.197612          1.543026
     3          3.790603          0.609106       -907.431365

CSA tensor (J. Mason, Solid State Nucl. Magn. Reson. 2, 285 (1993))
  for chemical shielding  (including the isotropic core contribution)
  BDIR labels direction of applied magnetic field (i.e. B0)
  For BDIR==1, B0 along x-axis, etc.
  Induced field listed along cartesian directions for each BDIR
 ------------------------------------------------------------------------------------------
                 EXCLUDING G=0 CONTRIBUTION              INCLUDING G=0 CONTRIBUTION
 ------------------------------------------------------------------------------------------
  ion  BDIR            X           Y           Z                X           Y           Z
          (   iso_shield        span        skew ) (   iso_shield        span        skew )
 ------------------------------------------------------------------------------------------
    1     1    -222.0857   -648.0500     14.3100        -211.4935   -648.0422     14.2497
          2    -628.7622    770.3922     72.0781        -628.7439    780.1978     72.0612
          3      45.7584    -31.9866    753.8141          45.7286    -31.9905    766.8208
          (     434.0402   1618.2409     -0.5945 ) (     445.1750   1617.7340     -0.5982 )
    2     1     267.5384   -462.6320    -99.8669         278.1306   -462.6242    -99.9272
          2    -671.9365    849.5318     89.3677        -671.9181    859.3374     89.3508
          3     -55.1307    111.9459    179.1276         -55.1606    111.9420    192.1343
          (     432.0659   1291.3417      0.6218 ) (     443.2008   1291.0015      0.6177 )
    3     1    -263.3196   -234.5038   -660.1735        -252.7274   -234.4960   -660.2338
          2    -360.3865    301.6173   -100.3606        -360.3682    311.4229   -100.3775
          3    -706.3614    229.5330    797.7796        -706.3912    229.5291    810.7864
          (     278.6924   1833.1454     -0.0674 ) (     289.8273   1834.6208     -0.0656 )
    4     1    -222.8488    649.4030     13.7949        -212.2566    649.4108     13.7346
          2     630.1179    769.9878    -68.8146         630.1363    779.7934    -68.8315
          3      43.8380     34.0364    751.6795          43.8082     34.0326    764.6862
          (     432.9395   1620.4348     -0.5917 ) (     444.0743   1619.9705     -0.5953 )
    5     1     266.9399    458.2987    -98.5022         277.5321    458.3065    -98.5625
          2     670.1809    847.8030    -87.5907         670.1993    857.6086    -87.6075
          3     -53.7961   -113.0463    180.5932         -53.8259   -113.0501    193.6000
          (     431.7787   1285.1558      0.6205 ) (     442.9136   1284.8645      0.6164 )
    6     1    -141.0478   -325.5517    670.6078        -130.4556   -325.5439    670.5475
          2    -349.0217    330.7031     96.4168        -349.0034    340.5087     96.3999
          3     877.4870   -235.9155    731.1984         877.4572   -235.9193    744.2052
          (     306.9513   1905.4323     -0.0493 ) (     318.0861   1906.4551     -0.0478 )
    7     1    -265.1616    234.2611   -660.7354        -254.5694    234.2689   -660.7957
          2     359.9710    300.9664    101.2719         359.9893    310.7720    101.2550
          3    -707.7661   -228.0738    796.0425        -707.7959   -228.0776    809.0493
          (     277.2824   1834.2429     -0.0692 ) (     288.4173   1835.7383     -0.0675 )
    8     1    -142.7768    325.2388    668.9259        -132.1847    325.2466    668.8656
          2     348.0891    331.3677    -96.3924         348.1075    341.1733    -96.4093
          3     876.3316    238.3818    731.1598         876.3018    238.3780    744.1665
          (     306.5835   1903.6809     -0.0495 ) (     317.7184   1904.7196     -0.0480 )
    9     1    2220.6651    -57.3389    174.7723        2231.2573    -57.3311    174.7119
          2    -222.9866   1929.2480   -292.9471        -222.9683   1939.0536   -292.9639
          3    -181.9270    172.9555   2454.7931        -181.9568    172.9517   2467.7998
          (    2201.5687    595.0313     -0.3712 ) (    2212.7036    598.0304     -0.3662 )
   10     1    2218.7976     54.9832    174.8096        2229.3898     54.9910    174.7493
          2     221.3676   1929.4970    289.3092         221.3859   1939.3026    289.2923
          3    -182.1132   -177.5659   2453.0736        -182.1430   -177.5697   2466.0803
          (    2200.4561    590.2951     -0.3665 ) (    2211.5909    593.3165     -0.3616 )
   11     1    2112.2817    167.0743   -209.6916        2122.8738    167.0821   -209.7519
          2     -13.4452   2029.3747    -21.8000         -13.4268   2039.1803    -21.8169
          3     103.6671   -207.1639   2124.1327         103.6373   -207.1678   2137.1395
          (    2088.5964    310.6004      0.2129 ) (    2099.7312    311.5717      0.2102 )
   12     1    2113.5105   -168.9541   -207.7461        2124.1027   -168.9463   -207.8064
          2      10.4417   2027.3849     20.0735          10.4600   2037.1905     20.0566
          3     105.6565    205.6594   2124.3688         105.6267    205.6555   2137.3756
          (    2088.4214    310.8777      0.1892 ) (    2099.5563    311.8103      0.1862 )
   13     1    2657.3299      2.5219     13.0226        2667.9221      2.5297     12.9623
          2       1.5748   2684.5683      0.2268           1.5932   2694.3739      0.2099
          3      14.1505     -1.0513   2726.0423          14.1207     -1.0551   2739.0491
          (    2689.3135     74.0359      0.1864 ) (    2700.4484     76.2609      0.2330 )
   14     1    2659.6443      0.2102      4.2020        2670.2365      0.2180      4.1417
          2      -0.0018   2686.1960      0.0930           0.0166   2696.0016      0.0761
          3       4.5199     -0.1103   2727.5864           4.4901     -0.1142   2740.5932
          (    2691.1422     68.5000      0.2166 ) (    2702.2771     70.8847      0.2656 )
   15     1    2702.0858    221.6380     10.2035        2712.6780    221.6458     10.1431
          2     -67.2253   2845.3967    -26.3837         -67.2069   2855.2023    -26.4005
          3     -12.3065     10.9731   2693.7278         -12.3363     10.9692   2706.7346
          (    2747.0701    211.1480      0.7597 ) (    2758.2050    210.6198      0.7353 )
   16     1    2656.8223     -2.5469     12.0562        2667.4145     -2.5391     11.9959
          2      -1.5700   2682.9944     -0.2351          -1.5517   2692.8000     -0.2520
          3      13.2052      1.0974   2725.1891          13.1754      1.0936   2738.1958
          (    2688.3353     73.0392      0.2130 ) (    2699.4701     75.2811      0.2595 )
   17     1    2660.9584     -0.0279     -1.3123        2671.5506     -0.0201     -1.3726
          2      -0.0093   2688.8399     -0.0198           0.0090   2698.6455     -0.0367
          3      -1.5269      0.0423   2729.2680          -1.5567      0.0385   2742.2748
          (    2693.0221     68.3686      0.1835 ) (    2704.1570     70.7848      0.2336 )
   18     1    2700.5994   -222.9360     12.3070        2711.1915   -222.9282     12.2467
          2      64.9201   2844.5326     27.1844          64.9385   2854.3382     27.1675
          3     -10.8447    -10.0585   2694.4289         -10.8745    -10.0624   2707.4357
          (    2746.5203    214.6359      0.7242 ) (    2757.6551    214.0377      0.7008 )
   19     1    2663.4067      0.2511     -9.3386        2673.9989      0.2589     -9.3989
          2       0.0711   2693.1051      0.1600           0.0894   2702.9107      0.1432
          3     -10.2939     -0.1359   2733.0960         -10.3237     -0.1397   2746.1028
          (    2696.5360     72.4027      0.1421 ) (    2707.6708     74.7536      0.1910 )
   20     1    2660.9531      0.0289     -1.1102        2671.5453      0.0367     -1.1705
          2       0.0054   2688.8434     -0.0072           0.0237   2698.6490     -0.0241
          3      -1.3070     -0.0577   2729.2138          -1.3368     -0.0616   2742.2206
          (    2693.0034     68.3036      0.1827 ) (    2704.1383     70.7199      0.2329 )
   21     1    2660.6885    -17.4797    -39.1467        2671.2807    -17.4720    -39.2070
          2     -16.7960   2672.0333     -2.1353         -16.7776   2681.8389     -2.1522
          3     -38.4976     -6.7965   2737.9185         -38.5274     -6.8004   2750.9253
          (    2690.2134    118.1379      0.2465 ) (    2701.3483    120.1284      0.2698 )
   22     1    2663.0145     -0.2104     -9.8356        2673.6067     -0.2026     -9.8960
          2      -0.0782   2692.2086     -0.1691          -0.0599   2702.0142     -0.1859
          3     -10.7284      0.1388   2732.6896         -10.7582      0.1350   2745.6963
          (    2695.9709     72.6470      0.1553 ) (    2707.1058     74.9907      0.2037 )
   23     1    2659.4052     -0.2140      3.9929        2669.9974     -0.2062      3.9325
          2      -0.0414   2685.4345     -0.0865          -0.0230   2695.2401     -0.1034
          3       4.3458      0.1400   2727.1878           4.3159      0.1362   2740.1946
          (    2690.6758     68.2942      0.2302 ) (    2701.8107     70.6806      0.2789 )
   24     1    2661.6699     17.3954    -38.5612        2672.2621     17.4032    -38.6215
          2      16.7103   2674.1225      2.4048          16.7287   2683.9281      2.3879
          3     -37.9501      6.9276   2738.9700         -37.9799      6.9238   2751.9767
          (    2691.5875    117.2429      0.2330 ) (    2702.7223    119.2539      0.2566 )
   25     1    3088.5138     -0.1890     -1.9103        3099.1060     -0.1812     -1.9707
          2      -0.0356   3202.6299     -0.0297          -0.0172   3212.4355     -0.0466
          3      -1.9379      0.2296   3100.4790          -1.9677      0.2258   3113.4858
          (    3130.5409    114.4183      0.7803 ) (    3141.6758    113.5946      0.7375 )
   26     1    3087.1248      0.3098      4.5717        3097.7170      0.3176      4.5114
          2       0.0636   3199.8590      0.0189           0.0820   3209.6646      0.0020
          3       4.0456     -0.3813   3098.6488           4.0158     -0.3851   3111.6555
          (    3128.5442    114.1681      0.7479 ) (    3139.6790    113.1496      0.7112 )
   27     1    3084.5577     -2.8824     12.9823        3095.1498     -2.8746     12.9219
          2      -5.5941   3174.4249      1.2492          -5.5758   3184.2306      1.2323
          3      11.3861      3.2900   3092.5150          11.3562      3.2862   3105.5218
          (    3117.1659     99.1704      0.4785 ) (    3128.3007     97.5657      0.4541 )
   28     1    3087.6212      0.0466      0.9220        3098.2134      0.0544      0.8617
          2       0.0056   3201.2968      0.0089           0.0239   3211.1024     -0.0080
          3       0.6640     -0.0648   3099.3495           0.6342     -0.0686   3112.3563
          (    3129.4225    113.7290      0.7919 ) (    3140.5574    112.9285      0.7481 )
   29     1    3084.9948      2.7923     14.0184        3095.5870      2.8001     13.9580
          2       5.5096   3175.5034     -1.2574           5.5280   3185.3090     -1.2743
          3      12.3768     -3.2643   3093.3520          12.3469     -3.2681   3106.3587
          (    3117.9501    100.6160      0.4454 ) (    3129.0849     99.0031      0.4213 )
   30     1    3097.7001    -26.3121    -19.2954        3108.2923    -26.3043    -19.3558
          2      34.3613   3199.3179    -25.5300          34.3797   3209.1235    -25.5468
          3      -6.6596    -20.1917   3143.9320          -6.6895    -20.1955   3156.9387
          (    3146.9833    113.8805      0.2226 ) (    3158.1182    113.3771      0.1888 )
   31     1    3086.8580     -0.3303      4.1453        3097.4502     -0.3225      4.0850
          2      -0.0661   3199.4164     -0.0220          -0.0477   3209.2220     -0.0389
          3       3.6257      0.3781   3098.2444           3.5959      0.3742   3111.2512
          (    3128.1729    113.7591      0.7576 ) (    3139.3078    112.7696      0.7199 )
   32     1    3088.5694      0.1696     -1.6868        3099.1616      0.1774     -1.7471
          2       0.0334   3202.8202      0.0355           0.0518   3212.6258      0.0187
          3      -1.7051     -0.2335   3100.6009          -1.7349     -0.2373   3113.6076
          (    3130.6635    114.4855      0.7816 ) (    3141.7983    113.6714      0.7385 )
   33     1    3090.2027     -0.4469     -8.5003        3100.7949     -0.4391     -8.5606
          2       0.0267   3207.5464     -0.2463           0.0451   3217.3520     -0.2632
          3      -7.8563      0.5907   3103.2584          -7.8861      0.5868   3116.2652
          (    3133.6692    121.2807      0.6549 ) (    3144.8040    120.1123      0.6240 )
   34     1    3087.5769     -0.0893      0.9897        3098.1691     -0.0815      0.9294
          2      -0.0091   3201.1989     -0.0089           0.0092   3211.0045     -0.0258
          3       0.7340      0.0831   3099.3047           0.7042      0.0793   3112.3115
          (    3129.3602    113.6851      0.7915 ) (    3140.4950    112.8825      0.7478 )
   35     1    3096.7677     26.9493    -20.0971        3107.3599     26.9571    -20.1574
          2     -33.9683   3198.1992     25.0463         -33.9499   3208.0048     25.0295
          3      -7.4514     19.6048   3142.9440          -7.4812     19.6010   3155.9508
          (    3145.9703    113.7671      0.2013 ) (    3157.1052    113.2201      0.1671 )
   36     1    3090.5383      0.4545     -7.9025        3101.1305      0.4623     -7.9629
          2      -0.0195   3208.2155      0.2523          -0.0011   3218.0211      0.2354
          3      -7.2875     -0.5749   3103.7560          -7.3173     -0.5787   3116.7628
          (    3134.1700    121.1369      0.6676 ) (    3145.3048    120.0053      0.6357 )
```

The susceptibility's mean is -729.2. For a cell of 1186.7 Å³ that is -1.020×10⁻⁶ by volume, so the sample's own field adds −(8π/3) × (-1.020) = 8.55 ppm. Atom 1's tensor without that term has the diagonal -222.09, 770.39, 753.81, whose mean is 434.04. With the term, and averaged over like atoms, Cu1 has 442.59 ppm. Like atoms differ by at most 0.00 ppm before they are averaged.

| Site | σ₁₁ | σ₂₂ | σ₃₃ | Isotropic |
| --- | --- | --- | --- | --- |
| Cu1 | -527.6 | 765.4 | 1090.0 | 442.6 |
| Cu2 | -72.0 | 175.0 | 1218.9 | 440.6 |
| Cu3 | -650.1 | 327.2 | 1184.6 | 287.2 |
| Cu4 | -529.2 | 763.2 | 1090.6 | 441.5 |
| Cu5 | -70.1 | 176.5 | 1214.6 | 440.3 |
| Cu6 | -652.9 | 345.7 | 1253.7 | 315.5 |
| Cu7 | -652.6 | 326.9 | 1183.2 | 285.8 |
| Cu8 | -652.4 | 345.4 | 1252.4 | 315.1 |
| Se1 | 1874.4 | 2283.1 | 2472.8 | 2210.1 |
| Se2 | 1876.4 | 2280.5 | 2470.1 | 2209.0 |
| Se3 | 1952.1 | 2075.4 | 2263.9 | 2097.1 |
| Se4 | 1950.6 | 2077.7 | 2262.6 | 2097.0 |
| Br1 | 2662.7 | 2691.7 | 2739.2 | 2697.9 |
| Br2 | 2667.4 | 2693.2 | 2738.5 | 2699.7 |
| Br3 | 2676.1 | 2704.2 | 2886.5 | 2755.6 |
| Br4 | 2662.5 | 2690.1 | 2738.0 | 2696.9 |
| Br5 | 2669.0 | 2695.8 | 2739.9 | 2701.6 |
| Br6 | 2673.0 | 2705.3 | 2886.9 | 2755.1 |
| Br7 | 2670.1 | 2700.1 | 2745.1 | 2705.1 |
| Br8 | 2669.0 | 2695.8 | 2739.9 | 2701.6 |
| Br9 | 2644.1 | 2687.8 | 2764.4 | 2698.8 |
| Br10 | 2669.6 | 2699.2 | 2744.8 | 2704.5 |
| Br11 | 2667.2 | 2692.4 | 2738.1 | 2699.2 |
| Br12 | 2645.6 | 2689.7 | 2765.0 | 2700.1 |
| Rb1 | 3096.3 | 3111.4 | 3209.6 | 3139.1 |
| Rb2 | 3094.0 | 3110.5 | 3206.8 | 3137.1 |
| Rb3 | 3084.4 | 3111.1 | 3181.6 | 3125.7 |
| Rb4 | 3095.6 | 3110.0 | 3208.3 | 3138.0 |
| Rb5 | 3084.0 | 3112.8 | 3182.7 | 3126.5 |
| Rb6 | 3102.4 | 3148.5 | 3215.6 | 3155.5 |
| Rb7 | 3093.9 | 3109.9 | 3206.4 | 3136.7 |
| Rb8 | 3096.4 | 3111.4 | 3209.8 | 3139.2 |
| Rb9 | 3094.7 | 3117.4 | 3214.5 | 3142.2 |
| Rb10 | 3095.6 | 3110.0 | 3208.2 | 3137.9 |
| Rb11 | 3101.1 | 3148.4 | 3214.1 | 3154.5 |
| Rb12 | 3095.5 | 3117.5 | 3215.2 | 3142.7 |

| Site | Atoms | Isotropic shielding (ppm) | Span (ppm) | Skew |
| --- | --- | --- | --- | --- |
| Cu1 | 1 | 363.7 ± 78.9 | 1555.3 ± 62.3 | -0.44 |
| Cu2 | 1 | 421.9 ± 18.7 | 1204.6 ± 86.3 | +0.78 |
| Cu3 | 1 | 290.6 ± 3.4 | 1558.6 ± 276.1 | +0.08 |
| Cu4 | 1 | 363.1 ± 78.4 | 1557.3 ± 62.5 | -0.44 |
| Cu5 | 1 | 422.2 ± 18.1 | 1196.6 ± 88.1 | +0.78 |
| Cu6 | 1 | 333.8 ± 18.3 | 1530.6 ± 375.9 | +0.18 |
| Cu7 | 1 | 289.2 ± 3.3 | 1560.8 ± 275.0 | +0.08 |
| Cu8 | 1 | 333.6 ± 18.4 | 1529.3 ± 375.5 | +0.18 |
| Se1 | 1 | 2010.0 ± 200.2 | 557.3 ± 41.2 | +0.27 |
| Se2 | 1 | 2009.7 ± 199.3 | 551.5 ± 42.2 | +0.28 |
| Se3 | 1 | 2081.4 ± 15.8 | 634.4 ± 322.6 | +0.08 |
| Se4 | 1 | 2080.0 ± 16.9 | 635.8 ± 323.8 | +0.08 |
| Br1 | 1 | 2674.3 ± 23.6 | 30.0 ± 46.5 | +0.80 |
| Br2 | 1 | 2677.0 ± 22.7 | 15.0 ± 56.0 | +0.75 |
| Br3 | 1 | 2705.1 ± 50.5 | 209.2 ± 1.2 | +0.60 |
| Br4 | 1 | 2673.4 ± 23.5 | 28.5 ± 46.9 | +0.85 |
| Br5 | 1 | 2678.5 ± 23.1 | 12.8 ± 58.2 | +0.79 |
| Br6 | 1 | 2704.5 ± 50.5 | 212.7 ± 1.2 | +0.56 |
| Br7 | 1 | 2681.5 ± 23.6 | 23.6 ± 51.3 | +0.44 |
| Br8 | 1 | 2678.4 ± 23.1 | 12.6 ± 58.3 | +0.80 |
| Br9 | 1 | 2675.8 ± 22.9 | 86.5 ± 33.8 | +0.64 |
| Br10 | 1 | 2680.9 ± 23.6 | 24.5 ± 50.7 | +0.46 |
| Br11 | 1 | 2676.7 ± 22.5 | 14.7 ± 56.2 | +0.81 |
| Br12 | 1 | 2677.1 ± 23.1 | 85.1 ± 34.3 | +0.63 |
| Rb1 | 1 | 3104.7 ± 34.4 | 8.9 ± 104.4 | -0.43 |
| Rb2 | 1 | 3102.3 ± 34.8 | 11.9 ± 100.9 | +0.05 |
| Rb3 | 1 | 3096.0 ± 29.7 | 29.9 ± 67.3 | +0.57 |
| Rb4 | 1 | 3103.3 ± 34.6 | 8.1 ± 104.6 | -0.21 |
| Rb5 | 1 | 3096.8 ± 29.6 | 31.0 ± 67.7 | +0.60 |
| Rb6 | 1 | 3146.8 ± 8.7 | 72.2 ± 41.0 | -0.27 |
| Rb7 | 1 | 3101.9 ± 34.9 | 11.2 ± 101.3 | +0.12 |
| Rb8 | 1 | 3104.8 ± 34.4 | 8.8 ± 104.6 | -0.48 |
| Rb9 | 1 | 3107.0 ± 35.3 | 18.5 ± 101.3 | -0.25 |
| Rb10 | 1 | 3103.3 ± 34.6 | 8.1 ± 104.5 | -0.19 |
| Rb11 | 1 | 3145.6 ± 8.9 | 72.0 ± 41.0 | -0.30 |
| Rb12 | 1 | 3107.5 ± 35.2 | 17.6 ± 102.1 | -0.32 |

### RbBr, a competing phase

Within 0.02 Å its space group is Fm-3m, and its cell of 2 atoms has these vectors in Å, which fix x, y and z: a₁ = (0.0000, 3.4278, 3.4278); a₂ = (3.4278, 0.0000, 3.4278); a₃ = (3.4278, 3.4278, 0.0000). Each atom's number in VASP's tables for this cell (a supercell has its own), its site and its fractional coordinates are:

```
  1 Br1   0.50000 0.50000 0.50000
  2 Rb1   0.00000 0.00000 0.00000
```

| Site | Atoms in the cell | Neighbours (within 1.2 times either atom's nearest, as they are or scaled by covalent radii, with no atom but hydrogen between; a cation among anions lists only those) |
| --- | --- | --- |
| Br1 | 1 | 6 Rb at 3.43 Å |
| Rb1 | 1 | 6 Br at 3.43 Å |

The main mesh makes the crystal repeat after at least 27.4 Å, with 256 k-points. On it r²SCAN-L's least direct gap is 5.09 eV. VASP's susceptibility, in 10⁻⁶ cm³ per mole of cells, and its tensors, in ppm, are:

```
Approximate magnetic susceptibility, vGv (10^-6 cm^3/mole)
     1        -46.152639         -0.000000          0.000000
     2         -0.000000        -46.152639         -0.000000
     3          0.000000         -0.000000        -46.152639

CSA tensor (J. Mason, Solid State Nucl. Magn. Reson. 2, 285 (1993))
  for chemical shielding  (including the isotropic core contribution)
  BDIR labels direction of applied magnetic field (i.e. B0)
  For BDIR==1, B0 along x-axis, etc.
  Induced field listed along cartesian directions for each BDIR
 ------------------------------------------------------------------------------------------
                 EXCLUDING G=0 CONTRIBUTION              INCLUDING G=0 CONTRIBUTION
 ------------------------------------------------------------------------------------------
  ion  BDIR            X           Y           Z                X           Y           Z
          (   iso_shield        span        skew ) (   iso_shield        span        skew )
 ------------------------------------------------------------------------------------------
    1     1    2653.7443     -0.0000     -0.0000        2664.2709     -0.0000     -0.0000
          2      -0.0000   2653.7443     -0.0000          -0.0000   2664.2709     -0.0000
          3       0.0000      0.0000   2653.7443           0.0000      0.0000   2664.2709
          (    2653.7443      0.0000      0.0000 ) (    2664.2709      0.0000      0.0000 )
    2     1    3092.3865     -0.0000     -0.0000        3102.9131     -0.0000     -0.0000
          2      -0.0000   3092.3865     -0.0000          -0.0000   3102.9131     -0.0000
          3      -0.0000     -0.0000   3092.3865          -0.0000     -0.0000   3102.9131
          (    3092.3865      0.0000      0.0000 ) (    3102.9131      0.0000      0.0000 )
```

The susceptibility's mean is -46.2. For a cell of 80.6 Å³ that is -0.951×10⁻⁶ by volume, so the sample's own field adds −(8π/3) × (-0.951) = 7.97 ppm. Atom 1's tensor without that term has the diagonal 2653.74, 2653.74, 2653.74, whose mean is 2653.74. With the term, and averaged over like atoms, Br1 has 2661.71 ppm. Like atoms differ by at most 0.00 ppm before they are averaged.

| Site | σ₁₁ | σ₂₂ | σ₃₃ | Isotropic |
| --- | --- | --- | --- | --- |
| Br1 | 2661.7 | 2661.7 | 2661.7 | 2661.7 |
| Rb1 | 3100.4 | 3100.4 | 3100.4 | 3100.4 |

The coarser mesh makes the crystal repeat after at least 20.6 Å, with 108 k-points. On it r²SCAN-L's least direct gap is 5.38 eV. VASP's susceptibility, in 10⁻⁶ cm³ per mole of cells, and its tensors, in ppm, are:

```
Approximate magnetic susceptibility, vGv (10^-6 cm^3/mole)
     1        -46.042831          0.000000         -0.000000
     2          0.000000        -46.042831         -0.000000
     3          0.000000          0.000000        -46.042831

CSA tensor (J. Mason, Solid State Nucl. Magn. Reson. 2, 285 (1993))
  for chemical shielding  (including the isotropic core contribution)
  BDIR labels direction of applied magnetic field (i.e. B0)
  For BDIR==1, B0 along x-axis, etc.
  Induced field listed along cartesian directions for each BDIR
 ------------------------------------------------------------------------------------------
                 EXCLUDING G=0 CONTRIBUTION              INCLUDING G=0 CONTRIBUTION
 ------------------------------------------------------------------------------------------
  ion  BDIR            X           Y           Z                X           Y           Z
          (   iso_shield        span        skew ) (   iso_shield        span        skew )
 ------------------------------------------------------------------------------------------
    1     1    2659.5394     -0.0000     -0.0000        2670.0305     -0.0000     -0.0000
          2       0.0000   2659.5394     -0.0000           0.0000   2670.0305     -0.0000
          3       0.0000      0.0000   2659.5394           0.0000      0.0000   2670.0305
          (    2659.5394      0.0000      0.0000 ) (    2670.0305      0.0000      0.0000 )
    2     1    3093.4107     -0.0000      0.0000        3103.9019     -0.0000      0.0000
          2      -0.0000   3093.4107      0.0000          -0.0000   3103.9019      0.0000
          3      -0.0000     -0.0000   3093.4107          -0.0000     -0.0000   3103.9019
          (    3093.4107      0.0000      0.0000 ) (    3103.9019      0.0000      0.0000 )
```

The susceptibility's mean is -46.0. For a cell of 80.6 Å³ that is -0.949×10⁻⁶ by volume, so the sample's own field adds −(8π/3) × (-0.949) = 7.95 ppm. Atom 1's tensor without that term has the diagonal 2659.54, 2659.54, 2659.54, whose mean is 2659.54. With the term, and averaged over like atoms, Br1 has 2667.49 ppm. Like atoms differ by at most 0.00 ppm before they are averaged.

| Site | σ₁₁ | σ₂₂ | σ₃₃ | Isotropic |
| --- | --- | --- | --- | --- |
| Br1 | 2667.5 | 2667.5 | 2667.5 | 2667.5 |
| Rb1 | 3101.4 | 3101.4 | 3101.4 | 3101.4 |

| Site | Atoms | Isotropic shielding (ppm) | Span (ppm) | Skew |
| --- | --- | --- | --- | --- |
| Br1 | 1 | 2661.7 ± 5.8 | 0.0 ± <0.1 | none |
| Rb1 | 1 | 3100.4 ± 1.0 | 0.0 ± <0.1 | none |

### Cu3Se2, a competing phase

It has no shieldings, since it has next to no gap in r²SCAN.

### Cu, a competing phase

It has no shieldings, since it has next to no gap in r²SCAN.

### Shifts

Br's mean shielding in RbBr is 2661.7 ppm, so Br1 has a shift of 2661.7 − (2674.3) = -12.6 ppm. The others follow in the same way.

| Element | Reference | Its mean shielding (ppm) |
| --- | --- | --- |
| Br | RbBr | 2661.7 |
| Rb | RbBr | 3100.4 |

| Phase | Site | Reference | Shift (ppm) |
| --- | --- | --- | --- |
| S1 | Br1 | RbBr | -12.6 ± 17.8 |
| S1 | Br2 | RbBr | -15.3 ± 16.9 |
| S1 | Br3 | RbBr | -43.4 ± 44.8 |
| S1 | Br4 | RbBr | -11.7 ± 17.7 |
| S1 | Br5 | RbBr | -16.8 ± 17.3 |
| S1 | Br6 | RbBr | -42.8 ± 44.7 |
| S1 | Br7 | RbBr | -19.8 ± 17.8 |
| S1 | Br8 | RbBr | -16.7 ± 17.3 |
| S1 | Br9 | RbBr | -14.1 ± 17.2 |
| S1 | Br10 | RbBr | -19.2 ± 17.8 |
| S1 | Br11 | RbBr | -15.0 ± 16.7 |
| S1 | Br12 | RbBr | -15.3 ± 17.3 |
| S1 | Rb1 | RbBr | -4.3 ± 33.4 |
| S1 | Rb2 | RbBr | -2.0 ± 33.8 |
| S1 | Rb3 | RbBr | +4.4 ± 28.7 |
| S1 | Rb4 | RbBr | -3.0 ± 33.6 |
| S1 | Rb5 | RbBr | +3.5 ± 28.6 |
| S1 | Rb6 | RbBr | -46.4 ± 7.7 |
| S1 | Rb7 | RbBr | -1.5 ± 33.9 |
| S1 | Rb8 | RbBr | -4.5 ± 33.4 |
| S1 | Rb9 | RbBr | -6.6 ± 34.3 |
| S1 | Rb10 | RbBr | -2.9 ± 33.6 |
| S1 | Rb11 | RbBr | -45.3 ± 7.9 |
| S1 | Rb12 | RbBr | -7.2 ± 34.2 |

### Pictures

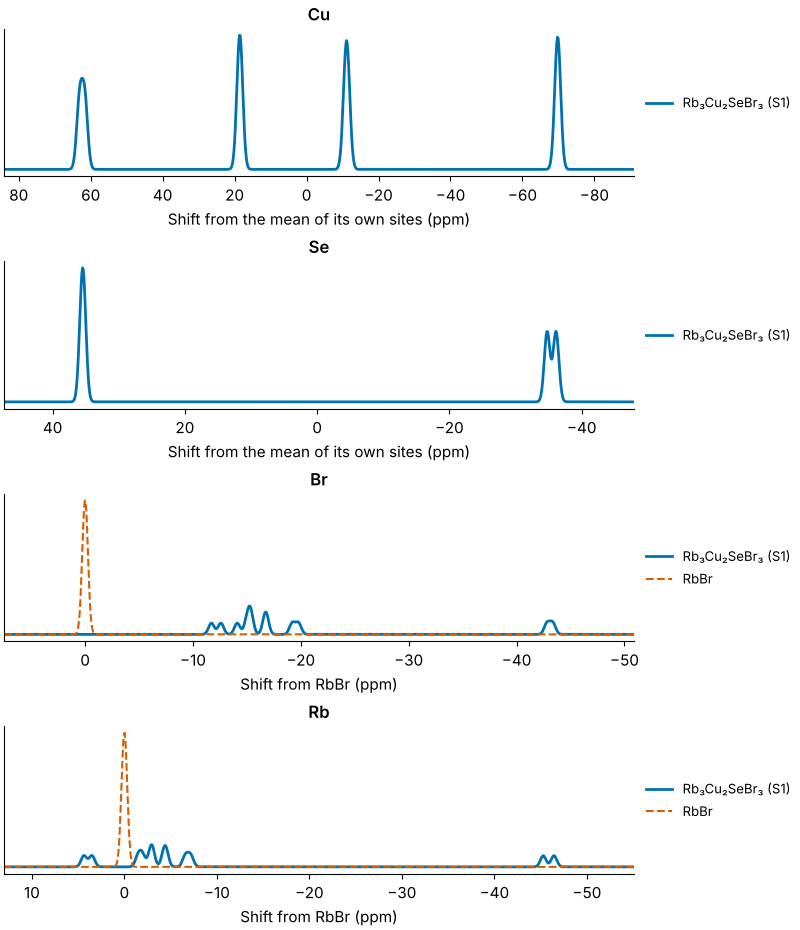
The isotropic NMR lines of Rb3Cu2SeBr3 (S1) and of its competing phases, as fast spinning would leave them, in r²SCAN-L. Areas follow the numbers of atoms. The widths are only for drawing, and quadrupolar shifts and broadening are left out.

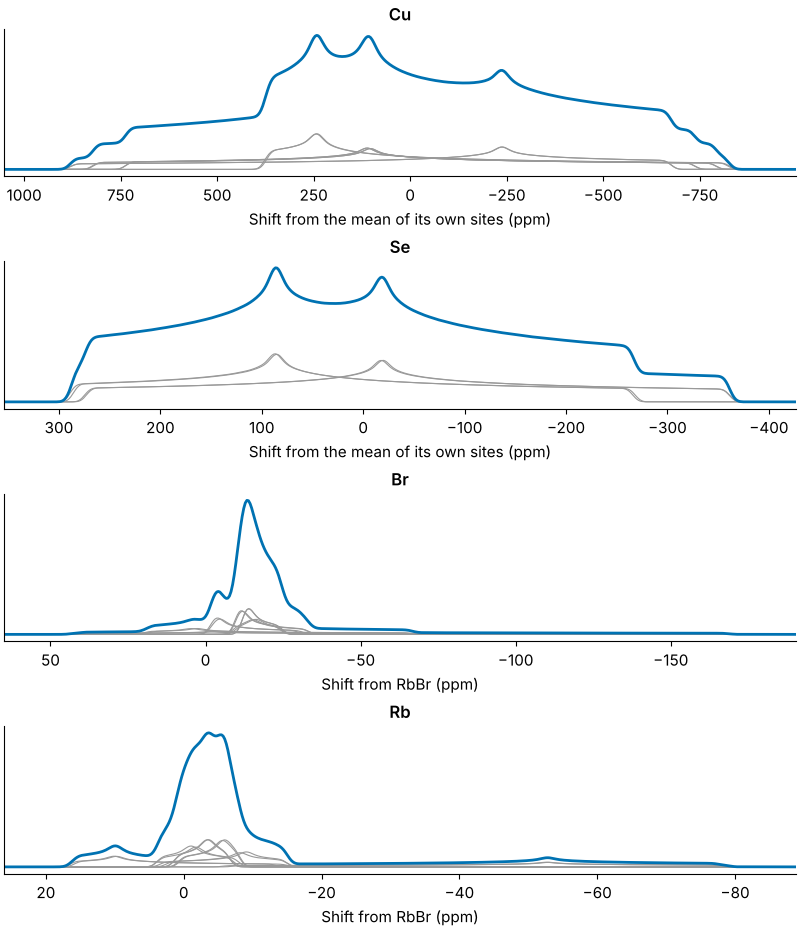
The lines of a powder of Rb3Cu2SeBr3 (S1) at rest, from the shieldings' anisotropy alone. Thick lines are the sums, and thin ones single sites. Quadrupolar and dipolar broadening are left out.


Each is the whole time from the start to the converged result. Like runs can differ several times over from one machine to another.

```
```

## Core-level photoemission of Rb3Cu2SeBr3, polymorph S1

A core electron's binding energy is the cost of taking it out, and has two parts. The first is the depth of its level in the ground state, which follows the electrostatic potential at the atom. The second is the energy that the other electrons gain as they screen the hole. The second's change between crystals can outweigh the first's, so both are calculated. What the hole adds to the depth is E(hole) − E(ground) + the level in that supercell + the images' correction, or in a metal less the Fermi level in place of that correction. Softer PAW files move the zero of all levels, so a supercell's level differs from that in the crystal's own cell.

The depths come from the crystal's own cell, in r²SCAN at a cutoff of 500 eV, on the structure that r²SCAN+rVV10 relaxed. They are repeated in LAK, a meta-GGA of another design, for an error bar. A level includes exchange and correlation, and feels the potential over its own shell, so its shifts differ from shell to shell, and from those of the electrostatic potential at the core. The holes are made one at a time in supercells, in the same functional at 450 eV with the atoms held, and with softer PAW files for the atoms that only screen. They are made on sites that are picked to differ in depth and in neighbours, and each other site takes the screening of the one that is most like it in both.

Every energy with a hole holds a constant of that atom's PAW file, so the sums below aren't binding energies, and only their differences between crystals or sites have meaning. Each crystal's energies are counted from its own valence top, or from its Fermi level if it has no gap. A spectrometer counts from the Fermi level, whose place in a gap depends on the sample, so a measurement would shift all of one insulator's lines together, and their spacings are the safer test. Spin–orbit partners, multiplets and satellites aren't calculated.

Polymorph S1 has the space group P1 and 36 atoms in its cell. Taken as metals: Cu3Se2, Cu. Within 0.1 Å S1 has the symmetry P21, so small splittings between sites which that makes alike may be left over from the relaxation.

For reference, RbBr, Cu3Se2 and Cu are relaxed in the same way and put through the same calculation. They made up the lowest mixture of competing phases at 0 K in the learned potential of the structure search. DFT may favour another mixture, so a sample that split could hold other phases, with other spectra.

### Rb3Cu2SeBr3, polymorph S1

Within 0.02 Å its space group is P1, and its cell of 36 atoms has these vectors in Å, which fix x, y and z: a₁ = (4.7746, 0.0000, 0.0000); a₂ = (-0.0002, 6.8455, 0.0000); a₃ = (-0.8941, -0.0007, 36.3088). Each atom's number in VASP's tables for this cell (a supercell has its own), its site and its fractional coordinates are:

```
  1 Cu1   0.51408 0.50427 0.86201
  2 Cu2   0.54004 0.01740 0.96107
  3 Cu3   0.48359 0.34351 0.92420
  4 Cu4   0.05202 0.00430 0.99268
  5 Cu5   0.02657 0.51722 0.89376
  6 Cu6   0.57306 0.71656 0.91676
  7 Cu7   0.08285 0.84382 0.93048
  8 Cu8   0.99291 0.21628 0.93787
  9 Se1   0.78908 0.22612 0.87958
 10 Se2   0.77711 0.72610 0.97505
 11 Se3   0.24499 0.79752 0.87041
 12 Se4   0.32067 0.29762 0.98426
 13 Br1   0.00160 0.98230 0.19220
 14 Br2   0.01738 0.98340 0.32674
 15 Br3   0.56395 0.47991 0.79478
 16 Br4   0.55992 0.48227 0.66266
 17 Br5   0.04080 0.98358 0.46156
 18 Br6   0.99928 0.97994 0.05991
 19 Br7   0.49097 0.48298 0.25827
 20 Br8   0.52007 0.48356 0.39340
 21 Br9   0.11324 0.98131 0.73226
 22 Br10  0.07027 0.98296 0.59666
 23 Br11  0.54336 0.48339 0.52820
 24 Br12  0.44896 0.48123 0.12256
 25 Rb1   0.55428 0.98344 0.52905
 26 Rb2   0.50783 0.98304 0.25941
 27 Rb3   0.06440 0.48133 0.72973
 28 Rb4   0.52821 0.98362 0.39411
 29 Rb5   0.49799 0.98126 0.12506
 30 Rb6   0.91733 0.47524 0.05449
 31 Rb7   0.05325 0.48301 0.59551
 32 Rb8   0.00672 0.48345 0.32590
 33 Rb9   0.58835 0.98232 0.66432
 34 Rb10  0.03256 0.48363 0.46085
 35 Rb11  0.64525 0.97550 0.80023
 36 Rb12  0.97332 0.48234 0.19056
```

(This table is printed above, under “NMR shieldings of Rb3Cu2SeBr3, polymorph S1”.)

The ground state in r²SCAN, on a 5×4×1 mesh, where the highest filled level is at 1.2347 and the lowest empty one at 2.3039 eV. Its core levels, by atom, are:

```
       N       E                     dE             d eps       ncg     rms          rms(c)
DAV:  30    -0.546181558575E+03    0.59000E-05   -0.61180E-05  5160   0.313E-02
   1 F= -.54618156E+03 E0= -.54618156E+03  d E =-.462354E-25

the core state eigenenergies are
   1-  1s  -8908.1428  2s  -1078.5298  2p   -934.1837  3s   -118.5716  3p    -75.1934
   2-  1s  -8908.1955  2s  -1078.5870  2p   -934.2415  3s   -118.5869  3p    -75.2059
   3-  1s  -8908.2600  2s  -1078.6626  2p   -934.3165  3s   -118.6469  3p    -75.2652
   4-  1s  -8908.1442  2s  -1078.5320  2p   -934.1856  3s   -118.5781  3p    -75.1998
   5-  1s  -8908.1940  2s  -1078.5843  2p   -934.2390  3s   -118.5809  3p    -75.2001
   6-  1s  -8908.3815  2s  -1078.7981  2p   -934.4512  3s   -118.7605  3p    -75.3772
   7-  1s  -8908.2587  2s  -1078.6617  2p   -934.3156  3s   -118.6471  3p    -75.2654
   8-  1s  -8908.3826  2s  -1078.7999  2p   -934.4528  3s   -118.7644  3p    -75.3810
   9-  1s -12571.4301  2s  -1625.4405  2p  -1433.3394  3s   -217.4665  3p   -156.1555
       3d    -54.4079
  10-  1s -12571.4432  2s  -1625.4521  2p  -1433.3512  3s   -217.4756  3p   -156.1644
       3d    -54.4165
  11-  1s -12571.4458  2s  -1625.4530  2p  -1433.3525  3s   -217.4672  3p   -156.1558
       3d    -54.4072
  12-  1s -12571.4632  2s  -1625.4686  2p  -1433.3683  3s   -217.4796  3p   -156.1680
       3d    -54.4190
  13-  1s -13386.1689  2s  -1751.6781  2p  -1548.6864  3s   -241.7994  3p   -176.4481
       3d    -67.8645
  14-  1s -13386.1734  2s  -1751.6819  2p  -1548.6903  3s   -241.8022  3p   -176.4509
       3d    -67.8671
  15-  1s -13386.3641  2s  -1751.8708  2p  -1548.8791  3s   -241.9969  3p   -176.6458
       3d    -68.0616
  16-  1s -13386.1670  2s  -1751.6765  2p  -1548.6847  3s   -241.7985  3p   -176.4473
       3d    -67.8637
  17-  1s -13386.1639  2s  -1751.6732  2p  -1548.6815  3s   -241.7948  3p   -176.4436
       3d    -67.8599
  18-  1s -13386.3637  2s  -1751.8700  2p  -1548.8784  3s   -241.9954  3p   -176.6442
       3d    -68.0600
  19-  1s -13386.1507  2s  -1751.6602  2p  -1548.6684  3s   -241.7820  3p   -176.4308
       3d    -67.8472
  20-  1s -13386.1710  2s  -1751.6797  2p  -1548.6881  3s   -241.8003  3p   -176.4490
       3d    -67.8653
  21-  1s -13386.1523  2s  -1751.6606  2p  -1548.6690  3s   -241.7805  3p   -176.4292
       3d    -67.8454
  22-  1s -13386.1600  2s  -1751.6687  2p  -1548.6771  3s   -241.7893  3p   -176.4380
       3d    -67.8543
  23-  1s -13386.1677  2s  -1751.6768  2p  -1548.6851  3s   -241.7980  3p   -176.4468
       3d    -67.8631
  24-  1s -13386.1511  2s  -1751.6591  2p  -1548.6676  3s   -241.7785  3p   -176.4272
       3d    -67.8434
  25-  1s -15108.1470  2s  -2030.2203  2p  -1803.9087  3s   -304.0953  3p   -230.2304
       3d   -107.6514
  26-  1s -15108.1253  2s  -2030.1994  2p  -1803.8877  3s   -304.0759  3p   -230.2110
       3d   -107.6320
  27-  1s -15108.0906  2s  -2030.1650  2p  -1803.8533  3s   -304.0425  3p   -230.1776
       3d   -107.5986
  28-  1s -15108.1426  2s  -2030.2161  2p  -1803.9045  3s   -304.0915  3p   -230.2266
       3d   -107.6476
  29-  1s -15108.0876  2s  -2030.1623  2p  -1803.8506  3s   -304.0403  3p   -230.1755
       3d   -107.5965
  30-  1s -15108.2818  2s  -2030.3527  2p  -1804.0415  3s   -304.2237  3p   -230.3587
       3d   -107.7795
  31-  1s -15108.1264  2s  -2030.2001  2p  -1803.8885  3s   -304.0761  3p   -230.2113
       3d   -107.6322
  32-  1s -15108.1471  2s  -2030.2204  2p  -1803.9089  3s   -304.0956  3p   -230.2307
       3d   -107.6517
  33-  1s -15108.1630  2s  -2030.2361  2p  -1803.9246  3s   -304.1107  3p   -230.2458
       3d   -107.6668
  34-  1s -15108.1418  2s  -2030.2153  2p  -1803.9038  3s   -304.0909  3p   -230.2260
       3d   -107.6469
  35-  1s -15108.2832  2s  -2030.3538  2p  -1804.0426  3s   -304.2244  3p   -230.3594
       3d   -107.7802
  36-  1s -15108.1620  2s  -2030.2350  2p  -1803.9235  3s   -304.1096  3p   -230.2447
       3d   -107.6656
```

The ground state in LAK, on a 5×4×1 mesh, where the highest filled level is at 1.3635 and the lowest empty one at 2.5035 eV. Its core levels, by atom, are:

```
       N       E                     dE             d eps       ncg     rms          rms(c)
DAV:  23     0.521327344633E+03    0.56804E-05   -0.39696E-05  4000   0.174E-02
   1 F= 0.52132734E+03 E0= 0.52132734E+03  d E =-.295232E-14

the core state eigenenergies are
   1-  1s  -8919.2604  2s  -1083.6290  2p   -939.9969  3s   -121.0614  3p    -77.3102
   2-  1s  -8919.2941  2s  -1083.6669  2p   -940.0355  3s   -121.0705  3p    -77.3180
   3-  1s  -8919.3446  2s  -1083.7292  2p   -940.0972  3s   -121.1316  3p    -77.3791
   4-  1s  -8919.2645  2s  -1083.6329  2p   -940.0008  3s   -121.0643  3p    -77.3130
   5-  1s  -8919.2901  2s  -1083.6626  2p   -940.0312  3s   -121.0668  3p    -77.3143
   6-  1s  -8919.4612  2s  -1083.8587  2p   -940.2261  3s   -121.2450  3p    -77.4909
   7-  1s  -8919.3437  2s  -1083.7285  2p   -940.0964  3s   -121.1313  3p    -77.3787
   8-  1s  -8919.4659  2s  -1083.8635  2p   -940.2309  3s   -121.2488  3p    -77.4946
   9-  1s -12585.7183  2s  -1632.7098  2p  -1441.4285  3s   -220.9434  3p   -159.3325
       3d    -56.8208
  10-  1s -12585.7193  2s  -1632.7108  2p  -1441.4295  3s   -220.9443  3p   -159.3334
       3d    -56.8217
  11-  1s -12585.7446  2s  -1632.7307  2p  -1441.4502  3s   -220.9487  3p   -159.3371
       3d    -56.8241
  12-  1s -12585.7484  2s  -1632.7342  2p  -1441.4539  3s   -220.9519  3p   -159.3403
       3d    -56.8273
  13-  1s -13401.2948  2s  -1759.5407  2p  -1557.3877  3s   -245.6124  3p   -179.9769
       3d    -70.6944
  14-  1s -13401.2953  2s  -1759.5410  2p  -1557.3881  3s   -245.6124  3p   -179.9769
       3d    -70.6944
  15-  1s -13401.4506  2s  -1759.6988  2p  -1557.5452  3s   -245.7830  3p   -180.1478
       3d    -70.8649
  16-  1s -13401.2935  2s  -1759.5396  2p  -1557.3866  3s   -245.6116  3p   -179.9761
       3d    -70.6936
  17-  1s -13401.2911  2s  -1759.5369  2p  -1557.3840  3s   -245.6085  3p   -179.9731
       3d    -70.6906
  18-  1s -13401.4493  2s  -1759.6976  2p  -1557.5439  3s   -245.7819  3p   -180.1467
       3d    -70.8639
  19-  1s -13401.2889  2s  -1759.5341  2p  -1557.3813  3s   -245.6046  3p   -179.9691
       3d    -70.6865
  20-  1s -13401.2926  2s  -1759.5384  2p  -1557.3854  3s   -245.6098  3p   -179.9744
       3d    -70.6919
  21-  1s -13401.2857  2s  -1759.5306  2p  -1557.3777  3s   -245.6003  3p   -179.9648
       3d    -70.6821
  22-  1s -13401.2901  2s  -1759.5352  2p  -1557.3824  3s   -245.6056  3p   -179.9700
       3d    -70.6875
  23-  1s -13401.2950  2s  -1759.5408  2p  -1557.3878  3s   -245.6121  3p   -179.9766
       3d    -70.6941
  24-  1s -13401.2858  2s  -1759.5306  2p  -1557.3778  3s   -245.6002  3p   -179.9647
       3d    -70.6820
  25-  1s -15123.9981  2s  -2038.4489  2p  -1813.0222  3s   -307.9084  3p   -233.8043
       3d   -110.6657
  26-  1s -15123.9808  2s  -2038.4320  2p  -1813.0053  3s   -307.8923  3p   -233.7882
       3d   -110.6497
  27-  1s -15123.9321  2s  -2038.3846  2p  -1812.9577  3s   -307.8475  3p   -233.7434
       3d   -110.6050
  28-  1s -15123.9887  2s  -2038.4400  2p  -1813.0132  3s   -307.9003  3p   -233.7962
       3d   -110.6577
  29-  1s -15123.9363  2s  -2038.3887  2p  -1812.9618  3s   -307.8514  3p   -233.7474
       3d   -110.6089
  30-  1s -15124.1597  2s  -2038.6079  2p  -1813.1815  3s   -308.0631  3p   -233.9588
       3d   -110.8201
  31-  1s -15123.9791  2s  -2038.4303  2p  -1813.0035  3s   -307.8906  3p   -233.7864
       3d   -110.6479
  32-  1s -15123.9986  2s  -2038.4494  2p  -1813.0227  3s   -307.9089  3p   -233.8048
       3d   -110.6663
  33-  1s -15124.0173  2s  -2038.4677  2p  -1813.0411  3s   -307.9264  3p   -233.8223
       3d   -110.6837
  34-  1s -15123.9884  2s  -2038.4397  2p  -1813.0129  3s   -307.9000  3p   -233.7959
       3d   -110.6573
  35-  1s -15124.1537  2s  -2038.6020  2p  -1813.1756  3s   -308.0575  3p   -233.9532
       3d   -110.8145
  36-  1s -15124.0200  2s  -2038.4702  2p  -1813.0436  3s   -307.9287  3p   -233.8245
       3d   -110.6859
```

A level's depth is the highest filled level less its own energy:

| Site | Shell | Depth in r²SCAN (eV) | Depth in LAK (eV) |
| --- | --- | --- | --- |
| Cu1 | 2p | 935.418 | 941.360 |
| Cu2 | 2p | 935.476 | 941.399 |
| Cu3 | 2p | 935.551 | 941.461 |
| Cu4 | 2p | 935.420 | 941.364 |
| Cu5 | 2p | 935.474 | 941.395 |
| Cu6 | 2p | 935.686 | 941.590 |
| Cu7 | 2p | 935.550 | 941.460 |
| Cu8 | 2p | 935.688 | 941.594 |
| Se1 | 3d | 55.643 | 58.184 |
| Se2 | 3d | 55.651 | 58.185 |
| Se3 | 3d | 55.642 | 58.188 |
| Se4 | 3d | 55.654 | 58.191 |
| Br1 | 3d | 69.099 | 72.058 |
| Br2 | 3d | 69.102 | 72.058 |
| Br3 | 3d | 69.296 | 72.228 |
| Br4 | 3d | 69.098 | 72.057 |
| Br5 | 3d | 69.095 | 72.054 |
| Br6 | 3d | 69.295 | 72.227 |
| Br7 | 3d | 69.082 | 72.050 |
| Br8 | 3d | 69.100 | 72.055 |
| Br9 | 3d | 69.080 | 72.046 |
| Br10 | 3d | 69.089 | 72.051 |
| Br11 | 3d | 69.098 | 72.058 |
| Br12 | 3d | 69.078 | 72.046 |
| Rb1 | 3d | 108.886 | 112.029 |
| Rb2 | 3d | 108.867 | 112.013 |
| Rb3 | 3d | 108.833 | 111.969 |
| Rb4 | 3d | 108.882 | 112.021 |
| Rb5 | 3d | 108.831 | 111.972 |
| Rb6 | 3d | 109.014 | 112.184 |
| Rb7 | 3d | 108.867 | 112.011 |
| Rb8 | 3d | 108.886 | 112.030 |
| Rb9 | 3d | 108.901 | 112.047 |
| Rb10 | 3d | 108.882 | 112.021 |
| Rb11 | 3d | 109.015 | 112.178 |
| Rb12 | 3d | 108.900 | 112.049 |

Its holes are made in a supercell of 144 atoms, in which a hole's images lie at least 11.7 Å away. The electron leaves the cell, whose charge a uniform background cancels.

The charge's images are screened by the electrons' permittivity, which r²SCAN gives, for independent particles and at zero frequency, as:

```
  frequency dependent      REAL DIELECTRIC FUNCTION (independent particle, no local field effects) density-density
     E(ev)        X           Y           Z
  ------------------------------------------------
    0.000000    4.601368    4.117010    3.919345
```

Only the diagonal is shown and used.

With it, Ewald's sum for a point charge in this supercell gives 0.062 eV, which the images have taken off the hole's energy and is added back.

A hole in Cu1's 2p shell, on a 2×2×1 mesh. The settings with the hole are below, and then the last cycles without it and with it.

```
ENCUT = 450
LREAL = Auto
NBANDS = 582
ISMEAR = 0
SIGMA = 0.03
METAGGA = R2SCAN
ICORELEVEL = 2
CLNT = 1
CLN = 2
CLL = 1
CLZ = 1
NELECT = 1120.0

       N       E                     dE             d eps       ncg     rms          rms(c)
DAV:   8    -0.207380144141E+04   -0.17925E-03   -0.24718E-03  5688   0.271E-01    0.790E-02
DAV:   9    -0.207380146052E+04   -0.19108E-04   -0.12886E-03  5192   0.241E-01
   1 F= -.20738015E+04 E0= -.20738015E+04  d E =-.683025E-19
the core state eigenenergies are
   1-  1s  -8909.4854  2s  -1079.8727  2p   -935.5265  3s   -119.9173  3p    -76.5392

       N       E                     dE             d eps       ncg     rms          rms(c)
DAV:  29    -0.234008183339E+04    0.19813E-03   -0.17921E-03  4872   0.108E-01    0.960E-02
DAV:  30    -0.234008188549E+04   -0.52100E-04   -0.69267E-04  3520   0.468E-02
   1 F= -.23400819E+04 E0= -.23400819E+04  d E =-.527427E-20
```

VASP's list of core levels for the supercell without the hole has it at -935.5265 eV. So the hole adds (-2340.082) − (-2073.801) + (-935.527) + 0.062 = -1201.745 eV to the level's depth.

A hole in Cu2's 2p shell, on a 2×2×1 mesh. The settings with the hole are below, and then the last cycles without it and with it.

```
ENCUT = 450
LREAL = Auto
NBANDS = 582
ISMEAR = 0
SIGMA = 0.03
METAGGA = R2SCAN
ICORELEVEL = 2
CLNT = 1
CLN = 2
CLL = 1
CLZ = 1
NELECT = 1120.0

       N       E                     dE             d eps       ncg     rms          rms(c)
DAV:   9    -0.207380225229E+04   -0.16000E-04   -0.15456E-03  5136   0.293E-01    0.326E-02
DAV:  10    -0.207380233858E+04   -0.86288E-04   -0.66356E-04  3824   0.129E-01
   1 F= -.20738023E+04 E0= -.20738023E+04  d E =-.588531E-18
the core state eigenenergies are
   1-  1s  -8909.5552  2s  -1079.9460  2p   -935.6007  3s   -119.9418  3p    -76.5609

       N       E                     dE             d eps       ncg     rms          rms(c)
DAV:  30    -0.233998820900E+04   -0.16951E-03   -0.26264E-03  5000   0.628E-02    0.139E-01
DAV:  31    -0.233998816341E+04    0.45583E-04   -0.42302E-05  2432   0.323E-02
   1 F= -.23399882E+04 E0= -.23399882E+04  d E =-.299689E-14
```

VASP's list of core levels for the supercell without the hole has it at -935.6007 eV. So the hole adds (-2339.988) − (-2073.802) + (-935.601) + 0.062 = -1201.725 eV to the level's depth.

A hole in Se1's 3d shell, on a 2×2×1 mesh. The settings with the hole are below, and then the last cycles without it and with it.

```
ENCUT = 450
LREAL = Auto
NBANDS = 582
ISMEAR = 0
SIGMA = 0.03
METAGGA = R2SCAN
ICORELEVEL = 2
CLNT = 2
CLN = 3
CLL = 2
CLZ = 1
NELECT = 1120.0

       N       E                     dE             d eps       ncg     rms          rms(c)
DAV:  10    -0.207378130110E+04   -0.11585E-03   -0.20454E-03  5216   0.164E-01    0.581E-02
DAV:  11    -0.207378127661E+04    0.24496E-04   -0.21566E-04  2504   0.862E-02
   1 F= -.20737813E+04 E0= -.20737813E+04  d E =-.508485E-17
the core state eigenenergies are
  33-  1s -12572.7763  2s  -1626.7859  2p  -1434.6850  3s   -218.8100  3p   -157.4989
       3d    -55.7511

       N       E                     dE             d eps       ncg     rms          rms(c)
DAV:  26    -0.211880669111E+04    0.98835E-03   -0.21114E-03  5352   0.986E-02    0.840E-02
DAV:  27    -0.211880665307E+04    0.38049E-04   -0.58576E-04  3576   0.399E-02
   1 F= -.21188067E+04 E0= -.21188067E+04  d E =-.811155E-12
```

VASP's list of core levels for the supercell without the hole has it at -55.7511 eV. So the hole adds (-2118.807) − (-2073.781) + (-55.751) + 0.062 = -100.715 eV to the level's depth.

A hole in Se4's 3d shell, on a 2×2×1 mesh. The settings with the hole are below, and then the last cycles without it and with it.

```
ENCUT = 450
LREAL = Auto
NBANDS = 582
ISMEAR = 0
SIGMA = 0.03
METAGGA = R2SCAN
ICORELEVEL = 2
CLNT = 2
CLN = 3
CLL = 2
CLZ = 1
NELECT = 1120.0

       N       E                     dE             d eps       ncg     rms          rms(c)
DAV:  10    -0.207378114398E+04   -0.11788E-03   -0.20834E-03  5232   0.166E-01    0.588E-02
DAV:  11    -0.207378111707E+04    0.26917E-04   -0.22080E-04  2504   0.877E-02
   1 F= -.20737811E+04 E0= -.20737811E+04  d E =-.519105E-17
the core state eigenenergies are
  33-  1s -12572.7954  2s  -1626.8016  2p  -1434.7013  3s   -218.8135  3p   -157.5019
       3d    -55.7531

       N       E                     dE             d eps       ncg     rms          rms(c)
DAV:  30    -0.211878093139E+04    0.84855E-04   -0.24139E-03  5240   0.127E-01    0.133E-01
DAV:  31    -0.211878091821E+04    0.13180E-04   -0.75085E-04  3792   0.684E-02
   1 F= -.21187809E+04 E0= -.21187809E+04  d E =-.301746E-19
```

VASP's list of core levels for the supercell without the hole has it at -55.7531 eV. So the hole adds (-2118.781) − (-2073.781) + (-55.753) + 0.062 = -100.691 eV to the level's depth.

A hole in Br3's 3d shell, on a 2×2×1 mesh. The settings with the hole are below, and then the last cycles without it and with it.

```
ENCUT = 450
LREAL = Auto
NBANDS = 582
ISMEAR = 0
SIGMA = 0.03
METAGGA = R2SCAN
ICORELEVEL = 2
CLNT = 3
CLN = 3
CLL = 2
CLZ = 1
NELECT = 1120.0

       N       E                     dE             d eps       ncg     rms          rms(c)
DAV:  10    -0.207378114058E+04   -0.11825E-03   -0.20614E-03  5232   0.165E-01    0.573E-02
DAV:  11    -0.207378111547E+04    0.25109E-04   -0.21415E-04  2504   0.871E-02
   1 F= -.20737811E+04 E0= -.20737811E+04  d E =-.481271E-17
the core state eigenenergies are
  49-  1s -13387.6980  2s  -1753.2042  2p  -1550.2127  3s   -243.3297  3p   -177.9785
       3d    -69.3943

       N       E                     dE             d eps       ncg     rms          rms(c)
DAV:  29    -0.213832726192E+04    0.18040E-03   -0.26003E-03  5704   0.131E-01    0.767E-02
DAV:  30    -0.213832729574E+04   -0.33815E-04   -0.52561E-04  3528   0.408E-02
   1 F= -.21383273E+04 E0= -.21383273E+04  d E =-.275302E-18
```

VASP's list of core levels for the supercell without the hole has it at -69.3943 eV. So the hole adds (-2138.327) − (-2073.781) + (-69.394) + 0.062 = -133.879 eV to the level's depth.

A hole in Br11's 3d shell, on a 2×2×1 mesh. The settings with the hole are below, and then the last cycles without it and with it.

```
ENCUT = 450
LREAL = Auto
NBANDS = 582
ISMEAR = 0
SIGMA = 0.03
METAGGA = R2SCAN
ICORELEVEL = 2
CLNT = 3
CLN = 3
CLL = 2
CLZ = 1
NELECT = 1120.0

       N       E                     dE             d eps       ncg     rms          rms(c)
DAV:  10    -0.207377928578E+04   -0.11349E-03   -0.20310E-03  5216   0.165E-01    0.579E-02
DAV:  11    -0.207377926033E+04    0.25448E-04   -0.21507E-04  2496   0.863E-02
   1 F= -.20737793E+04 E0= -.20737793E+04  d E =-.440866E-17
the core state eigenenergies are
  49-  1s -13387.4983  2s  -1753.0079  2p  -1550.0162  3s   -243.1301  3p   -177.7789
       3d    -69.1953

       N       E                     dE             d eps       ncg     rms          rms(c)
DAV:  23    -0.213804104764E+04    0.39064E-04   -0.27395E-03  5648   0.854E-02    0.714E-02
DAV:  24    -0.213804095065E+04    0.96988E-04   -0.14263E-04  2808   0.447E-02
   1 F= -.21380410E+04 E0= -.21380410E+04  d E =-.231087E-24
```

VASP's list of core levels for the supercell without the hole has it at -69.1953 eV. So the hole adds (-2138.041) − (-2073.779) + (-69.195) + 0.062 = -133.395 eV to the level's depth.

A hole in Rb4's 3d shell, on a 2×2×1 mesh. The settings with the hole are below, and then the last cycles without it and with it.

```
ENCUT = 450
LREAL = Auto
NBANDS = 583
ISMEAR = 0
SIGMA = 0.03
NELECT = 1122.0
METAGGA = R2SCAN
ICORELEVEL = 2
CLNT = 4
CLN = 3
CLL = 2
CLZ = 1

       N       E                     dE             d eps       ncg     rms          rms(c)
DAV:  10    -0.207606175957E+04    0.47852E-04   -0.25874E-03  6056   0.356E-01    0.274E-01
DAV:  11    -0.207606165677E+04    0.10280E-03   -0.64906E-04  3816   0.236E-01
   1 F= -.20760617E+04 E0= -.20760617E+04  d E =-.687793E-24
the core state eigenenergies are
  97-  1s -15109.4422  2s  -2031.5150  2p  -1805.2035  3s   -305.3891  3p   -231.5242
       3d   -108.9450

       N       E                     dE             d eps       ncg     rms          rms(c)
DAV:  23    -0.217687417119E+04    0.72394E-03   -0.23497E-03  5912   0.124E-01    0.524E-01
DAV:  24    -0.217687402998E+04    0.14121E-03   -0.81307E-04  3968   0.471E-02
   1 F= -.21768740E+04 E0= -.21768740E+04  d E =-.186099E-19
```

VASP's list of core levels for the supercell without the hole has it at -108.9450 eV. So the hole adds (-2176.874) − (-2076.062) + (-108.945) + 0.062 = -209.696 eV to the level's depth.

A hole in Rb11's 3d shell, on a 2×2×1 mesh. The settings with the hole are below, and then the last cycles without it and with it.

```
ENCUT = 450
LREAL = Auto
NBANDS = 583
ISMEAR = 0
SIGMA = 0.03
NELECT = 1122.0
METAGGA = R2SCAN
ICORELEVEL = 2
CLNT = 4
CLN = 3
CLL = 2
CLZ = 1

       N       E                     dE             d eps       ncg     rms          rms(c)
DAV:  11    -0.207606170273E+04   -0.14244E-03   -0.21115E-03  5160   0.360E-01    0.688E-02
DAV:  12    -0.207606170595E+04   -0.32212E-05   -0.33092E-04  3024   0.174E-01
   1 F= -.20760617E+04 E0= -.20760617E+04  d E =-.496487E-19
the core state eigenenergies are
  97-  1s -15109.5941  2s  -2031.6639  2p  -1805.3528  3s   -305.5332  3p   -231.6681
       3d   -109.0888

       N       E                     dE             d eps       ncg     rms          rms(c)
DAV:  25    -0.217699976733E+04    0.98846E-05   -0.72975E-03  5952   0.120E-01    0.344E-01
DAV:  26    -0.217699977205E+04   -0.47218E-05   -0.44442E-04  3552   0.532E-02
   1 F= -.21769998E+04 E0= -.21769998E+04  d E =-.307002E-15
```

VASP's list of core levels for the supercell without the hole has it at -109.0888 eV. So the hole adds (-2177.000) − (-2076.062) + (-109.089) + 0.062 = -209.965 eV to the level's depth.

| Site | Depth (eV) | Hole taken from | What it adds (eV) | Sum (eV) |
| --- | --- | --- | --- | --- |
| Cu1 | 935.418 | Cu1 | -1201.745 | -266.327 |
| Cu2 | 935.476 | Cu2 | -1201.725 | -266.248 |
| Cu3 | 935.551 | Cu2 | -1201.725 | -266.173 |
| Cu4 | 935.420 | Cu1 | -1201.745 | -266.325 |
| Cu5 | 935.474 | Cu2 | -1201.725 | -266.251 |
| Cu6 | 935.686 | Cu2 | -1201.725 | -266.039 |
| Cu7 | 935.550 | Cu2 | -1201.725 | -266.174 |
| Cu8 | 935.688 | Cu2 | -1201.725 | -266.037 |
| Se1 | 55.643 | Se1 | -100.715 | -45.072 |
| Se2 | 55.651 | Se1 | -100.715 | -45.063 |
| Se3 | 55.642 | Se4 | -100.691 | -45.049 |
| Se4 | 55.654 | Se4 | -100.691 | -45.037 |
| Br1 | 69.099 | Br11 | -133.395 | -64.296 |
| Br2 | 69.102 | Br11 | -133.395 | -64.293 |
| Br3 | 69.296 | Br3 | -133.879 | -64.582 |
| Br4 | 69.098 | Br11 | -133.395 | -64.297 |
| Br5 | 69.095 | Br11 | -133.395 | -64.301 |
| Br6 | 69.295 | Br3 | -133.879 | -64.584 |
| Br7 | 69.082 | Br11 | -133.395 | -64.313 |
| Br8 | 69.100 | Br11 | -133.395 | -64.295 |
| Br9 | 69.080 | Br11 | -133.395 | -64.315 |
| Br10 | 69.089 | Br11 | -133.395 | -64.306 |
| Br11 | 69.098 | Br11 | -133.395 | -64.297 |
| Br12 | 69.078 | Br11 | -133.395 | -64.317 |
| Rb1 | 108.886 | Rb4 | -209.696 | -100.809 |
| Rb2 | 108.867 | Rb4 | -209.696 | -100.829 |
| Rb3 | 108.833 | Rb4 | -209.696 | -100.862 |
| Rb4 | 108.882 | Rb4 | -209.696 | -100.813 |
| Rb5 | 108.831 | Rb4 | -209.696 | -100.864 |
| Rb6 | 109.014 | Rb11 | -209.965 | -100.951 |
| Rb7 | 108.867 | Rb4 | -209.696 | -100.829 |
| Rb8 | 108.886 | Rb4 | -209.696 | -100.809 |
| Rb9 | 108.901 | Rb4 | -209.696 | -100.794 |
| Rb10 | 108.882 | Rb4 | -209.696 | -100.814 |
| Rb11 | 109.015 | Rb11 | -209.965 | -100.950 |
| Rb12 | 108.900 | Rb4 | -209.696 | -100.795 |

### RbBr, a competing phase

Within 0.02 Å its space group is Fm-3m, and its cell of 2 atoms has these vectors in Å, which fix x, y and z: a₁ = (0.0000, 3.4278, 3.4278); a₂ = (3.4278, 0.0000, 3.4278); a₃ = (3.4278, 3.4278, 0.0000). Each atom's number in VASP's tables for this cell (a supercell has its own), its site and its fractional coordinates are:

```
  1 Br1   0.50000 0.50000 0.50000
  2 Rb1   0.00000 0.00000 0.00000
```

| Site | Atoms in the cell | Neighbours (within 1.2 times either atom's nearest, as they are or scaled by covalent radii, with no atom but hydrogen between; a cation among anions lists only those) |
| --- | --- | --- |
| Br1 | 1 | 6 Rb at 3.43 Å |
| Rb1 | 1 | 6 Br at 3.43 Å |

The ground state in r²SCAN, on a 6×6×6 mesh, where the highest filled level is at -1.5438 and the lowest empty one at 3.4230 eV. Its core levels, by atom, are:

```
       N       E                     dE             d eps       ncg     rms          rms(c)
DAV:   9    -0.333988740638E+02   -0.11482E-06   -0.26906E-08   400   0.121E-03
   1 F= -.33398874E+02 E0= -.33398874E+02  d E =-.162447E-19

the core state eigenenergies are
   1-  1s -13386.5378  2s  -1752.0464  2p  -1549.0547  3s   -242.1665  3p   -176.8152
       3d    -68.2314
   2-  1s -15108.5270  2s  -2030.6002  2p  -1804.2886  3s   -304.4749  3p   -230.6100
       3d   -108.0309
```

The ground state in LAK, on a 6×6×6 mesh, where the highest filled level is at -1.5749 and the lowest empty one at 3.2297 eV. Its core levels, by atom, are:

```
       N       E                     dE             d eps       ncg     rms          rms(c)
DAV:  15     0.310087382201E+02    0.22086E-06   -0.23359E-07   544   0.321E-03
   1 F= 0.31008738E+02 E0= 0.31008738E+02  d E =-.850245E-33

the core state eigenenergies are
   1-  1s -13401.7180  2s  -1759.9630  2p  -1557.8101  3s   -246.0331  3p   -180.3976
       3d    -71.1150
   2-  1s -15124.4308  2s  -2038.8813  2p  -1813.4546  3s   -308.3400  3p   -234.2359
       3d   -111.0973
```

A level's depth is the highest filled level less its own energy:

| Site | Shell | Depth in r²SCAN (eV) | Depth in LAK (eV) |
| --- | --- | --- | --- |
| Br1 | 3d | 66.688 | 69.540 |
| Rb1 | 3d | 106.487 | 109.522 |

Its holes are made in a supercell of 26 atoms, in which a hole's images lie at least 10.8 Å away. The electron leaves the cell, whose charge a uniform background cancels.

The charge's images are screened by the electrons' permittivity, which r²SCAN gives, for independent particles and at zero frequency, as:

```
  frequency dependent      REAL DIELECTRIC FUNCTION (independent particle, no local field effects) density-density
     E(ev)        X           Y           Z          XY          YZ          ZX
  --------------------------------------------------------------------------------------------------------------
    0.000000    2.680291    2.680291    2.680291    0.000000    0.000000    0.000000
```

With it, Ewald's sum for a point charge in this supercell gives 0.763 eV, which the images have taken off the hole's energy and is added back.

A hole in Br1's 3d shell, on a 2×2×2 mesh. The settings with the hole are below, and then the last cycles without it and with it.

```
ENCUT = 450
LREAL = Auto
NBANDS = 99
ISMEAR = 0
SIGMA = 0.03
METAGGA = R2SCAN
ICORELEVEL = 2
CLNT = 1
CLN = 3
CLL = 2
CLZ = 1
NELECT = 182.0

       N       E                     dE             d eps       ncg     rms          rms(c)
DAV:   5    -0.404424726249E+03    0.46254E-04   -0.50529E-04   764   0.508E-02    0.226E-02
DAV:   6    -0.404424720690E+03    0.55592E-05   -0.23845E-05   520   0.168E-02
   1 F= -.40442472E+03 E0= -.40442472E+03  d E =-.181161E-19
the core state eigenenergies are
   1-  1s -13388.3973  2s  -1753.9059  2p  -1550.9143  3s   -244.0261  3p   -178.6748
       3d    -70.0911

       N       E                     dE             d eps       ncg     rms          rms(c)
DAV:  11    -0.468448573524E+03   -0.31714E-03   -0.10480E-03   788   0.704E-02    0.442E-02
DAV:  12    -0.468448591408E+03   -0.17884E-04   -0.19978E-04   800   0.392E-02
   1 F= -.46844859E+03 E0= -.46844859E+03  d E =-.430037E-12
```

VASP's list of core levels for the supercell without the hole has it at -70.0911 eV. So the hole adds (-468.449) − (-404.425) + (-70.091) + 0.763 = -133.352 eV to the level's depth.

A hole in Rb1's 3d shell, on a 2×2×2 mesh. The settings with the hole are below, and then the last cycles without it and with it.

```
ENCUT = 450
LREAL = Auto
NBANDS = 100
ISMEAR = 0
SIGMA = 0.03
NELECT = 184.0
METAGGA = R2SCAN
ICORELEVEL = 2
CLNT = 2
CLN = 3
CLL = 2
CLZ = 1

       N       E                     dE             d eps       ncg     rms          rms(c)
DAV:   7    -0.406705676114E+03    0.38740E-04   -0.76172E-04   780   0.842E-02    0.582E-02
DAV:   8    -0.406705676613E+03   -0.49843E-06   -0.58858E-05   800   0.305E-02
   1 F= -.40670568E+03 E0= -.40670568E+03  d E =-.526480E-22
the core state eigenenergies are
  14-  1s -15110.2465  2s  -2032.3187  2p  -1806.0074  3s   -306.1918  3p   -232.3269
       3d   -109.7477

       N       E                     dE             d eps       ncg     rms          rms(c)
DAV:  12    -0.507356711063E+03   -0.88521E-04   -0.78264E-04   892   0.664E-02    0.152E-01
DAV:  13    -0.507356716413E+03   -0.53503E-05   -0.65073E-05   720   0.219E-02
   1 F= -.50735672E+03 E0= -.50735672E+03  d E =-.644911E-17
```

VASP's list of core levels for the supercell without the hole has it at -109.7477 eV. So the hole adds (-507.357) − (-406.706) + (-109.748) + 0.763 = -209.636 eV to the level's depth.

| Site | Depth (eV) | Hole taken from | What it adds (eV) | Sum (eV) |
| --- | --- | --- | --- | --- |
| Br1 | 66.688 | Br1 | -133.352 | -66.664 |
| Rb1 | 106.487 | Rb1 | -209.636 | -103.149 |

### Cu3Se2, a competing phase

Within 0.02 Å its space group is P-421m, and its cell of 10 atoms has these vectors in Å, which fix x, y and z: a₁ = (0.0000, 0.0000, 4.3020); a₂ = (6.3014, 0.0000, 0.0000); a₃ = (0.0000, 6.3014, 0.0000). Each atom's number in VASP's tables for this cell (a supercell has its own), its site and its fractional coordinates are:

```
  1 Cu1   0.50000 0.50000 0.50000
  2 Cu1   0.50000 0.00000 0.00000
  3 Cu2   0.26184 0.35482 0.14518
  4 Cu2   0.73816 0.14518 0.64518
  5 Cu2   0.73816 0.85483 0.35482
  6 Cu2   0.26184 0.64518 0.85483
  7 Se1   0.76615 0.23052 0.26948
  8 Se1   0.23385 0.26948 0.76948
  9 Se1   0.23385 0.73052 0.23052
 10 Se1   0.76615 0.76948 0.73052
```

| Site | Atoms in the cell | Neighbours (within 1.2 times either atom's nearest, as they are or scaled by covalent radii, with no atom but hydrogen between; a cation among anions lists only those) |
| --- | --- | --- |
| Cu1 | 2 | 4 Se at 2.51 Å |
| Cu2 | 4 | 4 Se at 2.40–2.44 Å |
| Se1 | 4 | 6 Cu at 2.40–2.51 Å |

The ground state in r²SCAN, on a 8×5×5 mesh, where the Fermi level is at 4.1575 eV. Its core levels, by atom, are:

```
       N       E                     dE             d eps       ncg     rms          rms(c)
DAV:   9    -0.124386218341E+03    0.15963E-05   -0.12046E-05  3584   0.667E-02
   1 F= -.12438622E+03 E0= -.12435953E+03  d E =-.533707E-01

the core state eigenenergies are
   1-  1s  -8905.6193  2s  -1075.9933  2p   -931.6474  3s   -116.0642  3p    -72.6856
   2-  1s  -8905.6193  2s  -1075.9933  2p   -931.6474  3s   -116.0642  3p    -72.6856
   3-  1s  -8905.6520  2s  -1076.0660  2p   -931.7174  3s   -116.0917  3p    -72.7088
   4-  1s  -8905.6520  2s  -1076.0660  2p   -931.7174  3s   -116.0917  3p    -72.7088
   5-  1s  -8905.6520  2s  -1076.0660  2p   -931.7174  3s   -116.0917  3p    -72.7088
   6-  1s  -8905.6520  2s  -1076.0660  2p   -931.7174  3s   -116.0917  3p    -72.7088
   7-  1s -12569.0915  2s  -1623.0849  2p  -1430.9856  3s   -215.0941  3p   -153.7820
       3d    -52.0302
   8-  1s -12569.0915  2s  -1623.0849  2p  -1430.9856  3s   -215.0941  3p   -153.7820
       3d    -52.0302
   9-  1s -12569.0915  2s  -1623.0849  2p  -1430.9856  3s   -215.0941  3p   -153.7820
       3d    -52.0302
  10-  1s -12569.0915  2s  -1623.0849  2p  -1430.9856  3s   -215.0941  3p   -153.7820
       3d    -52.0302
```

The ground state in LAK, on a 8×5×5 mesh, where the Fermi level is at 4.5302 eV. Its core levels, by atom, are:

```
       N       E                     dE             d eps       ncg     rms          rms(c)
DAV:  15     0.126261396317E+03    0.74213E-06   -0.10620E-07  2096   0.376E-03
   1 F= 0.12626140E+03 E0= 0.12628861E+03  d E =-.544205E-01

the core state eigenenergies are
   1-  1s  -8916.4980  2s  -1080.8551  2p   -937.2229  3s   -118.3146  3p    -74.5632
   2-  1s  -8916.4980  2s  -1080.8551  2p   -937.2229  3s   -118.3146  3p    -74.5632
   3-  1s  -8916.4872  2s  -1080.8827  2p   -937.2483  3s   -118.3198  3p    -74.5644
   4-  1s  -8916.4872  2s  -1080.8827  2p   -937.2483  3s   -118.3198  3p    -74.5644
   5-  1s  -8916.4872  2s  -1080.8827  2p   -937.2483  3s   -118.3198  3p    -74.5644
   6-  1s  -8916.4872  2s  -1080.8827  2p   -937.2483  3s   -118.3198  3p    -74.5644
   7-  1s -12583.0955  2s  -1630.0768  2p  -1438.7962  3s   -218.3031  3p   -156.6910
       3d    -54.1746
   8-  1s -12583.0955  2s  -1630.0768  2p  -1438.7962  3s   -218.3031  3p   -156.6910
       3d    -54.1746
   9-  1s -12583.0955  2s  -1630.0768  2p  -1438.7962  3s   -218.3031  3p   -156.6910
       3d    -54.1746
  10-  1s -12583.0955  2s  -1630.0768  2p  -1438.7962  3s   -218.3031  3p   -156.6910
       3d    -54.1746
```

A level's depth is the Fermi level less its own energy:

| Site | Shell | Depth in r²SCAN (eV) | Depth in LAK (eV) |
| --- | --- | --- | --- |
| Cu1 | 2p | 935.805 | 941.753 |
| Cu2 | 2p | 935.875 | 941.778 |
| Se1 | 3d | 56.188 | 58.705 |

Its holes are made in a supercell of 40 atoms, in which a hole's images lie at least 8.9 Å away. It has no gap, so the electron stays in the cell, at the Fermi level.

A hole in Cu1's 2p shell, on a 4×4×4 mesh. The settings with the hole are below, and then the last cycles without it and with it.

```
ENCUT = 450
LREAL = Auto
NBANDS = 198
ISMEAR = 0
SIGMA = 0.1
METAGGA = R2SCAN
ICORELEVEL = 2
CLNT = 1
CLN = 2
CLL = 1
CLZ = 1
NELECT = 361.0

       N       E                     dE             d eps       ncg     rms          rms(c)
DAV:  12    -0.496726429337E+03    0.76329E-04   -0.11559E-03  5808   0.530E-01    0.616E-02
DAV:  13    -0.496726442978E+03   -0.13641E-04   -0.23501E-04  4814   0.226E-01
   1 F= -.49672644E+03 E0= -.49660988E+03  d E =-.233126E+00
the core state eigenenergies are
   1-  1s  -8904.7515  2s  -1075.1253  2p   -930.7795  3s   -115.1924  3p    -71.8136

       N       E                     dE             d eps       ncg     rms          rms(c)
DAV:  13    -0.763622316648E+03   -0.77394E-04   -0.26747E-04  5592   0.212E-01    0.758E-02
DAV:  14    -0.763622320485E+03   -0.38372E-05   -0.13524E-04  3776   0.121E-01
   1 F= -.76362232E+03 E0= -.76352154E+03  d E =-.201556E+00
```

VASP's list of core levels for the supercell without the hole has it at -930.7795 eV, and that run has its Fermi level at 5.0295 eV. So the hole adds (-763.522) − (-496.610) + (-930.779) − (5.029) = -1202.721 eV to the level's depth.

A hole in Cu2's 2p shell, on a 4×4×4 mesh. The settings with the hole are below, and then the last cycles without it and with it.

```
ENCUT = 450
LREAL = Auto
NBANDS = 198
ISMEAR = 0
SIGMA = 0.1
METAGGA = R2SCAN
ICORELEVEL = 2
CLNT = 1
CLN = 2
CLL = 1
CLZ = 1
NELECT = 361.0

       N       E                     dE             d eps       ncg     rms          rms(c)
DAV:  12    -0.496732227061E+03    0.11004E-04   -0.54804E-04  9336   0.348E-01    0.578E-02
DAV:  13    -0.496732215886E+03    0.11175E-04   -0.21325E-04  8158   0.196E-01
   1 F= -.49673222E+03 E0= -.49661563E+03  d E =-.233170E+00
the core state eigenenergies are
   1-  1s  -8904.7773  2s  -1075.1914  2p   -930.8429  3s   -115.2151  3p    -71.8320

       N       E                     dE             d eps       ncg     rms          rms(c)
DAV:  12    -0.763609733373E+03    0.47559E-04   -0.88019E-04 12264   0.316E-01    0.606E-01
DAV:  13    -0.763609724733E+03    0.86403E-05   -0.21729E-04  8328   0.173E-01
   1 F= -.76360972E+03 E0= -.76351015E+03  d E =-.199153E+00
```

VASP's list of core levels for the supercell without the hole has it at -930.8429 eV, and that run has its Fermi level at 5.0291 eV. So the hole adds (-763.510) − (-496.616) + (-930.843) − (5.029) = -1202.767 eV to the level's depth.

A hole in Se1's 3d shell, on a 4×4×4 mesh. The settings with the hole are below, and then the last cycles without it and with it.

```
ENCUT = 450
LREAL = Auto
NBANDS = 198
ISMEAR = 0
SIGMA = 0.1
METAGGA = R2SCAN
ICORELEVEL = 2
CLNT = 2
CLN = 3
CLL = 2
CLZ = 1
NELECT = 361.0

       N       E                     dE             d eps       ncg     rms          rms(c)
DAV:  11    -0.496708881789E+03    0.52254E-04   -0.76580E-04 11040   0.433E-01    0.465E-02
DAV:  12    -0.496708869078E+03    0.12711E-04   -0.24757E-04  8814   0.297E-01
   1 F= -.49670887E+03 E0= -.49659227E+03  d E =-.233199E+00
the core state eigenenergies are
  25-  1s -12568.1599  2s  -1622.1538  2p  -1430.0544  3s   -214.1627  3p   -152.8506
       3d    -51.0989

       N       E                     dE             d eps       ncg     rms          rms(c)
DAV:  12    -0.542155891277E+03   -0.14711E-04   -0.11391E-03 14248   0.232E-01    0.614E-02
DAV:  13    -0.542155872746E+03    0.18531E-04   -0.35866E-04 11928   0.167E-01
   1 F= -.54215587E+03 E0= -.54205608E+03  d E =-.199584E+00
```

VASP's list of core levels for the supercell without the hole has it at -51.0989 eV, and that run has its Fermi level at 5.0671 eV. So the hole adds (-542.056) − (-496.592) + (-51.099) − (5.067) = -101.630 eV to the level's depth.

| Site | Depth (eV) | Hole taken from | What it adds (eV) | Sum (eV) |
| --- | --- | --- | --- | --- |
| Cu1 | 935.805 | Cu1 | -1202.721 | -266.916 |
| Cu2 | 935.875 | Cu2 | -1202.767 | -266.892 |
| Se1 | 56.188 | Se1 | -101.630 | -45.442 |

### Cu, a competing phase

Within 0.02 Å its space group is Fm-3m, and its cell of 1 atom has these vectors in Å, which fix x, y and z: a₁ = (0.0000, 1.7804, 1.7804); a₂ = (1.7804, 0.0000, 1.7804); a₃ = (1.7804, 1.7804, 0.0000). Each atom's number in VASP's tables for this cell (a supercell has its own), its site and its fractional coordinates are:

```
  1 Cu1   0.00000 0.00000 0.00000
```

| Site | Atoms in the cell | Neighbours (within 1.2 times either atom's nearest, as they are or scaled by covalent radii, with no atom but hydrogen between; a cation among anions lists only those) |
| --- | --- | --- |
| Cu1 | 1 | 12 Cu at 2.52 Å |

The ground state in r²SCAN, on a 16×16×16 mesh, where the Fermi level is at 5.5968 eV. Its core levels, by atom, are:

```
       N       E                     dE             d eps       ncg     rms          rms(c)
DAV:   9    -0.108625077165E+02   -0.21655E-07   -0.11671E-08  2360   0.127E-03
   1 F= -.10862508E+02 E0= -.10861755E+02  d E =-.150612E-02

the core state eigenenergies are
   1-  1s  -8904.7186  2s  -1075.1673  2p   -930.8208  3s   -114.9570  3p    -71.5556
```

The ground state in LAK, on a 16×16×16 mesh, where the Fermi level is at 6.0669 eV. Its core levels, by atom, are:

```
       N       E                     dE             d eps       ncg     rms          rms(c)
DAV:  12     0.114096755905E+02   -0.12436E-06   -0.13374E-09  2192   0.582E-04
   1 F= 0.11409676E+02 E0= 0.11410452E+02  d E =-.155293E-02

the core state eigenenergies are
   1-  1s  -8915.4842  2s  -1079.9106  2p   -936.2799  3s   -117.1429  3p    -73.3713
```

A level's depth is the Fermi level less its own energy:

| Site | Shell | Depth in r²SCAN (eV) | Depth in LAK (eV) |
| --- | --- | --- | --- |
| Cu1 | 2p | 936.418 | 942.347 |

Its holes are made in a supercell of 27 atoms, in which a hole's images lie at least 7.6 Å away. It has no gap, so the electron stays in the cell, at the Fermi level.

A hole in Cu1's 2p shell, on a 5×5×5 mesh. The settings with the hole are below, and then the last cycles without it and with it.

```
ENCUT = 450
LREAL = Auto
NBANDS = 161
ISMEAR = 0
SIGMA = 0.1
METAGGA = R2SCAN
ICORELEVEL = 2
CLNT = 1
CLN = 2
CLL = 1
CLZ = 1
NELECT = 298.0

       N       E                     dE             d eps       ncg     rms          rms(c)
DAV:  11    -0.292222720376E+03    0.23418E-05   -0.28841E-04  6286   0.191E-01    0.461E-02
DAV:  12    -0.292222712070E+03    0.83057E-05   -0.53605E-05  3448   0.538E-02
   1 F= -.29222271E+03 E0= -.29220093E+03  d E =-.435569E-01
the core state eigenenergies are
   1-  1s  -8902.4910  2s  -1072.9390  2p   -928.5927  3s   -112.7232  3p    -69.3216

       N       E                     dE             d eps       ncg     rms          rms(c)
DAV:  16    -0.558544279796E+03    0.29978E-04   -0.88286E-06  3226   0.216E-02    0.413E-02
DAV:  17    -0.558544306570E+03   -0.26773E-04   -0.30541E-06  3219   0.135E-02
   1 F= -.55854431E+03 E0= -.55851766E+03  d E =-.532960E-01
```

VASP's list of core levels for the supercell without the hole has it at -928.5927 eV, and that run has its Fermi level at 7.9532 eV. So the hole adds (-558.518) − (-292.201) + (-928.593) − (7.953) = -1202.863 eV to the level's depth.

| Site | Depth (eV) | Hole taken from | What it adds (eV) | Sum (eV) |
| --- | --- | --- | --- | --- |
| Cu1 | 936.418 | Cu1 | -1202.863 | -266.445 |

### Shifts

The mean of Cu's sums in Cu3Se2, weighted by atoms, is -266.900 eV. So Cu1's line lies at -266.327 − (-266.900) = +0.57 eV from it. The column without the hole is the same difference of the depths alone, and the error bar is how much that changes in LAK.

| Element | Reference | Mean of its sums (eV) |
| --- | --- | --- |
| Cu | Cu3Se2 | -266.900 |
| Se | Cu3Se2 | -45.442 |
| Br | RbBr | -66.664 |
| Rb | RbBr | -103.149 |

| Line | Phase | Site | Atoms | Reference | Shift (eV) | That shell's level, without the hole (eV) | Own hole |
| --- | --- | --- | --- | --- | --- | --- | --- |
| Cu 2p | S1 | Cu1 | 1 | Cu3Se2 | +0.57 ± 0.02 | -0.43 | yes |
| Cu 2p | S1 | Cu2 | 1 | Cu3Se2 | +0.65 ± <0.01 | -0.38 | yes |
| Cu 2p | S1 | Cu3 | 1 | Cu3Se2 | +0.73 ± 0.01 | -0.30 | no |
| Cu 2p | S1 | Cu4 | 1 | Cu3Se2 | +0.57 ± 0.03 | -0.43 | no |
| Cu 2p | S1 | Cu5 | 1 | Cu3Se2 | +0.65 ± <0.01 | -0.38 | no |
| Cu 2p | S1 | Cu6 | 1 | Cu3Se2 | +0.86 ± 0.01 | -0.17 | no |
| Cu 2p | S1 | Cu7 | 1 | Cu3Se2 | +0.73 ± 0.01 | -0.30 | no |
| Cu 2p | S1 | Cu8 | 1 | Cu3Se2 | +0.86 ± 0.01 | -0.16 | no |
| Cu 2p | Cu3Se2 | Cu1 | 2 | Cu3Se2 | -0.02 ± 0.03 | -0.05 | yes |
| Cu 2p | Cu3Se2 | Cu2 | 4 | Cu3Se2 | +0.01 ± 0.01 | +0.02 | yes |
| Cu 2p | Cu | Cu1 | 1 | Cu3Se2 | +0.45 ± 0.01 | +0.57 | yes |
| Se 3d | S1 | Se1 | 1 | Cu3Se2 | +0.37 ± 0.02 | -0.55 | yes |
| Se 3d | S1 | Se2 | 1 | Cu3Se2 | +0.38 ± 0.02 | -0.54 | no |
| Se 3d | S1 | Se3 | 1 | Cu3Se2 | +0.39 ± 0.03 | -0.55 | no |
| Se 3d | S1 | Se4 | 1 | Cu3Se2 | +0.40 ± 0.02 | -0.53 | yes |
| Br 3d | S1 | Br1 | 1 | RbBr | +2.37 ± 0.11 | +2.41 | no |
| Br 3d | S1 | Br2 | 1 | RbBr | +2.37 ± 0.10 | +2.41 | no |
| Br 3d | S1 | Br3 | 1 | RbBr | +2.08 ± 0.08 | +2.61 | yes |
| Br 3d | S1 | Br4 | 1 | RbBr | +2.37 ± 0.11 | +2.41 | no |
| Br 3d | S1 | Br5 | 1 | RbBr | +2.36 ± 0.11 | +2.41 | no |
| Br 3d | S1 | Br6 | 1 | RbBr | +2.08 ± 0.08 | +2.61 | no |
| Br 3d | S1 | Br7 | 1 | RbBr | +2.35 ± 0.12 | +2.39 | no |
| Br 3d | S1 | Br8 | 1 | RbBr | +2.37 ± 0.10 | +2.41 | no |
| Br 3d | S1 | Br9 | 1 | RbBr | +2.35 ± 0.11 | +2.39 | no |
| Br 3d | S1 | Br10 | 1 | RbBr | +2.36 ± 0.11 | +2.40 | no |
| Br 3d | S1 | Br11 | 1 | RbBr | +2.37 ± 0.11 | +2.41 | yes |
| Br 3d | S1 | Br12 | 1 | RbBr | +2.35 ± 0.11 | +2.39 | no |
| Rb 3d | S1 | Rb1 | 1 | RbBr | +2.34 ± 0.11 | +2.40 | no |
| Rb 3d | S1 | Rb2 | 1 | RbBr | +2.32 ± 0.11 | +2.38 | no |
| Rb 3d | S1 | Rb3 | 1 | RbBr | +2.29 ± 0.10 | +2.35 | no |
| Rb 3d | S1 | Rb4 | 1 | RbBr | +2.34 ± 0.10 | +2.40 | yes |
| Rb 3d | S1 | Rb5 | 1 | RbBr | +2.28 ± 0.11 | +2.34 | no |
| Rb 3d | S1 | Rb6 | 1 | RbBr | +2.20 ± 0.13 | +2.53 | no |
| Rb 3d | S1 | Rb7 | 1 | RbBr | +2.32 ± 0.11 | +2.38 | no |
| Rb 3d | S1 | Rb8 | 1 | RbBr | +2.34 ± 0.11 | +2.40 | no |
| Rb 3d | S1 | Rb9 | 1 | RbBr | +2.35 ± 0.11 | +2.41 | no |
| Rb 3d | S1 | Rb10 | 1 | RbBr | +2.33 ± 0.10 | +2.39 | no |
| Rb 3d | S1 | Rb11 | 1 | RbBr | +2.20 ± 0.13 | +2.53 | yes |
| Rb 3d | S1 | Rb12 | 1 | RbBr | +2.35 ± 0.11 | +2.41 | no |

The spacing of two elements' lines needs no valence top, and no correction for images while both holes stay compact, so its change from a competing phase is the surer mark. Its error bar is how much the same change, taken from the depths alone, differs in LAK.

| Lines | Phase | Competing phase | Difference of the mean sums (eV) | The same in the competing phase (eV) | Change (eV) |
| --- | --- | --- | --- | --- | --- |
| Se 3d − Cu 2p | S1 | Cu3Se2 | 221.141 | 221.458 | -0.32 ± 0.02 |
| Rb 3d − Br 3d | S1 | RbBr | -36.494 | -36.484 | -0.01 ± 0.01 |

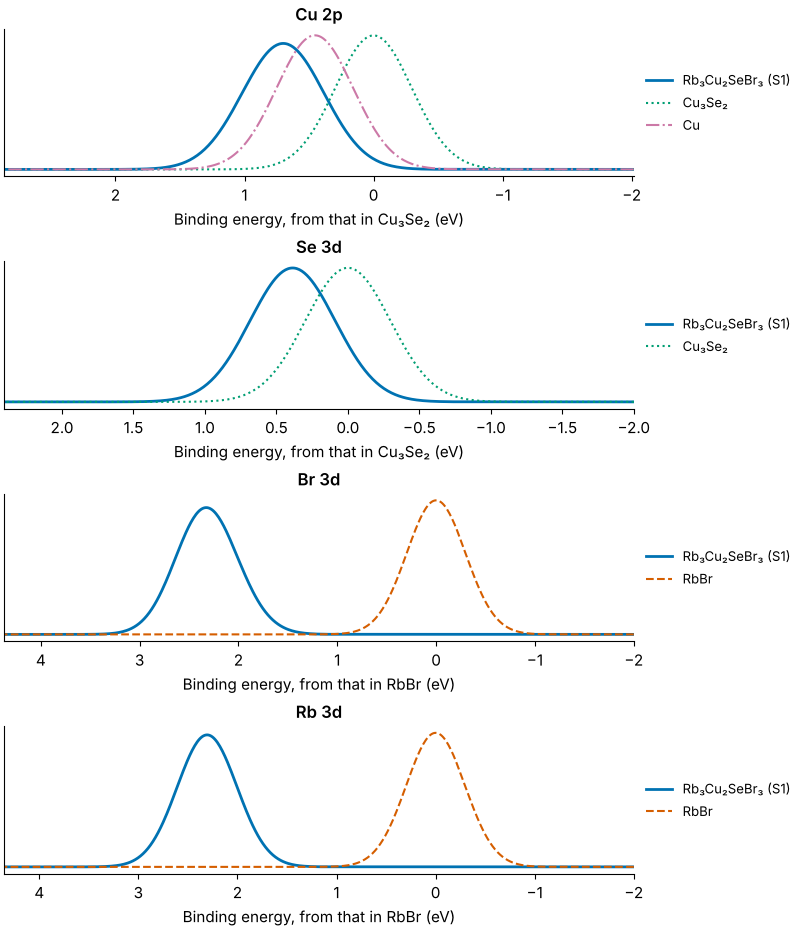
The core-level photoemission lines of Rb3Cu2SeBr3 (S1) and of its competing phases, with a core hole, in r²SCAN. Each crystal's energies are counted from its own valence top, or Fermi level if it has no gap, so unless both are metals, an offset between two crystals' lines includes the difference between those zeros. Each panel's zero is the mean line of the phase that its axis names. Lines are drawn 0.7 eV wide, without spin–orbit partners or satellites.


Each is the whole time from the start to the converged result. Like runs can differ several times over from one machine to another.

```
```

## Valence photoemission of Rb3Cu2SeBr3, polymorph S1

An X-ray ejects a valence electron from close to a nucleus, where its orbital is much as in the free atom. So the spectrum is the density of filled states, with each element's s, p, d and f parts weighted by that atomic shell's cross-section: I(E) = Σ (σ/s) × D(E), with s the share that is explained below. The weights fall at different rates as the photons harden, so two photon energies tell the orbitals apart.

The states are from r²SCAN, at a cutoff of 500 eV, on the structure that r²SCAN+rVV10 relaxed, and are repeated in LAK, a meta-GGA of another design, for an error bar. Their energies are Kohn–Sham levels, which put localised bands at too small a binding energy. Spin–orbit splitting, satellites, lifetimes and the angle of emission are left out. Spectra are broadened to 0.6 eV at half height.

A cross-section is for a whole electron, while D(E) counts only the part of each state that lies inside the atoms' spheres. So each cross-section is divided by the share of the free atom's orbital that lies inside the same sphere. That is rough where the share is small, as for a cation's empty outer shells.

Nothing bound by more than 34 eV is shown.

Polymorph S1 has the space group P1 and 36 atoms in its cell. Taken as metals: Cu3Se2, Cu. Within 0.1 Å S1 has the symmetry P21, so small splittings between sites which that makes alike may be left over from the relaxation.

For reference, RbBr, Cu3Se2 and Cu are relaxed in the same way and put through the same calculation. They made up the lowest mixture of competing phases at 0 K in the learned potential of the structure search. DFT may favour another mixture, so a sample that split could hold other phases, with other spectra.

The cross-sections are calculated for free atoms in their ground configurations, in the Hartree–Fock–Slater model, without relativity. For each electron of a shell l they are σ = (4π²αω/3)[l R(l − 1)² + (l + 1) R(l + 1)²]/(2l + 1), with R the radial dipole integral to the continuum. Each orbital is given the cross-section of the element's outermost shell of that kind. Where the filled s or p shell beneath is in the valence too, states within 6 eV of that deep band's peak are given the deep shell's cross-section instead. A d or f part with no such shell in the valence is mostly the neighbours' tails, and gets no weight.

| Shell | Level in the free atom (eV) | Barns per electron at 1.5 keV | Barns per electron at 6 keV | Radius set for the sphere (Å) | Share inside it |
| --- | --- | --- | --- | --- | --- |
| Cu 4s | -6.9 | 288 | 15.4 | 1.32 | 0.382 |
| Cu 4p | -3.4 | 62.2 | 1.28 | 1.32 | 0.0978 |
| Cu 3d | -10.2 | 784 | 3.57 | 1.32 | 0.975 |
| Se 4s | -20.4 | 1070 | 63.6 | 1.2 | 0.805 |
| Se 4p | -9.6 | 695 | 18 | 1.2 | 0.602 |
| Br 4s | -23.4 | 1240 | 75.1 | 1.2 | 0.854 |
| Br 4p | -11.2 | 868 | 23.5 | 1.2 | 0.684 |
| Rb 5s | -4.0 | 94.8 | 5.84 | 1.45 | 0.0643 |
| Rb 4s | -35.6 | 1690 | 105 | 1.45 | 0.981 |
| Rb 5p | -2.5 | 39.7 | 1.16 | 1.45 | 0.0171 |
| Rb 4p | -20.1 | 1380 | 40.5 | 1.45 | 0.94 |
| Rb 4d | -1.8 | 39.5 | 0.28 | 1.45 | 0.128 |

### Rb3Cu2SeBr3, polymorph S1

In r²SCAN, on a 6×4×1 mesh, the highest filled level is at 1.1979 eV. The settings and the last cycles are below, and then, as a sample of VASP's projections, those of the highest filled band at the first k-point. The atoms are 8 Cu, 4 Se, 12 Br, 12 Rb, in that order.

```
ENCUT = 500
ISMEAR = 0
SIGMA = 0.03
METAGGA = R2SCAN
LORBIT = 1
RWIGS = 1.32 1.2 1.2 1.45

       N       E                     dE             d eps       ncg     rms          rms(c)
DAV:  41    -0.546185402936E+03    0.36462E-04   -0.15695E-03  7792   0.163E-01    0.518E-01
DAV:  42    -0.546185397778E+03    0.51579E-05   -0.20931E-04  5056   0.463E-02
   1 F= -.54618540E+03 E0= -.54618540E+03  d E =-.307831E-12

band   152 # energy    1.02752468 # occ.  2.00000000
ion      s     py     pz     px    dxy    dyz    dz2    dxz  x2-y2  fy3x2   fxyz   fyz2    fz3   fxz2   fzx2    fx3    tot
    1  0.000  0.000  0.000  0.004  0.001  0.013  0.000  0.004  0.000  0.000  0.000  0.000  0.000  0.000  0.000  0.000  0.024
    2  0.000  0.003  0.000  0.004  0.000  0.098  0.001  0.018  0.002  0.000  0.000  0.000  0.000  0.000  0.000  0.000  0.127
    3  0.007  0.000  0.000  0.000  0.018  0.036  0.003  0.007  0.003  0.000  0.000  0.000  0.000  0.000  0.000  0.000  0.075
    4  0.000  0.000  0.000  0.004  0.001  0.014  0.000  0.004  0.000  0.000  0.000  0.000  0.000  0.000  0.000  0.000  0.024
    5  0.000  0.003  0.000  0.005  0.000  0.101  0.001  0.018  0.002  0.000  0.000  0.000  0.000  0.000  0.000  0.000  0.131
    6  0.004  0.000  0.001  0.000  0.016  0.026  0.000  0.005  0.018  0.000  0.000  0.000  0.000  0.000  0.000  0.000  0.071
    7  0.007  0.000  0.000  0.000  0.018  0.036  0.004  0.007  0.004  0.000  0.000  0.000  0.000  0.000  0.000  0.000  0.076
    8  0.004  0.000  0.001  0.000  0.016  0.026  0.000  0.005  0.019  0.000  0.000  0.000  0.000  0.000  0.000  0.000  0.072
    9  0.000  0.019  0.007  0.031  0.000  0.000  0.000  0.000  0.000  0.000  0.000  0.000  0.000  0.000  0.000  0.000  0.057
   10  0.000  0.018  0.007  0.031  0.000  0.000  0.000  0.000  0.000  0.000  0.000  0.000  0.000  0.000  0.000  0.000  0.056
   11  0.000  0.029  0.006  0.019  0.000  0.000  0.000  0.000  0.000  0.000  0.000  0.000  0.000  0.000  0.000  0.000  0.054
   12  0.000  0.027  0.006  0.019  0.000  0.000  0.000  0.000  0.000  0.000  0.000  0.000  0.000  0.000  0.000  0.000  0.052
   13  0.000  0.000  0.000  0.000  0.000  0.000  0.000  0.000  0.000  0.000  0.000  0.000  0.000  0.000  0.000  0.000  0.000
   14  0.000  0.000  0.000  0.000  0.000  0.000  0.000  0.000  0.000  0.000  0.000  0.000  0.000  0.000  0.000  0.000  0.000
   15  0.000  0.000  0.000  0.002  0.000  0.000  0.000  0.000  0.000  0.000  0.000  0.000  0.000  0.000  0.000  0.000  0.002
   16  0.000  0.000  0.000  0.000  0.000  0.000  0.000  0.000  0.000  0.000  0.000  0.000  0.000  0.000  0.000  0.000  0.000
   17  0.000  0.000  0.000  0.000  0.000  0.000  0.000  0.000  0.000  0.000  0.000  0.000  0.000  0.000  0.000  0.000  0.000
   18  0.000  0.000  0.000  0.002  0.000  0.000  0.000  0.000  0.000  0.000  0.000  0.000  0.000  0.000  0.000  0.000  0.002
   19  0.000  0.000  0.000  0.000  0.000  0.000  0.000  0.000  0.000  0.000  0.000  0.000  0.000  0.000  0.000  0.000  0.000
   20  0.000  0.000  0.000  0.000  0.000  0.000  0.000  0.000  0.000  0.000  0.000  0.000  0.000  0.000  0.000  0.000  0.000
   21  0.000  0.000  0.000  0.000  0.000  0.000  0.000  0.000  0.000  0.000  0.000  0.000  0.000  0.000  0.000  0.000  0.000
   22  0.000  0.000  0.000  0.000  0.000  0.000  0.000  0.000  0.000  0.000  0.000  0.000  0.000  0.000  0.000  0.000  0.000
   23  0.000  0.000  0.000  0.000  0.000  0.000  0.000  0.000  0.000  0.000  0.000  0.000  0.000  0.000  0.000  0.000  0.000
   24  0.000  0.000  0.000  0.000  0.000  0.000  0.000  0.000  0.000  0.000  0.000  0.000  0.000  0.000  0.000  0.000  0.000
   25  0.000  0.000  0.000  0.000  0.000  0.000  0.000  0.000  0.000  0.000  0.000  0.000  0.000  0.000  0.000  0.000  0.000
   26  0.000  0.000  0.000  0.000  0.000  0.000  0.000  0.000  0.000  0.000  0.000  0.000  0.000  0.000  0.000  0.000  0.000
   27  0.000  0.000  0.000  0.000  0.000  0.000  0.000  0.000  0.000  0.000  0.000  0.000  0.000  0.000  0.000  0.000  0.000
   28  0.000  0.000  0.000  0.000  0.000  0.000  0.000  0.000  0.000  0.000  0.000  0.000  0.000  0.000  0.000  0.000  0.000
   29  0.000  0.000  0.000  0.000  0.000  0.000  0.000  0.000  0.000  0.000  0.000  0.000  0.000  0.000  0.000  0.000  0.000
   30  0.000  0.000  0.000  0.000  0.000  0.000  0.000  0.000  0.000  0.000  0.000  0.000  0.000  0.000  0.000  0.000  0.000
   31  0.000  0.000  0.000  0.000  0.000  0.000  0.000  0.000  0.000  0.000  0.000  0.000  0.000  0.000  0.000  0.000  0.000
   32  0.000  0.000  0.000  0.000  0.000  0.000  0.000  0.000  0.000  0.000  0.000  0.000  0.000  0.000  0.000  0.000  0.000
   33  0.000  0.000  0.000  0.000  0.000  0.000  0.000  0.000  0.000  0.000  0.000  0.000  0.000  0.000  0.000  0.000  0.000
   34  0.000  0.000  0.000  0.000  0.000  0.000  0.000  0.000  0.000  0.000  0.000  0.000  0.000  0.000  0.000  0.000  0.000
   35  0.000  0.000  0.000  0.000  0.000  0.000  0.000  0.000  0.000  0.000  0.000  0.000  0.000  0.000  0.000  0.000  0.000
   36  0.000  0.000  0.000  0.000  0.000  0.000  0.000  0.000  0.000  0.000  0.000  0.000  0.000  0.000  0.000  0.000  0.000
tot    0.022  0.101  0.030  0.121  0.072  0.351  0.010  0.069  0.048  0.001  0.000  0.000  0.000  0.000  0.001  0.000  0.826
```

In LAK, on a 6×4×1 mesh, the highest filled level is at 1.3695 eV. The settings and the last cycles are below, and then, as a sample of VASP's projections, those of the highest filled band at the first k-point. The atoms are 8 Cu, 4 Se, 12 Br, 12 Rb, in that order.

```
ENCUT = 500
ISMEAR = 0
SIGMA = 0.03
METAGGA = LAK
LORBIT = 1
RWIGS = 1.32 1.2 1.2 1.45

       N       E                     dE             d eps       ncg     rms          rms(c)
DAV:   6     0.521324010188E+03   -0.10839E-04   -0.52052E-04  5360   0.228E-01    0.105E-01
DAV:   7     0.521323998722E+03   -0.11466E-04   -0.28561E-04  6400   0.790E-02
   1 F= 0.52132400E+03 E0= 0.52132400E+03  d E =-.328627E-18

band   152 # energy    1.18144970 # occ.  2.00000000
ion      s     py     pz     px    dxy    dyz    dz2    dxz  x2-y2  fy3x2   fxyz   fyz2    fz3   fxz2   fzx2    fx3    tot
    1  0.000  0.000  0.000  0.004  0.002  0.014  0.000  0.004  0.000  0.000  0.000  0.000  0.000  0.000  0.000  0.000  0.024
    2  0.000  0.003  0.000  0.004  0.001  0.099  0.001  0.017  0.003  0.000  0.000  0.000  0.000  0.000  0.000  0.000  0.130
    3  0.007  0.000  0.000  0.000  0.018  0.038  0.005  0.008  0.003  0.000  0.000  0.000  0.000  0.000  0.000  0.000  0.080
    4  0.000  0.000  0.000  0.004  0.002  0.014  0.000  0.004  0.000  0.000  0.000  0.000  0.000  0.000  0.000  0.000  0.024
    5  0.000  0.003  0.000  0.004  0.001  0.103  0.001  0.018  0.003  0.000  0.000  0.000  0.000  0.000  0.000  0.000  0.134
    6  0.004  0.000  0.001  0.000  0.016  0.026  0.000  0.005  0.020  0.000  0.000  0.000  0.000  0.000  0.000  0.000  0.073
    7  0.007  0.000  0.000  0.000  0.018  0.038  0.005  0.008  0.003  0.000  0.000  0.000  0.000  0.000  0.000  0.000  0.081
    8  0.004  0.000  0.001  0.000  0.016  0.026  0.000  0.005  0.021  0.000  0.000  0.000  0.000  0.000  0.000  0.000  0.074
    9  0.000  0.018  0.007  0.031  0.000  0.000  0.000  0.000  0.000  0.000  0.000  0.000  0.000  0.000  0.000  0.000  0.056
   10  0.000  0.017  0.007  0.031  0.000  0.000  0.000  0.000  0.000  0.000  0.000  0.000  0.000  0.000  0.000  0.000  0.055
   11  0.000  0.026  0.007  0.016  0.000  0.000  0.000  0.000  0.000  0.000  0.000  0.000  0.000  0.000  0.000  0.000  0.049
   12  0.000  0.025  0.007  0.016  0.000  0.000  0.000  0.000  0.000  0.000  0.000  0.000  0.000  0.000  0.000  0.000  0.047
   13  0.000  0.000  0.000  0.000  0.000  0.000  0.000  0.000  0.000  0.000  0.000  0.000  0.000  0.000  0.000  0.000  0.000
   14  0.000  0.000  0.000  0.000  0.000  0.000  0.000  0.000  0.000  0.000  0.000  0.000  0.000  0.000  0.000  0.000  0.000
   15  0.000  0.000  0.000  0.002  0.000  0.000  0.000  0.000  0.000  0.000  0.000  0.000  0.000  0.000  0.000  0.000  0.002
   16  0.000  0.000  0.000  0.000  0.000  0.000  0.000  0.000  0.000  0.000  0.000  0.000  0.000  0.000  0.000  0.000  0.000
   17  0.000  0.000  0.000  0.000  0.000  0.000  0.000  0.000  0.000  0.000  0.000  0.000  0.000  0.000  0.000  0.000  0.000
   18  0.000  0.000  0.000  0.002  0.000  0.000  0.000  0.000  0.000  0.000  0.000  0.000  0.000  0.000  0.000  0.000  0.002
   19  0.000  0.000  0.000  0.000  0.000  0.000  0.000  0.000  0.000  0.000  0.000  0.000  0.000  0.000  0.000  0.000  0.000
   20  0.000  0.000  0.000  0.000  0.000  0.000  0.000  0.000  0.000  0.000  0.000  0.000  0.000  0.000  0.000  0.000  0.000
   21  0.000  0.000  0.000  0.000  0.000  0.000  0.000  0.000  0.000  0.000  0.000  0.000  0.000  0.000  0.000  0.000  0.000
   22  0.000  0.000  0.000  0.000  0.000  0.000  0.000  0.000  0.000  0.000  0.000  0.000  0.000  0.000  0.000  0.000  0.000
   23  0.000  0.000  0.000  0.000  0.000  0.000  0.000  0.000  0.000  0.000  0.000  0.000  0.000  0.000  0.000  0.000  0.000
   24  0.000  0.000  0.000  0.000  0.000  0.000  0.000  0.000  0.000  0.000  0.000  0.000  0.000  0.000  0.000  0.000  0.000
   25  0.000  0.000  0.000  0.000  0.000  0.000  0.000  0.000  0.000  0.000  0.000  0.000  0.000  0.000  0.000  0.000  0.000
   26  0.000  0.000  0.000  0.000  0.000  0.000  0.000  0.000  0.000  0.000  0.000  0.000  0.000  0.000  0.000  0.000  0.000
   27  0.000  0.000  0.000  0.000  0.000  0.000  0.000  0.000  0.000  0.000  0.000  0.000  0.000  0.000  0.000  0.000  0.000
   28  0.000  0.000  0.000  0.000  0.000  0.000  0.000  0.000  0.000  0.000  0.000  0.000  0.000  0.000  0.000  0.000  0.000
   29  0.000  0.000  0.000  0.000  0.000  0.000  0.000  0.000  0.000  0.000  0.000  0.000  0.000  0.000  0.000  0.000  0.000
   30  0.000  0.000  0.000  0.000  0.000  0.000  0.000  0.000  0.000  0.000  0.000  0.000  0.000  0.000  0.000  0.000  0.000
   31  0.000  0.000  0.000  0.000  0.000  0.000  0.000  0.000  0.000  0.000  0.000  0.000  0.000  0.000  0.000  0.000  0.000
   32  0.000  0.000  0.000  0.000  0.000  0.000  0.000  0.000  0.000  0.000  0.000  0.000  0.000  0.000  0.000  0.000  0.000
   33  0.000  0.000  0.000  0.000  0.000  0.000  0.000  0.000  0.000  0.000  0.000  0.000  0.000  0.000  0.000  0.000  0.000
   34  0.000  0.000  0.000  0.000  0.000  0.000  0.000  0.000  0.000  0.000 -0.000  0.000  0.000  0.000  0.000  0.000  0.000
   35  0.000  0.000  0.000  0.000  0.000  0.000  0.000  0.000  0.000  0.000  0.000  0.000  0.000  0.000  0.000  0.000  0.000
   36  0.000  0.000  0.000  0.000  0.000  0.000  0.000  0.000  0.000  0.000  0.000  0.000  0.000  0.000  0.000  0.000  0.000
tot    0.022  0.093  0.030  0.114  0.073  0.358  0.014  0.070  0.055  0.001  0.000  0.000  0.000  0.000  0.001  0.000  0.831
```

The filled states of r²SCAN, per eV and atom, summed from VASP's projections with a Gaussian of standard deviation 0.15 eV, and the two spectra in barns per eV and atom, are below. Rows with next to no filled states are left out.

| Binding energy (eV) | Cu s | Cu p | Cu d | Se s | Se p | Br s | Br p | Rb s | Rb p | Rb d | At 1.5 keV | At 6 keV |
| --- | --- | --- | --- | --- | --- | --- | --- | --- | --- | --- | --- | --- |
| -0.2 | 0.000 | 0.000 | 0.005 | 0.000 | 0.002 | 0.000 | 0.000 | 0.000 | 0.000 | 0.000 | 25.8 | 0.35 |
| 0.0 | 0.002 | 0.002 | 0.040 | 0.000 | 0.013 | 0.000 | 0.001 | 0.000 | 0.000 | 0.000 | 72.7 | 0.984 |
| 0.2 | 0.006 | 0.007 | 0.121 | 0.000 | 0.040 | 0.000 | 0.004 | 0.000 | 0.000 | 0.000 | 134 | 1.79 |
| 0.4 | 0.006 | 0.010 | 0.149 | 0.000 | 0.048 | 0.000 | 0.005 | 0.000 | 0.000 | 0.000 | 178 | 2.32 |
| 0.6 | 0.005 | 0.010 | 0.156 | 0.000 | 0.042 | 0.000 | 0.005 | 0.000 | 0.000 | 0.000 | 207 | 2.55 |
| 0.8 | 0.005 | 0.012 | 0.200 | 0.001 | 0.045 | 0.000 | 0.007 | 0.000 | 0.000 | 0.000 | 249 | 2.81 |
| 1.0 | 0.005 | 0.014 | 0.271 | 0.000 | 0.047 | 0.000 | 0.009 | 0.000 | 0.000 | 0.000 | 319 | 3.21 |
| 1.2 | 0.005 | 0.015 | 0.404 | 0.000 | 0.045 | 0.000 | 0.012 | 0.000 | 0.000 | 0.000 | 423 | 3.69 |
| 1.4 | 0.005 | 0.013 | 0.585 | 0.000 | 0.034 | 0.000 | 0.017 | 0.000 | 0.000 | 0.000 | 558 | 4.23 |
| 1.6 | 0.004 | 0.010 | 0.809 | 0.001 | 0.022 | 0.000 | 0.023 | 0.000 | 0.000 | 0.000 | 704 | 4.85 |
| 1.8 | 0.006 | 0.010 | 1.012 | 0.001 | 0.020 | 0.000 | 0.023 | 0.000 | 0.000 | 0.000 | 820 | 5.68 |
| 2.0 | 0.007 | 0.013 | 0.986 | 0.001 | 0.020 | 0.000 | 0.029 | 0.000 | 0.001 | 0.000 | 914 | 8.07 |
| 2.2 | 0.008 | 0.016 | 0.825 | 0.002 | 0.020 | 0.000 | 0.128 | 0.000 | 0.003 | 0.001 | 1150 | 15.9 |
| 2.4 | 0.008 | 0.017 | 0.757 | 0.002 | 0.019 | 0.000 | 0.687 | 0.000 | 0.017 | 0.005 | 1660 | 31 |
| 2.6 | 0.008 | 0.017 | 0.749 | 0.002 | 0.021 | 0.000 | 1.515 | 0.001 | 0.039 | 0.015 | 2110 | 44.4 |
| 2.8 | 0.007 | 0.016 | 0.649 | 0.002 | 0.022 | 0.000 | 1.266 | 0.004 | 0.036 | 0.013 | 2050 | 44.2 |
| 3.0 | 0.006 | 0.014 | 0.559 | 0.002 | 0.020 | 0.000 | 0.772 | 0.007 | 0.019 | 0.006 | 1570 | 33 |
| 3.2 | 0.008 | 0.013 | 0.468 | 0.001 | 0.023 | 0.000 | 0.427 | 0.006 | 0.008 | 0.003 | 1040 | 20.3 |
| 3.4 | 0.007 | 0.014 | 0.330 | 0.001 | 0.035 | 0.000 | 0.131 | 0.002 | 0.002 | 0.001 | 627 | 11.1 |
| 3.6 | 0.005 | 0.018 | 0.194 | 0.001 | 0.054 | 0.000 | 0.044 | 0.000 | 0.001 | 0.000 | 406 | 6.63 |
| 3.8 | 0.006 | 0.025 | 0.196 | 0.001 | 0.078 | 0.000 | 0.053 | 0.000 | 0.001 | 0.000 | 344 | 5.66 |
| 4.0 | 0.008 | 0.028 | 0.202 | 0.002 | 0.091 | 0.000 | 0.054 | 0.000 | 0.001 | 0.000 | 323 | 5.52 |
| 4.2 | 0.011 | 0.022 | 0.146 | 0.001 | 0.079 | 0.000 | 0.030 | 0.000 | 0.001 | 0.000 | 272 | 4.86 |
| 4.4 | 0.015 | 0.015 | 0.095 | 0.002 | 0.061 | 0.000 | 0.013 | 0.000 | 0.001 | 0.000 | 210 | 3.97 |
| 4.6 | 0.019 | 0.010 | 0.075 | 0.002 | 0.052 | 0.000 | 0.008 | 0.000 | 0.001 | 0.000 | 167 | 3.39 |
| 4.8 | 0.020 | 0.007 | 0.070 | 0.003 | 0.048 | 0.000 | 0.004 | 0.000 | 0.001 | 0.000 | 149 | 3.22 |
| 5.0 | 0.024 | 0.007 | 0.060 | 0.003 | 0.048 | 0.000 | 0.003 | 0.000 | 0.001 | 0.000 | 146 | 3.43 |
| 5.2 | 0.040 | 0.009 | 0.059 | 0.003 | 0.061 | 0.000 | 0.006 | 0.000 | 0.001 | 0.000 | 146 | 3.72 |
| 5.4 | 0.037 | 0.008 | 0.041 | 0.003 | 0.050 | 0.000 | 0.004 | 0.000 | 0.001 | 0.000 | 132 | 3.67 |
| 5.6 | 0.032 | 0.006 | 0.019 | 0.005 | 0.030 | 0.000 | 0.002 | 0.000 | 0.000 | 0.000 | 117 | 3.62 |
| 5.8 | 0.058 | 0.010 | 0.026 | 0.009 | 0.045 | 0.000 | 0.003 | 0.000 | 0.001 | 0.000 | 109 | 3.62 |
| 6.0 | 0.040 | 0.006 | 0.018 | 0.006 | 0.031 | 0.000 | 0.002 | 0.000 | 0.000 | 0.000 | 81.2 | 2.77 |
| 6.2 | 0.007 | 0.001 | 0.003 | 0.001 | 0.005 | 0.000 | 0.000 | 0.000 | 0.000 | 0.000 | 38.6 | 1.32 |
| 6.4 | 0.000 | 0.000 | 0.000 | 0.000 | 0.000 | 0.000 | 0.000 | 0.000 | 0.000 | 0.000 | 10.8 | 0.37 |
| 10.6 | 0.000 | 0.000 | 0.000 | 0.000 | 0.000 | 0.000 | 0.000 | 0.000 | 0.035 | 0.000 | 621 | 18.4 |
| 10.8 | 0.000 | 0.000 | 0.000 | 0.000 | 0.000 | 0.007 | 0.001 | 0.000 | 0.772 | 0.000 | 1980 | 58.6 |
| 11.0 | 0.000 | 0.000 | 0.000 | 0.001 | 0.000 | 0.024 | 0.006 | 0.000 | 3.413 | 0.000 | 3530 | 105 |
| 11.2 | 0.000 | 0.000 | 0.000 | 0.002 | 0.001 | 0.016 | 0.007 | 0.000 | 3.417 | 0.000 | 3580 | 106 |
| 11.4 | 0.000 | 0.000 | 0.000 | 0.001 | 0.000 | 0.003 | 0.002 | 0.000 | 0.929 | 0.000 | 2080 | 61.4 |
| 11.6 | 0.000 | 0.000 | 0.000 | 0.000 | 0.000 | 0.000 | 0.000 | 0.000 | 0.072 | 0.000 | 697 | 20.6 |
| 11.8 | 0.000 | 0.000 | 0.000 | 0.000 | 0.000 | 0.000 | 0.000 | 0.000 | 0.001 | 0.000 | 136 | 4.01 |
| 13.0 | 0.000 | 0.000 | 0.000 | 0.001 | 0.000 | 0.000 | 0.000 | 0.000 | 0.000 | 0.000 | 16.1 | 0.912 |
| 13.2 | 0.000 | 0.001 | 0.000 | 0.016 | 0.000 | 0.000 | 0.000 | 0.000 | 0.000 | 0.000 | 64.1 | 3.62 |
| 13.4 | 0.003 | 0.007 | 0.003 | 0.094 | 0.001 | 0.000 | 0.000 | 0.000 | 0.001 | 0.000 | 160 | 9.01 |
| 13.6 | 0.012 | 0.015 | 0.010 | 0.229 | 0.002 | 0.001 | 0.000 | 0.000 | 0.002 | 0.000 | 251 | 14.2 |
| 13.8 | 0.015 | 0.012 | 0.010 | 0.216 | 0.002 | 0.001 | 0.000 | 0.000 | 0.001 | 0.000 | 253 | 14.3 |
| 14.0 | 0.010 | 0.004 | 0.005 | 0.098 | 0.001 | 0.001 | 0.000 | 0.000 | 0.001 | 0.000 | 169 | 9.56 |
| 14.2 | 0.005 | 0.001 | 0.002 | 0.034 | 0.000 | 0.000 | 0.000 | 0.000 | 0.000 | 0.000 | 89.5 | 5.09 |
| 14.4 | 0.001 | 0.000 | 0.000 | 0.005 | 0.000 | 0.001 | 0.000 | 0.000 | 0.000 | 0.000 | 107 | 6.33 |
| 14.6 | 0.000 | 0.000 | 0.000 | 0.000 | 0.000 | 0.057 | 0.000 | 0.000 | 0.001 | 0.000 | 346 | 20.7 |
| 14.8 | 0.000 | 0.000 | 0.000 | 0.000 | 0.000 | 0.581 | 0.000 | 0.000 | 0.008 | 0.000 | 794 | 47.6 |
| 15.0 | 0.000 | 0.000 | 0.000 | 0.000 | 0.000 | 1.092 | 0.000 | 0.001 | 0.015 | 0.000 | 1040 | 62.5 |
| 15.2 | 0.001 | 0.001 | 0.001 | 0.001 | 0.000 | 0.534 | 0.000 | 0.000 | 0.007 | 0.000 | 808 | 48.4 |
| 15.4 | 0.001 | 0.001 | 0.000 | 0.001 | 0.000 | 0.160 | 0.000 | 0.000 | 0.002 | 0.000 | 390 | 23.4 |
| 15.6 | 0.000 | 0.000 | 0.000 | 0.000 | 0.000 | 0.017 | 0.000 | 0.000 | 0.000 | 0.000 | 123 | 7.38 |
| 27.0 | 0.000 | 0.000 | 0.000 | 0.000 | 0.000 | 0.000 | 0.000 | 0.003 | 0.000 | 0.000 | 167 | 10.4 |
| 27.2 | 0.000 | 0.000 | 0.000 | 0.000 | 0.000 | 0.000 | 0.000 | 0.125 | 0.000 | 0.000 | 641 | 39.8 |
| 27.4 | 0.000 | 0.000 | 0.000 | 0.000 | 0.000 | 0.000 | 0.000 | 0.975 | 0.000 | 0.000 | 1360 | 84.2 |
| 27.6 | 0.000 | 0.000 | 0.000 | 0.000 | 0.000 | 0.000 | 0.000 | 1.447 | 0.000 | 0.000 | 1590 | 99 |
| 27.8 | 0.000 | 0.000 | 0.000 | 0.000 | 0.000 | 0.000 | 0.000 | 0.496 | 0.000 | 0.000 | 1050 | 65.3 |
| 28.0 | 0.000 | 0.000 | 0.000 | 0.000 | 0.000 | 0.000 | 0.000 | 0.047 | 0.000 | 0.000 | 394 | 24.5 |
| 28.2 | 0.000 | 0.000 | 0.000 | 0.000 | 0.000 | 0.000 | 0.000 | 0.001 | 0.000 | 0.000 | 84.6 | 5.26 |

The peaks at 1.5 keV are below. A peak's place in LAK is the energy that has the same share of the electrons above it.

| Phase | Binding energy (eV) | In LAK (eV) | Height (b/eV per atom) | Made of |
| --- | --- | --- | --- | --- |
| S1 | 2.7 ± 0.1 | 2.8 | 2150 | Br p 69%, Cu d 26% |
| S1 | 11.1 ± 0.2 | 11.3 | 3810 | Rb p 99% |
| S1 | 13.7 ± <0.1 | 13.7 | 266 | Se s 90% |
| S1 | 15.0 ± 0.2 | 15.2 | 1040 | Br s 98% |
| S1 | 27.6 ± 0.2 | 27.8 | 1590 | Rb s 100% |

### RbBr, a competing phase

In r²SCAN, on a 7×7×7 mesh, the highest filled level is at -1.5438 eV. The settings and the last cycles are below, and then, as a sample of VASP's projections, those of the highest filled band at the first k-point. The atoms are 1 Br, 1 Rb, in that order.

```
ENCUT = 500
ISMEAR = 0
SIGMA = 0.03
METAGGA = R2SCAN
LORBIT = 1
RWIGS = 1.2 1.45

       N       E                     dE             d eps       ncg     rms          rms(c)
DAV:   7    -0.333988773071E+02   -0.25700E-05   -0.46738E-06   880   0.140E-02    0.140E-02
DAV:   8    -0.333988778109E+02   -0.50376E-06   -0.41717E-07   896   0.503E-03
   1 F= -.33398878E+02 E0= -.33398878E+02  d E =-.103983E-19

band     8 # energy   -1.54375662 # occ.  2.00000000
ion      s     py     pz     px    dxy    dyz    dz2    dxz  x2-y2  fy3x2   fxyz   fyz2    fz3   fxz2   fzx2    fx3    tot
    1  0.000  0.196  0.177  0.208  0.000  0.000  0.000  0.000  0.000  0.000  0.000  0.000  0.000  0.000  0.000  0.000  0.580
    2 -0.000  0.003  0.003  0.004  0.000  0.000  0.000  0.000  0.000  0.000  0.000  0.000  0.001  0.000  0.000  0.000  0.012
tot   -0.000  0.199  0.180  0.211  0.000  0.000  0.000  0.000  0.000  0.000  0.000  0.000  0.001  0.000  0.000  0.000  0.592
```

In LAK, on a 7×7×7 mesh, the highest filled level is at -1.5749 eV. The settings and the last cycles are below, and then, as a sample of VASP's projections, those of the highest filled band at the first k-point. The atoms are 1 Br, 1 Rb, in that order.

```
ENCUT = 500
ISMEAR = 0
SIGMA = 0.03
METAGGA = LAK
LORBIT = 1
RWIGS = 1.2 1.45

       N       E                     dE             d eps       ncg     rms          rms(c)
DAV:  13     0.310087285328E+02    0.20722E-05   -0.10289E-06   736   0.668E-03    0.196E-03
DAV:  14     0.310087291472E+02    0.61448E-06   -0.84988E-08   496   0.233E-03
   1 F= 0.31008729E+02 E0= 0.31008729E+02  d E =-.537597E-33

band     8 # energy   -1.57493629 # occ.  2.00000000
ion      s     py     pz     px    dxy    dyz    dz2    dxz  x2-y2  fy3x2   fxyz   fyz2    fz3   fxz2   fzx2    fx3    tot
    1  0.000  0.290  0.000  0.290  0.000  0.000  0.000  0.000  0.000  0.000  0.000  0.000  0.000  0.000  0.000  0.000  0.579
    2  0.000  0.005  0.000  0.005  0.000  0.000  0.000  0.000  0.000  0.001  0.000  0.000  0.000  0.000  0.000  0.001  0.012
tot    0.000  0.295  0.000  0.295  0.000  0.000  0.000  0.000  0.000  0.001  0.000  0.000  0.000  0.000  0.000  0.001  0.591
```

The filled states of r²SCAN, per eV and atom, summed from VASP's projections with a Gaussian of standard deviation 0.15 eV, and the two spectra in barns per eV and atom, are below. Rows with next to no filled states are left out.

| Binding energy (eV) | Br s | Br p | Rb s | Rb p | Rb d | At 1.5 keV | At 6 keV |
| --- | --- | --- | --- | --- | --- | --- | --- |
| -0.4 | 0.000 | 0.003 | 0.000 | 0.000 | 0.000 | 114 | 3.1 |
| -0.2 | 0.000 | 0.089 | 0.000 | 0.002 | 0.000 | 526 | 14.3 |
| 0.0 | 0.000 | 0.840 | 0.000 | 0.021 | 0.006 | 1440 | 39.2 |
| 0.2 | 0.000 | 2.443 | 0.001 | 0.064 | 0.025 | 2400 | 65.2 |
| 0.4 | 0.001 | 2.318 | 0.005 | 0.066 | 0.026 | 2540 | 69.2 |
| 0.6 | 0.001 | 1.295 | 0.012 | 0.035 | 0.012 | 1880 | 51.4 |
| 0.8 | 0.001 | 0.733 | 0.012 | 0.013 | 0.006 | 1070 | 29.4 |
| 1.0 | 0.000 | 0.197 | 0.004 | 0.002 | 0.002 | 465 | 12.9 |
| 1.2 | 0.000 | 0.017 | 0.000 | 0.000 | 0.000 | 140 | 3.9 |
| 8.2 | 0.000 | 0.000 | 0.000 | 0.017 | 0.000 | 669 | 19.8 |
| 8.4 | 0.006 | 0.001 | 0.000 | 0.625 | 0.000 | 2490 | 73.8 |
| 8.6 | 0.034 | 0.008 | 0.000 | 4.430 | 0.000 | 5090 | 151 |
| 8.8 | 0.033 | 0.014 | 0.000 | 6.101 | 0.000 | 5730 | 170 |
| 9.0 | 0.006 | 0.005 | 0.000 | 1.698 | 0.000 | 3570 | 106 |
| 9.2 | 0.000 | 0.000 | 0.000 | 0.098 | 0.000 | 1230 | 36.3 |
| 9.4 | 0.000 | 0.000 | 0.000 | 0.001 | 0.000 | 234 | 6.91 |
| 12.0 | 0.001 | 0.000 | 0.000 | 0.000 | 0.000 | 97.3 | 5.83 |
| 12.2 | 0.049 | 0.000 | 0.000 | 0.001 | 0.000 | 465 | 27.9 |
| 12.4 | 0.732 | 0.000 | 0.000 | 0.010 | 0.000 | 1200 | 72.2 |
| 12.6 | 1.928 | 0.000 | 0.001 | 0.027 | 0.001 | 1690 | 101 |
| 12.8 | 0.889 | 0.000 | 0.001 | 0.013 | 0.000 | 1290 | 77.3 |
| 13.0 | 0.071 | 0.000 | 0.000 | 0.001 | 0.000 | 533 | 31.9 |
| 13.2 | 0.001 | 0.000 | 0.000 | 0.000 | 0.000 | 119 | 7.15 |
| 24.6 | 0.000 | 0.000 | 0.001 | 0.000 | 0.000 | 166 | 10.3 |
| 24.8 | 0.000 | 0.000 | 0.079 | 0.000 | 0.000 | 760 | 47.2 |
| 25.0 | 0.000 | 0.000 | 1.076 | 0.000 | 0.000 | 1880 | 117 |
| 25.2 | 0.000 | 0.000 | 2.467 | 0.000 | 0.000 | 2500 | 155 |
| 25.4 | 0.000 | 0.000 | 0.956 | 0.000 | 0.000 | 1800 | 112 |
| 25.6 | 0.000 | 0.000 | 0.063 | 0.000 | 0.000 | 700 | 43.5 |
| 25.8 | 0.000 | 0.000 | 0.001 | 0.000 | 0.000 | 147 | 9.13 |

The peaks at 1.5 keV are below. A peak's place in LAK is the energy that has the same share of the electrons above it.

| Phase | Binding energy (eV) | In LAK (eV) | Height (b/eV per atom) | Made of |
| --- | --- | --- | --- | --- |
| RbBr | 0.3 ± <0.1 | 0.3 | 2600 | Br p 95% |
| RbBr | 8.7 ± <0.1 | 8.7 | 5820 | Rb p 99% |
| RbBr | 12.6 ± <0.1 | 12.6 | 1690 | Br s 99% |
| RbBr | 25.2 ± <0.1 | 25.2 | 2500 | Rb s 100% |

### Cu3Se2, a competing phase

In r²SCAN, on a 9×6×6 mesh, the Fermi level is at 4.1549 eV. The settings and the last cycles are below, and then, as a sample of VASP's projections, those of the highest filled band at the first k-point. The atoms are 6 Cu, 4 Se, in that order.

```
ENCUT = 500
ISMEAR = 0
SIGMA = 0.1
METAGGA = R2SCAN
LORBIT = 1
RWIGS = 1.32 1.2

       N       E                     dE             d eps       ncg     rms          rms(c)
DAV:   9    -0.124385982091E+03    0.12574E-04   -0.23615E-04  6206   0.217E-01    0.186E-02
DAV:  10    -0.124385977986E+03    0.41049E-05   -0.29426E-05  4090   0.813E-02
   1 F= -.12438598E+03 E0= -.12435809E+03  d E =-.557844E-01

band    43 # energy    3.55189109 # occ.  2.00000000
ion      s     py     pz     px    dxy    dyz    dz2    dxz  x2-y2  fy3x2   fxyz   fyz2    fz3   fxz2   fzx2    fx3    tot
    1  0.017  0.000  0.000  0.000  0.000  0.000  0.028  0.000  0.000  0.000  0.000  0.000  0.000  0.000  0.000  0.000  0.045
    2  0.017  0.000  0.000  0.000  0.000  0.000  0.028  0.000  0.000  0.000  0.000  0.000  0.000  0.000  0.000  0.000  0.045
    3  0.004  0.010  0.001  0.010  0.010  0.001  0.087  0.001  0.000  0.000  0.000  0.000  0.000  0.000  0.000  0.000  0.125
    4  0.004  0.010  0.001  0.010  0.010  0.001  0.087  0.001  0.000  0.000  0.000  0.000  0.000  0.000  0.000  0.000  0.125
    5  0.004  0.010  0.001  0.010  0.010  0.001  0.087  0.001  0.000  0.000  0.000  0.000  0.000  0.000  0.000  0.000  0.125
    6  0.004  0.010  0.001  0.010  0.010  0.001  0.087  0.001  0.000  0.000  0.000  0.000  0.000  0.000  0.000  0.000  0.125
    7  0.000  0.021  0.004  0.021  0.002  0.000  0.000  0.000  0.000  0.000  0.000  0.000  0.000  0.000  0.000  0.000  0.049
    8  0.000  0.021  0.004  0.021  0.002  0.000  0.000  0.000  0.000  0.000  0.000  0.000  0.000  0.000  0.000  0.000  0.049
    9  0.000  0.021  0.004  0.021  0.002  0.000  0.000  0.000  0.000  0.000  0.000  0.000  0.000  0.000  0.000  0.000  0.049
   10  0.000  0.021  0.004  0.021  0.002  0.000  0.000  0.000  0.000  0.000  0.000  0.000  0.000  0.000  0.000  0.000  0.049
tot    0.050  0.124  0.021  0.124  0.051  0.003  0.405  0.003  0.000  0.001  0.000  0.000  0.000  0.000  0.001  0.001  0.785
```

In LAK, on a 9×6×6 mesh, the Fermi level is at 4.5267 eV. The settings and the last cycles are below, and then, as a sample of VASP's projections, those of the highest filled band at the first k-point. The atoms are 6 Cu, 4 Se, in that order.

```
ENCUT = 500
ISMEAR = 0
SIGMA = 0.1
METAGGA = LAK
LORBIT = 1
RWIGS = 1.32 1.2

       N       E                     dE             d eps       ncg     rms          rms(c)
DAV:  10     0.126261876244E+03   -0.48306E-04   -0.10508E-05  3908   0.493E-02    0.179E-02
DAV:  11     0.126261881508E+03    0.52644E-05   -0.11779E-05  3408   0.472E-02
   1 F= 0.12626188E+03 E0= 0.12629039E+03  d E =-.570129E-01

band    43 # energy    3.93629315 # occ.  2.00000000
ion      s     py     pz     px    dxy    dyz    dz2    dxz  x2-y2  fy3x2   fxyz   fyz2    fz3   fxz2   fzx2    fx3    tot
    1  0.015  0.000  0.000  0.000  0.000  0.000  0.025  0.000  0.000  0.000  0.000  0.000  0.000  0.000  0.000  0.000  0.040
    2  0.015  0.000  0.000  0.000  0.000  0.000  0.025  0.000  0.000  0.000  0.000  0.000  0.000  0.000  0.000  0.000  0.040
    3  0.004  0.010  0.001  0.010  0.009  0.001  0.094  0.001  0.000  0.000  0.000  0.000  0.000  0.000  0.000  0.000  0.130
    4  0.004  0.010  0.001  0.010  0.009  0.001  0.094  0.001  0.000  0.000  0.000  0.000  0.000  0.000  0.000  0.000  0.130
    5  0.004  0.010  0.001  0.010  0.009  0.001  0.094  0.001  0.000  0.000  0.000  0.000  0.000  0.000  0.000  0.000  0.130
    6  0.004  0.010  0.001  0.010  0.009  0.001  0.094  0.001  0.000  0.000  0.000  0.000  0.000  0.000  0.000  0.000  0.130
    7  0.000  0.021  0.004  0.021  0.002  0.000  0.000  0.000  0.000  0.000  0.000  0.000  0.000  0.000  0.000  0.000  0.048
    8  0.000  0.021  0.004  0.021  0.002  0.000  0.000  0.000  0.000  0.000  0.000  0.000  0.000  0.000  0.000  0.000  0.048
    9  0.000  0.021  0.004  0.021  0.002  0.000  0.000  0.000  0.000  0.000  0.000  0.000  0.000  0.000  0.000  0.000  0.048
   10  0.000  0.021  0.004  0.021  0.002  0.000  0.000  0.000  0.000  0.000  0.000  0.000  0.000  0.000  0.000  0.000  0.048
tot    0.047  0.122  0.019  0.122  0.047  0.003  0.426  0.003  0.000  0.001  0.000  0.000  0.000  0.000  0.001  0.001  0.792
```

The filled states of r²SCAN, per eV and atom, summed from VASP's projections with a Gaussian of standard deviation 0.15 eV, and the two spectra in barns per eV and atom, are below. Rows with next to no filled states are left out.

| Binding energy (eV) | Cu s | Cu p | Cu d | Cu f | Se s | Se p | Se d | At 1.5 keV | At 6 keV |
| --- | --- | --- | --- | --- | --- | --- | --- | --- | --- |
| -0.4 | 0.000 | 0.000 | 0.004 | 0.000 | 0.000 | 0.002 | 0.000 | 46.6 | 0.673 |
| -0.2 | 0.001 | 0.005 | 0.062 | 0.000 | 0.000 | 0.032 | 0.000 | 143 | 2.06 |
| 0.0 | 0.003 | 0.018 | 0.234 | 0.002 | 0.002 | 0.117 | 0.001 | 265 | 3.81 |
| 0.2 | 0.005 | 0.022 | 0.264 | 0.002 | 0.003 | 0.124 | 0.001 | 327 | 4.7 |
| 0.4 | 0.005 | 0.023 | 0.202 | 0.001 | 0.003 | 0.090 | 0.001 | 336 | 4.79 |
| 0.6 | 0.006 | 0.030 | 0.253 | 0.002 | 0.003 | 0.103 | 0.002 | 363 | 5.04 |
| 0.8 | 0.008 | 0.035 | 0.316 | 0.002 | 0.005 | 0.112 | 0.002 | 424 | 5.66 |
| 1.0 | 0.009 | 0.040 | 0.392 | 0.002 | 0.006 | 0.115 | 0.003 | 506 | 6.43 |
| 1.2 | 0.013 | 0.050 | 0.506 | 0.002 | 0.008 | 0.124 | 0.003 | 611 | 7.25 |
| 1.4 | 0.016 | 0.053 | 0.655 | 0.002 | 0.010 | 0.122 | 0.004 | 741 | 7.96 |
| 1.6 | 0.019 | 0.046 | 0.836 | 0.001 | 0.011 | 0.099 | 0.004 | 946 | 8.66 |
| 1.8 | 0.022 | 0.037 | 1.239 | 0.001 | 0.012 | 0.077 | 0.005 | 1330 | 9.98 |
| 2.0 | 0.022 | 0.031 | 2.253 | 0.001 | 0.012 | 0.058 | 0.007 | 1890 | 12 |
| 2.2 | 0.017 | 0.027 | 3.236 | 0.001 | 0.009 | 0.047 | 0.009 | 2320 | 13.3 |
| 2.4 | 0.015 | 0.023 | 3.031 | 0.001 | 0.005 | 0.041 | 0.009 | 2340 | 12.9 |
| 2.6 | 0.016 | 0.020 | 2.326 | 0.001 | 0.003 | 0.032 | 0.010 | 2130 | 11.5 |
| 2.8 | 0.015 | 0.027 | 2.311 | 0.001 | 0.002 | 0.025 | 0.013 | 1990 | 10.7 |
| 3.0 | 0.014 | 0.040 | 2.523 | 0.001 | 0.002 | 0.021 | 0.015 | 1880 | 10 |
| 3.2 | 0.015 | 0.033 | 2.092 | 0.001 | 0.002 | 0.015 | 0.012 | 1530 | 8.17 |
| 3.4 | 0.011 | 0.015 | 1.086 | 0.000 | 0.001 | 0.008 | 0.007 | 946 | 5.11 |
| 3.6 | 0.002 | 0.003 | 0.201 | 0.000 | 0.000 | 0.002 | 0.001 | 425 | 2.54 |
| 3.8 | 0.000 | 0.002 | 0.026 | 0.000 | 0.000 | 0.009 | 0.000 | 236 | 2.49 |
| 4.0 | 0.002 | 0.018 | 0.172 | 0.001 | 0.001 | 0.092 | 0.001 | 406 | 5.88 |
| 4.2 | 0.010 | 0.059 | 0.553 | 0.004 | 0.002 | 0.311 | 0.003 | 754 | 11.3 |
| 4.4 | 0.019 | 0.078 | 0.773 | 0.006 | 0.003 | 0.441 | 0.004 | 1000 | 15.2 |
| 4.6 | 0.023 | 0.068 | 0.669 | 0.004 | 0.003 | 0.400 | 0.003 | 1010 | 15.9 |
| 4.8 | 0.028 | 0.066 | 0.508 | 0.003 | 0.003 | 0.358 | 0.003 | 868 | 14.4 |
| 5.0 | 0.033 | 0.062 | 0.332 | 0.002 | 0.003 | 0.294 | 0.002 | 666 | 12 |
| 5.2 | 0.035 | 0.044 | 0.176 | 0.001 | 0.003 | 0.198 | 0.001 | 464 | 9.17 |
| 5.4 | 0.033 | 0.025 | 0.086 | 0.001 | 0.004 | 0.119 | 0.001 | 320 | 7.12 |
| 5.6 | 0.044 | 0.019 | 0.069 | 0.001 | 0.006 | 0.105 | 0.001 | 267 | 6.73 |
| 5.8 | 0.065 | 0.020 | 0.070 | 0.001 | 0.007 | 0.125 | 0.001 | 288 | 7.93 |
| 6.0 | 0.094 | 0.023 | 0.069 | 0.001 | 0.008 | 0.155 | 0.001 | 347 | 10.1 |
| 6.2 | 0.148 | 0.029 | 0.082 | 0.002 | 0.009 | 0.213 | 0.002 | 399 | 12 |
| 6.4 | 0.158 | 0.028 | 0.073 | 0.002 | 0.008 | 0.213 | 0.002 | 376 | 11.5 |
| 6.6 | 0.095 | 0.016 | 0.039 | 0.001 | 0.004 | 0.125 | 0.001 | 264 | 8.22 |
| 6.8 | 0.036 | 0.005 | 0.013 | 0.000 | 0.001 | 0.045 | 0.000 | 135 | 4.23 |
| 7.0 | 0.008 | 0.001 | 0.003 | 0.000 | 0.000 | 0.010 | 0.000 | 49.9 | 1.58 |
| 7.2 | 0.001 | 0.000 | 0.000 | 0.000 | 0.000 | 0.001 | 0.000 | 13.2 | 0.419 |
| 13.4 | 0.000 | 0.000 | 0.001 | 0.000 | 0.010 | 0.000 | 0.000 | 78.3 | 4.44 |
| 13.6 | 0.001 | 0.005 | 0.006 | 0.000 | 0.098 | 0.000 | 0.000 | 260 | 14.8 |
| 13.8 | 0.006 | 0.022 | 0.020 | 0.001 | 0.403 | 0.001 | 0.000 | 554 | 31.5 |
| 14.0 | 0.019 | 0.040 | 0.030 | 0.003 | 0.718 | 0.001 | 0.000 | 773 | 44.1 |
| 14.2 | 0.027 | 0.030 | 0.021 | 0.003 | 0.584 | 0.001 | 0.000 | 739 | 42.2 |
| 14.4 | 0.026 | 0.014 | 0.009 | 0.002 | 0.334 | 0.001 | 0.000 | 533 | 30.5 |
| 14.6 | 0.022 | 0.006 | 0.004 | 0.001 | 0.199 | 0.001 | 0.000 | 333 | 19.2 |
| 14.8 | 0.017 | 0.003 | 0.002 | 0.001 | 0.124 | 0.000 | 0.000 | 198 | 11.5 |
| 15.0 | 0.011 | 0.001 | 0.001 | 0.000 | 0.064 | 0.000 | 0.000 | 107 | 6.21 |
| 15.2 | 0.003 | 0.000 | 0.000 | 0.000 | 0.018 | 0.000 | 0.000 | 46 | 2.68 |
| 15.4 | 0.000 | 0.000 | 0.000 | 0.000 | 0.002 | 0.000 | 0.000 | 13.9 | 0.809 |

The peaks at 1.5 keV are below. A peak's place in LAK is the energy that has the same share of the electrons above it.

| Phase | Binding energy (eV) | In LAK (eV) | Height (b/eV per atom) | Made of |
| --- | --- | --- | --- | --- |
| Cu3Se2 | 2.3 ± <0.1 | 2.3 | 2380 | Cu d 96% |
| Cu3Se2 | 4.5 ± 0.1 | 4.6 | 1030 | Cu d 51%, Se p 43% |
| Cu3Se2 | 14.1 ± <0.1 | 14.1 | 789 | Se s 93% |

### Cu, a competing phase

In r²SCAN, on a 18×18×18 mesh, the Fermi level is at 5.5950 eV. The settings and the last cycles are below, and then, as a sample of VASP's projections, those of the highest filled band at the first k-point. The atoms are 1 Cu, in that order.

```
ENCUT = 500
ISMEAR = 0
SIGMA = 0.1
METAGGA = R2SCAN
LORBIT = 1
RWIGS = 1.32

       N       E                     dE             d eps       ncg     rms          rms(c)
DAV:   6    -0.108627032731E+02   -0.37436E-05   -0.41282E-05  6180   0.740E-02    0.270E-03
DAV:   7    -0.108627035089E+02   -0.23582E-06   -0.49314E-07  4000   0.890E-03
   1 F= -.10862704E+02 E0= -.10861914E+02  d E =-.157971E-02

band     6 # energy    3.25963702 # occ.  2.00000000
ion      s     py     pz     px    dxy    dyz    dz2    dxz  x2-y2  fy3x2   fxyz   fyz2    fz3   fxz2   fzx2    fx3    tot
    1  0.000  0.000  0.000  0.000  0.000  0.000  0.000  0.000  0.985  0.000  0.000  0.000  0.000  0.000  0.000  0.000  0.985
```

In LAK, on a 18×18×18 mesh, the Fermi level is at 6.0585 eV. The settings and the last cycles are below, and then, as a sample of VASP's projections, those of the highest filled band at the first k-point. The atoms are 1 Cu, in that order.

```
ENCUT = 500
ISMEAR = 0
SIGMA = 0.1
METAGGA = LAK
LORBIT = 1
RWIGS = 1.32

       N       E                     dE             d eps       ncg     rms          rms(c)
DAV:   9     0.114092402642E+02    0.53874E-05   -0.49667E-07  2905   0.930E-03    0.500E-04
DAV:  10     0.114092402618E+02   -0.23604E-08   -0.73793E-08  2775   0.429E-03
   1 F= 0.11409240E+02 E0= 0.11410015E+02  d E =-.154928E-02

band     6 # energy    3.70231202 # occ.  2.00000000
ion      s     py     pz     px    dxy    dyz    dz2    dxz  x2-y2  fy3x2   fxyz   fyz2    fz3   fxz2   fzx2    fx3    tot
    1  0.000  0.000  0.000  0.000  0.000  0.000  0.000  0.000  0.985  0.000  0.000  0.000  0.000  0.000  0.000  0.000  0.985
```

The filled states of r²SCAN, per eV and atom, summed from VASP's projections with a Gaussian of standard deviation 0.15 eV, and the two spectra in barns per eV and atom, are below. Rows with next to no filled states are left out.

| Binding energy (eV) | Cu s | Cu p | Cu d | Cu f | At 1.5 keV | At 6 keV |
| --- | --- | --- | --- | --- | --- | --- |
| -0.4 | 0.000 | 0.001 | 0.001 | 0.000 | 14.9 | 0.205 |
| -0.2 | 0.004 | 0.009 | 0.019 | 0.000 | 53.5 | 0.726 |
| 0.0 | 0.019 | 0.040 | 0.103 | 0.001 | 119 | 1.59 |
| 0.2 | 0.035 | 0.060 | 0.192 | 0.001 | 174 | 2.3 |
| 0.4 | 0.028 | 0.058 | 0.166 | 0.001 | 192 | 2.47 |
| 0.6 | 0.023 | 0.054 | 0.149 | 0.001 | 202 | 2.44 |
| 0.8 | 0.028 | 0.053 | 0.235 | 0.001 | 232 | 2.53 |
| 1.0 | 0.028 | 0.042 | 0.274 | 0.001 | 286 | 2.67 |
| 1.2 | 0.020 | 0.033 | 0.255 | 0.001 | 485 | 3.4 |
| 1.4 | 0.022 | 0.032 | 0.834 | 0.001 | 1050 | 5.81 |
| 1.6 | 0.017 | 0.025 | 2.567 | 0.003 | 1880 | 9.46 |
| 1.8 | 0.011 | 0.024 | 3.670 | 0.006 | 2470 | 12 |
| 2.0 | 0.011 | 0.031 | 3.140 | 0.008 | 2570 | 12.4 |
| 2.2 | 0.012 | 0.042 | 2.909 | 0.010 | 2460 | 12.1 |
| 2.4 | 0.012 | 0.052 | 2.998 | 0.011 | 2360 | 11.8 |
| 2.6 | 0.013 | 0.068 | 2.666 | 0.010 | 2280 | 11.6 |
| 2.8 | 0.016 | 0.078 | 2.562 | 0.010 | 2300 | 12 |
| 3.0 | 0.021 | 0.100 | 3.102 | 0.010 | 2450 | 13 |
| 3.2 | 0.028 | 0.132 | 3.177 | 0.011 | 2480 | 13.4 |
| 3.4 | 0.025 | 0.140 | 2.745 | 0.012 | 2290 | 12.6 |
| 3.6 | 0.017 | 0.129 | 2.333 | 0.011 | 1980 | 10.9 |
| 3.8 | 0.009 | 0.106 | 1.917 | 0.009 | 1690 | 9.26 |
| 4.0 | 0.007 | 0.093 | 1.678 | 0.007 | 1510 | 8.35 |
| 4.2 | 0.016 | 0.096 | 1.689 | 0.006 | 1440 | 8.39 |
| 4.4 | 0.041 | 0.093 | 1.731 | 0.005 | 1390 | 8.86 |
| 4.6 | 0.071 | 0.080 | 1.500 | 0.004 | 1240 | 9.09 |
| 4.8 | 0.098 | 0.070 | 1.057 | 0.003 | 1020 | 9.02 |
| 5.0 | 0.129 | 0.076 | 0.810 | 0.002 | 817 | 8.85 |
| 5.2 | 0.136 | 0.065 | 0.638 | 0.001 | 645 | 8.42 |
| 5.4 | 0.132 | 0.059 | 0.406 | 0.001 | 483 | 7.65 |
| 5.6 | 0.133 | 0.062 | 0.232 | 0.001 | 340 | 6.62 |
| 5.8 | 0.101 | 0.048 | 0.120 | 0.000 | 231 | 5.45 |
| 6.0 | 0.082 | 0.037 | 0.067 | 0.000 | 167 | 4.63 |
| 6.2 | 0.093 | 0.040 | 0.054 | 0.000 | 139 | 4.39 |
| 6.4 | 0.098 | 0.040 | 0.041 | 0.000 | 122 | 4.18 |
| 6.6 | 0.076 | 0.029 | 0.026 | 0.000 | 103 | 3.72 |
| 6.8 | 0.064 | 0.022 | 0.017 | 0.000 | 88.8 | 3.41 |
| 7.0 | 0.082 | 0.027 | 0.016 | 0.000 | 85.2 | 3.43 |
| 7.2 | 0.079 | 0.024 | 0.012 | 0.000 | 80.6 | 3.36 |
| 7.4 | 0.068 | 0.019 | 0.008 | 0.000 | 70.8 | 3.04 |
| 7.6 | 0.055 | 0.014 | 0.005 | 0.000 | 63.2 | 2.8 |
| 7.8 | 0.067 | 0.015 | 0.005 | 0.000 | 61.4 | 2.79 |
| 8.0 | 0.071 | 0.015 | 0.004 | 0.000 | 58.7 | 2.72 |
| 8.2 | 0.051 | 0.010 | 0.002 | 0.000 | 51.8 | 2.45 |
| 8.4 | 0.050 | 0.008 | 0.001 | 0.000 | 47.2 | 2.28 |
| 8.6 | 0.059 | 0.008 | 0.001 | 0.000 | 45.2 | 2.21 |
| 8.8 | 0.047 | 0.006 | 0.001 | 0.000 | 40.8 | 2.03 |
| 9.0 | 0.040 | 0.004 | 0.000 | 0.000 | 36 | 1.81 |
| 9.2 | 0.044 | 0.004 | 0.000 | 0.000 | 32.2 | 1.64 |
| 9.4 | 0.033 | 0.002 | 0.000 | 0.000 | 27.5 | 1.42 |
| 9.6 | 0.029 | 0.001 | 0.000 | 0.000 | 21.8 | 1.14 |
| 9.8 | 0.021 | 0.001 | 0.000 | 0.000 | 15.2 | 0.799 |
| 10.0 | 0.009 | 0.000 | 0.000 | 0.000 | 8.38 | 0.443 |

The peaks at 1.5 keV are below. A peak's place in LAK is the energy that has the same share of the electrons above it.

| Phase | Binding energy (eV) | In LAK (eV) | Height (b/eV per atom) | Made of |
| --- | --- | --- | --- | --- |
| Cu | 1.9 ± <0.1 | 1.9 | 2570 | Cu d 99% |
| Cu | 3.1 ± <0.1 | 3.1 | 2490 | Cu d 96% |

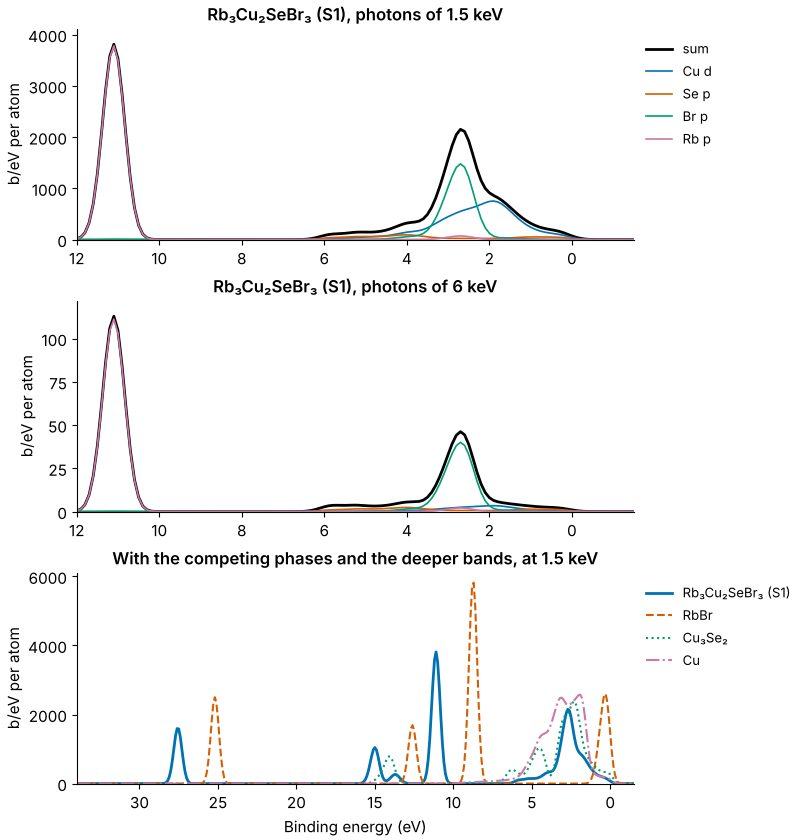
The valence photoemission of Rb3Cu2SeBr3 (S1) in r²SCAN without spin–orbit coupling, by orbital at two photon energies, and beside its competing phases. Each crystal's energies are counted from its own valence top, or Fermi level if it has no gap, and lines are drawn 0.6 eV wide. The first two panels are scaled to the upper band, so a deeper peak may run off them.


Each is the whole time from the start to the converged result. Like runs can differ several times over from one machine to another.

```
```

## X-ray absorption at the K edges of Rb3Cu2SeBr3, polymorph S1

At a K edge an X-ray lifts a 1s electron into the empty states that have p character at the same atom. The edge's place follows the atom's charge, and its shape the neighbours' arrangement, so it is a fingerprint of the site that needs no long-range order. An electron-loss spectrum at small angles has the same shape.

The hole pulls those states down, so it is put in. For each absorbing site a supercell is converged in r²SCAN at a cutoff of 450 eV, with the atoms held and one electron taken from that atom's 1s shell. With that density held, many more bands are found on a mesh at least as fine, and VASP sums the dipole transitions into the imaginary permittivity ε₂. It prints that multiplied by the factor CH_AMPLIFICATION, and the cross-section is σ = ωε₂V/c, with V the supercell's volume.

A transition's energy is the cost of making the hole, plus the empty level's own energy, which in a metal is counted from the Fermi level. That holds a constant of the absorber's PAW file, so only differences between crystals have meaning. The absorbing atom can have a fuller PAW file than the others, with its hole or without, so one supercell's energy and count of electrons can differ from one absorbing element to the next. The holes are made on sites that are picked to differ in the ground state's core levels and in neighbours, and each stands for the sites that are most like it in both. Quadrupole transitions, spin–orbit coupling, vibrations, multiplets and the hole's lifetime are left out.

Polymorph S1 has the space group P1 and 36 atoms in its cell. Taken as metals: Cu3Se2, Cu. Within 0.1 Å S1 has the symmetry P21, so small splittings between sites which that makes alike may be left over from the relaxation.

For reference, RbBr, Cu3Se2 and Cu are relaxed in the same way and put through the same calculation. They made up the lowest mixture of competing phases at 0 K in the learned potential of the structure search. DFT may favour another mixture, so a sample that split could hold other phases, with other spectra.

### Rb3Cu2SeBr3, polymorph S1

Within 0.02 Å its space group is P1, and its cell of 36 atoms has these vectors in Å, which fix x, y and z: a₁ = (4.7746, 0.0000, 0.0000); a₂ = (-0.0002, 6.8455, 0.0000); a₃ = (-0.8941, -0.0007, 36.3088). Each atom's number in VASP's tables for this cell (a supercell has its own), its site and its fractional coordinates are:

(This output is printed above, under “Core-level photoemission of Rb3Cu2SeBr3, polymorph S1”.)

(This table is printed above, under “NMR shieldings of Rb3Cu2SeBr3, polymorph S1”.)

Its holes are made in a supercell of 144 atoms, in which a hole's images lie at least 11.7 Å away. The electron leaves the cell, whose charge a uniform background cancels.

With this electronic permittivity, from r²SCAN for independent particles, the images' energy is 0.062 eV.

```
  frequency dependent      REAL DIELECTRIC FUNCTION (independent particle, no local field effects) density-density
     E(ev)        X           Y           Z
  ------------------------------------------------
    0.000000    4.601368    4.117010    3.919345
```

Only the diagonal is shown and used.

A hole in Cu1's 1s shell, on a 2×2×1 mesh. The settings with the hole are below, and then the last cycles without it and with it.

```
ENCUT = 450
LREAL = Auto
NBANDS = 582
ISMEAR = 0
SIGMA = 0.03
METAGGA = R2SCAN
ICORELEVEL = 2
CLNT = 1
CLN = 1
CLL = 0
CLZ = 1
NELECT = 1120.0

       N       E                     dE             d eps       ncg     rms          rms(c)
DAV:   8    -0.207380135363E+04   -0.66289E-04   -0.33211E-03  5745   0.362E-01    0.753E-02
DAV:   9    -0.207380145255E+04   -0.98922E-04   -0.11743E-03  4725   0.290E-01
   1 F= -.20738015E+04 E0= -.20738015E+04  d E =-.184753E-20
the core state eigenenergies are
   1-  1s  -8909.4941  2s  -1079.8811  2p   -935.5350  3s   -119.9233  3p    -76.5451

       N       E                     dE             d eps       ncg     rms          rms(c)
DAV:  26    -0.212876011935E+04    0.31491E-03   -0.45685E-03  5775   0.122E-01    0.135E-01
DAV:  27    -0.212875999711E+04    0.12223E-03   -0.83945E-04  3855   0.497E-02
   1 F= -.21287600E+04 E0= -.21287600E+04  d E =-.132754E-11
```

The transitions use 3240 bands on a 3×3×1 mesh, and are amplified 3e+06 times. These are VASP's rows round the strongest, with the energy in eV on its own scale and ε₂ along xx, yy and zz, cut of the off-diagonal columns, which aren't used:

```
   8852.821361258084      0.033764131894      0.020503774231      0.007181837381
   8852.845334665113      0.041905786055      0.035583122418      0.011426974497
   8852.869308072142      0.060994515395      0.052165930541      0.019266874838
   8852.893281479171      0.091114706123      0.066779383189      0.026780647896
   8852.917254886202      0.148175768465      0.087660724008      0.029733910458
   8852.941228293232      0.240302638207      0.117248819721      0.027538442867
   8852.965201700261      0.318316082415      0.138226669319      0.023042183060
   8852.989175107290      0.311627260112      0.135035852027      0.018668272979
   8853.013148514319      0.223194127340      0.116150791158      0.016170278610
   8853.037121921348      0.124732542920      0.098294126659      0.017839064716
   8853.061095328378      0.070091192251      0.085955651103      0.024718804722
   8853.085068735407      0.057814329025      0.073548628752      0.033059343788
   8853.109042142436      0.060607378786      0.056758636721      0.036622931195
```

In the strongest row the mean of xx, yy and zz is 0.16, so before any further broadening σ = 8853.0 eV × (0.16/3e+06) × 4747 Å³/(ħc = 1973.3 eV Å) = 0.113 Mb, as 1 Å² is 100 Mb. The table's scale differs from the bands' by a constant, and on theirs that row is at 2.52 eV.

With the PAW file's arbitrary constant, the hole changes the energy by (-2128.760) − (-2073.801) = -54.959 eV, and the lowest empty level is at -0.105 eV. So on the scale with that constant, which isn't the photon's energy, the transitions begin at -55.063 eV. This site stands for Cu1, Cu4.

A hole in Cu2's 1s shell, on a 2×2×1 mesh. The settings with the hole are below, and then the last cycles without it and with it.

```
ENCUT = 450
LREAL = Auto
NBANDS = 582
ISMEAR = 0
SIGMA = 0.03
METAGGA = R2SCAN
ICORELEVEL = 2
CLNT = 1
CLN = 1
CLL = 0
CLZ = 1
NELECT = 1120.0

       N       E                     dE             d eps       ncg     rms          rms(c)
DAV:   9    -0.207380228701E+04   -0.64982E-04   -0.14537E-03  4695   0.278E-01    0.389E-02
DAV:  10    -0.207380237608E+04   -0.89078E-04   -0.73411E-04  4665   0.697E-02
   1 F= -.20738024E+04 E0= -.20738024E+04  d E =-.177622E-20
the core state eigenenergies are
   1-  1s  -8909.5443  2s  -1079.9360  2p   -935.5905  3s   -119.9365  3p    -76.5558

       N       E                     dE             d eps       ncg     rms          rms(c)
DAV:  26    -0.212867504903E+04    0.16246E-03   -0.53755E-03  6180   0.151E-01    0.130E-01
DAV:  27    -0.212867500679E+04    0.42249E-04   -0.96185E-04  4095   0.513E-02
   1 F= -.21286750E+04 E0= -.21286750E+04  d E =-.472921E-14
```

The transitions use 3240 bands on a 3×3×1 mesh, and are amplified 3e+06 times. These are VASP's rows round the strongest, with the energy in eV on its own scale and ε₂ along xx, yy and zz, cut of the off-diagonal columns, which aren't used:

```
   8852.714018486804      0.018941784845      0.033633828378      0.039744057428
   8852.737973462783      0.025969058561      0.044316160783      0.057581383016
   8852.761928438762      0.024840645412      0.042009107255      0.073923541836
   8852.785883414741      0.017575216385      0.031359253485      0.115414338616
   8852.809838390720      0.011386084741      0.023319919473      0.199468990848
   8852.833793366699      0.008628602667      0.019784873389      0.278487837729
   8852.857748342676      0.007150633616      0.016573523624      0.292880927742
   8852.881703318655      0.006271183707      0.014245931811      0.260479432359
   8852.905658294634      0.006814992741      0.015440345312      0.224983643077
   8852.929613270613      0.008854563082      0.018917302170      0.193470936433
   8852.953568246592      0.011664034602      0.021705640178      0.175936575851
   8852.977523222571      0.013630102103      0.021755448201      0.175361417554
   8853.001478198550      0.012981266332      0.018343621242      0.157719920288
```

In the strongest row the mean of xx, yy and zz is 0.106, so before any further broadening σ = 8852.9 eV × (0.106/3e+06) × 4747 Å³/(ħc = 1973.3 eV Å) = 0.0749 Mb, as 1 Å² is 100 Mb. The table's scale differs from the bands' by a constant, and on theirs that row is at 2.42 eV.

With the PAW file's arbitrary constant, the hole changes the energy by (-2128.675) − (-2073.802) = -54.873 eV, and the lowest empty level is at -0.137 eV. So on the scale with that constant, which isn't the photon's energy, the transitions begin at -55.010 eV. This site stands for Cu2, Cu3, Cu5, Cu6, Cu7, Cu8.

A hole in Se1's 1s shell, on a 2×2×1 mesh. The settings with the hole are below, and then the last cycles without it and with it.

```
ENCUT = 450
LREAL = Auto
NBANDS = 582
ISMEAR = 0
SIGMA = 0.03
METAGGA = R2SCAN
ICORELEVEL = 2
CLNT = 2
CLN = 1
CLL = 0
CLZ = 1
NELECT = 1120.0

       N       E                     dE             d eps       ncg     rms          rms(c)
DAV:  10    -0.207378129557E+04   -0.11542E-03   -0.16414E-03  5520   0.156E-01    0.513E-02
DAV:  11    -0.207378128618E+04    0.93819E-05   -0.15479E-04  2520   0.749E-02
   1 F= -.20737813E+04 E0= -.20737813E+04  d E =-.155370E-20
the core state eigenenergies are
  33-  1s -12572.7774  2s  -1626.7869  2p  -1434.6860  3s   -218.8108  3p   -157.4997
       3d    -55.7519

       N       E                     dE             d eps       ncg     rms          rms(c)
DAV:  29    -0.176612890567E+04    0.38311E-03   -0.13938E-03  5880   0.175E-01    0.528E-02
DAV:  30    -0.176612896618E+04   -0.60506E-04   -0.11032E-03  4575   0.459E-02
   1 F= -.17661290E+04 E0= -.17661290E+04  d E =-.657489E-20
```

The transitions use 3240 bands on a 3×3×1 mesh, and are amplified 6e+06 times. These are VASP's rows round the strongest, with the energy in eV on its own scale and ε₂ along xx, yy and zz, cut of the off-diagonal columns, which aren't used:

```
  12503.776285888254      0.029202597283      0.012403953143      0.006048263740
  12503.800569167262      0.054122757921      0.034553395748      0.012941802809
  12503.824852446271      0.071323385005      0.108299525664      0.023139193766
  12503.849135725279      0.089187393810      0.321647725362      0.044946174160
  12503.873419004287      0.132029250771      0.705997989986      0.088447872565
  12503.897702283295      0.179639034387      1.055623126654      0.139738852417
  12503.921985562305      0.176507704792      1.070469636647      0.159987186881
  12503.946268841313      0.117678249785      0.746045201731      0.128401253304
  12503.970552120321      0.053202572155      0.360280741775      0.070470499564
  12503.994835399330      0.017741230155      0.120023984098      0.026007463949
  12504.019118678338      0.012387209392      0.028654278850      0.007718185051
  12504.043401957346      0.033678493248      0.010615062539      0.007037003354
  12504.067685236354      0.076833576267      0.015884771769      0.016288751034
```

In the strongest row the mean of xx, yy and zz is 0.469, so before any further broadening σ = 12503.9 eV × (0.469/6e+06) × 4747 Å³/(ħc = 1973.3 eV Å) = 0.235 Mb, as 1 Å² is 100 Mb. The table's scale differs from the bands' by a constant, and on theirs that row is at 0.38 eV.

With the PAW file's arbitrary constant, the hole changes the energy by (-1766.129) − (-2073.781) = 307.652 eV, and the lowest empty level is at -0.056 eV. So on the scale with that constant, which isn't the photon's energy, the transitions begin at 307.596 eV. This site stands for Se1, Se2.

A hole in Se4's 1s shell, on a 2×2×1 mesh. The settings with the hole are below, and then the last cycles without it and with it.

```
ENCUT = 450
LREAL = Auto
NBANDS = 582
ISMEAR = 0
SIGMA = 0.03
METAGGA = R2SCAN
ICORELEVEL = 2
CLNT = 2
CLN = 1
CLL = 0
CLZ = 1
NELECT = 1120.0

       N       E                     dE             d eps       ncg     rms          rms(c)
DAV:  10    -0.207378114038E+04   -0.11614E-03   -0.16253E-03  5550   0.155E-01    0.515E-02
DAV:  11    -0.207378112982E+04    0.10554E-04   -0.15169E-04  2520   0.730E-02
   1 F= -.20737811E+04 E0= -.20737811E+04  d E =-.155680E-20
the core state eigenenergies are
  33-  1s -12572.7965  2s  -1626.8026  2p  -1434.7022  3s   -218.8143  3p   -157.5027
       3d    -55.7539

       N       E                     dE             d eps       ncg     rms          rms(c)
DAV:  28    -0.176609284503E+04   -0.90371E-04   -0.30859E-03  5910   0.117E-01    0.900E-02
DAV:  29    -0.176609287095E+04   -0.25919E-04   -0.58886E-04  3600   0.371E-02
   1 F= -.17660929E+04 E0= -.17660929E+04  d E =-.258764E-16
```

The transitions use 3240 bands on a 3×3×1 mesh, and are amplified 6e+06 times. These are VASP's rows round the strongest, with the energy in eV on its own scale and ε₂ along xx, yy and zz, cut of the off-diagonal columns, which aren't used:

```
  12503.746967044677      0.020751033478      0.093218504774      0.096456466625
  12503.771249754387      0.034127892568      0.166884547094      0.167429503603
  12503.795532464099      0.041212599012      0.247657055928      0.208817754776
  12503.819815173809      0.044977767779      0.362225825958      0.215413232980
  12503.844097883519      0.053781389159      0.523686080127      0.214009432532
  12503.868380593229      0.066650063884      0.682407865307      0.205608163776
  12503.892663302940      0.074991055559      0.773937894668      0.176702340481
  12503.916946012650      0.070663178509      0.742925908451      0.135828428184
  12503.941228722360      0.051418547266      0.557269793299      0.094793005840
  12503.965511432070      0.027498112703      0.299621398004      0.060678477961
  12503.989794141782      0.013580111114      0.114894373169      0.054843409581
  12504.014076851492      0.013134174462      0.045346016960      0.091506008123
  12504.038359561202      0.017574541746      0.036106380226      0.142485436872
```

In the strongest row the mean of xx, yy and zz is 0.342, so before any further broadening σ = 12503.9 eV × (0.342/6e+06) × 4747 Å³/(ħc = 1973.3 eV Å) = 0.171 Mb, as 1 Å² is 100 Mb. The table's scale differs from the bands' by a constant, and on theirs that row is at 0.35 eV.

With the PAW file's arbitrary constant, the hole changes the energy by (-1766.093) − (-2073.781) = 307.688 eV, and the lowest empty level is at -0.061 eV. So on the scale with that constant, which isn't the photon's energy, the transitions begin at 307.628 eV. This site stands for Se3, Se4.

A hole in Br3's 1s shell, on a 2×2×1 mesh. The settings with the hole are below, and then the last cycles without it and with it.

```
ENCUT = 450
LREAL = Auto
NBANDS = 582
ISMEAR = 0
SIGMA = 0.03
METAGGA = R2SCAN
ICORELEVEL = 2
CLNT = 3
CLN = 1
CLL = 0
CLZ = 1
NELECT = 1120.0

       N       E                     dE             d eps       ncg     rms          rms(c)
DAV:  10    -0.207378113573E+04   -0.11594E-03   -0.16293E-03  5520   0.156E-01    0.505E-02
DAV:  11    -0.207378112643E+04    0.92990E-05   -0.15262E-04  2520   0.753E-02
   1 F= -.20737811E+04 E0= -.20737811E+04  d E =-.163439E-20
the core state eigenenergies are
  49-  1s -13387.6951  2s  -1753.2017  2p  -1550.2100  3s   -243.3277  3p   -177.9765
       3d    -69.3923

       N       E                     dE             d eps       ncg     rms          rms(c)
DAV:  26    -0.177893472268E+04    0.49178E-03   -0.49393E-04  3945   0.172E-01    0.914E-02
DAV:  27    -0.177893459370E+04    0.12899E-03   -0.13462E-03  5535   0.843E-02
   1 F= -.17789346E+04 E0= -.17789346E+04  d E =-.475961E-13
```

The transitions use 3240 bands on a 3×3×1 mesh, and are amplified 7e+06 times. These are VASP's rows round the strongest, with the energy in eV on its own scale and ε₂ along xx, yy and zz, cut of the off-diagonal columns, which aren't used:

```
  13320.173812317897      0.072543290695      0.065034773319      0.052147042986
  13320.198217046544      0.077678885750      0.056747407240      0.057243161284
  13320.222621775192      0.103833792241      0.055912813842      0.063791442614
  13320.247026503839      0.133645399929      0.059141909133      0.064502691483
  13320.271431232488      0.149763597034      0.064698804025      0.067139046807
  13320.295835961137      0.147852961224      0.072753097489      0.090683109238
  13320.320240689784      0.128875954013      0.074080188244      0.133504527257
  13320.344645418432      0.100338729242      0.062804364465      0.159563785369
  13320.369050147079      0.074579684773      0.051792568365      0.147043865422
  13320.393454875728      0.058406981942      0.053075644664      0.125281741539
  13320.417859604375      0.053362281633      0.059083125985      0.117101519218
  13320.442264333024      0.056354852165      0.057324135458      0.102802424468
  13320.466669061672      0.059763399869      0.047244929952      0.073488392406
```

In the strongest row the mean of xx, yy and zz is 0.112, so before any further broadening σ = 13320.3 eV × (0.112/7e+06) × 4747 Å³/(ħc = 1973.3 eV Å) = 0.0513 Mb, as 1 Å² is 100 Mb. The table's scale differs from the bands' by a constant, and on theirs that row is at 3.96 eV.

With the PAW file's arbitrary constant, the hole changes the energy by (-1778.935) − (-2073.781) = 294.847 eV, and the lowest empty level is at 0.335 eV. So on the scale with that constant, which isn't the photon's energy, the transitions begin at 295.181 eV. This site stands for Br3, Br6.

A hole in Br11's 1s shell, on a 2×2×1 mesh. The settings with the hole are below, and then the last cycles without it and with it.

```
ENCUT = 450
LREAL = Auto
NBANDS = 582
ISMEAR = 0
SIGMA = 0.03
METAGGA = R2SCAN
ICORELEVEL = 2
CLNT = 3
CLN = 1
CLL = 0
CLZ = 1
NELECT = 1120.0

       N       E                     dE             d eps       ncg     rms          rms(c)
DAV:  10    -0.207377928025E+04   -0.11027E-03   -0.15546E-03  5490   0.155E-01    0.499E-02
DAV:  11    -0.207377927143E+04    0.88190E-05   -0.15350E-04  2520   0.741E-02
   1 F= -.20737793E+04 E0= -.20737793E+04  d E =-.150329E-20
the core state eigenenergies are
  49-  1s -13387.4974  2s  -1753.0072  2p  -1550.0154  3s   -243.1295  3p   -177.7783
       3d    -69.1947

       N       E                     dE             d eps       ncg     rms          rms(c)
DAV:  26    -0.177865153282E+04    0.72814E-04   -0.18229E-03  5625   0.157E-01    0.808E-02
DAV:  27    -0.177865139237E+04    0.14045E-03   -0.36266E-04  3465   0.559E-02
   1 F= -.17786514E+04 E0= -.17786514E+04  d E =-.723527E-21
```

The transitions use 3240 bands on a 3×3×1 mesh, and are amplified 7e+06 times. These are VASP's rows round the strongest, with the energy in eV on its own scale and ε₂ along xx, yy and zz, cut of the off-diagonal columns, which aren't used:

```
  13319.261959460633      0.000583557986      0.233869323230      0.097120627580
  13319.286381891339      0.000667762420      0.170809873292      0.181349278148
  13319.310804322045      0.005406748352      0.097200467580      0.238805601988
  13319.335226752752      0.033185473445      0.096785206126      0.201012778212
  13319.359649183456      0.128234562169      0.165774208848      0.109181734610
  13319.384071614162      0.311730957275      0.234426897741      0.043051838244
  13319.408494044868      0.485097276676      0.238466287278      0.018195534991
  13319.432916475575      0.512976982269      0.180610904528      0.013563342641
  13319.457338906281      0.424652741679      0.126732179110      0.018522455705
  13319.481761336985      0.319230683995      0.133463788869      0.032669288004
  13319.506183767691      0.207382731209      0.177283380140      0.053669970637
  13319.530606198397      0.100807832203      0.197345111338      0.074917997890
  13319.555028629104      0.041768276257      0.199719702196      0.098574431327
```

In the strongest row the mean of xx, yy and zz is 0.247, so before any further broadening σ = 13319.4 eV × (0.247/7e+06) × 4747 Å³/(ħc = 1973.3 eV Å) = 0.113 Mb, as 1 Å² is 100 Mb. The table's scale differs from the bands' by a constant, and on theirs that row is at 3.05 eV.

With the PAW file's arbitrary constant, the hole changes the energy by (-1778.651) − (-2073.779) = 295.128 eV, and the lowest empty level is at 1.403 eV. So on the scale with that constant, which isn't the photon's energy, the transitions begin at 296.531 eV. This site stands for Br1, Br2, Br4, Br5, Br7, Br8, Br9, Br10, Br11, Br12.

A hole in Rb4's 1s shell, on a 2×2×1 mesh. The settings with the hole are below, and then the last cycles without it and with it.

```
ENCUT = 450
LREAL = Auto
NBANDS = 583
ISMEAR = 0
SIGMA = 0.03
NELECT = 1122.0
METAGGA = R2SCAN
ICORELEVEL = 2
CLNT = 4
CLN = 1
CLL = 0
CLZ = 1

       N       E                     dE             d eps       ncg     rms          rms(c)
DAV:  10    -0.207606158072E+04    0.50276E-04   -0.29334E-03  6075   0.364E-01    0.120E-01
DAV:  11    -0.207606167585E+04   -0.95126E-04   -0.36236E-04  3360   0.144E-01
   1 F= -.20760617E+04 E0= -.20760617E+04  d E =-.235038E-25
the core state eigenenergies are
  97-  1s -15109.4440  2s  -2031.5166  2p  -1805.2052  3s   -305.3906  3p   -231.5257
       3d   -108.9465

       N       E                     dE             d eps       ncg     rms          rms(c)
DAV:  28    -0.180348650220E+04    0.53375E-03   -0.12005E-03  5625   0.187E-01    0.109E-01
DAV:  29    -0.180348641060E+04    0.91601E-04   -0.80386E-04  4200   0.906E-02
   1 F= -.18034864E+04 E0= -.18034864E+04  d E =-.109542E-26
```

The transitions use 3240 bands on a 3×3×1 mesh, and are amplified 9e+06 times. These are VASP's rows round the strongest, with the energy in eV on its own scale and ε₂ along xx, yy and zz, cut of the off-diagonal columns, which aren't used:

```
  15039.077238391239      0.081764231943      0.071595506283      0.094143845171
  15039.102017063269      0.078362601350      0.103331960315      0.098230153186
  15039.126795735299      0.089089523649      0.158073161329      0.102908568268
  15039.151574407331      0.131613517524      0.231642740298      0.113945877903
  15039.176353079361      0.184675109030      0.273104996418      0.137884704803
  15039.201131751392      0.214512483588      0.245639864001      0.180076994265
  15039.225910423424      0.215809730745      0.187332391013      0.237418486991
  15039.250689095454      0.205289134520      0.150345173436      0.282941072037
  15039.275467767486      0.190064472369      0.130415574093      0.283354445132
  15039.300246439516      0.169946426041      0.103184099744      0.240640087760
  15039.325025111546      0.157287231146      0.076496872160      0.186420723392
  15039.349803783578      0.164110801018      0.075680602626      0.143451386729
  15039.374582455608      0.179887374128      0.111996589550      0.122070851225
```

In the strongest row the mean of xx, yy and zz is 0.214, so before any further broadening σ = 15039.2 eV × (0.214/9e+06) × 4747 Å³/(ħc = 1973.3 eV Å) = 0.0858 Mb, as 1 Å² is 100 Mb. The table's scale differs from the bands' by a constant, and on theirs that row is at 5.94 eV.

With the PAW file's arbitrary constant, the hole changes the energy by (-1803.486) − (-2076.062) = 272.575 eV, and the lowest empty level is at 1.381 eV. So on the scale with that constant, which isn't the photon's energy, the transitions begin at 273.956 eV. This site stands for Rb1, Rb2, Rb3, Rb4, Rb5, Rb7, Rb8, Rb9, Rb10, Rb12.

A hole in Rb11's 1s shell, on a 2×2×1 mesh. The settings with the hole are below, and then the last cycles without it and with it.

```
ENCUT = 450
LREAL = Auto
NBANDS = 583
ISMEAR = 0
SIGMA = 0.03
NELECT = 1122.0
METAGGA = R2SCAN
ICORELEVEL = 2
CLNT = 4
CLN = 1
CLL = 0
CLZ = 1

       N       E                     dE             d eps       ncg     rms          rms(c)
DAV:  11    -0.207606172293E+04   -0.15020E-03   -0.15364E-03  4425   0.344E-01    0.685E-02
DAV:  12    -0.207606173446E+04   -0.11536E-04   -0.27433E-04  2955   0.160E-01
   1 F= -.20760617E+04 E0= -.20760617E+04  d E =-.897582E-20
the core state eigenenergies are
  97-  1s -15109.5936  2s  -2031.6636  2p  -1805.3525  3s   -305.5331  3p   -231.6681
       3d   -109.0888

       N       E                     dE             d eps       ncg     rms          rms(c)
DAV:  34    -0.180360275397E+04    0.45891E-03   -0.14837E-03  5820   0.120E-01    0.657E-01
DAV:  35    -0.180360273528E+04    0.18689E-04   -0.63506E-04  4005   0.340E-02
   1 F= -.18036027E+04 E0= -.18036027E+04  d E =-.106749E-33
```

The transitions use 3240 bands on a 3×3×1 mesh, and are amplified 9e+06 times. These are VASP's rows round the strongest, with the energy in eV on its own scale and ε₂ along xx, yy and zz, cut of the off-diagonal columns, which aren't used:

```
  15039.618581743491      0.058888611297      0.107102874150      0.082552323882
  15039.643352222025      0.051477247052      0.115741960059      0.081370829709
  15039.668122700559      0.046885345626      0.129373753973      0.072504513774
  15039.692893179092      0.045292794275      0.145394761669      0.064037439103
  15039.717663657626      0.048631641391      0.151299889387      0.068935532949
  15039.742434136160      0.055818061045      0.144599298737      0.087697013286
  15039.767204614693      0.061773908112      0.126167081768      0.101578958317
  15039.791975093227      0.063568530562      0.101514009777      0.095155295185
  15039.816745571761      0.062007118139      0.081972254886      0.076106741985
  15039.841516050294      0.056637268988      0.070763817118      0.061657004004
  15039.866286528828      0.048301675031      0.066197157784      0.058850004308
  15039.891057007362      0.043139016444      0.069495865768      0.065189809338
  15039.915827485896      0.045177236339      0.079990417946      0.075832923737
```

In the strongest row the mean of xx, yy and zz is 0.0965, so before any further broadening σ = 15039.8 eV × (0.0965/9e+06) × 4747 Å³/(ħc = 1973.3 eV Å) = 0.0388 Mb, as 1 Å² is 100 Mb. The table's scale differs from the bands' by a constant, and on theirs that row is at 6.48 eV.

With the PAW file's arbitrary constant, the hole changes the energy by (-1803.603) − (-2076.062) = 272.459 eV, and the lowest empty level is at 0.377 eV. So on the scale with that constant, which isn't the photon's energy, the transitions begin at 272.835 eV. This site stands for Rb6, Rb11.

### RbBr, a competing phase

Within 0.02 Å its space group is Fm-3m, and its cell of 2 atoms has these vectors in Å, which fix x, y and z: a₁ = (0.0000, 3.4278, 3.4278); a₂ = (3.4278, 0.0000, 3.4278); a₃ = (3.4278, 3.4278, 0.0000). Each atom's number in VASP's tables for this cell (a supercell has its own), its site and its fractional coordinates are:

```
  1 Br1   0.50000 0.50000 0.50000
  2 Rb1   0.00000 0.00000 0.00000
```

| Site | Atoms in the cell | Neighbours (within 1.2 times either atom's nearest, as they are or scaled by covalent radii, with no atom but hydrogen between; a cation among anions lists only those) |
| --- | --- | --- |
| Br1 | 1 | 6 Rb at 3.43 Å |
| Rb1 | 1 | 6 Br at 3.43 Å |

Its holes are made in a supercell of 26 atoms, in which a hole's images lie at least 10.8 Å away. The electron leaves the cell, whose charge a uniform background cancels.

With this electronic permittivity, from r²SCAN for independent particles, the images' energy is 0.763 eV.

(This output is printed above, under “Core-level photoemission of Rb3Cu2SeBr3, polymorph S1”.)

A hole in Br1's 1s shell, on a 2×2×2 mesh. The settings with the hole are below, and then the last cycles without it and with it.

```
ENCUT = 450
LREAL = Auto
NBANDS = 99
ISMEAR = 0
SIGMA = 0.03
METAGGA = R2SCAN
ICORELEVEL = 2
CLNT = 1
CLN = 1
CLL = 0
CLZ = 1
NELECT = 182.0

       N       E                     dE             d eps       ncg     rms          rms(c)
DAV:   5    -0.404424726249E+03    0.46254E-04   -0.50529E-04   764   0.508E-02    0.226E-02
DAV:   6    -0.404424720690E+03    0.55589E-05   -0.23845E-05   520   0.168E-02
   1 F= -.40442472E+03 E0= -.40442472E+03  d E =-.181161E-19
the core state eigenenergies are
   1-  1s -13388.3973  2s  -1753.9059  2p  -1550.9143  3s   -244.0261  3p   -178.6748
       3d    -70.0911

       N       E                     dE             d eps       ncg     rms          rms(c)
DAV:  12    -0.109043032210E+03   -0.60719E-04   -0.41633E-04   776   0.441E-02    0.413E-02
DAV:  13    -0.109043052819E+03   -0.20609E-04   -0.10749E-04   608   0.270E-02
   1 F= -.10904305E+03 E0= -.10904305E+03  d E =-.149584E-17
```

The transitions use 688 bands on a 3×3×3 mesh, and are amplified 7e+06 times. These are VASP's rows round the strongest, with the energy in eV on its own scale and ε₂ along xx, yy and zz, cut of the off-diagonal columns, which aren't used:

```
  13319.590565637076      0.638921778380      0.638921778380      0.638921778380
  13319.614967734031      0.660791472632      0.660791472632      0.660791472632
  13319.639369830984      0.622929243689      0.622929243689      0.622929243689
  13319.663771927939      0.580986255679      0.580986255679      0.580986255679
  13319.688174024892      0.639836414107      0.639836414107      0.639836414107
  13319.712576121845      0.795859097795      0.795859097795      0.795859097795
  13319.736978218800      0.868906677397      0.868906677397      0.868906677397
  13319.761380315753      0.747367387915      0.747367387915      0.747367387915
  13319.785782412708      0.572954755362      0.572954755362      0.572954755362
  13319.810184509661      0.554912053391      0.554912053391      0.554912053391
  13319.834586606614      0.675714879139      0.675714879139      0.675714879139
  13319.858988703569      0.756300240989      0.756300240989      0.756300240989
  13319.883390800522      0.740318925507      0.740318925507      0.740318925507
```

In the strongest row the mean of xx, yy and zz is 0.869, so before any further broadening σ = 13319.7 eV × (0.869/7e+06) × 1047 Å³/(ħc = 1973.3 eV Å) = 0.0877 Mb, as 1 Å² is 100 Mb. The table's scale differs from the bands' by a constant, and on theirs that row is at 3.38 eV.

With the PAW file's arbitrary constant, the hole changes the energy by (-109.043) − (-404.425) = 295.382 eV, and the lowest empty level is at 1.377 eV. So on the scale with that constant, which isn't the photon's energy, the transitions begin at 296.759 eV. This site stands for Br1.

A hole in Rb1's 1s shell, on a 2×2×2 mesh. The settings with the hole are below, and then the last cycles without it and with it.

```
ENCUT = 450
LREAL = Auto
NBANDS = 100
ISMEAR = 0
SIGMA = 0.03
NELECT = 184.0
METAGGA = R2SCAN
ICORELEVEL = 2
CLNT = 2
CLN = 1
CLL = 0
CLZ = 1

       N       E                     dE             d eps       ncg     rms          rms(c)
DAV:   7    -0.406705675900E+03    0.38741E-04   -0.76172E-04   780   0.842E-02    0.582E-02
DAV:   8    -0.406705676399E+03   -0.49880E-06   -0.58858E-05   800   0.305E-02
   1 F= -.40670568E+03 E0= -.40670568E+03  d E =-.526506E-22
the core state eigenenergies are
  14-  1s -15110.2465  2s  -2032.3187  2p  -1806.0074  3s   -306.1918  3p   -232.3269
       3d   -109.7477

       N       E                     dE             d eps       ncg     rms          rms(c)
DAV:   4    -0.133955072651E+03   -0.40067E-04   -0.54690E-06   496   0.651E-03    0.172E-01
DAV:   5    -0.133955076482E+03   -0.38309E-05   -0.34808E-07   448   0.139E-03
   1 F= -.13395508E+03 E0= -.13395508E+03  d E =-.244335E-26
```

The transitions use 688 bands on a 3×3×3 mesh, and are amplified 9e+06 times. These are VASP's rows round the strongest, with the energy in eV on its own scale and ε₂ along xx, yy and zz, cut of the off-diagonal columns, which aren't used:

```
  15039.263891423057      0.167703689755      0.167703689755      0.167703689755
  15039.288651206753      0.275170669842      0.275170669842      0.275170669842
  15039.313410990446      0.422391974899      0.422391974899      0.422391974899
  15039.338170774139      0.559686290996      0.559686290996      0.559686290996
  15039.362930557832      0.713043117303      0.713043117303      0.713043117303
  15039.387690341526      0.857852281997      0.857852281997      0.857852281997
  15039.412450125221      0.876545089924      0.876545089924      0.876545089924
  15039.437209908914      0.777390862818      0.777390862818      0.777390862818
  15039.461969692607      0.704159445762      0.704159445762      0.704159445762
  15039.486729476301      0.682940069995      0.682940069995      0.682940069995
  15039.511489259994      0.653574998733      0.653574998733      0.653574998733
  15039.536249043687      0.615530890421      0.615530890421      0.615530890421
  15039.561008827382      0.563776164682      0.563776164682      0.563776164682
```

In the strongest row the mean of xx, yy and zz is 0.877, so before any further broadening σ = 15039.4 eV × (0.877/9e+06) × 1047 Å³/(ħc = 1973.3 eV Å) = 0.0777 Mb, as 1 Å² is 100 Mb. The table's scale differs from the bands' by a constant, and on theirs that row is at 6.13 eV.

With the PAW file's arbitrary constant, the hole changes the energy by (-133.955) − (-406.706) = 272.751 eV, and the lowest empty level is at 1.448 eV. So on the scale with that constant, which isn't the photon's energy, the transitions begin at 274.198 eV. This site stands for Rb1.

### Cu3Se2, a competing phase

Within 0.02 Å its space group is P-421m, and its cell of 10 atoms has these vectors in Å, which fix x, y and z: a₁ = (0.0000, 0.0000, 4.3020); a₂ = (6.3014, 0.0000, 0.0000); a₃ = (0.0000, 6.3014, 0.0000). Each atom's number in VASP's tables for this cell (a supercell has its own), its site and its fractional coordinates are:

(This output is printed above, under “Core-level photoemission of Rb3Cu2SeBr3, polymorph S1”.)

(This table is printed above, under “Core-level photoemission of Rb3Cu2SeBr3, polymorph S1”.)

Its holes are made in a supercell of 40 atoms, in which a hole's images lie at least 8.9 Å away. It has no gap, so the electron stays in the cell, at the Fermi level.

A hole in Cu1's 1s shell, on a 4×4×4 mesh. The settings with the hole are below, and then the last cycles without it and with it.

```
ENCUT = 450
LREAL = Auto
NBANDS = 198
ISMEAR = 0
SIGMA = 0.1
METAGGA = R2SCAN
ICORELEVEL = 2
CLNT = 1
CLN = 1
CLL = 0
CLZ = 1
NELECT = 361.0

       N       E                     dE             d eps       ncg     rms          rms(c)
DAV:  12    -0.496726429337E+03    0.76329E-04   -0.11559E-03  5808   0.530E-01    0.616E-02
DAV:  13    -0.496726442979E+03   -0.13641E-04   -0.23501E-04  4814   0.226E-01
   1 F= -.49672644E+03 E0= -.49660988E+03  d E =-.233126E+00
the core state eigenenergies are
   1-  1s  -8904.7515  2s  -1075.1253  2p   -930.7795  3s   -115.1924  3p    -71.8136

       N       E                     dE             d eps       ncg     rms          rms(c)
DAV:  12    -0.552283582254E+03    0.78878E-04   -0.36811E-04  6136   0.185E-01    0.396E-01
DAV:  13    -0.552283588496E+03   -0.62420E-05   -0.14649E-04  3672   0.192E-01
   1 F= -.55228359E+03 E0= -.55218286E+03  d E =-.201464E+00
```

The transitions use 600 bands on a 5×5×5 mesh, and are amplified 3e+06 times. These are VASP's rows round the strongest, with the energy in eV on its own scale and ε₂ along xx, yy and zz, cut of the off-diagonal columns, which aren't used:

```
   8865.399475147564      0.836369003902      0.836369003902      0.607664529802
   8865.423442597748      0.796799015674      0.796799015674      0.546192549640
   8865.447410047935      0.704826483687      0.704826483687      0.446883188728
   8865.471377498119      0.652623219498      0.652623219498      0.373192665493
   8865.495344948304      0.725070818618      0.725070818618      0.375265318201
   8865.519312398488      0.927351220721      0.927351220721      0.424742215455
   8865.543279848675      1.143374986884      1.143374986884      0.442646481704
   8865.567247298859      1.167929189376      1.167929189376      0.391724930439
   8865.591214749044      0.925488549465      0.925488549465      0.312119932240
   8865.615182199230      0.590727451132      0.590727451132      0.262721806199
   8865.639149649414      0.379429976739      0.379429976739      0.259367436973
   8865.663117099599      0.363622190708      0.363622190708      0.287725967112
   8865.687084549783      0.496979839844      0.496979839844      0.339588616373
```

In the strongest row the mean of xx, yy and zz is 0.91, so before any further broadening σ = 8865.5 eV × (0.91/3e+06) × 683 Å³/(ħc = 1973.3 eV Å) = 0.0931 Mb, as 1 Å² is 100 Mb. The table's scale differs from the bands' by a constant, and on theirs that row is at 15.10 eV.

With the PAW file's arbitrary constant, the hole changes the energy by (-552.183) − (-496.610) = -55.573 eV, and the lowest empty level is at 5.055 eV, with the Fermi level at 5.051. So on the scale with that constant, which isn't the photon's energy, the transitions begin at -55.569 eV. This site stands for Cu1.

A hole in Cu2's 1s shell, on a 4×4×4 mesh. The settings with the hole are below, and then the last cycles without it and with it.

```
ENCUT = 450
LREAL = Auto
NBANDS = 198
ISMEAR = 0
SIGMA = 0.1
METAGGA = R2SCAN
ICORELEVEL = 2
CLNT = 1
CLN = 1
CLL = 0
CLZ = 1
NELECT = 361.0

       N       E                     dE             d eps       ncg     rms          rms(c)
DAV:  11    -0.496732235370E+03    0.74573E-04   -0.11221E-03 10420   0.482E-01    0.523E-02
DAV:  12    -0.496732223812E+03    0.11558E-04   -0.33719E-04  9350   0.308E-01
   1 F= -.49673222E+03 E0= -.49661564E+03  d E =-.233177E+00
the core state eigenenergies are
   1-  1s  -8904.7841  2s  -1075.1978  2p   -930.8495  3s   -115.2188  3p    -71.8355

       N       E                     dE             d eps       ncg     rms          rms(c)
DAV:  12    -0.552315241179E+03    0.77338E-04   -0.79363E-04 12820   0.242E-01    0.358E-01
DAV:  13    -0.552315203208E+03    0.37971E-04   -0.14704E-04  7500   0.154E-01
   1 F= -.55231520E+03 E0= -.55221558E+03  d E =-.199249E+00
```

The transitions use 600 bands on a 5×5×5 mesh, and are amplified 3e+06 times. These are VASP's rows round the strongest, with the energy in eV on its own scale and ε₂ along xx, yy and zz, cut of the off-diagonal columns, which aren't used:

```
   8866.154361990471      0.344230254818      0.344230254818      0.611666965595
   8866.178325931323      0.410813493834      0.410813493834      0.597507762714
   8866.202289872175      0.460580584407      0.460580584407      0.560611086129
   8866.226253813027      0.487198786912      0.487198786912      0.561762493111
   8866.250217753879      0.545718320682      0.545718320682      0.637600878063
   8866.274181694731      0.639137384454      0.639137384454      0.723248652029
   8866.298145635583      0.695550004519      0.695550004519      0.706402013751
   8866.322109576435      0.668046469974      0.668046469974      0.579639008076
   8866.346073517287      0.581191155638      0.581191155638      0.442520542448
   8866.370037458139      0.485297516967      0.485297516967      0.368428236934
   8866.394001398990      0.409151602244      0.409151602244      0.352043171345
   8866.417965339842      0.368329493206      0.368329493206      0.366565825091
   8866.441929280694      0.367879308559      0.367879308559      0.410464455961
```

In the strongest row the mean of xx, yy and zz is 0.699, so before any further broadening σ = 8866.3 eV × (0.699/3e+06) × 683 Å³/(ħc = 1973.3 eV Å) = 0.0716 Mb, as 1 Å² is 100 Mb. The table's scale differs from the bands' by a constant, and on theirs that row is at 15.86 eV.

With the PAW file's arbitrary constant, the hole changes the energy by (-552.216) − (-496.616) = -55.600 eV, and the lowest empty level is at 5.060 eV, with the Fermi level at 5.056. So on the scale with that constant, which isn't the photon's energy, the transitions begin at -55.596 eV. This site stands for Cu2.

A hole in Se1's 1s shell, on a 4×4×4 mesh. The settings with the hole are below, and then the last cycles without it and with it.

```
ENCUT = 450
LREAL = Auto
NBANDS = 198
ISMEAR = 0
SIGMA = 0.1
METAGGA = R2SCAN
ICORELEVEL = 2
CLNT = 2
CLN = 1
CLL = 0
CLZ = 1
NELECT = 361.0

       N       E                     dE             d eps       ncg     rms          rms(c)
DAV:  12    -0.496708870504E+03    0.22008E-04   -0.40085E-04  9430   0.336E-01    0.301E-02
DAV:  13    -0.496708865088E+03    0.54152E-05   -0.85083E-05  5620   0.177E-01
   1 F= -.49670887E+03 E0= -.49659228E+03  d E =-.233163E+00
the core state eigenenergies are
  25-  1s -12568.1561  2s  -1622.1504  2p  -1430.0510  3s   -214.1600  3p   -152.8479
       3d    -51.0963

       N       E                     dE             d eps       ncg     rms          rms(c)
DAV:  12    -0.189508683029E+03   -0.40268E-05   -0.12827E-03 15470   0.274E-01    0.495E-02
DAV:  13    -0.189508685755E+03   -0.27258E-05   -0.16899E-04  8160   0.140E-01
   1 F= -.18950869E+03 E0= -.18940998E+03  d E =-.197413E+00
```

The transitions use 600 bands on a 5×5×5 mesh, and are amplified 6e+06 times. These are VASP's rows round the strongest, with the energy in eV on its own scale and ε₂ along xx, yy and zz, cut of the off-diagonal columns, which aren't used:

```
  12514.118936305478      0.530088680093      0.530088680093      0.470351384188
  12514.143220013120      0.539349802770      0.539349802770      0.510535412082
  12514.167503720762      0.617787195581      0.617787195581      0.602129937355
  12514.191787428406      0.731745568691      0.731745568691      0.707170591431
  12514.216071136048      0.841618308862      0.841618308862      0.806415838060
  12514.240354843691      0.917945939042      0.917945939042      0.890910425132
  12514.264638551334      0.923774308032      0.923774308032      0.923003037620
  12514.288922258977      0.855829761667      0.855829761667      0.889616601796
  12514.313205966619      0.772174469954      0.772174469954      0.831846758360
  12514.337489674263      0.702262668642      0.702262668642      0.754690499468
  12514.361773381905      0.622101135355      0.622101135355      0.638802487250
  12514.386057089547      0.535095973295      0.535095973295      0.528052521371
  12514.410340797191      0.472374401076      0.472374401076      0.480224833386
```

In the strongest row the mean of xx, yy and zz is 0.924, so before any further broadening σ = 12514.3 eV × (0.924/6e+06) × 683 Å³/(ħc = 1973.3 eV Å) = 0.0667 Mb, as 1 Å² is 100 Mb. The table's scale differs from the bands' by a constant, and on theirs that row is at 10.72 eV.

With the PAW file's arbitrary constant, the hole changes the energy by (-189.410) − (-496.592) = 307.182 eV, and the lowest empty level is at 5.074 eV, with the Fermi level at 5.071. So on the scale with that constant, which isn't the photon's energy, the transitions begin at 307.185 eV. This site stands for Se1.

### Cu, a competing phase

Within 0.02 Å its space group is Fm-3m, and its cell of 1 atom has these vectors in Å, which fix x, y and z: a₁ = (0.0000, 1.7804, 1.7804); a₂ = (1.7804, 0.0000, 1.7804); a₃ = (1.7804, 1.7804, 0.0000). Each atom's number in VASP's tables for this cell (a supercell has its own), its site and its fractional coordinates are:

```
  1 Cu1   0.00000 0.00000 0.00000
```

| Site | Atoms in the cell | Neighbours (within 1.2 times either atom's nearest, as they are or scaled by covalent radii, with no atom but hydrogen between; a cation among anions lists only those) |
| --- | --- | --- |
| Cu1 | 1 | 12 Cu at 2.52 Å |

Its holes are made in a supercell of 27 atoms, in which a hole's images lie at least 7.6 Å away. It has no gap, so the electron stays in the cell, at the Fermi level.

A hole in Cu1's 1s shell, on a 5×5×5 mesh. The settings with the hole are below, and then the last cycles without it and with it.

```
ENCUT = 450
LREAL = Auto
NBANDS = 161
ISMEAR = 0
SIGMA = 0.1
METAGGA = R2SCAN
ICORELEVEL = 2
CLNT = 1
CLN = 1
CLL = 0
CLZ = 1
NELECT = 298.0

       N       E                     dE             d eps       ncg     rms          rms(c)
DAV:  11    -0.292222720376E+03    0.23418E-05   -0.28841E-04  6286   0.191E-01    0.461E-02
DAV:  12    -0.292222712070E+03    0.83057E-05   -0.53605E-05  3448   0.538E-02
   1 F= -.29222271E+03 E0= -.29220093E+03  d E =-.435569E-01
the core state eigenenergies are
   1-  1s  -8902.4910  2s  -1072.9390  2p   -928.5927  3s   -112.7232  3p    -69.3216

       N       E                     dE             d eps       ncg     rms          rms(c)
DAV:  15    -0.347305175349E+03    0.33092E-04   -0.20165E-05  3403   0.389E-02    0.172E-02
DAV:  16    -0.347305157552E+03    0.17797E-04   -0.10328E-05  3246   0.364E-02
   1 F= -.34730516E+03 E0= -.34727864E+03  d E =-.530389E-01
```

The transitions use 336 bands on a 6×6×6 mesh, and are amplified 3e+06 times. These are VASP's rows round the strongest, with the energy in eV on its own scale and ε₂ along xx, yy and zz, cut of the off-diagonal columns, which aren't used:

```
   8872.444594095066      1.292605111069      1.292605111069      1.292605111069
   8872.468422362834      1.198761932278      1.198761932278      1.198761932278
   8872.492250630601      1.067087458395      1.067087458395      1.067087458395
   8872.516078898369      1.003675984403      1.003675984403      1.003675984403
   8872.539907166136      1.132914255151      1.132914255151      1.132914255151
   8872.563735433903      1.423265251659      1.423265251659      1.423265251659
   8872.587563701671      1.664274622999      1.664274622999      1.664274622999
   8872.611391969440      1.662463772264      1.662463772264      1.662463772264
   8872.635220237207      1.450278600200      1.450278600200      1.450278600200
   8872.659048504975      1.184329989509      1.184329989509      1.184329989509
   8872.682876772742      0.942377245434      0.942377245434      0.942377245434
   8872.706705040509      0.751899349322      0.751899349322      0.751899349322
   8872.730533308277      0.627615598848      0.627615598848      0.627615598848
```

In the strongest row the mean of xx, yy and zz is 1.66, so before any further broadening σ = 8872.6 eV × (1.66/3e+06) × 305 Å³/(ħc = 1973.3 eV Å) = 0.076 Mb, as 1 Å² is 100 Mb. The table's scale differs from the bands' by a constant, and on theirs that row is at 22.15 eV.

With the PAW file's arbitrary constant, the hole changes the energy by (-347.279) − (-292.201) = -55.078 eV, and the lowest empty level is at 7.975 eV, with the Fermi level at 7.993. So on the scale with that constant, which isn't the photon's energy, the transitions begin at -55.095 eV. This site stands for Cu1.

### The spectra

Each is the mean over directions and sites, broadened by a Gaussian of 0.7 eV and a Lorentzian of 0.4 eV. Energies are counted from where the reference's curve first reaches half its greatest height. Two crystals' maxima need not be the same features. So the reference's whole curve is moved, in steps of 0.01 eV up to 4 either way, and scaled, until it fits the other best by least squares, leaving out the last 4 eV. The misfit is the root mean square of what is left, as a share of the curve's own, and the shift is given only where that is under 15%. Transitions are kept up to 20 eV above the lowest empty level, or until bands run out, so an edge with weak low states ends soon after its main peak. A charged cell's images would raise a tightly bound final state by their energy and lower a free one by as much, so they aren't corrected for. The error bar is the largest of the difference between two crystals' image energies, the fit's own uncertainty, taken as half the range of shifts whose misfit is within a tenth of the best, and the spectra's step of 0.05 eV. In S1 these sites' edges stand in for their element's other sites: Cu1 and Cu2 (of 8 sites); Se1 and Se4 (of 4 sites); Br3 and Br11 (of 12 sites); Rb4 and Rb11 (of 12 sites).

#### Cu

The curves' zero, the half height of Cu3Se2's, lies at -52.23 eV on the scale with the file's constant. The cross-sections are in Mb per atom.

| Energy (eV) | Rb3Cu2SeBr3 (S1) | Cu3Se2 | Cu |
| --- | --- | --- | --- |
| -6.35 | 0.000161 | 0 | 0.000165 |
| -6.10 | 0.000203 | 0.0000513 | 0.000194 |
| -5.85 | 0.000245 | 0.0000708 | 0.000228 |
| -5.60 | 0.000289 | 0.0000932 | 0.000272 |
| -5.35 | 0.000338 | 0.00012 | 0.000324 |
| -5.10 | 0.000399 | 0.000151 | 0.000388 |
| -4.85 | 0.000476 | 0.000188 | 0.000469 |
| -4.60 | 0.000579 | 0.000239 | 0.00058 |
| -4.35 | 0.000719 | 0.000319 | 0.000739 |
| -4.10 | 0.000919 | 0.000474 | 0.000992 |
| -3.85 | 0.00123 | 0.000773 | 0.00146 |
| -3.60 | 0.00179 | 0.00122 | 0.00244 |
| -3.35 | 0.00293 | 0.0016 | 0.00439 |
| -3.10 | 0.00544 | 0.00164 | 0.00754 |
| -2.85 | 0.0103 | 0.00144 | 0.0114 |
| -2.60 | 0.0172 | 0.00128 | 0.0148 |
| -2.35 | 0.0228 | 0.00137 | 0.0171 |
| -2.10 | 0.0244 | 0.0018 | 0.018 |
| -1.85 | 0.023 | 0.0027 | 0.0181 |
| -1.60 | 0.0209 | 0.00424 | 0.0185 |
| -1.35 | 0.0188 | 0.00654 | 0.0193 |
| -1.10 | 0.0168 | 0.00956 | 0.0198 |
| -0.85 | 0.0163 | 0.0131 | 0.0196 |
| -0.60 | 0.0189 | 0.0167 | 0.0186 |
| -0.35 | 0.023 | 0.0199 | 0.0177 |
| -0.10 | 0.0244 | 0.0226 | 0.0173 |
| +0.15 | 0.0217 | 0.0246 | 0.0172 |
| +0.40 | 0.0177 | 0.0257 | 0.0167 |
| +0.65 | 0.0152 | 0.0261 | 0.0158 |
| +0.90 | 0.0146 | 0.0261 | 0.0149 |
| +1.15 | 0.0151 | 0.0266 | 0.0143 |
| +1.40 | 0.016 | 0.0285 | 0.0143 |
| +1.65 | 0.0171 | 0.0313 | 0.0147 |
| +1.90 | 0.0185 | 0.0336 | 0.0155 |
| +2.15 | 0.0203 | 0.035 | 0.0166 |
| +2.40 | 0.0228 | 0.0358 | 0.0181 |
| +2.65 | 0.0263 | 0.0364 | 0.0198 |
| +2.90 | 0.0306 | 0.0363 | 0.0211 |
| +3.15 | 0.0345 | 0.035 | 0.0213 |
| +3.40 | 0.0367 | 0.0326 | 0.0205 |
| +3.65 | 0.0375 | 0.0299 | 0.0198 |
| +3.90 | 0.0379 | 0.028 | 0.0199 |
| +4.15 | 0.039 | 0.0278 | 0.0209 |
| +4.40 | 0.0403 | 0.0291 | 0.0222 |
| +4.65 | 0.0412 | 0.0309 | 0.0229 |
| +4.90 | 0.0416 | 0.033 | 0.0229 |
| +5.15 | 0.0421 | 0.035 | 0.0228 |
| +5.40 | 0.0431 | 0.0365 | 0.0231 |
| +5.65 | 0.0442 | 0.0381 | 0.0235 |
| +5.90 | 0.0453 | 0.0403 | 0.0244 |
| +6.15 | 0.0459 | 0.043 | 0.0261 |
| +6.40 | 0.0459 | 0.0455 | 0.0278 |
| +6.65 | 0.0451 | 0.0468 | 0.0286 |
| +6.90 | 0.0439 | 0.0468 | 0.0287 |
| +7.15 | 0.0429 | 0.0462 | 0.0287 |
| +7.40 | 0.0425 | 0.0453 | 0.0293 |
| +7.65 | 0.043 | 0.044 | 0.0308 |
| +7.90 | 0.0438 | 0.0427 | 0.0325 |
| +8.15 | 0.0441 | 0.0417 | 0.0335 |
| +8.40 | 0.0434 | 0.0408 | 0.0337 |
| +8.65 | 0.0418 | 0.0395 | 0.034 |
| +8.90 | 0.0397 | 0.0383 | 0.0354 |
| +9.15 | 0.0378 | 0.0383 | 0.0376 |
| +9.40 | 0.0365 | 0.0398 | 0.0395 |
| +9.65 | 0.0356 | 0.0414 | 0.041 |
| +9.90 | 0.0347 | 0.0419 | 0.0421 |
| +10.15 | 0.0339 | 0.0413 | 0.0425 |
| +10.40 | 0.0333 | 0.0405 | 0.0428 |
| +10.65 | 0.0333 | 0.0397 | 0.0442 |
| +10.90 | 0.0341 | 0.0381 | 0.0466 |
| +11.15 | 0.0348 | 0.0361 | 0.0485 |
| +11.40 | 0.0349 | 0.0352 | 0.0488 |
| +11.65 | 0.0347 | 0.0354 | 0.048 |
| +11.90 | 0.0347 | 0.0359 | 0.0466 |
| +12.15 | 0.0347 | 0.0365 | 0.0453 |
| +12.40 | 0.0348 | 0.0375 | 0.0445 |
| +12.65 | 0.0351 | 0.0381 | 0.0432 |
| +12.90 | 0.0352 | 0.038 | 0.0406 |
| +13.15 | 0.035 | 0.0374 | 0.0377 |
| +13.40 | 0.0349 | 0.037 | 0.0364 |
| +13.65 | 0.0351 | 0.0368 | 0.0365 |
| +13.90 | 0.0355 | 0.0366 | 0.037 |
| +14.15 | 0.0359 | 0.0361 | 0.0376 |
| +14.40 | 0.0364 | 0.0354 | 0.0379 |
| +14.65 | 0.0372 | 0.0343 | 0.0365 |
| +14.90 | 0.0377 | 0.0331 | 0.0337 |
| +15.15 | 0.0379 | 0.0319 | 0.0308 |
| +15.40 | 0.0375 | 0.031 | 0.0288 |
| +15.65 | 0.0366 |  | 0.0276 |
| +15.90 | 0.0353 |  | 0.0273 |

#### Se

The curves' zero, the half height of Cu3Se2's, lies at 310.09 eV on the scale with the file's constant. The cross-sections are in Mb per atom.

| Energy (eV) | Rb3Cu2SeBr3 (S1) | Cu3Se2 |
| --- | --- | --- |
| -5.90 | 0.000304 | 0.0000816 |
| -5.65 | 0.000359 | 0.000108 |
| -5.40 | 0.000423 | 0.000141 |
| -5.15 | 0.000496 | 0.000181 |
| -4.90 | 0.000583 | 0.000236 |
| -4.65 | 0.000694 | 0.000305 |
| -4.40 | 0.000839 | 0.000399 |
| -4.15 | 0.00103 | 0.000548 |
| -3.90 | 0.0013 | 0.000827 |
| -3.65 | 0.0017 | 0.00144 |
| -3.40 | 0.00235 | 0.00272 |
| -3.15 | 0.00356 | 0.00471 |
| -2.90 | 0.00623 | 0.00644 |
| -2.65 | 0.0123 | 0.00662 |
| -2.40 | 0.0235 | 0.00529 |
| -2.15 | 0.0369 | 0.00366 |
| -1.90 | 0.045 | 0.0027 |
| -1.65 | 0.0448 | 0.00261 |
| -1.40 | 0.0398 | 0.00326 |
| -1.15 | 0.0331 | 0.00464 |
| -0.90 | 0.0259 | 0.00692 |
| -0.65 | 0.0202 | 0.0103 |
| -0.40 | 0.0186 | 0.0147 |
| -0.15 | 0.0205 | 0.0196 |
| +0.10 | 0.0229 | 0.0244 |
| +0.35 | 0.023 | 0.0285 |
| +0.60 | 0.0211 | 0.0316 |
| +0.85 | 0.0188 | 0.034 |
| +1.10 | 0.0175 | 0.0356 |
| +1.35 | 0.0173 | 0.0368 |
| +1.60 | 0.0174 | 0.0384 |
| +1.85 | 0.0174 | 0.0408 |
| +2.10 | 0.0171 | 0.0428 |
| +2.35 | 0.0165 | 0.0433 |
| +2.60 | 0.0159 | 0.0422 |
| +2.85 | 0.0157 | 0.0399 |
| +3.10 | 0.0164 | 0.037 |
| +3.35 | 0.0176 | 0.0344 |
| +3.60 | 0.019 | 0.0319 |
| +3.85 | 0.0203 | 0.0294 |
| +4.10 | 0.0215 | 0.0272 |
| +4.35 | 0.0226 | 0.0257 |
| +4.60 | 0.0236 | 0.0247 |
| +4.85 | 0.0244 | 0.0241 |
| +5.10 | 0.0249 | 0.0236 |
| +5.35 | 0.0253 | 0.0233 |
| +5.60 | 0.0258 | 0.0228 |
| +5.85 | 0.0261 | 0.0219 |
| +6.10 | 0.0265 | 0.021 |
| +6.35 | 0.0272 | 0.0206 |
| +6.60 | 0.0281 | 0.0207 |
| +6.85 | 0.0285 | 0.0208 |
| +7.10 | 0.0283 | 0.0209 |
| +7.35 | 0.0276 | 0.0212 |
| +7.60 | 0.0269 | 0.022 |
| +7.85 | 0.0266 | 0.0228 |
| +8.10 | 0.0265 | 0.0235 |
| +8.35 | 0.026 | 0.0241 |
| +8.60 | 0.025 | 0.0244 |
| +8.85 | 0.024 | 0.0239 |
| +9.10 | 0.0232 | 0.0226 |
| +9.35 | 0.0227 | 0.0212 |
| +9.60 | 0.0223 | 0.0206 |
| +9.85 | 0.0219 | 0.0209 |
| +10.10 | 0.0214 | 0.0216 |
| +10.35 | 0.0209 | 0.0221 |
| +10.60 | 0.0209 | 0.022 |
| +10.85 | 0.0212 | 0.0215 |
| +11.10 | 0.0215 | 0.0206 |
| +11.35 | 0.0215 | 0.0193 |
| +11.60 | 0.0213 | 0.018 |
| +11.85 | 0.021 | 0.0175 |
| +12.10 | 0.0209 | 0.0179 |
| +12.35 | 0.0207 | 0.0186 |
| +12.60 | 0.0205 | 0.0198 |
| +12.85 | 0.0206 | 0.0212 |
| +13.10 | 0.0208 | 0.0223 |
| +13.35 | 0.0207 | 0.023 |
| +13.60 | 0.0204 | 0.0233 |
| +13.85 | 0.0202 | 0.0235 |
| +14.10 | 0.02 | 0.0236 |
| +14.35 | 0.0197 | 0.0236 |
| +14.60 | 0.0196 | 0.0231 |
| +14.85 | 0.0197 | 0.0221 |
| +15.10 | 0.0198 | 0.0208 |
| +15.35 | 0.0197 | 0.0193 |
| +15.60 | 0.0194 | 0.0182 |
| +15.85 | 0.019 | 0.0175 |
| +16.10 | 0.0188 |  |
| +16.35 | 0.0186 |  |

#### Br

The curves' zero, the half height of RbBr's, lies at 298.17 eV on the scale with the file's constant. The cross-sections are in Mb per atom.

| Energy (eV) | Rb3Cu2SeBr3 (S1) | RbBr |
| --- | --- | --- |
| -6.00 | 0.0000457 | 0 |
| -5.75 | 0.0000798 | 0 |
| -5.50 | 0.000107 | 0 |
| -5.25 | 0.000131 | 0.0000645 |
| -5.00 | 0.000157 | 0.0000962 |
| -4.75 | 0.000186 | 0.000122 |
| -4.50 | 0.000216 | 0.000147 |
| -4.25 | 0.00025 | 0.000173 |
| -4.00 | 0.00029 | 0.000202 |
| -3.75 | 0.000341 | 0.000231 |
| -3.50 | 0.000409 | 0.000262 |
| -3.25 | 0.000512 | 0.000301 |
| -3.00 | 0.000683 | 0.000351 |
| -2.75 | 0.000948 | 0.000419 |
| -2.50 | 0.00129 | 0.00051 |
| -2.25 | 0.00161 | 0.000625 |
| -2.00 | 0.00193 | 0.000777 |
| -1.75 | 0.00237 | 0.000993 |
| -1.50 | 0.00313 | 0.00132 |
| -1.25 | 0.0047 | 0.00183 |
| -1.00 | 0.00813 | 0.00265 |
| -0.75 | 0.0144 | 0.00414 |
| -0.50 | 0.0229 | 0.00718 |
| -0.25 | 0.0315 | 0.0125 |
| +0.00 | 0.0365 | 0.0199 |
| +0.25 | 0.0353 | 0.0283 |
| +0.50 | 0.03 | 0.0357 |
| +0.75 | 0.025 | 0.038 |
| +1.00 | 0.0213 | 0.034 |
| +1.25 | 0.0183 | 0.0276 |
| +1.50 | 0.0157 | 0.0222 |
| +1.75 | 0.0142 | 0.0179 |
| +2.00 | 0.0144 | 0.0142 |
| +2.25 | 0.0166 | 0.012 |
| +2.50 | 0.021 | 0.0128 |
| +2.75 | 0.0265 | 0.0166 |
| +3.00 | 0.0309 | 0.0222 |
| +3.25 | 0.0316 | 0.0273 |
| +3.50 | 0.0285 | 0.0298 |
| +3.75 | 0.0238 | 0.0291 |
| +4.00 | 0.0202 | 0.0259 |
| +4.25 | 0.019 | 0.0219 |
| +4.50 | 0.0196 | 0.0194 |
| +4.75 | 0.0213 | 0.0199 |
| +5.00 | 0.0227 | 0.0227 |
| +5.25 | 0.0224 | 0.0252 |
| +5.50 | 0.0198 | 0.0252 |
| +5.75 | 0.0163 | 0.0224 |
| +6.00 | 0.0136 | 0.0185 |
| +6.25 | 0.012 | 0.0152 |
| +6.50 | 0.011 | 0.0134 |
| +6.75 | 0.0101 | 0.0121 |
| +7.00 | 0.00919 | 0.0103 |
| +7.25 | 0.00864 | 0.00819 |
| +7.50 | 0.00866 | 0.00672 |
| +7.75 | 0.00954 | 0.00662 |
| +8.00 | 0.0117 | 0.00801 |
| +8.25 | 0.0153 | 0.011 |
| +8.50 | 0.0198 | 0.0152 |
| +8.75 | 0.0233 | 0.0193 |
| +9.00 | 0.024 | 0.0218 |
| +9.25 | 0.0223 | 0.0223 |
| +9.50 | 0.0199 | 0.0216 |
| +9.75 | 0.0181 | 0.0201 |
| +10.00 | 0.017 | 0.0183 |
| +10.25 | 0.0164 | 0.0169 |
| +10.50 | 0.0159 | 0.0161 |
| +10.75 | 0.0156 | 0.016 |
| +11.00 | 0.0157 | 0.0162 |
| +11.25 | 0.0164 | 0.0169 |
| +11.50 | 0.0177 | 0.0181 |
| +11.75 | 0.0186 | 0.019 |
| +12.00 | 0.019 | 0.0188 |
| +12.25 | 0.019 | 0.0177 |
| +12.50 | 0.019 | 0.0168 |
| +12.75 | 0.019 | 0.0164 |
| +13.00 | 0.0191 | 0.0166 |
| +13.25 | 0.0192 | 0.0179 |
| +13.50 | 0.0194 | 0.02 |
| +13.75 | 0.0193 | 0.022 |
| +14.00 | 0.019 | 0.0225 |
| +14.25 | 0.0182 | 0.021 |
| +14.50 | 0.0173 | 0.0184 |
| +14.75 | 0.0168 | 0.0161 |
| +15.00 | 0.0168 | 0.0153 |
| +15.25 | 0.0171 | 0.0156 |
| +15.50 | 0.0178 | 0.0163 |
| +15.75 | 0.0187 | 0.0169 |
| +16.00 |  | 0.0175 |
| +16.25 |  | 0.0185 |
| +16.50 |  | 0.0201 |
| +16.75 |  | 0.0223 |
| +17.00 |  | 0.0248 |
| +17.25 |  | 0.0269 |

#### Rb

The curves' zero, the half height of RbBr's, lies at 275.83 eV on the scale with the file's constant. The cross-sections are in Mb per atom.

| Energy (eV) | Rb3Cu2SeBr3 (S1) | RbBr |
| --- | --- | --- |
| -6.00 | 0.0000431 | 0 |
| -5.75 | 0.0000605 | 0 |
| -5.50 | 0.0000764 | 0.0000351 |
| -5.25 | 0.000091 | 0.000057 |
| -5.00 | 0.000105 | 0.0000738 |
| -4.75 | 0.00012 | 0.0000862 |
| -4.50 | 0.000138 | 0.0000985 |
| -4.25 | 0.00016 | 0.000113 |
| -4.00 | 0.000186 | 0.000129 |
| -3.75 | 0.00022 | 0.000148 |
| -3.50 | 0.000265 | 0.00017 |
| -3.25 | 0.000338 | 0.000198 |
| -3.00 | 0.00044 | 0.000239 |
| -2.75 | 0.000582 | 0.000304 |
| -2.50 | 0.000779 | 0.000378 |
| -2.25 | 0.00103 | 0.000469 |
| -2.00 | 0.00135 | 0.000589 |
| -1.75 | 0.00182 | 0.000763 |
| -1.50 | 0.00268 | 0.00102 |
| -1.25 | 0.00448 | 0.00143 |
| -1.00 | 0.00793 | 0.00214 |
| -0.75 | 0.0131 | 0.00359 |
| -0.50 | 0.0187 | 0.00644 |
| -0.25 | 0.0223 | 0.011 |
| +0.00 | 0.022 | 0.0169 |
| +0.25 | 0.0187 | 0.0224 |
| +0.50 | 0.0147 | 0.0242 |
| +0.75 | 0.0115 | 0.021 |
| +1.00 | 0.00959 | 0.0155 |
| +1.25 | 0.00902 | 0.0111 |
| +1.50 | 0.00961 | 0.00886 |
| +1.75 | 0.0114 | 0.00815 |
| +2.00 | 0.0149 | 0.00846 |
| +2.25 | 0.0208 | 0.0102 |
| +2.50 | 0.0277 | 0.0145 |
| +2.75 | 0.0318 | 0.0215 |
| +3.00 | 0.0305 | 0.0286 |
| +3.25 | 0.0255 | 0.0316 |
| +3.50 | 0.0204 | 0.0296 |
| +3.75 | 0.017 | 0.0249 |
| +4.00 | 0.0157 | 0.02 |
| +4.25 | 0.0159 | 0.0163 |
| +4.50 | 0.0168 | 0.0148 |
| +4.75 | 0.0182 | 0.0156 |
| +5.00 | 0.0199 | 0.0176 |
| +5.25 | 0.0214 | 0.0195 |
| +5.50 | 0.0219 | 0.0213 |
| +5.75 | 0.0213 | 0.0232 |
| +6.00 | 0.0196 | 0.0241 |
| +6.25 | 0.0173 | 0.0228 |
| +6.50 | 0.015 | 0.0198 |
| +6.75 | 0.0135 | 0.0162 |
| +7.00 | 0.0129 | 0.0133 |
| +7.25 | 0.0133 | 0.0119 |
| +7.50 | 0.0139 | 0.0121 |
| +7.75 | 0.014 | 0.0133 |
| +8.00 | 0.0131 | 0.0141 |
| +8.25 | 0.0118 | 0.0139 |
| +8.50 | 0.0109 | 0.0132 |
| +8.75 | 0.0105 | 0.0126 |
| +9.00 | 0.0102 | 0.0121 |
| +9.25 | 0.00989 | 0.0114 |
| +9.50 | 0.00963 | 0.0105 |
| +9.75 | 0.00944 | 0.00958 |
| +10.00 | 0.00917 | 0.00876 |
| +10.25 | 0.00879 | 0.00817 |
| +10.50 | 0.00847 | 0.00799 |
| +10.75 | 0.00846 | 0.00839 |
| +11.00 | 0.00886 | 0.00921 |
| +11.25 | 0.00958 | 0.0102 |
| +11.50 | 0.0104 | 0.0111 |
| +11.75 | 0.0111 | 0.0112 |
| +12.00 | 0.0113 | 0.0102 |
| +12.25 | 0.0111 | 0.00893 |
| +12.50 | 0.0112 | 0.00824 |
| +12.75 | 0.0118 | 0.00824 |
| +13.00 | 0.0124 | 0.00874 |
| +13.25 | 0.0129 | 0.00975 |
| +13.50 | 0.0136 | 0.0112 |
| +13.75 | 0.0146 | 0.0127 |
| +14.00 | 0.0162 | 0.0142 |
| +14.25 | 0.0182 | 0.0158 |
| +14.50 | 0.0203 | 0.0177 |
| +14.75 | 0.0223 | 0.0201 |
| +15.00 | 0.0239 | 0.0228 |
| +15.25 | 0.0247 | 0.025 |
| +15.50 | 0.0239 | 0.0257 |
| +15.75 | 0.022 | 0.0249 |
| +16.00 |  | 0.0237 |
| +16.25 |  | 0.0224 |
| +16.50 |  | 0.021 |
| +16.75 |  | 0.0194 |
| +17.00 |  | 0.0181 |

| Element | Phase | Fitted shift (eV) | The fit's uncertainty (eV) | Difference of image energies (eV) |
| --- | --- | --- | --- | --- |
| Br | Rb3Cu2SeBr3 (S1) | -0.50 | 0.07 | 0.70 |
| Rb | Rb3Cu2SeBr3 (S1) | -0.52 | 0.05 | 0.70 |

| Element | Phase | Reference | Up to five most prominent maxima, in eV (height in Mb) | Misfit to the reference (%) | Shift that aligns them (eV) |
| --- | --- | --- | --- | --- | --- |
| Cu | Rb3Cu2SeBr3 (S1) | Cu3Se2 | -2.1 (0.0244), -0.2 (0.0245), +6.2 (0.046), +8.1 (0.0442), +15.1 (0.0379) | 20.6 | shapes differ |
| Cu | Cu3Se2 | Cu3Se2 | +2.7 (0.0365), +6.8 (0.0469), +9.8 (0.0419), +12.7 (0.0381) | the reference |  |
| Cu | Cu | Cu3Se2 | -1.0 (0.0199), +3.0 (0.0214), +11.3 (0.0489), +14.3 (0.038) | 33.4 | shapes differ |
| Se | Rb3Cu2SeBr3 (S1) | Cu3Se2 | -1.8 (0.0458), +0.2 (0.0233), +6.9 (0.0285) | 33.1 | shapes differ |
| Se | Cu3Se2 | Cu3Se2 | -2.8 (0.00677), +2.3 (0.0433), +8.6 (0.0244), +10.4 (0.0221), +14.2 (0.0237) | the reference |  |
| Br | Rb3Cu2SeBr3 (S1) | RbBr | +0.0 (0.0367), +3.1 (0.0319), +5.1 (0.0229), +8.9 (0.0241), +13.6 (0.0194) | 9.9 | -0.50 ± 0.70 |
| Br | RbBr | RbBr | +0.7 (0.0381), +3.5 (0.0299), +5.3 (0.0256), +9.2 (0.0224), +13.9 (0.0225) | the reference |  |
| Rb | Rb3Cu2SeBr3 (S1) | RbBr | -0.2 (0.0226), +2.8 (0.032), +5.5 (0.0219), +7.6 (0.0141), +15.2 (0.0247) | 8.4 | -0.52 ± 0.70 |
| Rb | RbBr | RbBr | +0.4 (0.0242), +3.2 (0.0316), +6.0 (0.0241), +11.6 (0.0113), +15.4 (0.0257) | the reference |  |

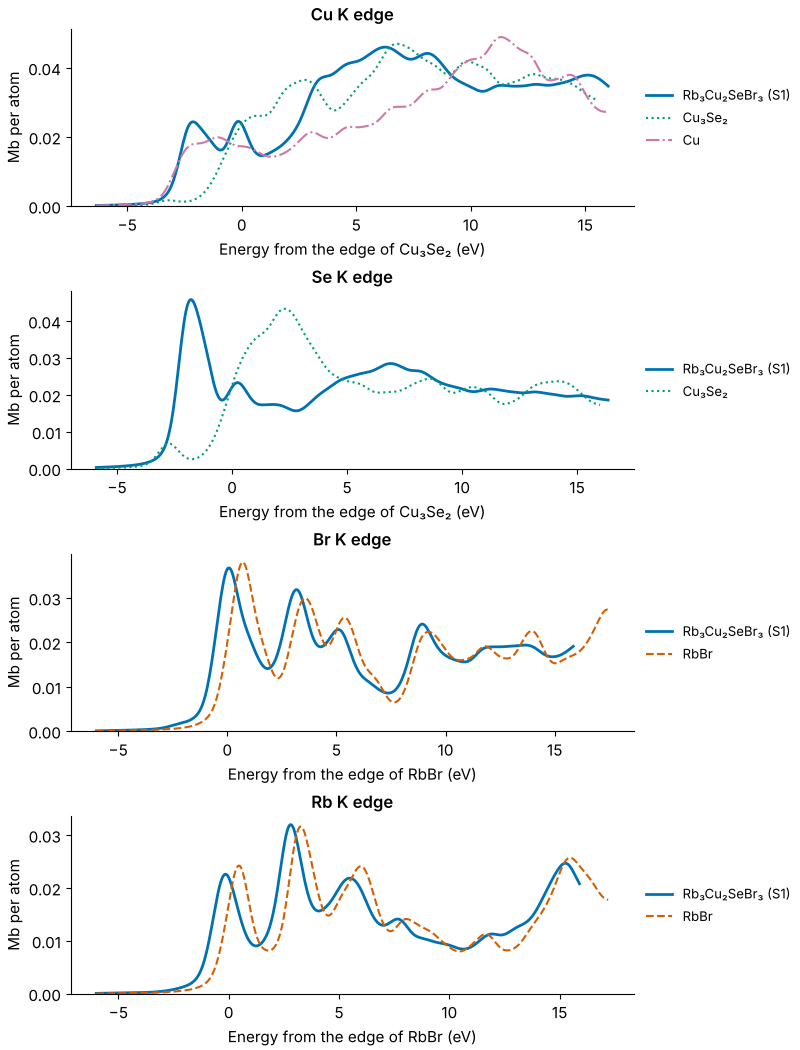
The K edges of a powder of Rb3Cu2SeBr3 (S1) and of its competing phases, with a whole core hole, in r²SCAN. Lines are broadened by a Gaussian of 0.7 eV and a Lorentzian of 0.4 eV. The hole's lifetime isn't included, and would blur a heavy element's edge much more.

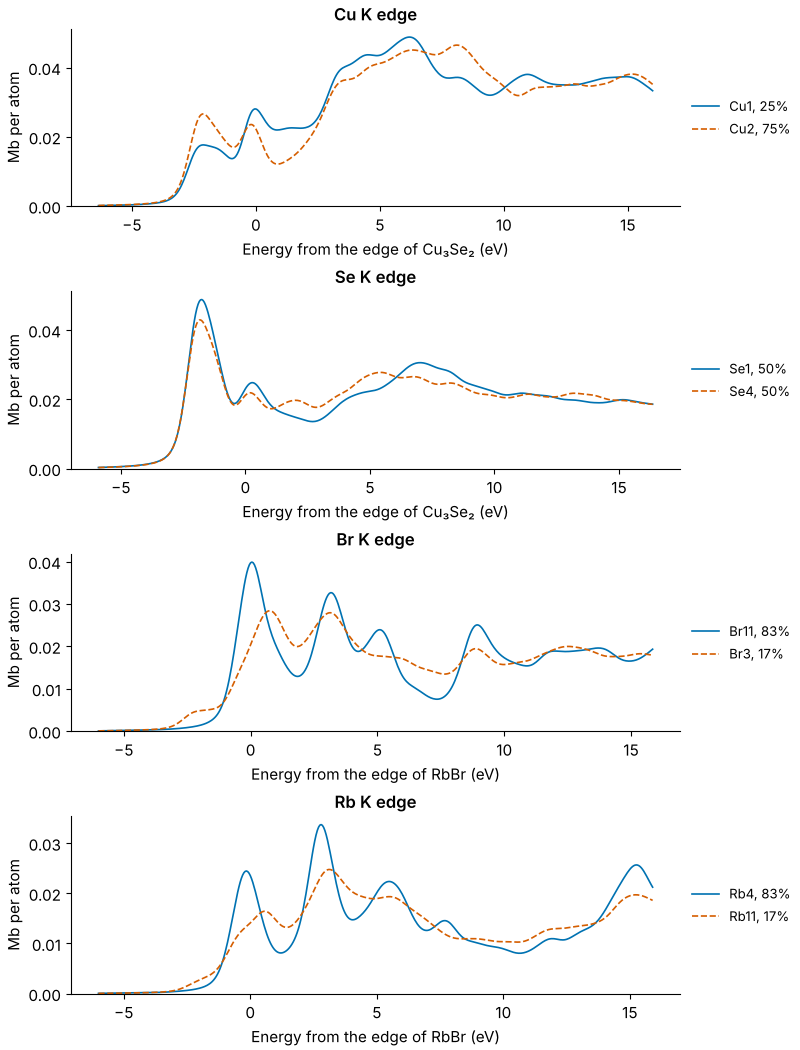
The K edges of single sites of Rb3Cu2SeBr3 (S1), each with the share of the element's atoms that it stands for.


Each is the whole time from the start to the converged result. Like runs can differ several times over from one machine to another.

```
```

## Surface energies, cleavage and equilibrium shape of Rb₃Cu₂SeBr₃, polymorph S1

### Set-up

The slabs are cut from polymorph S1, as DFT relaxed it. Miller indices refer to the conventional P1 cell with a = 4.775, b = 6.845 and c = 36.320 Å, α = 90.0°, β = 91.4° and γ = 90.0°.

A face's energy γ is what it costs to make a unit of its area, found from a slab with two faces: γ = (E_slab − N e_crystal)/2A, where the slab has N atoms and A is the area of one side. It sets which faces a crystal shows, where it cleaves, and how much small particles or thin films pay for their surface.

The many faces and cuts are ranked first in PET-MAD, an open machine-learned potential trained on r²SCAN, with the D3 dispersion correction added. The faces tried are the lattice's densest planes and those whose planes of atoms lie furthest apart. Each is cut between every two planes of atoms, through a plane whose atoms can be shared between the two sides, and along the path that breaks the weakest bonds, which needn't be flat. Every slab has the crystal's own composition. The lowest cuts are relaxed with their middle held, first in their own symmetry and then after a random shake of 0.1 Å.

### The ranking in PET-MAD

| Face | Spacing of lattice planes (Å) | Widest empty space between planes of atoms (Å) | Faces of its kind, with their opposites |
| --- | --- | --- | --- |
| (001) | 36.31 | 2.42 | 2 |
| (010) | 6.84 | 1.36 | 2 |
| (011) | 6.73 | 0.46 | 2 |
| (0 1 −1) | 6.73 | 0.46 | 2 |
| (012) | 6.41 | 0.36 | 2 |
| (0 1 −2) | 6.41 | 0.36 | 2 |
| (013) | 5.96 | 0.54 | 2 |
| (0 1 −3) | 5.96 | 0.54 | 2 |
| (0 1 −4) | 5.47 | 0.45 | 2 |
| (014) | 5.46 | 0.44 | 2 |
| (107) | 3.47 | 1.19 | 2 |
| (1 0 −7) | 3.56 | 0.97 | 2 |
| (1 0 −4) | 4.27 | 0.86 | 2 |

For the cuts that were relaxed the program returned the following, with energies in J/m². Each relaxation has at most 90 steps, and a shake is kept only if it gains over 0.02 J/m² and 4%. A result is rejected if an atom moves over 3 Å, atoms come too close, the slab swells by 2.4 Å or its surface energy falls below −0.03 J/m², which may also drop a real reconstruction. Broken bonds are counted for one surface cell, whose area is given. A bond's cutoff is put in the widest gap among that pair's distances in the crystal, between 1.15 and 1.4 times the shortest, which gives 3.14 Å for Cu–Br, 4.23 Å for Rb–Br, 2.94 Å for Cu–Se and 4.38 Å for Rb–Se.

| Face | Atoms | Area (Å²) | Like sides | Broken bonds | Largest move (Å) | As cut | Relaxed | Shaken |
| --- | --- | --- | --- | --- | --- | --- | --- | --- |
| (1 0 −7) | 108 | 333.7 | no | 4 Cu–Se, 2 Rb–Se, 22 Rb–Br | 2.70 | 0.354 | 0.256 | 0.256 |
| (001) | 72 | 65.4 | no | 8 Rb–Br | 0.11 | 0.270 | 0.265 | 0.265 |
| (001) | 72 | 65.4 | no | 8 Rb–Br | 0.10 | 0.270 | 0.265 | 0.265 |
| (001) | 72 | 65.4 | no | 8 Rb–Br | 0.10 | 0.270 | 0.265 | 0.265 |
| (001) | 72 | 65.4 | no | 8 Rb–Br | 0.10 | 0.270 | 0.265 | 0.265 |
| (107) | 108 | 342.0 | no | 4 Cu–Se, 4 Rb–Se, 22 Rb–Br | 1.23 | 0.351 | 0.279 | 0.279 |
| (010) | 144 | 346.7 | no | 4 Cu–Se, 2 Rb–Se, 24 Rb–Br | 2.71 | 0.373 | 0.290 | 0.290 |
| (010) | 144 | 346.7 | no | 4 Cu–Se, 2 Rb–Se, 24 Rb–Br | 2.73 | 0.373 | 0.291 | 0.291 |
| (1 0 −7) | 108 | 333.7 | no | 4 Cu–Se, 3 Rb–Se, 1 Cu–Br, 22 Rb–Br | 1.89 | 0.376 | 0.308 (cut to 40 steps, as more were rejected) | rejected |
| (001) | 36 | 32.7 | no | 4 Rb–Br | 0.07 | 0.314 | 0.309 | 0.309 |
| (001) | 36 | 32.7 | no | 4 Rb–Br | 0.06 | 0.314 | 0.309 | 0.309 |
| (001) | 36 | 32.7 | no | 4 Rb–Br | 0.09 | 0.315 | 0.309 | 0.309 |
| (1 0 −7) | 108 | 333.7 | no | 2 Rb–Se, 26 Rb–Br, 4 Cu–Se | 1.84 | 0.380 | 0.312 | 0.312 |
| (107) | 108 | 342.0 | no | 4 Cu–Se, 4 Rb–Se, 26 Rb–Br | 1.17 | 0.350 | 0.313 | 0.313 |
| (107) | 108 | 342.0 | no | 4 Cu–Se, 4 Rb–Se, 26 Rb–Br | 1.17 | 0.350 | 0.313 | 0.313 |
| (107) | 108 | 342.0 | no | 4 Cu–Se, 7 Rb–Se, 22 Rb–Br, 1 Cu–Br | 1.43 | 0.356 | 0.315 | 0.315 |
| (010) | 72 | 173.4 | no | 2 Rb–Se, 12 Rb–Br, 2 Cu–Se | 1.65 | 0.380 | 0.327 | 0.327 |
| (010) | 72 | 173.4 | no | 2 Cu–Se, 1 Rb–Se, 12 Rb–Br | 1.96 | 0.372 | 0.331 | 0.331 |
| (010) | 72 | 173.4 | no | 2 Cu–Se, 1 Rb–Se, 12 Rb–Br | 1.97 | 0.372 | 0.332 | 0.332 |
| (0 1 −1) | 144 | 352.8 | no | 28 Rb–Br, 4 Cu–Se, 2 Rb–Se | 1.67 | 0.397 | 0.339 | 0.339 |
| (011) | 144 | 352.8 | no | 28 Rb–Br, 4 Cu–Se, 2 Rb–Se | 1.65 | 0.397 | 0.339 | 0.339 |
| (1 0 −4) | 108 | 278.0 | no | 22 Rb–Br, 4 Cu–Se, 2 Rb–Se | 1.77 | 0.429 | 0.341 | 0.341 |
| (1 0 −4) | 108 | 278.0 | no | 22 Rb–Br, 4 Cu–Se, 2 Rb–Se | 1.76 | 0.429 | 0.341 | 0.341 |
| (0 1 −1) | 144 | 352.8 | no | 28 Rb–Br, 4 Cu–Se, 2 Rb–Se | 1.61 | 0.397 | 0.343 | 0.343 |
| (011) | 144 | 352.8 | no | 28 Rb–Br, 4 Cu–Se, 2 Rb–Se | 1.60 | 0.397 | 0.343 | 0.343 |
| (1 0 −4) | 108 | 278.0 | no | 2 Cu–Br, 4 Cu–Se, 22 Rb–Br, 2 Rb–Se | 2.57 | 0.464 | 0.346 | 0.346 |
| (011) | 72 | 176.4 | no | 14 Rb–Br, 2 Cu–Se, 1 Rb–Se | 1.96 | 0.450 | 0.364 | 0.363 |
| (0 1 −1) | 72 | 176.4 | no | 14 Rb–Br, 2 Cu–Se, 1 Rb–Se | 1.99 | 0.450 | 0.364 | 0.364 |
| (1 0 −4) | 108 | 278.0 | no | 4 Cu–Se, 2 Rb–Se, 22 Rb–Br | 1.75 | 0.427 | 0.382 | 0.382 |
| (0 1 −2) | 72 | 185.3 | no | 18 Rb–Br, 2 Cu–Se, 1 Rb–Se | 2.40 | 0.530 | 0.420 | 0.420 |
| (0 1 −2) | 144 | 370.6 | no | 32 Rb–Br, 6 Rb–Se, 4 Cu–Se | 1.40 | 0.525 | 0.424 | 0.424 |
| (0 1 −2) | 72 | 185.3 | no | 16 Rb–Br, 3 Rb–Se, 2 Cu–Se | 1.40 | 0.525 | 0.424 | 0.424 |
| (012) | 144 | 370.6 | no | 6 Rb–Se, 32 Rb–Br, 4 Cu–Se | 1.41 | 0.526 | 0.424 | 0.424 |
| (012) | 72 | 185.3 | no | 3 Rb–Se, 16 Rb–Br, 2 Cu–Se | 1.41 | 0.526 | 0.424 | 0.425 |
| (0 1 −3) | 144 | 398.3 | no | 40 Rb–Br, 4 Cu–Se, 6 Rb–Se | 1.74 | 0.548 | 0.427 | 0.427 |
| (013) | 144 | 398.3 | no | 40 Rb–Br, 4 Cu–Se, 6 Rb–Se | 1.72 | 0.549 | 0.427 | 0.427 |
| (0 1 −3) | 144 | 398.3 | no | 40 Rb–Br, 4 Cu–Se, 6 Rb–Se | 1.39 | 0.537 | 0.435 | 0.435 |
| (013) | 144 | 398.3 | no | 40 Rb–Br, 4 Cu–Se, 6 Rb–Se | 1.39 | 0.537 | 0.436 | 0.435 |
| (0 1 −2) | 72 | 185.3 | no | 14 Rb–Br, 2 Cu–Se, 4 Rb–Se, 1 Cu–Br | 1.80 | 0.505 | 0.439 | 0.439 |
| (012) | 144 | 370.6 | no | 36 Rb–Br, 4 Cu–Se, 2 Rb–Se | 1.61 | 0.562 | 0.457 | 0.457 |
| (0 1 −2) | 72 | 185.3 | no | 18 Rb–Br, 2 Cu–Se, 1 Rb–Se | 0.84 | 0.531 | 0.458 | 0.455 |
| (0 1 −2) | 144 | 370.6 | no | 36 Rb–Br, 4 Cu–Se, 2 Rb–Se | 1.65 | 0.554 | 0.462 | 0.454 |
| (012) | 144 | 370.6 | no | 36 Rb–Br, 4 Cu–Se, 2 Rb–Se | 1.64 | 0.554 | 0.463 | 0.463 |
| (012) | 72 | 185.3 | no | 18 Rb–Br, 2 Cu–Se, 1 Rb–Se | 2.75 | 0.554 | 0.479 | 0.479 |
| (014) | 144 | 434.3 | no | 48 Rb–Br, 4 Cu–Se, 6 Rb–Se | 2.94 | 0.607 | 0.482 (cut to 40 steps, as more were rejected) | rejected |
| (0 1 −4) | 144 | 434.3 | no | 48 Rb–Br, 4 Cu–Se, 6 Rb–Se | 2.92 | 0.609 | 0.482 (cut to 40 steps, as more were rejected) | rejected |
| (014) | 144 | 434.3 | no | 48 Rb–Br, 4 Cu–Se, 6 Rb–Se | 1.14 | 0.605 | 0.494 (cut to 15 steps, as more were rejected) | rejected |
| (0 1 −4) | 144 | 434.3 | no | 48 Rb–Br, 4 Cu–Se, 6 Rb–Se | 1.15 | 0.606 | 0.495 (cut to 15 steps, as more were rejected) | rejected |

A face's best cut is its lowest, though a tie within 5% goes to one with like sides, and then to the one with fewest atoms.

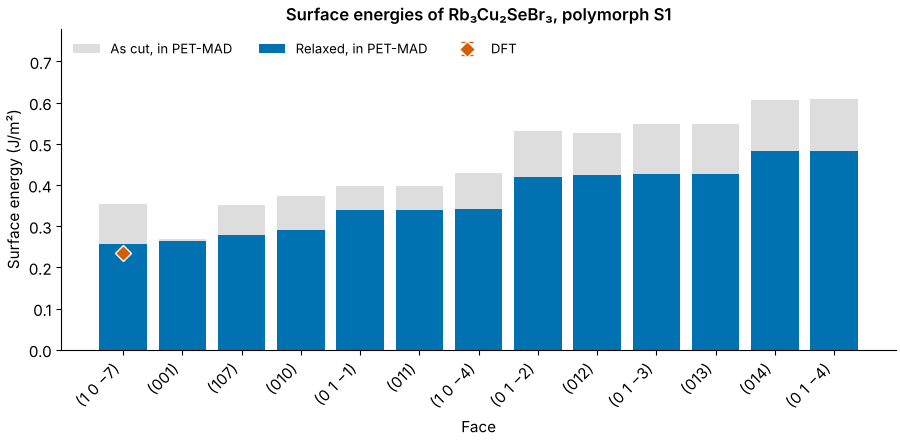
The energy of each face's best cut, before and after relaxing in PET-MAD, and in DFT for the faces that were run there, with their numerical errors where those are larger than the markers.

### The equilibrium shape

By Wulff's construction, the shape of least surface energy for its volume has each face at a distance from the centre in proportion to its γ. A face whose plane lies outside the others' doesn't appear. Where a slab's sides differ, both get their mean energy.

| Face | γ (J/m²) | Share of the area |
| --- | --- | --- |
| (1 0 −7) | 0.256 | 28% |
| (001) | 0.265 | 17% |
| (107) | 0.279 | 24% |
| (010) | 0.290 | 31% |
| (0 1 −1) | 0.339 | none |
| (011) | 0.339 | none |
| (1 0 −4) | 0.341 | none |
| (0 1 −2) | 0.420 | none |
| (012) | 0.424 | none |
| (0 1 −3) | 0.427 | none |
| (013) | 0.427 | none |
| (014) | 0.482 | none |
| (0 1 −4) | 0.482 | none |

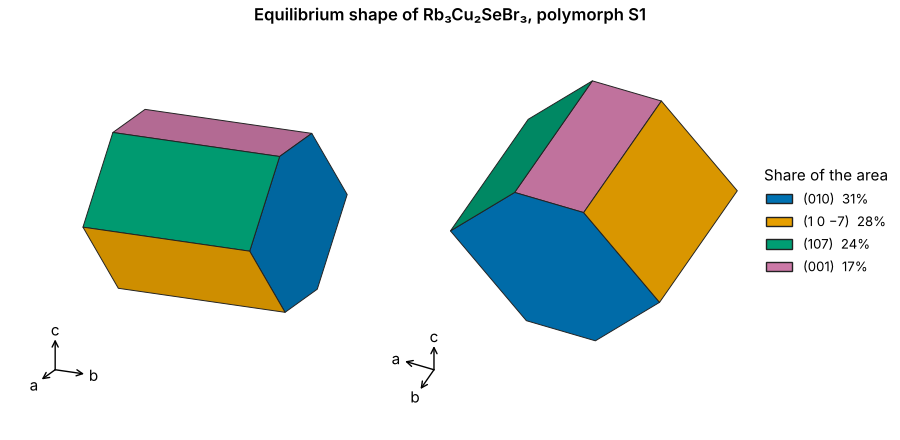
The equilibrium shape by Wulff's construction from PET-MAD's surface energies, seen from two directions. Faces that symmetry makes equal share a colour with their opposites, and the arrows are the cell's edges.

The mean over the area is Σ share × γ = 0.273 J/m², and the faces' spread about it is 5% of that. With the distances in units of γ, the shape has an area of 1.621 and a volume of 0.1478, so its shape factor A/V^(2/3) is 5.80, against (36π)^(1/3) = 4.84 for a sphere. The crystal has 32.96 Å³ an atom, so a particle whose volume is that of a cube of side L has a surface energy per atom of 17.07 meV/Å² × 5.80 × 32.96 Å³/L, which is 65 meV for 5 nm, 16 meV for 20 nm and 3 meV for 100 nm.

### Slabs in DFT

The face (1 0 −7) is calculated in r²SCAN+rVV10, in VASP with a 600 eV cutoff. Each run starts from PET-MAD's slab. After each DFT point, the next geometry is the least of PET-MAD's energy with its slope corrected to DFT's forces, within 0.2 Å.

#### The (1 0 −7) face

The slab has 108 atoms in 3 repeats of the crystal, and as cut is 9.7 Å thick between its outermost atoms, with 15.9 Å of vacuum. Its surface cell is 6.845 by 48.749 Å at 90.0°, with an area of 333.71 Å², and its k-mesh is 4×1×1. The cut breaks 4 Cu–Se bonds, 2 Rb–Se bonds and 22 Rb–Br bonds in each surface cell. For speed the projectors are applied in real space, here and in the crystal's run. Its two sides differ, so a dipole correction is applied, and the energy is the mean of the two. The 36 atoms nearest the middle are held.

The crystal itself is calculated first, in a cell with the same surface vectors and a 4×1×7 mesh, so that errors of the mesh cancel. VASP printed:

```
  FREE ENERGIE OF THE ION-ELECTRON SYSTEM (eV)
  ---------------------------------------------------
  free  energy   TOTEN  =      -536.67174234 eV

  energy  without entropy=     -536.67174234  energy(sigma->0) =     -536.67174234

 POSITION                                       TOTAL-FORCE (eV/Angst)
 -----------------------------------------------------------------------------------
      3.45035     43.55101      0.66940         0.002572      0.012418     -0.012161
      0.11727     49.43968      1.85187         0.005052      0.005899     -0.011078
      2.34967     48.28456      2.56907        -0.019660      0.000399     -0.010363
      0.02929      3.15818      2.88575         0.001680     -0.013200      0.007781
      3.53887     46.02362      1.70146         0.004687     -0.016987      0.015542
      4.90336     48.37283      3.07249         0.007367      0.008664     -0.000194
      5.77456     47.17390      0.98761        -0.027242     -0.000818      0.009760
      1.47877     47.08290      0.48374         0.012990      0.002736      0.004108
      1.54624     44.89180      1.21002         0.032810     -0.024027     -0.017939
      4.96860     50.56457      2.34705         0.026283      0.000979      0.004838
      5.45767     46.10179      3.05961        -0.017077     -0.001089      0.007705
      2.03729      0.60537      0.49454        -0.019972     -0.013626     -0.022196
      6.72380     11.45999      1.29602         0.008727      0.002235     -0.013053
      6.73115     18.25460      1.55898        -0.003029     -0.000049      0.010725
      3.28362     41.93182      2.52040        -0.003021      0.002136      0.010820
      3.30004     35.23886      2.23878         0.000914      0.005060     -0.001121
      6.73213     25.08066      1.84247        -0.008926     -0.003973     -0.003403
      6.70790      4.76803      1.02471        -0.000114      0.015063     -0.009580
      3.30562     14.76647      1.39164        -0.002468     -0.002469      0.005808
      3.30936     21.61894      1.68741        -0.001854     -0.008558      0.007866
      6.71601     38.84265      2.47374        -0.000376      0.000833      0.003289
      6.72757     31.93347      2.14036         0.009645      0.008382      0.001574
      3.30796     28.44411      1.97088        -0.003550      0.004564      0.003848
      3.29391      7.85777      1.06412        -0.001151      0.008993      0.001738
      6.73099     28.50159      1.98835        -0.000539      0.003600     -0.002913
      6.72878     14.85034      1.42322        -0.000306     -0.004217      0.002536
      3.29346     38.62012      2.36302        -0.000755      0.004648      0.001273
      6.73250     21.66370      1.69868        -0.000478     -0.005401      0.005004
      6.71682      8.07988      1.17644        -0.000743      0.001788     -0.005743
      3.25303      4.36366      0.86811         0.000156      0.012820     -0.005441
      3.30525     31.84873      2.10856        -0.000437      0.003508     -0.000090
      3.30871     18.19837      1.54209        -0.000353     -0.006138      0.006825
      6.72310     35.37352      2.29844        -0.000367      0.000232     -0.000807
      3.30972     25.03556      1.83087        -0.000288      0.001341      0.000457
      6.67611     42.33505      2.67378         0.000251     -0.008222      0.003913
      3.30136     11.32670      1.23615        -0.000428      0.002474      0.000671
 -----------------------------------------------------------------------------------
    total drift:                               -0.005594     -0.025208     -0.003194
```

Its 36 atoms have −536.6717 eV, or −14.90755 eV each, and its largest force is 0.044 eV/Å. Those leftover forces are taken off the slab's, and the work that they do is added back to its energy, so that only the face moves the atoms.

The slab's point 1:

```
       N       E                     dE             d eps       ncg     rms          rms(c)
DAV:   1    -0.160011133399E+04   -0.16001E+04   -0.47511E-05  2640   0.443E-02    0.186E-01
DAV:   2    -0.160011130794E+04    0.26044E-04   -0.36452E-05  2475   0.334E-02    0.146E-01
DAV:   3    -0.160011122446E+04    0.83477E-04   -0.48704E-05  2580   0.533E-02    0.138E-02
DAV:   4    -0.160011122401E+04    0.45479E-06   -0.10251E-04  3390   0.190E-02    0.198E-02
DAV:   5    -0.160011122490E+04   -0.89352E-06   -0.14972E-05  2490   0.978E-03
   1 F= -.16001112E+04 E0= -.16001112E+04  d E =-.129465E-20

  FREE ENERGIE OF THE ION-ELECTRON SYSTEM (eV)
  ---------------------------------------------------
  free  energy   TOTEN  =     -1600.11122490 eV

  energy  without entropy=    -1600.11122490  energy(sigma->0) =    -1600.11122490

 dipolmoment           0.000000      0.000000     -0.009962 electrons x Angstroem

 POSITION                                       TOTAL-FORCE (eV/Angst)
 -----------------------------------------------------------------------------------
      1.66458     47.50104      7.98674         0.078023     -0.029941      0.064187
      3.41482     44.33231      9.81353        -0.004486      0.108731     -0.025781
      0.89293     46.83181     10.25609         0.067623      0.114259     -0.017218
      3.57625     46.59080      9.16041        -0.121464      0.030174      0.079078
      0.29581      0.70620      9.35219         0.061661      0.066635     -0.038548
      2.75321      0.03610     10.01829        -0.031994     -0.184968      0.031238
      0.01374      3.16011     10.36209         0.002237     -0.049448      0.030644
      5.17728     48.17256     10.43703        -0.047232     -0.029872      0.013999
      1.48040      1.52027     11.50623        -0.091706      0.256813      0.176504
      3.45019     46.73698     11.69189         0.047146      0.069843     -0.168665
      5.77618      1.61128     12.01010         0.024856     -0.085164      0.069496
      3.54050      0.46099     12.72395         0.134074      0.037891     -0.171726
      0.11890      3.87706     12.87436         0.131517     -0.042832      0.181887
      2.35129      2.72194     13.59156         0.030109      0.084631     -0.075354
      0.02912      6.34414     13.90824         0.049490     -0.071669      0.167509
      4.90498      2.81020     14.09498        -0.089748     -0.241025     -0.170681
      1.77636      4.91423     15.15131        -0.074897      0.018713     -0.010006
      3.43494      1.17355     15.24023         0.007662      0.051953     -0.040716
      6.20107      4.27845     15.58528        -0.055810      0.185062     -0.024096
      3.72402      3.63354     16.24715         0.072346     -0.074253      0.037627
      0.17068      6.48017     16.43753        -0.109913     -0.023472     -0.089398
      4.31971      6.25283     15.33725         0.094557     -0.117655      0.027895
      0.02012      8.73204     15.75676        -0.021520     -0.103519      0.021859
      5.09694      5.58033     17.59977         0.077616      0.034445     -0.043359
      2.07965      0.93790      7.89495        -0.042113      0.015291     -0.002015
      1.63692     45.27302      8.51658         0.039567     -0.034743     -0.048471
      5.03591      1.65176      9.81099         0.015623      0.057357     -0.004907
      5.39633     45.86611     10.47948         0.027940     -0.032933      0.062082
      2.03712      3.79134     11.51703         0.004519      0.071594      0.021693
      1.54607     48.07777     12.23251        -0.104522     -0.097849     -0.042748
      4.97023      5.00194     13.36954        -0.093948      0.085146      0.002975
      5.45929      0.53916     14.08209        -0.006638     -0.071799     -0.021919
      1.98422      7.22032     15.10468        -0.009880      0.020560     -0.051915
      1.61541      2.69044     15.79263         0.026431     -0.081266      0.022072
      5.08041      7.80913     17.06914         0.069093      0.054178      0.013249
      5.49860      3.39463     17.71428        -0.048110     -0.001313     -0.022608
      6.60563      4.72811      8.53938        -0.000584      0.028266     -0.027026
      3.23387      7.79519      8.52002        -0.011042      0.039720     -0.013253
      6.69934     11.39723      8.78036        -0.000367      0.041021     -0.005483
      3.28804     14.70065      8.85376        -0.005218      0.057095      0.007877
      6.71849     18.17540      9.02402        -0.000675      0.047281     -0.003107
      3.30149     21.54905      9.14703         0.005127      0.040330      0.003536
      6.72847     25.00614      9.30275         0.007169      0.015471     -0.009378
      3.30499     28.39312      9.43308        -0.003333     -0.010248     -0.009695
      6.73073     31.87834      9.59511         0.001026     -0.038562     -0.008011
      3.33203     35.22252      9.69734         0.005605     -0.038005      0.002041
      6.81593     38.84059      9.90350         0.005382     -0.062901      0.008262
      3.57689     42.02095     10.03678         0.002942     -0.093888      0.014861
      6.70774      7.95400     12.04720        -0.088687      0.082007     -0.121506
      3.29374     11.04374     12.08661         0.028738      0.007512      0.117532
      6.72364     14.64596     12.31851        -0.000890      0.003482     -0.003616
      3.30545     17.95244     12.41413         0.004036      0.007349      0.022402
      6.73098     21.44056     12.58147         0.000689     -0.004039     -0.000205
      3.30920     24.80491     12.70990         0.001645      0.011784      0.009787
      6.73196     28.26662     12.86496         0.003897     -0.011188     -0.005208
      3.30780     31.63008     12.99337        -0.004298      0.003563      0.007068
      6.72741     35.11944     13.16285        -0.004160      0.003103     -0.009938
      3.29988     38.42482     13.26127         0.001981     -0.005102      0.011759
      6.71585     42.02861     13.49623         0.029328     -0.004300     -0.102187
      3.28345     45.11779     13.54289        -0.086010     -0.087082      0.122600
      0.14443     11.05235     15.55759        -0.000504      0.086017     -0.034784
      3.38435     14.23074     15.67568         0.000514      0.062500     -0.004805
      6.75470     17.84901     15.87574         0.016259      0.046632      0.010993
      3.30868     21.19548     15.97656         0.004722      0.036366      0.019581
      6.72986     24.67951     16.13807        -0.002049      0.005766      0.015534
      3.30636     28.06663     16.26995         0.003255     -0.017019      0.009973
      6.72533     31.52335     16.42675         0.000352     -0.038302      0.012100
      3.29465     34.89652     16.54936        -0.005040     -0.041086      0.008346
      6.71126     38.37186     16.72304        -0.014234     -0.048634      0.013067
      3.27567     41.67713     16.79923         0.010261     -0.048085      0.008937
      6.66095     45.27849     17.06244        -0.008413     -0.023123     -0.010494
      3.17968     48.35340     17.06039        -0.006687     -0.015607      0.033389
      3.18095      4.26874      8.24094         0.008173      0.009964      0.020658
      6.66241      8.03678      8.65460         0.001088     -0.063813     -0.007606
      3.27499     11.27454      8.69951        -0.001665     -0.039622      0.007360
      6.71120     14.78926      8.88399         0.000685     -0.046959      0.008552
      3.29587     18.14140      8.99922         0.001586     -0.030837      0.017031
      6.72482     21.59643      9.15966         0.000757     -0.028489      0.018149
      3.30612     24.97467      9.29303         0.000071     -0.004262      0.021696
      6.72821     28.42860      9.44927         0.001557      0.003588      0.021173
      3.30817     31.79054      9.57274         0.004407      0.037970      0.022742
      6.75732     35.29690      9.76116         0.001118      0.033908      0.005539
      3.38871     38.56797      9.87052         0.000182      0.077993     -0.011851
      0.11017     42.35466     10.00929        -0.008078      0.068853      0.011154
      3.25286      7.54963     11.89060        -0.042693      0.020948     -0.082570
      6.71666     11.26584     12.19893         0.026882     -0.019730     -0.095364
      3.30120     14.51267     12.25864         0.004258     -0.033390      0.015250
      6.72862     18.03630     12.44571         0.000699     -0.006447     -0.017704
      3.30855     21.38433     12.56458        -0.001606      0.001745     -0.003548
      6.73234     24.84967     12.72117        -0.000379     -0.007529     -0.005452
      3.30956     28.22153     12.85336        -0.000956      0.004547      0.002550
      6.73082     31.68755     13.01084        -0.001324     -0.001661     -0.001051
      3.30508     35.03469     13.13105         0.000667      0.002940      0.011744
      6.72293     38.55948     13.32093         0.005085      0.030714     -0.014424
      3.29330     41.80608     13.38551         0.026532      0.019153      0.105968
      6.67595     45.52102     13.69626        -0.047069     -0.019715      0.073944
      3.52708     10.70810     15.58783        -0.008617     -0.059869     -0.020245
      6.80191     14.50155     15.70949         0.004536     -0.077940      0.011754
      3.33319     17.77330     15.81955         0.001691     -0.034682     -0.011369
      6.73130     21.28092     16.00375         0.004751     -0.039779     -0.023639
      3.30714     24.64380     16.12734         0.001626     -0.003614     -0.023240
      6.72947     28.09741     16.28302         0.000308      0.004214     -0.023843
      3.30290     31.47553     16.41671         0.000706      0.026993     -0.020362
      6.71768     34.93090     16.57945         0.001727      0.030007     -0.020498
      3.28858     38.28341     16.69856         0.001061      0.045661     -0.012727
      6.69712     41.79977     16.88746        -0.000616      0.036367     -0.012962
      3.24387     45.04390     16.93674        -0.000850      0.056938      0.005300
      6.59966      0.07253     17.35147         0.014854     -0.021818     -0.016921
 -----------------------------------------------------------------------------------
    total drift:                               -0.024264      0.082807     -0.039608
```

The slab's point 2, which is its lowest:

```
       N       E                     dE             d eps       ncg     rms          rms(c)
DAV:   1    -0.160016568716E+04   -0.16002E+04   -0.47552E-05  2475   0.263E-02    0.361E-01
DAV:   2    -0.160016558336E+04    0.10380E-03   -0.34976E-05  2475   0.403E-02    0.236E-01
DAV:   3    -0.160016542832E+04    0.15504E-03   -0.32914E-05  2505   0.439E-02    0.105E-01
DAV:   4    -0.160016532442E+04    0.10391E-03   -0.57796E-05  2985   0.373E-02    0.666E-02
DAV:   5    -0.160016515185E+04    0.17256E-03   -0.71358E-05  2985   0.735E-02    0.331E-02
DAV:   6    -0.160016505989E+04    0.91959E-04   -0.18283E-04  4065   0.634E-02    0.260E-02
DAV:   7    -0.160016504125E+04    0.18645E-04   -0.18798E-04  3825   0.337E-02
   1 F= -.16001650E+04 E0= -.16001650E+04  d E =-.700784E-25

  FREE ENERGIE OF THE ION-ELECTRON SYSTEM (eV)
  ---------------------------------------------------
  free  energy   TOTEN  =     -1600.16504125 eV

  energy  without entropy=    -1600.16504125  energy(sigma->0) =    -1600.16504125

 dipolmoment           0.000000      0.000000     -0.002425 electrons x Angstroem

 POSITION                                       TOTAL-FORCE (eV/Angst)
 -----------------------------------------------------------------------------------
      1.70175     47.50148      7.96935         0.016797      0.001608     -0.012881
      3.41609     44.30812      9.76212        -0.002299     -0.001083     -0.002905
      0.86344     46.87743     10.21934         0.007339     -0.016692     -0.031651
      3.55674     46.57150      9.19444        -0.015961      0.006860      0.019942
      0.29232      0.75565      9.33005         0.017146     -0.004003     -0.006404
      2.69764     48.71744     10.03853        -0.004995      0.001329      0.022924
      0.01657      3.16226     10.36590         0.005049      0.003123      0.001885
      5.15383     48.18646     10.42975         0.001809     -0.003966     -0.001241
      1.48040      1.52027     11.50623        -0.085415      0.269830      0.169331
      3.45019     46.73698     11.69189         0.057659      0.060920     -0.053101
      5.77618      1.61128     12.01010         0.019889     -0.080168      0.086459
      3.54050      0.46099     12.72395         0.137926      0.047940     -0.168394
      0.11890      3.87706     12.87436         0.139759     -0.044003      0.175519
      2.35129      2.72194     13.59156         0.015726      0.074581     -0.059761
      0.02912      6.34414     13.90824         0.047659     -0.043815      0.073168
      4.90498      2.81020     14.09498        -0.093889     -0.264670     -0.167013
      1.71859      4.87368     15.15113        -0.002688      0.012268     -0.000199
      3.44050      1.16552     15.23502         0.005583      0.001528     -0.002570
      6.11001      4.36098     15.57145         0.011995      0.011777     -0.010913
      3.71617      3.58042     16.27120         0.014757     -0.004846      0.014541
      0.16087      6.48957     16.41552        -0.016730     -0.007796     -0.020861
      4.33117      6.23906     15.36598         0.017991      0.003969      0.019908
      0.04359      8.72813     15.74173         0.001056      0.012709     -0.006787
      5.12477      5.61647     17.63234         0.012967      0.002352     -0.004882
      2.10229      0.94341      7.91532        -0.015580     -0.021029      0.000962
      1.64000     45.27397      8.48685        -0.007207     -0.032198      0.035299
      5.03379      1.67589      9.81522         0.009923      0.018157     -0.003967
      5.40436     45.87465     10.49504        -0.019178      0.022275     -0.003534
      2.03712      3.79134     11.51703         0.022779      0.086371      0.045899
      1.54607     48.07777     12.23251        -0.127090     -0.114111     -0.023265
      4.97023      5.00194     13.36954        -0.131695      0.094274     -0.024643
      5.45929      0.53916     14.08209         0.023055     -0.091204     -0.039789
      2.00007      7.18660     15.09343         0.033035     -0.032842     -0.008711
      1.61731      2.64520     15.79571         0.027801     -0.006228     -0.004530
      5.10466      7.83987     17.07931        -0.009750     -0.022609      0.004969
      5.51504      3.42387     17.70625        -0.016903      0.010174     -0.026630
      6.62731      4.72137      8.52009        -0.004920     -0.003007      0.007134
      3.22607      7.81959      8.51008         0.012072     -0.000912      0.021837
      6.68299     11.40485      8.78833         0.008465      0.014329     -0.017254
      3.28315     14.74455      8.85717         0.017090     -0.025467      0.004590
      6.72751     18.20848      9.01517         0.001909     -0.008190      0.007744
      3.32207     21.59267      9.14904         0.001065     -0.026750     -0.008490
      6.75803     25.02314      9.30507        -0.011658     -0.013753     -0.004526
      3.31500     28.39856      9.42984         0.002356      0.004059      0.005009
      6.72958     31.85670      9.59507         0.011471      0.017673     -0.006217
      3.34262     35.21799      9.70468         0.004122      0.006509      0.003583
      6.82601     38.81304      9.91312         0.017895      0.008095     -0.011670
      3.58362     41.99888     10.03034        -0.018116      0.021977      0.024971
      6.70774      7.95400     12.04720        -0.085863      0.061484     -0.095619
      3.29374     11.04374     12.08661         0.025548     -0.014224      0.111819
      6.72364     14.64596     12.31851         0.000106     -0.011141      0.014572
      3.30545     17.95244     12.41413         0.006176      0.003892      0.022211
      6.73098     21.44056     12.58147         0.004185     -0.013793     -0.007325
      3.30920     24.80491     12.70990         0.004826      0.012276      0.003172
      6.73196     28.26662     12.86496         0.005203     -0.008167     -0.008372
      3.30780     31.63008     12.99337        -0.003420      0.012942      0.006906
      6.72741     35.11944     13.16285        -0.003202      0.009722     -0.014802
      3.29988     38.42482     13.26127         0.000381      0.014344     -0.004415
      6.71585     42.02861     13.49623         0.029424      0.015291     -0.106056
      3.28345     45.11779     13.54289        -0.088924     -0.067079      0.100343
      0.14659     11.05640     15.53209        -0.012080     -0.014143     -0.007407
      3.39647     14.24492     15.66501         0.016399     -0.001355     -0.000929
      6.77707     17.84357     15.89167        -0.009780     -0.015066     -0.006320
      3.33299     21.20887     15.97796        -0.002561     -0.013884      0.003749
      6.74380     24.66996     16.13157         0.002951      0.011259      0.013742
      3.32204     28.05842     16.26196        -0.003541     -0.004862      0.007599
      6.74160     31.49211     16.43286        -0.015166      0.012129     -0.013622
      3.29186     34.86510     16.54777         0.002439      0.016515      0.000155
      6.68111     38.32872     16.72944         0.021419      0.019132     -0.005126
      3.27908     41.65190     16.80504        -0.006088      0.023152     -0.002412
      6.65900     45.25236     17.04887         0.009394      0.002188      0.008282
      3.20579     48.34565     17.07759        -0.007751     -0.003307     -0.000294
      3.20246      4.27843      8.26759        -0.000686      0.025106     -0.009494
      6.65725      8.01097      8.64986        -0.000633      0.010433     -0.010061
      3.26169     11.27579      8.70516        -0.000273      0.013757     -0.001870
      6.70792     14.78819      8.89144        -0.000915      0.009123      0.003127
      3.30480     18.16383      9.00744        -0.000082      0.000905      0.005430
      6.74346     21.60841      9.16920        -0.000807      0.001058      0.005383
      3.33033     24.99261      9.30900        -0.001011      0.002661      0.001087
      6.73878     28.42933      9.46525        -0.000270      0.001838     -0.004071
      3.31151     31.80720      9.58924         0.000179     -0.003063     -0.000585
      6.76646     35.30623      9.76549        -0.000135     -0.006531      0.000736
      3.39697     38.59505      9.85355        -0.002804     -0.007391      0.002638
      0.10528     42.43583     10.03537         0.000595     -0.017493      0.000551
      3.25286      7.54963     11.89060        -0.043402      0.032681     -0.103419
      6.71666     11.26584     12.19893         0.022186      0.007267     -0.121810
      3.30120     14.51267     12.25864         0.004718     -0.013249      0.014315
      6.72862     18.03630     12.44571         0.003797     -0.002668     -0.011841
      3.30855     21.38433     12.56458         0.002689      0.011965     -0.000470
      6.73234     24.84967     12.72117         0.003432     -0.006130     -0.007271
      3.30956     28.22153     12.85336         0.000881      0.003731     -0.007345
      6.73082     31.68755     13.01084         0.000025     -0.010420      0.003348
      3.30508     35.03469     13.13105         0.001718     -0.002406      0.013842
      6.72293     38.55948     13.32093         0.002029      0.007622     -0.008627
      3.29330     41.80608     13.38551         0.027084     -0.004243      0.113259
      6.67595     45.52102     13.69626        -0.043940     -0.024992      0.078759
      3.51959     10.63464     15.55021         0.001260      0.021017     -0.006156
      6.81591     14.46097     15.73034        -0.002222      0.006070     -0.006580
      3.35320     17.75436     15.81335         0.001694      0.007006     -0.000048
      6.75472     21.25675     15.98657        -0.000644      0.004871      0.000950
      3.32136     24.64371     16.10565         0.000238     -0.003442      0.004516
      6.74360     28.08628     16.26095        -0.000699     -0.008048      0.004706
      3.31629     31.47053     16.40190        -0.000715     -0.005598      0.000717
      6.71597     34.91436     16.56553        -0.000990     -0.004472     -0.003975
      3.26698     38.27690     16.68736        -0.001229     -0.009096      0.000663
      6.69745     41.79016     16.87815        -0.001140     -0.009145      0.003103
      3.24318     45.05146     16.93957         0.000008     -0.003724      0.006539
      6.62235      0.05460     17.33167        -0.000075     -0.017651      0.007221
 -----------------------------------------------------------------------------------
    total drift:                               -0.003314      0.032695      0.002002
```

For each point the relaxation's driver returned the following. Its force is the largest on a free atom, after the crystal's are taken off.

| Point | Energy (eV) | Work added back (eV) | Largest force (eV/Å) | Surface energy (J/m²) | Expected further fall (J/m²) | Electronic cycles |
| --- | --- | --- | --- | --- | --- | --- |
| 1 | −1600.1112 | −0.0183 | 0.204 | 0.2373 | 0.0015 | 5 |
| 2 | −1600.1650 | −0.0191 | 0.061 | 0.2360 | 0.0002 | 7 |

At the lowest point, γ = (E_slab + W − N e_crystal)/2A = (−1600.1650 + (−0.0191) − 108 × (−14.90755))/(2 × 333.71) = 0.01473 eV/Å², or 0.236 J/m². PET-MAD gave 0.256. The largest force on a held atom is 0.33 eV/Å. The relaxation ends here, since a further step is expected to gain under 0.004 J/m².

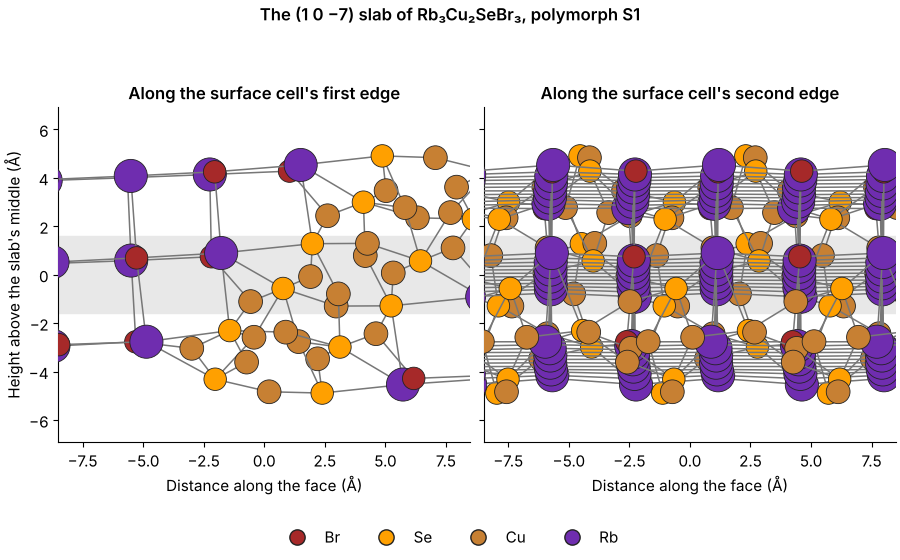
The (1 0 −7) slab at its lowest point in DFT, seen edge on from two directions, with vacuum above and below. The grey band spans the atoms that were held where the crystal has them.

To test the thickness, the same cut is relaxed in PET-MAD with more repeats and a deeper skin of free atoms, in the cut's own symmetry. It returned:

| Atoms | Thickness (Å) | Energy (eV) | Crystal's energy per atom (eV) | γ (J/m²) |
| --- | --- | --- | --- | --- |
| 108 | 9.70 | −399.9561 | −3.801874 | 0.2556 |
| 144 | 13.26 | −536.8526 | −3.801874 | 0.2549 |

To test the mesh, the first point is run again on 5×2×1, with the crystal on 5×2×9. The crystal's energy and then the slab's:

```
  FREE ENERGIE OF THE ION-ELECTRON SYSTEM (eV)
  ---------------------------------------------------
  free  energy   TOTEN  =      -536.67243224 eV

  energy  without entropy=     -536.67243224  energy(sigma->0) =     -536.67243224

  FREE ENERGIE OF THE ION-ELECTRON SYSTEM (eV)
  ---------------------------------------------------
  free  energy   TOTEN  =     -1600.11086099 eV

  energy  without entropy=    -1600.11086099  energy(sigma->0) =    -1600.11086099
```

With −0.0173 eV of work added back, they give 0.2374 J/m² against 0.2373, a change of +0.0001.

Once relaxed it has Se, Cu and Rb outermost on top and Se, Cu, Rb and Br below. The atom that moved most is Cu 22, by 2.68 Å. The atoms are numbered in the order of VASP's output. In the table x and y lie in the face and z is the height above the slab's middle, all in Å. The move is from the atom's place in the crystal, and a positive outward move is away from the middle. Neighbours are counted out to the bonds' cutoffs.

| Atom | x | y | z | Move | Outward | Neighbours in the crystal, as cut and relaxed |
| --- | --- | --- | --- | --- | --- | --- |
| Cu 1 | 1.702 | 47.501 | −4.831 | 0.475 | −0.019 | 2, 2, 2 |
| Cu 2 | 3.416 | 44.308 | −3.038 | 1.794 | −1.626 | 3, 2, 3 |
| Cu 3 | 7.709 | 46.877 | −2.581 | 2.636 | −1.765 | 2, 1, 3 |
| Cu 4 | 3.557 | 46.572 | −3.606 | 0.549 | −0.027 | 2, 2, 2 |
| Cu 5 | 0.292 | 0.756 | −3.471 | 0.185 | −0.012 | 2, 2, 2 |
| Cu 6 | 2.698 | 48.717 | −2.762 | 0.555 | −0.003 | 2, 2, 3 |
| Cu 7 | 0.017 | 3.162 | −2.435 | 0.019 | −0.014 | 3, 3, 3 |
| Cu 8 | 5.154 | 48.186 | −2.371 | 0.331 | +0.109 | 2, 2, 2 |
| Cu 9 | 1.480 | 1.520 | −1.294 | held |  | 2, 2, 2 |
| Cu 10 | 3.450 | 46.737 | −1.109 | held |  | 3, 3, 3 |
| Cu 11 | 5.776 | 1.611 | −0.791 | held |  | 2, 2, 2 |
| Cu 12 | 3.541 | 0.461 | −0.077 | held |  | 2, 2, 2 |
| Cu 13 | 0.119 | 3.877 | 0.074 | held |  | 2, 2, 2 |
| Cu 14 | 2.351 | 2.722 | 0.791 | held |  | 2, 2, 2 |
| Cu 15 | 0.029 | 6.344 | 1.108 | held |  | 3, 3, 3 |
| Cu 16 | 4.905 | 2.810 | 1.294 | held |  | 2, 2, 2 |
| Cu 17 | 1.719 | 4.874 | 2.351 | 0.304 | +0.089 | 2, 2, 2 |
| Cu 18 | 3.441 | 1.166 | 2.434 | 0.019 | −0.013 | 3, 3, 3 |
| Cu 19 | 6.110 | 4.361 | 2.771 | 0.549 | +0.005 | 2, 2, 3 |
| Cu 20 | 3.716 | 3.580 | 3.471 | 0.188 | −0.009 | 2, 2, 2 |
| Cu 21 | 0.161 | 6.490 | 3.615 | 0.575 | −0.015 | 2, 2, 2 |
| Cu 22 | 4.331 | 6.239 | 2.565 | 2.684 | −1.782 | 2, 1, 3 |
| Cu 23 | 0.044 | 8.728 | 2.941 | 1.900 | −1.723 | 3, 2, 3 |
| Cu 24 | 5.125 | 5.616 | 4.832 | 0.439 | −0.019 | 2, 2, 2 |
| Se 25 | 2.102 | 0.943 | −4.885 | 0.347 | +0.045 | 6, 4, 4 |
| Se 26 | 1.640 | 45.274 | −4.314 | 0.437 | +0.189 | 5, 4, 5 |
| Se 27 | 5.034 | 1.676 | −2.985 | 0.154 | −0.002 | 5, 5, 6 |
| Se 28 | 5.404 | 45.875 | −2.306 | 0.235 | +0.031 | 6, 6, 7 |
| Se 29 | 2.037 | 3.791 | −1.284 | held |  | 6, 6, 6 |
| Se 30 | 1.546 | 48.078 | −0.568 | held |  | 5, 5, 6 |
| Se 31 | 4.970 | 5.002 | 0.569 | held |  | 5, 5, 6 |
| Se 32 | 5.459 | 0.539 | 1.281 | held |  | 6, 6, 6 |
| Se 33 | 2.000 | 7.187 | 2.293 | 0.213 | +0.020 | 6, 6, 7 |
| Se 34 | 1.617 | 2.645 | 2.995 | 0.148 | +0.007 | 5, 5, 6 |
| Se 35 | 5.105 | 7.840 | 4.279 | 0.404 | +0.154 | 5, 4, 5 |
| Se 36 | 5.515 | 3.424 | 4.906 | 0.314 | +0.068 | 6, 4, 4 |
| Br 37 | 6.627 | 4.721 | −4.281 | 0.098 | −0.029 | 5, 4, 4 |
| Br 38 | 3.226 | 7.820 | −4.291 | 0.080 | +0.020 | 6, 5, 5 |
| Br 39 | 6.683 | 11.405 | −4.012 | 0.073 | −0.026 | 6, 5, 5 |
| Br 40 | 3.283 | 14.745 | −3.943 | 0.031 | +0.001 | 6, 5, 5 |
| Br 41 | 6.728 | 18.208 | −3.785 | 0.047 | +0.010 | 6, 5, 5 |
| Br 42 | 3.322 | 21.593 | −3.652 | 0.030 | +0.005 | 6, 5, 5 |
| Br 43 | 6.758 | 25.023 | −3.496 | 0.063 | +0.004 | 6, 5, 5 |
| Br 44 | 3.315 | 28.399 | −3.371 | 0.047 | +0.007 | 6, 5, 5 |
| Br 45 | 6.730 | 31.857 | −3.206 | 0.078 | +0.012 | 6, 5, 5 |
| Br 46 | 3.343 | 35.218 | −3.096 | 0.047 | 0.000 | 6, 5, 5 |
| Br 47 | 6.826 | 38.813 | −2.887 | 0.117 | +0.027 | 6, 5, 5 |
| Br 48 | 3.584 | 41.999 | −2.770 | 0.310 | −0.044 | 5, 5, 5 |
| Br 49 | 6.708 | 7.954 | −0.753 | held |  | 5, 5, 5 |
| Br 50 | 3.294 | 11.044 | −0.714 | held |  | 6, 6, 6 |
| Br 51 | 6.724 | 14.646 | −0.482 | held |  | 6, 6, 6 |
| Br 52 | 3.305 | 17.952 | −0.386 | held |  | 6, 6, 6 |
| Br 53 | 6.731 | 21.441 | −0.219 | held |  | 6, 6, 6 |
| Br 54 | 3.309 | 24.805 | −0.091 | held |  | 6, 6, 6 |
| Br 55 | 6.732 | 28.267 | 0.064 | held |  | 6, 6, 6 |
| Br 56 | 3.308 | 31.630 | 0.193 | held |  | 6, 6, 6 |
| Br 57 | 6.727 | 35.119 | 0.362 | held |  | 6, 6, 6 |
| Br 58 | 3.300 | 38.425 | 0.461 | held |  | 6, 6, 6 |
| Br 59 | 6.716 | 42.029 | 0.696 | held |  | 6, 6, 6 |
| Br 60 | 3.283 | 45.118 | 0.742 | held |  | 5, 5, 5 |
| Br 61 | 6.992 | 11.056 | 2.731 | 0.305 | −0.071 | 5, 5, 5 |
| Br 62 | 3.396 | 14.245 | 2.864 | 0.106 | +0.022 | 6, 5, 5 |
| Br 63 | 6.777 | 17.844 | 3.091 | 0.057 | +0.017 | 6, 5, 5 |
| Br 64 | 3.333 | 21.209 | 3.177 | 0.076 | +0.008 | 6, 5, 5 |
| Br 65 | 6.744 | 24.670 | 3.331 | 0.046 | −0.006 | 6, 5, 5 |
| Br 66 | 3.322 | 28.058 | 3.461 | 0.069 | −0.004 | 6, 5, 5 |
| Br 67 | 6.742 | 31.492 | 3.632 | 0.042 | +0.012 | 6, 5, 5 |
| Br 68 | 3.292 | 34.865 | 3.747 | 0.052 | −0.002 | 6, 5, 5 |
| Br 69 | 6.681 | 38.329 | 3.929 | 0.053 | +0.010 | 6, 5, 5 |
| Br 70 | 3.279 | 41.652 | 4.004 | 0.048 | −0.012 | 6, 5, 5 |
| Br 71 | 6.659 | 45.252 | 4.248 | 0.068 | −0.004 | 6, 5, 5 |
| Br 72 | 3.206 | 48.346 | 4.277 | 0.091 | −0.022 | 5, 4, 4 |
| Rb 73 | 3.202 | 4.278 | −4.533 | 0.120 | +0.067 | 7, 6, 6 |
| Rb 74 | 6.657 | 8.011 | −4.151 | 0.091 | −0.007 | 6, 5, 5 |
| Rb 75 | 3.262 | 11.276 | −4.095 | 0.065 | −0.003 | 6, 5, 5 |
| Rb 76 | 6.708 | 14.788 | −3.909 | 0.066 | −0.002 | 6, 5, 5 |
| Rb 77 | 3.305 | 18.164 | −3.793 | 0.035 | +0.001 | 6, 5, 5 |
| Rb 78 | 6.743 | 21.608 | −3.631 | 0.057 | −0.004 | 6, 5, 5 |
| Rb 79 | 3.330 | 24.993 | −3.492 | 0.049 | −0.012 | 6, 5, 5 |
| Rb 80 | 6.739 | 28.429 | −3.335 | 0.073 | −0.011 | 6, 5, 5 |
| Rb 81 | 3.312 | 31.807 | −3.211 | 0.044 | −0.014 | 6, 5, 5 |
| Rb 82 | 6.766 | 35.306 | −3.035 | 0.080 | −0.001 | 6, 5, 5 |
| Rb 83 | 3.397 | 38.595 | −2.947 | 0.109 | −0.024 | 6, 5, 5 |
| Rb 84 | 6.951 | 42.436 | −2.765 | 0.311 | +0.105 | 7, 6, 6 |
| Rb 85 | 3.253 | 7.550 | −0.910 | held |  | 7, 7, 7 |
| Rb 86 | 6.717 | 11.266 | −0.602 | held |  | 6, 6, 6 |
| Rb 87 | 3.301 | 14.513 | −0.542 | held |  | 6, 6, 6 |
| Rb 88 | 6.729 | 18.036 | −0.355 | held |  | 6, 6, 6 |
| Rb 89 | 3.309 | 21.384 | −0.236 | held |  | 6, 6, 6 |
| Rb 90 | 6.732 | 24.850 | −0.079 | held |  | 6, 6, 6 |
| Rb 91 | 3.310 | 28.222 | 0.053 | held |  | 6, 6, 6 |
| Rb 92 | 6.731 | 31.688 | 0.210 | held |  | 6, 6, 6 |
| Rb 93 | 3.305 | 35.035 | 0.330 | held |  | 6, 6, 6 |
| Rb 94 | 6.723 | 38.559 | 0.520 | held |  | 6, 6, 6 |
| Rb 95 | 3.293 | 41.806 | 0.585 | held |  | 6, 6, 6 |
| Rb 96 | 6.676 | 45.521 | 0.896 | held |  | 7, 7, 7 |
| Rb 97 | 3.520 | 10.635 | 2.750 | 0.303 | +0.103 | 7, 6, 6 |
| Rb 98 | 6.816 | 14.461 | 2.930 | 0.103 | −0.025 | 6, 5, 5 |
| Rb 99 | 3.353 | 17.754 | 3.013 | 0.076 | −0.002 | 6, 5, 5 |
| Rb 100 | 6.755 | 21.257 | 3.186 | 0.046 | −0.015 | 6, 5, 5 |
| Rb 101 | 3.321 | 24.644 | 3.305 | 0.076 | −0.015 | 6, 5, 5 |
| Rb 102 | 6.744 | 28.086 | 3.460 | 0.054 | −0.016 | 6, 5, 5 |
| Rb 103 | 3.316 | 31.471 | 3.601 | 0.064 | −0.008 | 6, 5, 5 |
| Rb 104 | 6.716 | 34.914 | 3.765 | 0.043 | −0.002 | 6, 5, 5 |
| Rb 105 | 3.267 | 38.277 | 3.887 | 0.068 | 0.000 | 6, 5, 5 |
| Rb 106 | 6.697 | 41.790 | 4.078 | 0.051 | +0.001 | 6, 5, 5 |
| Rb 107 | 3.243 | 45.051 | 4.139 | 0.078 | −0.002 | 6, 5, 5 |
| Rb 108 | 6.621 | 48.803 | 4.531 | 0.136 | +0.079 | 7, 6, 6 |

These are the cut slab's bonds that have an atom within 2 Å of the outermost ones, with the same pairs of atoms after relaxing.

| Bond | Count | Mean and range as cut (Å) | Relaxed (Å) |
| --- | --- | --- | --- |
| Cu–Br | 4 | 2.466 (2.46 to 2.47) | 2.382 (2.33 to 2.43) |
| Rb–Br | 126 | 3.421 (3.32 to 3.50) | 3.424 (3.29 to 3.63) |
| Cu–Se | 22 | 2.348 (2.31 to 2.39) | 2.348 (2.23 to 2.42) |
| Rb–Se | 8 | 3.560 (3.41 to 3.98) | 3.534 (3.49 to 3.58) |

The surface stress f is the face's pull on the crystal along it. VASP printed these stresses for the slab's lowest point and then for the crystal, where a negative one is tension. x and y are those of the coordinates above, in which the surface cell's edges are (6.845, 0.000) and (−0.002, 48.749) Å.

```
  Direction    XX          YY          ZZ          XY          YZ          ZX
  in kB      -2.21228    -1.95251    -0.73587     0.02121    -0.15522    -0.01082

  Direction    XX          YY          ZZ          XY          YZ          ZX
  in kB      -2.25823    -1.49020    -1.51385     0.01240    -0.51030     0.00315
```

With the slab's cell of 8543.3 Å³, and the 3560.2 Å³ that its atoms fill in the crystal, f = −0.01 (σ_slab V_slab − σ_crystal V_crystal)/2A in N/m. So f_xx = −0.01 × (−2.212 × 8543.3 − (−2.258) × 3560.2)/(2 × 333.71) = 0.16 N/m, and likewise f_yy = 0.17 and f_xy = 0.00. Its principal values are 0.16 and 0.17 N/m. A positive value means that the face would shrink, and each is the mean of the slab's two sides.

At point 1, one step from the lowest, the slab's stress was:

```
  Direction    XX          YY          ZZ          XY          YZ          ZX
  in kB      -2.35228    -2.10263    -0.96707    -0.00926    -0.24737    -0.00749
```

That step changes a principal value by at most 0.02 N/m.

At the starting geometry the slab's stress and the crystal's on the finer mesh were:

```
  Direction    XX          YY          ZZ          XY          YZ          ZX
  in kB      -2.35004    -2.09753    -0.97082    -0.00936    -0.24740    -0.00748

  Direction    XX          YY          ZZ          XY          YZ          ZX
  in kB      -2.71338    -1.94246    -1.96689     0.01190    -0.53967     0.00100
```

There f_xx, f_yy and f_xy are 0.18, 0.19 and 0.00 N/m on the usual mesh, and 0.16, 0.16 and 0.00 on the finer. The largest change of a principal value is 0.02 N/m.

The error bar of this face's principal stresses, in N/m, is 0.019 for the last step and 0.025 for the mesh, which combine as √(0.019² + 0.025²) = 0.031. It leaves out the thickness and the held atoms.

### What the slabs give

| Face | DFT (J/m²) | PET-MAD (J/m²) | Ratio | 2γ in DFT (meV/Å²) |
| --- | --- | --- | --- | --- |
| (1 0 −7) | 0.236 | 0.256 | 0.92 | 29.5 |

The errors of (1 0 −7) in J/m² are 0.000 for further relaxation, 0.001 for the thickness and 0.000 for the mesh, which combine as √(0.000² + 0.001² + 0.000²) = 0.001 (rounded up to 0.01). The error bars cover further relaxation, the thickness and the mesh. They don't cover the functional's own error.

The least work that parts the crystal along (1 0 −7) is that of making two faces, 2γ = 0.472 J/m². A real crack takes more.

### Result

The one face calculated in r²SCAN+rVV10, (1 0 −7), has 0.24 ± 0.01 J/m², with Se, Cu and Rb outermost on top and Se, Cu, Rb and Br below. Its cut breaks 4 Cu–Se bonds, 2 Rb–Se bonds and 22 Rb–Br bonds in each surface cell. Making two such faces takes 2γ = 0.47 J/m², or 29 meV/Å². PET-MAD gives 0.26 for it. The error bars cover further relaxation, the thickness and the mesh. They don't cover the functional's own error. In PET-MAD the 13 faces run from 0.26 to 0.48 J/m².

By PET-MAD's energies the equilibrium crystal has the most area on (010) (31% of its area), (1 0 −7) (28%) and (107) (24%), with a mean of 0.27 J/m².

### Limits

The faces are clean, in vacuum and at 0 K, and have the crystal's own composition. A rearrangement that one shake missed, a reconstruction in a larger cell, another termination or adsorbed molecules could lower them. The two sides of (1 0 −7) differ, so its energy is their mean. In PET-MAD an atom moves over 2 Å on (010), (0 1 −2), (014) and (0 1 −4), which may be a reaction. DFT didn't check that, and the ranking depends on it. (001) has no DFT value, since its run didn't finish.

## Adsorption of small molecules on Rb₃Cu₂SeBr₃, polymorph S1

### Set-up

The slabs are cut from polymorph S1, as DFT relaxed it. Its indices are those of the surface energies.

The adsorption energy is E = E_both − E_slab − E_molecule, which is negative where the molecule binds. It bears on how the crystal takes to air, and on its use as a sensor or a catalyst.

The face is (1 0 −7), on its best cut. It is the upper side of the (1 0 −7) slab, whose other side differs and isn't searched. It is in a slab of 108 atoms whose surface cell is 6.85 by 48.75 Å at 90.0°, with one molecule in it. The sites are searched in PET-MAD, an open machine-learned potential trained on r²SCAN, with the D3 dispersion correction added. In each try the molecule is turned at random, lowered at a random place until it touches, and relaxed together with 39 of the slab's atoms. Those over 4 Å under the top are held. Water is also started split, as OH and H. A molecule counts as split if its own bonds have changed. After each try the molecule is taken away and the face relaxed again. If that lies over 0.05 eV under the clean face, the molecule has also set off a change of the face, and E_slab is the changed face's energy. A try doesn't count if it gains over 6 eV, if it only swaps an H with the slab, or if the molecule or a piece of it ends over 4.5 Å from the slab.

### The search

PET-MAD returned −399.9384 eV for the clean slab, and the following for the molecules alone.

| Molecule | Energy (eV) | Bonds (Å) |
| --- | --- | --- |
| H₂O | −15.3019 | O–H 0.96, O–H 0.96 |
| CO₂ | −24.7570 | C–O 1.16, C–O 1.16 |
| CO | −16.0395 | O–C 1.13 |
| NH₃ | −20.7768 | N–H 1.01, N–H 1.01, N–H 1.01 |

#### H₂O

The contacts are the shortest distance from each of the molecule's elements to the slab, and name the molecule's atom first. The height is its mean above the face's outermost atom.

| Started | Ended | Energy (eV) | E_slab (eV) | Adsorption energy (eV) | Its bonds (Å) | Closest contacts (Å) | Height (Å) | Face's largest move (Å) | Counts |
| --- | --- | --- | --- | --- | --- | --- | --- | --- | --- |
| whole | whole | −415.7299 | −399.9384 | −0.490 | O–H 0.96, O–H 0.98 | H–Br 2.34, O–Rb 2.97 | 0.19 | 0.35 | yes |
| split | whole | −415.6684 | −399.9384 | −0.428 | O–H 0.96, O–H 0.97 | H–Br 2.31, O–Rb 3.06 | 0.70 | 0.34 | yes |
| whole | whole | −415.6662 | −399.9384 | −0.426 | O–H 0.96, O–H 0.97 | H–Br 2.32, O–Rb 2.86 | 0.47 | 0.29 | yes |
| whole | whole | −415.6651 | −399.9384 | −0.425 | O–H 0.96, O–H 0.97 | H–Br 2.35, O–Rb 3.07 | 1.57 | 0.36 | yes |
| split | whole | −415.6613 | −399.9384 | −0.421 | O–H 0.96, O–H 0.97 | H–Br 2.57, O–Rb 2.90 | 0.11 | 0.14 | yes |
| whole | whole | −415.6594 | −399.9384 | −0.419 | O–H 0.96, O–H 0.97 | H–Br 2.32, O–Rb 3.11 | 1.41 | 0.27 | yes |
| whole | whole | −415.6547 | −399.9384 | −0.414 | O–H 0.96, O–H 0.97 | H–Br 2.41, O–Rb 2.84 | 0.64 | 0.15 | yes |
| whole | whole | −415.6539 | −399.9384 | −0.414 | O–H 0.96, O–H 0.97 | H–Br 2.33, O–Rb 3.11 | 0.84 | 0.29 | yes |
| split | whole | −415.6486 | −399.9384 | −0.408 | O–H 0.96, O–H 0.97 | H–Br 2.36, O–Rb 2.85 | 1.81 | 0.21 | yes |
| split | whole | −415.6446 | −399.9384 | −0.404 | O–H 0.96, O–H 0.97 | H–Br 2.32, O–Rb 3.04 | 0.86 | 0.37 | yes, though still falling |
| whole | whole | −415.6407 | −399.9384 | −0.400 | O–H 0.96, O–H 0.97 | H–Br 2.32, O–Rb 3.01 | 1.77 | 0.36 | yes |
| split | whole | −415.6397 | −399.9384 | −0.399 | O–H 0.97, O–H 0.97 | H–Br 2.40, O–Rb 3.25 | 1.02 | 0.10 | yes, though still falling |
| split | whole | −415.6374 | −399.9384 | −0.397 | O–H 0.96, O–H 0.97 | H–Br 2.34, O–Rb 3.10 | 1.46 | 0.28 | yes |
| split | whole | −415.6313 | −399.9384 | −0.391 | O–H 0.96, O–H 0.97 | H–Br 2.36, O–Rb 2.92 | 1.83 | 0.41 | yes |
| whole | whole | −415.6278 | −399.9384 | −0.388 | O–H 0.96, O–H 0.97 | H–Br 2.49, O–Rb 2.83 | 2.12 | 0.12 | yes |
| whole | whole | −415.6135 | −399.9384 | −0.373 | O–H 0.96, O–H 0.96 | H–Br 2.52, O–Rb 2.89 | 0.65 | 0.19 | yes |
| whole | whole | −415.6104 | −399.9384 | −0.370 | O–H 0.96, O–H 0.97 | H–Br 2.54, O–Rb 2.89 | 1.55 | 0.14 | yes |
| whole | whole | −415.6068 | −399.9384 | −0.366 | O–H 0.96, O–H 0.97 | H–Br 2.35, O–Rb 2.87 | 1.07 | 0.20 | yes |
| split | whole | −415.6062 | −399.9384 | −0.366 | O–H 0.96, O–H 0.97 | H–Br 2.51, O–Rb 2.90 | 1.58 | 0.14 | yes |
| whole | whole | −415.5538 | −399.9384 | −0.313 | O–H 0.96, O–H 0.97 | H–Br 2.59, O–Rb 2.87 | 2.15 | 0.12 | yes |
| whole | whole | −415.5033 | −399.9384 | −0.263 | O–H 0.96, O–H 0.96 | O–Rb 2.88, H–Rb 3.48 | 1.23 | 0.09 | yes |
| whole | whole | −415.4812 | −399.9384 | −0.241 | O–H 0.96, O–H 0.97 | H–Se 2.66, O–Br 3.42 | 1.23 | 0.20 | yes |
| split | split | −414.0904 | −399.9384 | 1.150 | O–H 0.96 | H–Se 1.47, O–Cu 1.91 | 0.35 | 2.06 | yes |
| split | split | −412.8247 | −399.9384 | 2.416 | O–H 0.96 | H–Br 1.53, O–Br 2.46 | 0.62 | 0.81 | yes |
| split | split | −412.5886 | −399.9384 | 2.652 | O–H 0.96 | H–Br 1.52, O–Rb 2.57 | −0.29 | 1.76 | yes |
| split | split | −410.0757 | −399.9384 | 5.165 | O–H 0.90 | H–Rb 2.39, O–Rb 2.74 | 0.19 | 0.21 | yes, though still falling |
| split | split | −409.7693 | −399.9384 | 5.471 | O–H 1.00 | H–Br 1.64, O–Rb 2.72 | 0.53 | 0.84 | yes, though still falling |
| split | split | −409.1960 | −399.9384 | 6.044 | O–H 1.00 | H–Rb 2.56, O–Rb 3.39 | 0.49 | 0.51 | yes, though still falling |

#### CO₂

| Started | Ended | Energy (eV) | E_slab (eV) | Adsorption energy (eV) | Its bonds (Å) | Closest contacts (Å) | Height (Å) | Face's largest move (Å) | Counts |
| --- | --- | --- | --- | --- | --- | --- | --- | --- | --- |
| whole | whole | −425.1976 | −399.9384 | −0.502 | C–O 1.16, C–O 1.16 | O–Rb 3.09, C–Br 3.61 | 0.74 | 0.13 | yes |
| whole | whole | −425.1876 | −399.9384 | −0.492 | C–O 1.16, C–O 1.16 | O–Rb 3.11, C–Br 3.46 | 0.70 | 0.16 | yes |
| whole | whole | −425.1685 | −399.9384 | −0.473 | C–O 1.16, C–O 1.16 | O–Rb 3.10, C–Br 3.66 | 0.90 | 0.09 | yes |
| whole | whole | −425.1603 | −399.9384 | −0.465 | C–O 1.16, C–O 1.16 | O–Rb 3.11, C–Br 3.64 | 1.90 | 0.10 | yes |
| whole | whole | −425.1560 | −399.9384 | −0.461 | C–O 1.16, C–O 1.16 | O–Rb 3.13, C–Br 3.63 | 0.88 | 0.09 | yes |
| whole | whole | −425.1467 | −399.9384 | −0.451 | C–O 1.16, C–O 1.16 | O–Rb 3.10, C–Br 3.63 | 1.27 | 0.12 | yes |
| whole | whole | −425.1437 | −399.9384 | −0.448 | C–O 1.16, C–O 1.16 | O–Rb 3.04, C–Br 3.51 | 2.24 | 0.09 | yes |
| whole | whole | −425.1383 | −399.9384 | −0.443 | C–O 1.16, C–O 1.16 | O–Rb 3.12, C–Br 3.69 | 2.03 | 0.10 | yes |
| whole | whole | −425.1344 | −399.9384 | −0.439 | C–O 1.16, C–O 1.16 | O–Rb 3.12, C–Br 3.55 | 2.18 | 0.16 | yes |
| whole | whole | −425.1237 | −399.9384 | −0.428 | C–O 1.16, C–O 1.16 | O–Rb 3.16, C–Br 3.38 | 0.91 | 0.20 | yes |
| whole | whole | −425.0559 | −399.9384 | −0.360 | C–O 1.16, C–O 1.16 | O–Rb 3.25, C–Rb 4.25 | 2.22 | 0.15 | yes |
| whole | whole | −425.0553 | −399.9384 | −0.360 | C–O 1.16, C–O 1.16 | O–Rb 2.99, C–Br 3.38 | 2.46 | 0.16 | yes |
| whole | whole | −425.0079 | −399.9384 | −0.312 | C–O 1.16, C–O 1.16 | O–Rb 3.07, C–Rb 4.02 | 3.18 | 0.08 | yes |
| whole | whole | −425.0073 | −399.9384 | −0.312 | C–O 1.16, C–O 1.16 | C–Br 3.29, O–Br 3.49 | 1.42 | 0.11 | yes |

#### CO

| Started | Ended | Energy (eV) | E_slab (eV) | Adsorption energy (eV) | Its bonds (Å) | Closest contacts (Å) | Height (Å) | Face's largest move (Å) | Counts |
| --- | --- | --- | --- | --- | --- | --- | --- | --- | --- |
| whole | whole | −416.1828 | −399.9384 | −0.205 | O–C 1.12 | C–Rb 3.23, O–Br 4.09 | 1.07 | 0.20 | yes |
| whole | whole | −416.1643 | −399.9384 | −0.186 | O–C 1.13 | C–Rb 3.43, O–Rb 3.83 | 0.92 | 0.08 | yes |
| whole | whole | −416.1543 | −399.9384 | −0.176 | O–C 1.13 | C–Rb 3.26, O–Rb 4.13 | 1.14 | 0.11 | yes |
| whole | whole | −416.1502 | −399.9384 | −0.172 | O–C 1.13 | C–Rb 3.25, O–Br 3.93 | 2.37 | 0.08 | yes |
| whole | whole | −416.1354 | −399.9384 | −0.158 | O–C 1.13 | C–Rb 3.38, O–Rb 3.62 | 0.99 | 0.08 | yes |
| whole | whole | −416.1352 | −399.9384 | −0.157 | O–C 1.13 | C–Rb 3.34, O–Rb 3.86 | 1.36 | 0.11 | yes |
| whole | whole | −416.1341 | −399.9384 | −0.156 | O–C 1.13 | C–Rb 3.29, O–Br 4.03 | 2.14 | 0.11 | yes |
| whole | whole | −416.1280 | −399.9384 | −0.150 | O–C 1.13 | C–Rb 3.26, O–Rb 4.19 | 2.35 | 0.08 | yes |
| whole | whole | −416.1100 | −399.9384 | −0.132 | O–C 1.13 | C–Rb 3.28, O–Br 4.04 | 2.41 | 0.08 | yes |
| whole | whole | −416.1024 | −399.9384 | −0.125 | O–C 1.13 | C–Rb 3.25, O–Br 3.73 | 2.60 | 0.15 | yes |
| whole | whole | −416.0984 | −399.9384 | −0.121 | O–C 1.13 | C–Se 3.43, O–Cu 3.72 | 1.55 | 0.11 | yes |
| whole | whole | −416.0789 | −399.9384 | −0.101 | O–C 1.13 | C–Rb 3.55, O–Rb 4.57 | 2.00 | 0.14 | yes |
| whole | whole | −416.0376 | −399.9384 | −0.060 | O–C 1.13 | O–Rb 3.72, C–Rb 3.76 | 2.75 | 0.10 | yes |
| whole | whole | −415.9875 | −399.9384 | −0.010 | O–C 1.13 | C–Br 3.36, O–Br 3.68 | 1.81 | 0.09 | yes |

#### NH₃

| Started | Ended | Energy (eV) | E_slab (eV) | Adsorption energy (eV) | Its bonds (Å) | Closest contacts (Å) | Height (Å) | Face's largest move (Å) | Counts |
| --- | --- | --- | --- | --- | --- | --- | --- | --- | --- |
| whole | whole | −421.2515 | −399.9384 | −0.536 | N–H 1.01, N–H 1.02, N–H 1.02 | H–Cu 2.65, N–Rb 2.99 | 0.77 | 0.63 | yes |
| whole | whole | −421.1590 | −399.9384 | −0.444 | N–H 1.01, N–H 1.01, N–H 1.01 | N–Rb 2.95, H–Br 2.96 | 0.80 | 0.08 | yes |
| whole | whole | −421.0827 | −399.9384 | −0.368 | N–H 1.01, N–H 1.01, N–H 1.01 | H–Br 2.88, N–Rb 2.94 | 2.21 | 0.13 | yes |
| whole | whole | −421.0619 | −399.9384 | −0.347 | N–H 1.01, N–H 1.01, N–H 1.02 | H–Br 2.80, N–Rb 2.99 | 1.84 | 0.11 | yes |
| whole | whole | −421.0582 | −399.9384 | −0.343 | N–H 1.01, N–H 1.01, N–H 1.02 | H–Br 2.72, N–Rb 2.99 | 1.75 | 0.15 | yes |
| whole | whole | −421.0503 | −399.9384 | −0.335 | N–H 1.01, N–H 1.01, N–H 1.01 | N–Rb 2.98, H–Br 3.00 | 0.96 | 0.14 | yes |
| whole | whole | −421.0498 | −399.9384 | −0.335 | N–H 1.01, N–H 1.01, N–H 1.01 | H–Br 2.79, N–Rb 3.02 | 0.84 | 0.22 | yes |
| whole | whole | −421.0274 | −399.9384 | −0.312 | N–H 1.01, N–H 1.01, N–H 1.01 | N–Rb 2.98, H–Rb 3.34 | 1.17 | 0.13 | yes |
| whole | whole | −421.0272 | −399.9384 | −0.312 | N–H 1.01, N–H 1.01, N–H 1.01 | N–Rb 3.00, H–Br 3.13 | 0.99 | 0.13 | yes |
| whole | whole | −421.0250 | −399.9384 | −0.310 | N–H 1.01, N–H 1.01, N–H 1.02 | H–Br 2.78, N–Rb 2.97 | 1.37 | 0.07 | yes |
| whole | whole | −421.0236 | −399.9384 | −0.308 | N–H 1.01, N–H 1.01, N–H 1.01 | N–Rb 2.98, H–Br 3.09 | 1.41 | 0.09 | yes |
| whole | whole | −421.0232 | −399.9384 | −0.308 | N–H 1.01, N–H 1.01, N–H 1.01 | H–Br 2.89, N–Rb 3.02 | 2.29 | 0.09 | yes |
| whole | whole | −421.0081 | −399.9384 | −0.293 | N–H 1.01, N–H 1.01, N–H 1.01 | N–Rb 2.97, H–Rb 3.22 | 2.31 | 0.09 | yes |
| whole | whole | −420.8718 | −399.9384 | −0.157 | N–H 1.01, N–H 1.01, N–H 1.01 | H–Br 2.84, N–Rb 3.31 | 2.35 | 0.10 | yes |

For the most strongly bound try, NH₃, E = −421.2515 − (−399.9384) − (−20.7768) = −0.536 eV.

### The check in DFT

These lowest tries are run as they are in r²SCAN+rVV10, with a dipole correction, a 600 eV cutoff and a 3×1×1 mesh. Forces remain, since DFT relaxes nothing here and the held atoms never moved. For the clean slab VASP printed:

```
       N       E                     dE             d eps       ncg     rms          rms(c)
DAV:   1    -0.160068715021E+04   -0.16007E+04   -0.23433E+01  2970   0.158E+01    0.134E+02
DAV:   2    -0.160015036243E+04    0.53679E+00   -0.97025E+00  3015   0.164E+01    0.324E+01
DAV:   3    -0.160013282396E+04    0.17538E-01   -0.18686E+00  2760   0.741E+00    0.216E+01
DAV:   4    -0.160013529712E+04   -0.24732E-02   -0.52863E-01  3105   0.406E+00    0.150E+01
DAV:   5    -0.160011962363E+04    0.15673E-01   -0.23789E-01  3165   0.175E+00    0.533E+00
DAV:   6    -0.160011743957E+04    0.21841E-02   -0.13726E-01  3690   0.110E+00    0.125E+00
DAV:   7    -0.160011628465E+04    0.11549E-02   -0.49163E-02  3480   0.109E+00    0.109E+00
DAV:   8    -0.160011565988E+04    0.62477E-03   -0.14415E-02  3045   0.605E-01    0.753E-01
DAV:   9    -0.160011592888E+04   -0.26900E-03   -0.69625E-03  3390   0.227E-01    0.355E-01
DAV:  10    -0.160011609881E+04   -0.16994E-03   -0.13897E-03  3210   0.149E-01    0.378E-01
DAV:  11    -0.160011647185E+04   -0.37303E-03   -0.38219E-04  2115   0.111E-01    0.327E-01
DAV:  12    -0.160011731364E+04   -0.84179E-03   -0.59968E-04  2385   0.157E-01    0.138E-01
DAV:  13    -0.160011760281E+04   -0.28917E-03   -0.11066E-03  2565   0.736E-02    0.916E-02
DAV:  14    -0.160011766573E+04   -0.62925E-04   -0.14212E-04  1680   0.263E-02
   1 F= -.16001177E+04 E0= -.16001177E+04  d E =-.543799E-11

  FREE ENERGIE OF THE ION-ELECTRON SYSTEM (eV)
  ---------------------------------------------------
  free  energy   TOTEN  =     -1600.11766573 eV

  energy  without entropy=    -1600.11766573  energy(sigma->0) =    -1600.11766573

 dipolmoment           0.000000      0.000000      0.010172 electrons x Angstroem
```

With NH₃:

```
       N       E                     dE             d eps       ncg     rms          rms(c)
DAV:   1    -0.162080460555E+04   -0.16208E+04   -0.53198E-03  3480   0.928E-01    0.753E-01
DAV:   2    -0.162080489463E+04   -0.28907E-03   -0.65029E-03  3450   0.296E-01    0.430E-01
DAV:   3    -0.162080459789E+04    0.29674E-03   -0.11037E-03  2700   0.261E-01    0.136E-01
DAV:   4    -0.162080452388E+04    0.74004E-04   -0.92534E-04  2640   0.212E-01    0.939E-02
DAV:   5    -0.162080448468E+04    0.39204E-04   -0.20301E-04  1950   0.883E-02    0.529E-02
DAV:   6    -0.162080440275E+04    0.81934E-04   -0.65321E-05  1620   0.561E-02    0.203E-02
DAV:   7    -0.162080437526E+04    0.27489E-04   -0.85096E-05  1740   0.395E-02    0.141E-02
DAV:   8    -0.162080437546E+04   -0.19986E-06   -0.75762E-05  1560   0.226E-02
   1 F= -.16208044E+04 E0= -.16208044E+04  d E =-.192952E-20

  FREE ENERGIE OF THE ION-ELECTRON SYSTEM (eV)
  ---------------------------------------------------
  free  energy   TOTEN  =     -1620.80437546 eV

  energy  without entropy=    -1620.80437546  energy(sigma->0) =    -1620.80437546

 dipolmoment           0.000000      0.000000     -0.207949 electrons x Angstroem

 POSITION                                       TOTAL-FORCE (eV/Angst)
 -----------------------------------------------------------------------------------
      2.54996      8.75741     18.53840         0.015117     -0.036599     -0.027233
      2.09383     10.08697     19.34811         0.026501      0.048363      0.101306
      1.07918      9.39517     18.29556        -0.064155     -0.043791     -0.042384
      2.05503      9.63956     18.44040         0.030941      0.022974     -0.005735
      1.66458     47.50104      8.22836         0.077513     -0.028714      0.055100
      3.41482     44.33231     10.05515        -0.003695      0.108590     -0.028175
      0.89293     46.83181     10.49771         0.066050      0.110567     -0.024624
      3.57625     46.59080      9.40203        -0.121890      0.030052      0.086006
      0.29581      0.70620      9.59381         0.059542      0.066821     -0.030251
      2.75322      0.03610     10.25991        -0.032731     -0.185761      0.037360
      0.01374      3.16011     10.60371         0.003187     -0.050806      0.032347
      5.17728     48.17256     10.67865        -0.046915     -0.029836      0.011306
      1.48040      1.52027     11.74785        -0.094583      0.253164      0.166873
      3.45019     46.73698     11.93351         0.047967      0.074352     -0.175194
      5.77618      1.61128     12.25172         0.075352     -0.159548     -0.004933
      3.54050      0.46099     12.96557         0.081825      0.031675     -0.234904
      0.11890      3.87706     13.11598         0.120662     -0.162492      0.121837
      2.35129      2.72194     13.83318         0.020480      0.014675     -0.093978
      0.10730      6.26326     14.07374        -0.041508     -0.063016      0.103382
      4.88228      2.76795     14.26533        -0.054301     -0.107174      0.013932
      1.78885      4.83785     15.41427        -0.105840      0.107706     -0.010764
      3.44921      1.13048     15.47546        -0.006564      0.049527     -0.049357
      6.17041      4.28389     15.78290        -0.055059      0.132128     -0.086715
      3.72242      3.50099     16.50448         0.059748      0.015448     -0.008491
      0.08470      6.64544     16.56339        -0.093986     -0.082044     -0.067135
      4.19179      6.08758     15.68807         0.115966     -0.109247      0.011066
      6.33057      8.95030     16.22341        -0.019853     -0.104853      0.055713
      5.24855      5.41548     17.86019        -0.009405     -0.036507      0.002911
      2.07965      0.93790      8.13657        -0.055916     -0.002702     -0.021610
      1.63692     45.27302      8.75820         0.029977     -0.051236     -0.015819
      5.03591      1.65176     10.05261         0.013436      0.059261     -0.055825
      5.39633     45.86611     10.72110         0.029011     -0.040890      0.072414
      2.03712      3.79134     11.75865         0.019412      0.081311      0.029806
      1.54607     48.07777     12.47413        -0.112395     -0.092205     -0.047106
      4.97023      5.00194     13.61116        -0.028495     -0.010635      0.144970
      5.45681      0.48626     14.30656         0.058895      0.007216     -0.002432
      1.97708      7.13888     15.32566         0.099032      0.039618      0.020854
      1.59969      2.61283     16.02126         0.055530     -0.072485      0.028161
      4.96693      7.63716     17.51853         0.045900      0.116214     -0.001496
      5.54150      3.21989     17.88934        -0.022008      0.071568     -0.023774
      6.60563      4.72811      8.78100        -0.013394      0.024440     -0.018010
      3.23387      7.79519      8.76164         0.017443      0.029158      0.000719
      6.69934     11.39723      9.02198         0.002420      0.037968     -0.024992
      3.28804     14.70065      9.09538        -0.003452      0.050424      0.000051
      6.71849     18.17540      9.26564        -0.003326      0.041911     -0.000464
      3.30149     21.54905      9.38865         0.005229      0.021769      0.008470
      6.72847     25.00614      9.54437         0.005064      0.021850     -0.014471
      3.30499     28.39312      9.67470         0.002121     -0.015734     -0.010421
      6.73073     31.87834      9.83673         0.007709     -0.041522     -0.008373
      3.33203     35.22252      9.93896         0.001400     -0.034773      0.006024
      6.81592     38.84059     10.14512         0.007414     -0.059146      0.008176
      3.57689     42.02095     10.27840        -0.008598     -0.078972      0.020187
      6.70774      7.95400     12.28882        -0.066192      0.070114     -0.085273
      3.29374     11.04374     12.32823        -0.009696      0.014651      0.120570
      6.72364     14.64596     12.56013        -0.020991      0.012236      0.025380
      3.30545     17.95244     12.65575        -0.005401      0.015573      0.007158
      6.73098     21.44056     12.82309        -0.001465     -0.015281     -0.003076
      3.30920     24.80491     12.95152         0.001209      0.009923      0.011830
      6.73196     28.26662     13.10658         0.004051     -0.008072      0.009620
      3.30780     31.63008     13.23499         0.006074      0.005329      0.004431
      6.72741     35.11944     13.40447         0.003619     -0.004899     -0.000301
      3.29988     38.42482     13.50289        -0.002813     -0.001800      0.013849
      6.71585     42.02861     13.73785         0.023760     -0.011019     -0.102114
      3.28345     45.11779     13.78451        -0.091312     -0.084935      0.122008
      6.68583     11.15015     15.75660        -0.013837      0.048624     -0.017658
      3.23591     14.28162     15.91844         0.004419      0.066776      0.012512
      6.67417     17.88407     16.12601         0.000184      0.026142      0.000788
      3.27094     21.21787     16.22172        -0.012078      0.028176      0.009103
      6.71104     24.68830     16.38185         0.001572      0.007809      0.018923
      3.29878     28.07663     16.51377        -0.004861     -0.026456      0.012860
      6.72539     31.52023     16.66702         0.001472     -0.025134      0.011006
      3.29819     34.89765     16.79019         0.003195     -0.045290      0.018276
      6.71385     38.36313     16.96472        -0.004757     -0.058845      0.012263
      3.28027     41.67360     17.04460         0.000986     -0.052694      0.021618
      6.67913     45.24217     17.29569         0.008300     -0.031466      0.009120
      3.21173     48.32093     17.32154        -0.002577     -0.000851      0.008109
      3.18095      4.26874      8.48256         0.008516      0.014276      0.020444
      6.66241      8.03678      8.89622         0.001332     -0.057801     -0.004749
      3.27499     11.27454      8.94113        -0.002817     -0.035728      0.013497
      6.71120     14.78926      9.12561        -0.000177     -0.041342      0.008442
      3.29587     18.14140      9.24084         0.000705     -0.025080      0.016793
      6.72482     21.59643      9.40128         0.000051     -0.025011      0.017560
      3.30612     24.97467      9.53465        -0.000477     -0.002763      0.019798
      6.72821     28.42860      9.69089         0.000956      0.005531      0.019914
      3.30817     31.79054      9.81436         0.003746      0.037709      0.020608
      6.75732     35.29690     10.00278         0.000549      0.031815      0.002362
      3.38871     38.56797     10.11214        -0.000351      0.075552     -0.015466
      0.11017     42.35466     10.25091        -0.008995      0.068259      0.007666
      3.25286      7.54963     12.13222        -0.026787      0.040996     -0.074533
      6.71666     11.26584     12.44055        -0.001465     -0.018226     -0.168303
      3.30120     14.51267     12.50026        -0.008159     -0.035673      0.010693
      6.72862     18.03630     12.68733        -0.007069      0.002742     -0.022653
      3.30855     21.38433     12.80620        -0.004575      0.006644     -0.002174
      6.73234     24.84967     12.96279        -0.002466     -0.004075     -0.008066
      3.30956     28.22153     13.09498        -0.001992      0.007150     -0.001037
      6.73082     31.68755     13.25246        -0.001525     -0.002862     -0.004159
      3.30508     35.03469     13.37267         0.000676     -0.000889      0.008195
      6.72293     38.55948     13.56255         0.005023      0.023013     -0.020164
      3.29330     41.80608     13.62713         0.026049      0.017226      0.104167
      6.67595     45.52102     13.93788        -0.046572     -0.026117      0.055176
      3.20337     10.76309     15.91801         0.026941     -0.041815     -0.036304
      6.65862     14.55394     15.97109         0.006627     -0.055243     -0.019628
      3.25197     17.78920     16.05440         0.004184     -0.006939     -0.011864
      6.69473     21.29287     16.24193         0.000877     -0.017289     -0.025066
      3.28907     24.65743     16.37031        -0.000311     -0.006296     -0.028490
      6.72239     28.09611     16.52418        -0.000601      0.013880     -0.028199
      3.30363     31.47612     16.65861        -0.001711      0.031243     -0.026205
      6.72183     34.92185     16.82105        -0.000780      0.033763     -0.024863
      3.29188     38.27794     16.94255        -0.000193      0.046212     -0.018119
      6.70212     41.77961     17.12583         0.000492      0.036857     -0.011913
      3.26079     45.03348     17.16513        -0.003954      0.027803      0.011248
      6.63931     48.71772     17.58056         0.008612     -0.024194     -0.029919
 -----------------------------------------------------------------------------------
    total drift:                                0.036617     -0.073948     -0.004351
```

For NH₃ alone:

```
  FREE ENERGIE OF THE ION-ELECTRON SYSTEM (eV)
  ---------------------------------------------------
  free  energy   TOTEN  =       -20.19720939 eV

  energy  without entropy=      -20.19720939  energy(sigma->0) =      -20.19720939
```

So E = −1620.8044 − (−1600.1177) − (−20.1972) = −0.490 eV, against PET-MAD's −0.536. The largest force on the molecule's atoms is 0.12 eV/Å.

With CO₂:

```
       N       E                     dE             d eps       ncg     rms          rms(c)
DAV:   1    -0.162663584383E+04   -0.16266E+04   -0.28619E+01  3060   0.217E+01    0.129E+02
DAV:   2    -0.162591429422E+04    0.72155E+00   -0.10533E+01  3405   0.153E+01    0.285E+01
DAV:   3    -0.162583176349E+04    0.82531E-01   -0.20104E+00  3135   0.451E+00    0.214E+01
DAV:   4    -0.162578962839E+04    0.42135E-01   -0.48512E-01  3600   0.304E+00    0.174E+01
DAV:   5    -0.162575722853E+04    0.32400E-01   -0.12225E-01  3210   0.157E+00    0.130E+01
DAV:   6    -0.162571998674E+04    0.37242E-01   -0.66049E-02  3210   0.136E+00    0.878E+00
DAV:   7    -0.162565628562E+04    0.63701E-01   -0.96070E-02  3660   0.145E+00    0.174E+00
DAV:   8    -0.162564319368E+04    0.13092E-01   -0.11964E-01  3555   0.829E-01    0.437E+00
DAV:   9    -0.162564618979E+04   -0.29961E-02   -0.59201E-02  2955   0.482E-01    0.311E+00
DAV:  10    -0.162564495907E+04    0.12307E-02   -0.56914E-03  3780   0.210E-01    0.183E+00
DAV:  11    -0.162564354033E+04    0.14187E-02   -0.14186E-03  3165   0.160E-01    0.737E-01
DAV:  12    -0.162564064040E+04    0.28999E-02   -0.17291E-03  3060   0.255E-01    0.342E-01
DAV:  13    -0.162563927281E+04    0.13676E-02   -0.33576E-03  3135   0.195E-01    0.243E-01
DAV:  14    -0.162563883386E+04    0.43895E-03   -0.30698E-03  3150   0.141E-01    0.213E-01
DAV:  15    -0.162563902191E+04   -0.18805E-03   -0.19394E-03  2850   0.918E-02    0.232E-01
DAV:  16    -0.162563923193E+04   -0.21002E-03   -0.28567E-04  2145   0.573E-02    0.225E-01
DAV:  17    -0.162563955811E+04   -0.32619E-03   -0.14360E-04  1770   0.501E-02    0.229E-01
DAV:  18    -0.162564003040E+04   -0.47229E-03   -0.43360E-04  2550   0.100E-01    0.272E-01
DAV:  19    -0.162564009232E+04   -0.61922E-04   -0.61406E-04  2460   0.328E-02
   1 F= -.16256401E+04 E0= -.16256401E+04  d E =-.252939E-25

  FREE ENERGIE OF THE ION-ELECTRON SYSTEM (eV)
  ---------------------------------------------------
  free  energy   TOTEN  =     -1625.64009232 eV

  energy  without entropy=    -1625.64009232  energy(sigma->0) =    -1625.64009232

 dipolmoment           0.000000      0.000000     -0.014577 electrons x Angstroem

 POSITION                                       TOTAL-FORCE (eV/Angst)
 -----------------------------------------------------------------------------------
      5.15933     12.27434     18.68922        -0.087057     -0.102013     -0.130086
      4.33489     11.46321     18.61139        -0.121254     -0.111649     -0.014222
      5.98354     13.08490     18.77376         0.206013      0.255050      0.018841
      1.66458     47.50104      8.22836         0.078099     -0.027965      0.056414
      3.41482     44.33231     10.05515        -0.002888      0.105143     -0.027508
      0.89293     46.83181     10.49771         0.066345      0.112694     -0.024725
      3.57625     46.59080      9.40203        -0.121736      0.029695      0.087351
      0.29581      0.70620      9.59381         0.059190      0.066352     -0.029156
      2.75322      0.03610     10.25991        -0.032306     -0.186369      0.037547
      0.01374      3.16011     10.60371         0.004788     -0.052811      0.035011
      5.17728     48.17256     10.67865        -0.046741     -0.029427      0.009762
      1.48040      1.52027     11.74785        -0.093227      0.253223      0.168182
      3.45019     46.73698     11.93351         0.047069      0.073018     -0.172896
      5.77618      1.61128     12.25172         0.077424     -0.168688      0.001760
      3.54050      0.46099     12.96557         0.074789      0.040296     -0.228712
      0.11890      3.87706     13.11598         0.119211     -0.119289      0.152407
      2.35129      2.72194     13.83318         0.003311      0.033808     -0.087196
      0.08439      6.28488     14.09629        -0.025865     -0.050599      0.149539
      4.87886      2.76772     14.26020        -0.065335     -0.086517      0.016268
      1.78910      4.85946     15.39882        -0.118939      0.062361     -0.001650
      3.44057      1.14496     15.47983         0.008346      0.039932     -0.062573
      6.16635      4.22923     15.80625        -0.027867      0.167543     -0.055605
      3.72429      3.53720     16.50337         0.072139     -0.010726     -0.002821
      0.13985      6.46386     16.61207        -0.096356     -0.035936     -0.059313
      4.26256      6.16675     15.62912         0.106578     -0.114914      0.014173
      6.76104      8.74395     16.08028        -0.005815     -0.123655      0.030654
      5.15778      5.49495     17.85652         0.008704      0.009015     -0.017044
      2.07965      0.93790      8.13657        -0.055562     -0.003975     -0.020230
      1.63692     45.27302      8.75820         0.030991     -0.049018     -0.015220
      5.03591      1.65176     10.05261         0.014255      0.055798     -0.053916
      5.39633     45.86611     10.72110         0.028036     -0.036554      0.069697
      2.03712      3.79134     11.75865         0.013136      0.078224      0.033718
      1.54607     48.07777     12.47413        -0.117577     -0.088343     -0.047520
      4.97023      5.00194     13.61116        -0.058154     -0.058715      0.080601
      5.45032      0.49096     14.31267         0.064567     -0.011225     -0.003506
      1.97770      7.17164     15.32765         0.008474      0.060659     -0.012314
      1.60466      2.63687     16.02618         0.035167     -0.075625      0.022926
      5.05369      7.72196     17.37212         0.037482      0.083434     -0.013548
      5.51137      3.30435     17.94757        -0.038346     -0.000729     -0.054620
      6.60563      4.72811      8.78100        -0.013257      0.018163     -0.015502
      3.23387      7.79519      8.76164         0.017448      0.029981      0.006989
      6.69934     11.39723      9.02198         0.003767      0.033357     -0.015725
      3.28804     14.70065      9.09538        -0.002635      0.035384      0.004220
      6.71849     18.17540      9.26564        -0.002922      0.028538     -0.005869
      3.30149     21.54905      9.38865         0.005606      0.014275      0.002555
      6.72847     25.00614      9.54437         0.005339      0.020800     -0.021948
      3.30499     28.39312      9.67470         0.002393     -0.012424     -0.018499
      6.73073     31.87834      9.83673         0.007956     -0.030702     -0.015643
      3.33203     35.22252      9.93896         0.001686     -0.019761     -0.000085
      6.81592     38.84059     10.14512         0.007730     -0.051414      0.002921
      3.57689     42.02095     10.27840        -0.007914     -0.076033      0.016658
      6.70774      7.95400     12.28882        -0.079556      0.092211     -0.109064
      3.29374     11.04374     12.32823         0.012860      0.004820      0.090641
      6.72364     14.64596     12.56013        -0.006669     -0.012862      0.034025
      3.30545     17.95244     12.65575        -0.002477     -0.002295     -0.005967
      6.73098     21.44056     12.82309         0.000731     -0.024342     -0.003462
      3.30920     24.80491     12.95152         0.001687      0.006185      0.008805
      6.73196     28.26662     13.10658         0.004450     -0.005132      0.006516
      3.30780     31.63008     13.23499         0.006265      0.014597      0.000656
      6.72741     35.11944     13.40447         0.003887      0.009872     -0.005256
      3.29988     38.42482     13.50289        -0.002464      0.007715      0.009833
      6.71585     42.02861     13.73785         0.023757     -0.006055     -0.106774
      3.28345     45.11779     13.78451        -0.091536     -0.080079      0.111230
      0.08023     11.03344     15.79422        -0.019105      0.102603      0.003188
      3.38249     14.18071     15.95043         0.043665      0.035557      0.010253
      6.73923     17.84093     16.10649         0.011587      0.027618      0.001459
      3.30143     21.20180     16.22056         0.010283      0.015670      0.017565
      6.72055     24.67923     16.37895         0.007588     -0.002095      0.020389
      3.30200     28.07308     16.51108        -0.007165     -0.021891      0.012869
      6.72549     31.52340     16.66597        -0.001764     -0.019885      0.005952
      3.29796     34.90240     16.78963         0.005197     -0.025498      0.005668
      6.71351     38.37634     16.96450        -0.001965     -0.054772      0.014265
      3.27509     41.68502     17.04470        -0.001034     -0.036420      0.022897
      6.66633     45.27086     17.29519         0.005382     -0.037124      0.020054
      3.19667     48.34492     17.32538        -0.004868     -0.012602      0.014901
      3.18095      4.26874      8.48256         0.008606      0.006938      0.024129
      6.66241      8.03678      8.89622         0.001203     -0.065228     -0.003749
      3.27499     11.27454      8.94113        -0.001968     -0.036043      0.003700
      6.71120     14.78926      9.12561         0.000412     -0.041547      0.009552
      3.29587     18.14140      9.24084         0.001065     -0.028217      0.014361
      6.72482     21.59643      9.40128         0.000355     -0.023742      0.015060
      3.30612     24.97467      9.53465        -0.000201      0.000281      0.018506
      6.72821     28.42860      9.69089         0.001178      0.008377      0.019118
      3.30817     31.79054      9.81436         0.004027      0.043968      0.020062
      6.75732     35.29690     10.00278         0.000914      0.041922      0.003846
      3.38871     38.56797     10.11214        -0.000130      0.077628     -0.012173
      0.11017     42.35466     10.25091        -0.009222      0.063970      0.010850
      3.25286      7.54963     12.13222        -0.032210      0.009746     -0.088024
      6.71666     11.26584     12.44055         0.017336     -0.011493     -0.111501
      3.30120     14.51267     12.50026         0.006999     -0.034486      0.042455
      6.72862     18.03630     12.68733        -0.002229     -0.011921     -0.023864
      3.30855     21.38433     12.80620        -0.002176      0.007495     -0.002468
      6.73234     24.84967     12.96279        -0.001801     -0.001558     -0.005474
      3.30956     28.22153     13.09498        -0.001604      0.009203      0.001317
      6.73082     31.68755     13.25246        -0.001388      0.004968     -0.002225
      3.30508     35.03469     13.37267         0.000843      0.011641      0.010137
      6.72293     38.55948     13.56255         0.005384      0.029266     -0.018373
      3.29330     41.80608     13.62713         0.025727      0.017077      0.107871
      6.67595     45.52102     13.93788        -0.047042     -0.024255      0.058029
      3.44927     10.62724     15.76866        -0.000339     -0.078844      0.038215
      6.80773     14.48331     16.00445         0.003455     -0.054093      0.018271
      3.31390     17.77955     16.03657         0.015967     -0.057299      0.021962
      6.72467     21.26537     16.24218         0.002424     -0.014663     -0.016641
      3.29906     24.63988     16.37142         0.001458      0.013060     -0.022796
      6.72579     28.09282     16.52585        -0.000415      0.015025     -0.023568
      3.30381     31.47618     16.65955        -0.001126      0.036157     -0.021401
      6.72162     34.92727     16.82192        -0.000280      0.043655     -0.021872
      3.29160     38.29093     16.94423        -0.000808      0.041173     -0.017319
      6.69665     41.79729     17.12722         0.000532      0.038004     -0.011002
      3.24857     45.05284     17.16556        -0.001351      0.030595      0.013669
      6.61581      0.02145     17.58933         0.013388     -0.014225     -0.019843
 -----------------------------------------------------------------------------------
    total drift:                                0.009691     -0.090459     -0.030357
```

For CO₂ alone:

```
  FREE ENERGIE OF THE ION-ELECTRON SYSTEM (eV)
  ---------------------------------------------------
  free  energy   TOTEN  =       -25.19075556 eV

  energy  without entropy=      -25.19075556  energy(sigma->0) =      -25.19075556
```

So E = −1625.6401 − (−1600.1177) − (−25.1908) = −0.332 eV, against PET-MAD's −0.502. The largest force on the molecule's atoms is 0.33 eV/Å.

With H₂O:

```
       N       E                     dE             d eps       ncg     rms          rms(c)
DAV:   1    -0.161677368497E+04   -0.16168E+04   -0.33025E+01  3225   0.171E+01    0.121E+02
DAV:   2    -0.161618968132E+04    0.58400E+00   -0.11917E+01  3405   0.122E+01    0.324E+01
DAV:   3    -0.161594493410E+04    0.24475E+00   -0.17184E+00  3375   0.607E+00    0.209E+01
DAV:   4    -0.161581463570E+04    0.13030E+00   -0.10571E+00  3390   0.660E+00    0.723E+00
DAV:   5    -0.161573990687E+04    0.74729E-01   -0.51747E-01  3390   0.466E+00    0.584E+00
DAV:   6    -0.161574973311E+04   -0.98262E-02   -0.15476E-01  3900   0.742E-01    0.570E+00
DAV:   7    -0.161572669919E+04    0.23034E-01   -0.16437E-02  3150   0.950E-01    0.419E+00
DAV:   8    -0.161566145963E+04    0.65240E-01   -0.53905E-02  3195   0.140E+00    0.104E+00
DAV:   9    -0.161565758353E+04    0.38761E-02   -0.62373E-02  3825   0.757E-01    0.151E+00
DAV:  10    -0.161565669814E+04    0.88538E-03   -0.11381E-02  3390   0.198E-01    0.136E+00
DAV:  11    -0.161565428133E+04    0.24168E-02   -0.19894E-03  3540   0.222E-01    0.123E+00
DAV:  12    -0.161565089802E+04    0.33833E-02   -0.50330E-03  3705   0.418E-01    0.678E-01
DAV:  13    -0.161564981640E+04    0.10816E-02   -0.39736E-03  3405   0.213E-01    0.480E-01
DAV:  14    -0.161564950699E+04    0.30941E-03   -0.23642E-03  3135   0.126E-01    0.473E-01
DAV:  15    -0.161564892339E+04    0.58360E-03   -0.66913E-04  2805   0.127E-01    0.287E-01
DAV:  16    -0.161564849507E+04    0.42832E-03   -0.20640E-03  3285   0.229E-01    0.522E-01
DAV:  17    -0.161564851199E+04   -0.16922E-04   -0.23164E-03  3045   0.873E-02    0.475E-01
DAV:  18    -0.161564846570E+04    0.46290E-04   -0.34637E-04  2085   0.481E-02
   1 F= -.16156485E+04 E0= -.16156485E+04  d E =-.586074E-22

  FREE ENERGIE OF THE ION-ELECTRON SYSTEM (eV)
  ---------------------------------------------------
  free  energy   TOTEN  =     -1615.64846570 eV

  energy  without entropy=    -1615.64846570  energy(sigma->0) =    -1615.64846570

 dipolmoment           0.000000      0.000000     -0.176259 electrons x Angstroem

 POSITION                                       TOTAL-FORCE (eV/Angst)
 -----------------------------------------------------------------------------------
      4.58841     12.34519     18.87496        -0.012438      0.019875     -0.007373
      4.04506     13.14955     17.66260        -0.006469     -0.002447      0.025407
      4.70290     12.48107     17.93088         0.002955      0.035992     -0.042002
      1.66458     47.50104      8.22836         0.077042     -0.027006      0.058911
      3.41482     44.33231     10.05515        -0.004097      0.111479     -0.027870
      0.89293     46.83181     10.49771         0.067580      0.113639     -0.027917
      3.57625     46.59080      9.40203        -0.123684      0.029615      0.086128
      0.29581      0.70620      9.59381         0.060627      0.064575     -0.028223
      2.75322      0.03610     10.25991        -0.034272     -0.186832      0.036378
      0.01374      3.16011     10.60371         0.004934     -0.052441      0.032752
      5.17728     48.17256     10.67865        -0.045069     -0.028823      0.009966
      1.48040      1.52027     11.74785        -0.093962      0.255123      0.165695
      3.45019     46.73698     11.93351         0.047028      0.075918     -0.178233
      5.77618      1.61128     12.25172         0.075854     -0.168214      0.005140
      3.54050      0.46099     12.96557         0.078638      0.042908     -0.232889
      0.11890      3.87706     13.11598         0.115188     -0.110350      0.156535
      2.35129      2.72194     13.83318        -0.002323      0.019069     -0.079572
      0.09240      6.28386     14.09716        -0.007579     -0.035361      0.153849
      4.87325      2.76809     14.25987        -0.054376     -0.092511      0.003810
      1.79613      4.84420     15.38255        -0.115378      0.063469     -0.008862
      3.44400      1.13942     15.47878        -0.006386      0.051455     -0.061519
      6.17041      4.20928     15.80755        -0.011305      0.197806     -0.059831
      3.73080      3.53422     16.50553         0.057912     -0.003111     -0.009781
      0.18691      6.41489     16.61636        -0.113959     -0.013599     -0.073840
      4.31009      6.19411     15.61323         0.115465     -0.114113      0.058383
      0.06798      8.69806     16.05800        -0.011186     -0.082952      0.025576
      5.16776      5.52678     17.85456         0.024962      0.015749     -0.044455
      2.07965      0.93790      8.13657        -0.056222     -0.004161     -0.021228
      1.63692     45.27302      8.75820         0.030208     -0.050568     -0.015102
      5.03591      1.65176     10.05261         0.015290      0.054363     -0.052604
      5.39633     45.86611     10.72110         0.027557     -0.037416      0.070084
      2.03712      3.79134     11.75865         0.013365      0.070903      0.035939
      1.54607     48.07777     12.47413        -0.116981     -0.090162     -0.049343
      4.97023      5.00194     13.61116        -0.009089     -0.083242      0.060381
      5.45091      0.49132     14.31357         0.068450     -0.009793     -0.019385
      2.01964      7.15470     15.31968         0.024348     -0.005844     -0.023381
      1.61051      2.62856     16.03072         0.040976     -0.067204      0.012570
      5.13308      7.75303     17.33703         0.035571      0.060638     -0.009357
      5.51077      3.33399     17.96156        -0.049371     -0.002453     -0.022921
      6.60563      4.72811      8.78100        -0.012806      0.020870     -0.017925
      3.23387      7.79519      8.76164         0.017040      0.034233     -0.002343
      6.69934     11.39723      9.02198         0.005062      0.058306     -0.032130
      3.28804     14.70065      9.09538        -0.004085      0.062133      0.003278
      6.71849     18.17540      9.26564        -0.003324      0.045474     -0.003687
      3.30149     21.54905      9.38865         0.005344      0.025242      0.013028
      6.72847     25.00614      9.54437         0.005087      0.013054     -0.010110
      3.30499     28.39312      9.67470         0.002129     -0.045078     -0.007312
      6.73073     31.87834      9.83673         0.007755     -0.068313     -0.008389
      3.33203     35.22252      9.93896         0.001328     -0.030771      0.005784
      6.81592     38.84059     10.14512         0.007472     -0.043867      0.014753
      3.57689     42.02095     10.27840        -0.008414     -0.077906      0.021717
      6.70774      7.95400     12.28882        -0.071234      0.072268     -0.093049
      3.29374     11.04374     12.32823         0.054051      0.043911      0.114433
      6.72364     14.64596     12.56013        -0.044926      0.003962      0.063276
      3.30545     17.95244     12.65575        -0.005735      0.035933     -0.009606
      6.73098     21.44056     12.82309         0.000994     -0.016867      0.004255
      3.30920     24.80491     12.95152         0.002460      0.005374      0.012621
      6.73196     28.26662     13.10658         0.004404     -0.032625      0.018727
      3.30780     31.63008     13.23499         0.005775     -0.019330      0.019651
      6.72741     35.11944     13.40447         0.003408     -0.001509      0.017039
      3.29988     38.42482     13.50289        -0.002874      0.010955      0.023662
      6.71585     42.02861     13.73785         0.023613     -0.016024     -0.100819
      3.28345     45.11779     13.78451        -0.091779     -0.084985      0.112823
      0.33391     10.97612     15.72845        -0.002651      0.100880     -0.031914
      3.10765     14.42532     15.94024         0.041535      0.041732     -0.004119
      6.65908     17.79565     16.12633        -0.000009      0.056750     -0.005063
      3.28836     21.25090     16.22867         0.004033      0.027560      0.006241
      6.72504     24.66499     16.38141        -0.004584      0.015008      0.013532
      3.30361     28.09402     16.51501        -0.001444     -0.035450      0.012785
      6.72393     31.53766     16.66542        -0.003418     -0.077201      0.013855
      3.29542     34.92619     16.79136         0.002673     -0.055219      0.023187
      6.71185     38.38960     16.96555         0.000534     -0.049495      0.017265
      3.27605     41.69781     17.04409        -0.001911     -0.049508      0.024665
      6.66837     45.28241     17.29737         0.012282     -0.044829      0.013438
      3.20127     48.34658     17.32947        -0.008829     -0.023208      0.029467
      3.18095      4.26874      8.48256         0.008921      0.014291      0.019768
      6.66241      8.03678      8.89622         0.000938     -0.054731     -0.003806
      3.27499     11.27454      8.94113        -0.001327     -0.031839      0.012551
      6.71120     14.78926      9.12561        -0.000710     -0.045687      0.015034
      3.29587     18.14140      9.24084         0.000771     -0.030466      0.017461
      6.72482     21.59643      9.40128         0.000112     -0.027042      0.014814
      3.30612     24.97467      9.53465        -0.000412     -0.004553      0.019627
      6.72821     28.42860      9.69089         0.000958     -0.002759      0.018946
      3.30817     31.79054      9.81436         0.003805      0.032315      0.018271
      6.75732     35.29690     10.00278         0.000578      0.040689      0.001963
      3.38871     38.56797     10.11214        -0.000377      0.084946     -0.011575
      0.11017     42.35466     10.25091        -0.009257      0.066428      0.009523
      3.25286      7.54963     12.13222        -0.032052      0.037200     -0.103008
      6.71666     11.26584     12.44055         0.046418     -0.012504     -0.141126
      3.30120     14.51267     12.50026        -0.030285     -0.020190      0.009913
      6.72862     18.03630     12.68733        -0.008451     -0.037766     -0.000769
      3.30855     21.38433     12.80620        -0.001809      0.013530     -0.009385
      6.73234     24.84967     12.96279        -0.000958     -0.009154     -0.004878
      3.30956     28.22153     13.09498        -0.001709      0.005290     -0.002382
      6.73082     31.68755     13.25246        -0.001832     -0.005145      0.001201
      3.30508     35.03469     13.37267         0.000296      0.009601      0.014259
      6.72293     38.55948     13.56255         0.004911      0.032734     -0.014826
      3.29330     41.80608     13.62713         0.025699      0.016243      0.102536
      6.67595     45.52102     13.93788        -0.047118     -0.021016      0.055578
      3.69090     10.61863     15.85219        -0.008231     -0.051407     -0.031021
      6.56664     14.37777     16.05684         0.000056     -0.052006     -0.011518
      3.23585     17.87304     16.04280         0.002266     -0.056583     -0.002523
      6.71112     21.24796     16.23959        -0.005110     -0.005620     -0.023047
      3.30358     24.67206     16.37080        -0.003022     -0.002994     -0.027170
      6.72729     28.08994     16.52395        -0.000858      0.022607     -0.027424
      3.30212     31.49219     16.66081        -0.000560      0.035434     -0.023443
      6.71904     34.93973     16.82203        -0.000011      0.041505     -0.019698
      3.28990     38.30906     16.94431        -0.000726      0.035610     -0.019685
      6.69757     41.81482     17.12927         0.000191      0.026583     -0.016473
      3.25055     45.05242     17.16563        -0.002038      0.050105      0.010913
      6.61549      0.03255     17.59582         0.012175     -0.009082     -0.023435
 -----------------------------------------------------------------------------------
    total drift:                                0.035544     -0.063663      0.087360
```

For H₂O alone:

```
  FREE ENERGIE OF THE ION-ELECTRON SYSTEM (eV)
  ---------------------------------------------------
  free  energy   TOTEN  =       -15.06444121 eV

  energy  without entropy=      -15.06444121  energy(sigma->0) =      -15.06444121
```

So E = −1615.6485 − (−1600.1177) − (−15.0644) = −0.466 eV, against PET-MAD's −0.490. The largest force on the molecule's atoms is 0.06 eV/Å.

### Result

| Molecule | PET-MAD (eV) | DFT at that geometry, where checked (eV) | Closest contacts (Å) |
| --- | --- | --- | --- |
| NH₃ | −0.54 | −0.49 | H–Cu 2.65, N–Rb 2.99 |
| CO₂ | −0.50 | −0.33 | O–Rb 3.09, C–Br 3.61 |
| H₂O | −0.49 | −0.47 | H–Br 2.34, O–Rb 2.97 |
| CO | −0.21 |  | C–Rb 3.23, O–Br 4.09 |
| H₂O, split | 1.15 |  | H–Se 1.47, O–Cu 1.91 |

DFT differs from PET-MAD by +0.05, +0.17 and +0.02 eV. The largest in size, 0.17 eV, is taken as PET-MAD's error bar for the molecules that were checked.

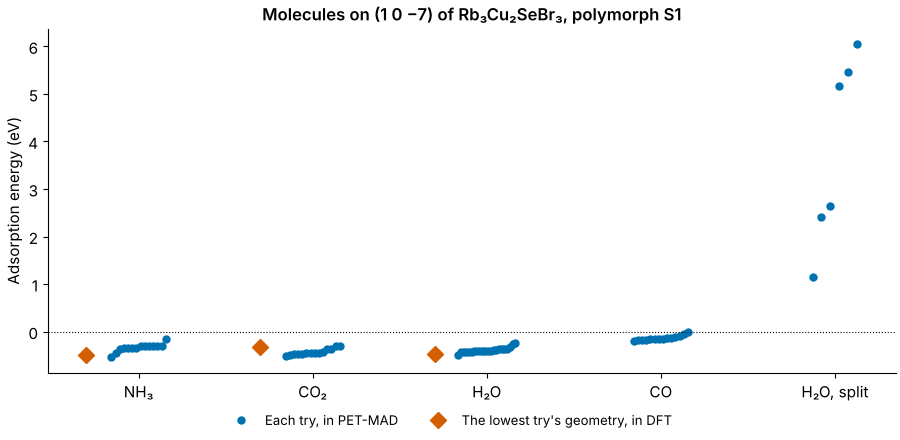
The adsorption energy at the end of each try that counts. Below zero the molecule is bound.

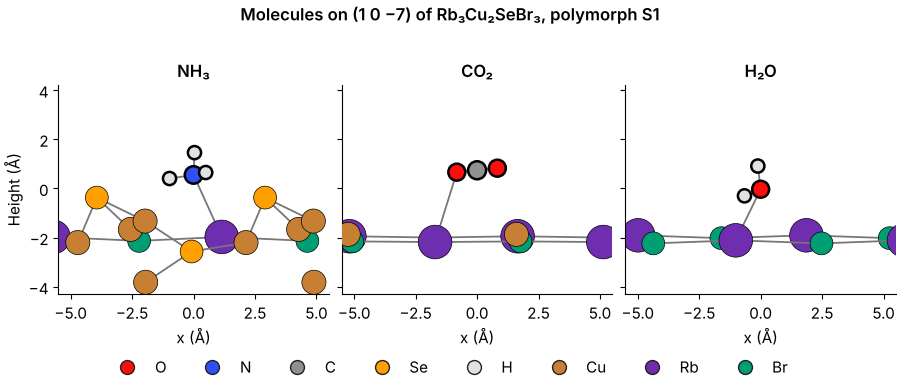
The geometries of the most strongly bound molecules in PET-MAD, seen along y, with a slice of the slab 7.2 Å deep. The molecule's atoms have heavy outlines and are drawn in front, and heights are from the face's outermost atom, which can lie outside the slice.

### Limits

These are static energies at 0 K for one molecule in each cell, with no zero-point energy or entropy. No barrier to splitting was calculated, and a search from random starts can miss the lowest site. Molecules with a spin, such as O₂, were left out, as PET-MAD has none. CO₂ was only started straight, and its lowest try stayed nearly so. Bent and bonded to the face, it might bind far more strongly. Under H₂O, split, an atom of the face moves 2.1 Å.
